# Simulated properties of LiCrGaCuCl6, polymorph F1 (part 1 of 2)

The nominal charges in LiCrGaCuCl6 are Li +1, Cr +3, Ga +1, Cu +1 and Cl -1. A structure search gave the polymorphs and their orderings their names. “The learned potential” is the interatomic potential of that search. PET-MAD and PET-OMat are open learned potentials, and are named wherever they're used. Our DFT code, like VASP, is a plane-wave DFT code. These logs supplement a report on the compound, whose other calculations supply the inputs that aren't derived here.

F1-1, one ordering of polymorph F1, as relaxed in r²SCAN+rVV10 with no U, in fractional coordinates:
P1; a 6.255, b 6.258, c 13.338, α 90.1, β 101.1, γ 118.4
Li 0.062 0.996 0.984
Li 0.408 0.650 0.984
Cr 0.261 0.244 0.753
Cr 0.586 0.911 0.751
Ga 0.983 0.444 0.342
Ga 0.842 0.382 0.158
Cu 0.831 0.510 0.620
Cu 0.711 0.827 0.445
Cl 0.825 0.870 0.637
Cl 0.795 0.025 0.093
Cl 0.348 0.973 0.861
Cl 0.488 0.172 0.643
Cl 0.195 0.514 0.642
Cl 0.675 0.660 0.866
Cl 0.469 0.359 0.098
Cl 0.701 0.454 0.424
Cl 0.333 0.798 0.402
Cl 0.036 0.294 0.867
Cl 0.121 0.683 0.084
Cl 0.047 0.144 0.407
Li has 6 Cl at 2.48–2.72 Å; Cr has 6 Cl at 2.37–2.82 Å; Ga has 3 Cl at 2.24–2.28 Å; Cu has 4 Cl at 2.23–2.56 Å.
By those neighbours, the Li polyhedra share edges with one another and form sheets; the Cr polyhedra share edges with one another and form sheets; no two Ga share an anion; the Cu polyhedra share edges with one another and form isolated groups. All the bonds between cations and anions together form sheets.

A calculation below may use another cell or other axes, or relax the structure again.

## Magnetism of LiCrGaCuCl6, polymorph F1

The report has this polymorph's magnetic study, which fixed its Hubbard U as follows.

Our DFT code, linear response in r²SCAN+U, polymorph F1, in a first state, with U in = Cr 4.0 eV, cell repeated 2×2×1
Crystal: 80 atoms, lattice volume = 1791.308 Å³
Cr (atom 14 and its equivalents): n₀ = 4.5369, χ₀ = -0.1259 eV⁻¹, χ = -0.0930 eV⁻¹, U = 2.804 eV
Cr (atom 15 and its equivalents): n₀ = 4.5299, χ₀ = -0.1273 eV⁻¹, χ = -0.0937 eV⁻¹, U = 2.820 eV

Our DFT code, linear response in r²SCAN+U, polymorph F1, in the lowest state of that study, with U in = Cr 2.81 eV, cell repeated 2×2×1
Crystal: 80 atoms, lattice volume = 1791.308 Å³
Cr (atom 14 and its equivalents): n₀ = 4.5697, χ₀ = -0.1367 eV⁻¹, χ = -0.0983 eV⁻¹, U = 2.857 eV
Cr (atom 15 and its equivalents): n₀ = 4.5636, χ₀ = -0.1387 eV⁻¹, χ = -0.0991 eV⁻¹, U = 2.880 eV

U by element, polymorph F1. The U used comes from the state before the last search, as the mean over that element's sites, and the last column is how far it moves when recalculated in that search's lowest state
element  U used (eV)  from             change (eV)
Cr       2.81         linear response  0.06

## The Hubbard U of LiCrGaCuCl6, polymorph F1

Semilocal functionals spread the electrons of a partly filled d or f shell too far, because each electron partly repels itself. DFT+U adds a penalty on fractional occupations of that shell, and its strength U has to come from somewhere. Here it is calculated in two ways, in VASP 6.6.1 with r²SCAN.

The structure is state F1-1 of polymorph F1. These are its lattice vectors in Å, and its atoms with their fractional coordinates:

```
   6.2545    0.0121   -0.0036
  -2.9893    5.4978    0.0223
  -2.5641   -1.4776   13.0059
1 Li 0.0616 0.9962 0.9839
2 Li 0.4078 0.6496 0.9835
3 Cl 0.8248 0.8695 0.6365
4 Cl 0.7952 0.0248 0.0932
5 Cl 0.3479 0.9726 0.8613
6 Cl 0.4880 0.1717 0.6431
7 Cl 0.1946 0.5139 0.6420
8 Cl 0.6755 0.6596 0.8659
9 Cl 0.4688 0.3589 0.0979
10 Cl 0.7007 0.4543 0.4243
11 Cl 0.3327 0.7979 0.4022
12 Cl 0.0359 0.2942 0.8668
13 Cl 0.1214 0.6834 0.0837
14 Cl 0.0466 0.1442 0.4073
15 Cr 0.2610 0.2437 0.7532
16 Cr 0.5856 0.9106 0.7513
17 Cu 0.8306 0.5102 0.6204
18 Cu 0.7111 0.8265 0.4446
19 Ga 0.9832 0.4436 0.3416
20 Ga 0.8420 0.3817 0.1581
```

### The U that matches a hybrid functional

A hybrid functional removes part of the same self-interaction error as a U does, with no parameter for each element. So one way to fix U is to ask at which value r²SCAN+U leaves the same moment on the open shell as HSE06 does. That moment measures how far the shell's electrons are shared with its neighbours. All these runs have the cell of 20 atoms, a 3×3×1 k-mesh and a cutoff of 500 eV, so that they can be compared directly. The U has Dudarev's form, in which it stands for U − J. Every run starts from the orbitals at U = 4 eV, directly or through its neighbours in U, and is restarted if it doesn't settle, sometimes from free atoms. The inputs shown are excerpts, and the cycles shown are the last start's last. HSE06 has PRECFOCK = Fast. In the tables of moments, ion 15 is Cr, ion 16 is Cr.

#### r²SCAN+U at U = 0 eV

```
DAV:  10    -0.184916766982E+03    0.34362E-04   -0.47932E-04  3480   0.198E-01    0.610E-02
DAV:  11    -0.184916766599E+03    0.38369E-06   -0.14376E-04  2208   0.105E-01
   1 F= -.18491677E+03 E0= -.18491677E+03  d E =-.103726E-43  mag=     8.0000

 magnetization (x)
# of ion       s       p       d       f       tot
   15        0.018   0.016   3.386   0.000   3.420
   16        0.017   0.016   3.392   0.000   3.425
```

| Spin | Highest filled level (eV) | Lowest empty level (eV) |
| --- | --- | --- |
| 1 | 3.2169 | 4.2511 |
| 2 | 2.5171 | 5.2646 |

The gap is 4.2511 − (3.2169) = 1.0342 eV.

#### r²SCAN+U at U = 2 eV

```
DAV:  10    -0.183343567493E+03    0.45934E-04   -0.72239E-04  3440   0.263E-01    0.506E-02
DAV:  11    -0.183343580506E+03   -0.13013E-04   -0.10612E-04  2096   0.889E-02
   1 F= -.18334358E+03 E0= -.18334358E+03  d E =-.167210E-60  mag=     8.0000

 magnetization (x)
# of ion       s       p       d       f       tot
   15        0.017   0.016   3.429   0.000   3.462
   16        0.016   0.016   3.433   0.000   3.466
```

| Spin | Highest filled level (eV) | Lowest empty level (eV) |
| --- | --- | --- |
| 1 | 2.9114 | 4.6958 |
| 2 | 2.5576 | 5.2835 |

The gap is 4.6958 − (2.9114) = 1.7844 eV.

#### r²SCAN+U at U = 4 eV

```
ENCUT = 500
LASPH = True
LMAXMIX = 6
EDIFF = 1.9999999999999998e-05
ISMEAR = 0
SIGMA = 0.03
ISPIN = 2
LDAU = True
LDAUTYPE = 2
LDAUL = -1 -1 2 -1 -1
LDAUU = 0 0 4 0 0
LDAUJ = 0 0 0 0 0
METAGGA = R2SCAN
ISTART = 0
ICHARG = 2
```

```
DAV:  29    -0.181910090812E+03    0.61335E-04   -0.61130E-05  2288   0.716E-02    0.141E-01
DAV:  30    -0.181910091629E+03   -0.81706E-06   -0.21953E-05  1808   0.840E-02
   1 F= -.18191009E+03 E0= -.18191009E+03  d E =-.117711E-31  mag=     8.0001

 magnetization (x)
# of ion       s       p       d       f       tot
   15        0.017   0.016   3.464   0.000   3.497
   16        0.016   0.016   3.467   0.000   3.500
```

| Spin | Highest filled level (eV) | Lowest empty level (eV) |
| --- | --- | --- |
| 1 | 2.7730 | 5.2253 |
| 2 | 2.5888 | 5.2976 |

The gap is 5.2253 − (2.7730) = 2.4523 eV.

#### r²SCAN+U at U = 6 eV

```
DAV:  11    -0.180601209674E+03   -0.88514E-04   -0.11924E-03  3880   0.228E-01    0.432E-02
DAV:  12    -0.180601198766E+03    0.10909E-04   -0.73737E-05  1960   0.703E-02
   1 F= -.18060120E+03 E0= -.18060120E+03  d E =-.386764E-43  mag=     8.0000

 magnetization (x)
# of ion       s       p       d       f       tot
   15        0.016   0.016   3.495   0.000   3.527
   16        0.015   0.016   3.497   0.000   3.529
```

| Spin | Highest filled level (eV) | Lowest empty level (eV) |
| --- | --- | --- |
| 1 | 2.7251 | 5.3057 |
| 2 | 2.6141 | 5.3089 |

The gap is 5.3057 − (2.7251) = 2.5806 eV.

#### r²SCAN+U at U = 8 eV

```
DAV:  12    -0.179402356344E+03   -0.41295E-04   -0.32412E-04  2904   0.110E-01    0.363E-02
DAV:  13    -0.179402355446E+03    0.89816E-06   -0.30915E-05  1968   0.589E-02
   1 F= -.17940236E+03 E0= -.17940236E+03  d E =-.171395E-58  mag=     8.0000

 magnetization (x)
# of ion       s       p       d       f       tot
   15        0.016   0.016   3.522   0.000   3.555
   16        0.015   0.016   3.524   0.000   3.556
```

| Spin | Highest filled level (eV) | Lowest empty level (eV) |
| --- | --- | --- |
| 1 | 2.7046 | 5.3173 |
| 2 | 2.6320 | 5.3201 |

The gap is 5.3173 − (2.7046) = 2.6127 eV.

#### r²SCAN+U at U = 10 eV

```
DAV:  12    -0.178299386359E+03   -0.25563E-04   -0.16716E-04  2332   0.824E-02    0.327E-02
DAV:  13    -0.178299388115E+03   -0.17564E-05   -0.44751E-05  2104   0.767E-02
   1 F= -.17829939E+03 E0= -.17829939E+03  d E =-.136900E-17  mag=     8.0000

 magnetization (x)
# of ion       s       p       d       f       tot
   15        0.016   0.016   3.547   0.000   3.579
   16        0.015   0.016   3.549   0.000   3.580
```

| Spin | Highest filled level (eV) | Lowest empty level (eV) |
| --- | --- | --- |
| 1 | 2.6964 | 5.3263 |
| 2 | 2.6450 | 5.3292 |

The gap is 5.3263 − (2.6964) = 2.6299 eV.

#### HSE06

```
ENCUT = 500
LASPH = True
LMAXMIX = 6
EDIFF = 7.999999999999999e-05
ISMEAR = 0
SIGMA = 0.03
ISPIN = 2
GGA = PE
LHFCALC = True
HFSCREEN = 0.20787
PRECFOCK = Fast
ISTART = 1
ICHARG = 0
```

```
DAV:   4    -0.106626078401E+03    0.12080E-03   -0.81572E-05  1592   0.126E-01    0.585E-02
DAV:   5    -0.106626001346E+03    0.77055E-04   -0.10171E-04  1776   0.119E-01
   1 F= -.10662600E+03 E0= -.10662600E+03  d E =-.160803E-46  mag=     8.0000

 magnetization (x)
# of ion       s       p       d       f       tot
   15        0.014   0.014   3.408   0.000   3.437
   16        0.013   0.014   3.412   0.000   3.439
```

| Spin | Highest filled level (eV) | Lowest empty level (eV) |
| --- | --- | --- |
| 1 | 2.0975 | 5.1326 |
| 2 | 1.4671 | 5.5729 |

The gap is 5.1326 − (2.0975) = 3.0351 eV.

#### Matching

HSE06's gap is 3.0351 eV, and the scan's gaps run from 1.0342 to 2.6299 eV. No two neighbouring runs with a gap and HSE06's spin state lie on either side of it, so the gap fixes no U.

The gap reaches half of HSE06's at U = 0 + 2 × (1.5175 − 1.0342) / (1.7844 − 1.0342) = 1.29 eV. No shell that gets a U is given a lower one, so that the crystal stays clearly an insulator, as it is in HSE06.

Cr's mean moment is 3.4100 μB in HSE06, and 3.3890 and 3.4310 at U = 0 and 2 eV. So U = 0 + 2 × (3.4100 − 3.3890) / (3.4310 − 3.3890) = 1.00 eV. Atom by atom the same working gives 1.02, 0.98, and those that match have a standard deviation of 0.02 eV. The moment changes by 0.0210 μB per eV there, so its last printed digit is worth 0.05 eV. In quadrature these give ± 0.05 eV, which is numerical only.

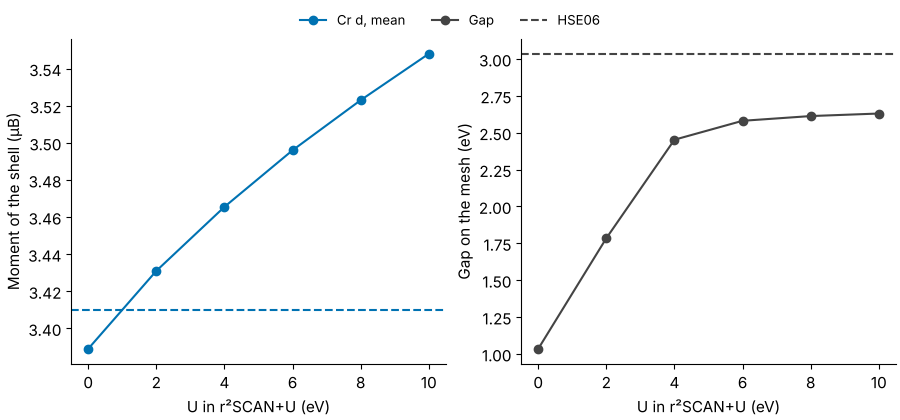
The open shell's moment (left) and the gap (right) in r²SCAN+U against U. The dashed lines are HSE06's values on the same cell and k-mesh.

### Linear response

The exact energy is straight between whole numbers of electrons, and a semilocal functional's is curved. DFT+U assumes that the same should hold for one shell. Linear response measures that curvature. The levels of one atom's shell are lowered by a small amount α, and the shell's electrons N are counted. With the density held the answer is χ₀ = dN/dα, which comes from the orbitals mixing anew, and in a metal also from their refilling. Once the density is self-consistent it is χ, which the electrons' repulsion has made smaller. Then U = 1/χ − 1/χ₀. In VASP the shift is LDAUTYPE = 3, whose LDAUU and LDAUJ lower the two spins' levels. It can't be joined with a U, so the state that answers is plain r²SCAN's. A meta-GGA's potential depends on the kinetic-energy density too, so that is held along with the density. The occupation matrices are held with them, which is why the bare count is read from the table of charges. Only the shifted atom's own answer is inverted, and not the matrix over all sites.

#### Cr (atom 16), in a cell of 20 atoms

The cell is the primitive one, which puts the shifted atom's nearest image 6.25 Å away, and the k-mesh is 3×3×2. The shifted atom is made a species of its own, so these outputs number the ions anew, with it as ion 1. Of the other Cr, ion 20 lies 3.54 Å from it.

The main lines of the ground state's input and its cycles, both from its last start if it needed several, the shell's occupation matrix for each spin, and the charges and moments:

```
ENCUT = 500
LASPH = True
LMAXMIX = 6
EDIFF = 4e-07
ISMEAR = 0
SIGMA = 0.03
ISPIN = 2
METAGGA = R2SCAN
LDAU = True
LDAUTYPE = 3
LDAUL = 2 -1 -1 -1 -1 2
LDAUU = 0 0 0 0 0 0
LDAUJ = 0 0 0 0 0 0
ISTART = 0
ICHARG = 2
```

```
       N       E                     dE             d eps       ncg     rms          rms(c)
DAV:   1     0.226837788651E+04    0.22684E+04   -0.70998E+04  4736   0.158E+03
DAV:   2     0.186819236241E+03   -0.20816E+04   -0.19902E+04  6392   0.670E+02
DAV:   3    -0.199314122711E+03   -0.38613E+03   -0.37320E+03  7752   0.331E+02
DAV:   4    -0.232293283991E+03   -0.32979E+02   -0.32076E+02  7888   0.959E+01
DAV:   5    -0.234237689346E+03   -0.19444E+01   -0.18832E+01  8056   0.282E+01
DAV:   6    -0.234429217599E+03   -0.19153E+00   -0.18746E+00  7944   0.658E+00    0.323E+01
DAV:   7    -0.184477445830E+03    0.49952E+02   -0.74945E+01  7144   0.660E+01    0.178E+01
DAV:   8    -0.185071823335E+03   -0.59438E+00   -0.51435E+00  8304   0.171E+01    0.134E+01
DAV:   9    -0.184921821441E+03    0.15000E+00   -0.19120E+00  8152   0.127E+01    0.668E+00
DAV:  10    -0.184852449747E+03    0.69372E-01   -0.11587E+00  8096   0.942E+00    0.338E+00
DAV:  11    -0.184941327363E+03   -0.88878E-01   -0.34581E-01  7896   0.407E+00    0.227E+00
DAV:  12    -0.184941519189E+03   -0.19183E-03   -0.44948E-02  6992   0.122E+00    0.226E+00
DAV:  13    -0.184936898150E+03    0.46210E-02   -0.10896E-02  8360   0.702E-01    0.237E+00
DAV:  14    -0.184937817806E+03   -0.91966E-03   -0.20855E-03  7048   0.197E-01    0.255E+00
DAV:  15    -0.184919877766E+03    0.17940E-01   -0.55841E-02  7080   0.170E+00    0.102E+00
DAV:  16    -0.184918870357E+03    0.10074E-02   -0.20477E-02  7808   0.764E-01    0.115E+00
DAV:  17    -0.184918742582E+03    0.12777E-03   -0.43990E-03  7320   0.322E-01    0.127E+00
DAV:  18    -0.184917655826E+03    0.10868E-02   -0.70278E-04  7800   0.281E-01    0.120E+00
DAV:  19    -0.184915116248E+03    0.25396E-02   -0.40572E-03  7960   0.874E-01    0.770E-01
DAV:  20    -0.184915458617E+03   -0.34237E-03   -0.57485E-03  6912   0.277E-01    0.771E-01
DAV:  21    -0.184915214915E+03    0.24370E-03   -0.69673E-04  8264   0.181E-01    0.728E-01
DAV:  22    -0.184915115847E+03    0.99067E-04   -0.15547E-04  7488   0.662E-02    0.692E-01
DAV:  23    -0.184914872231E+03    0.24362E-03   -0.18372E-04  7552   0.110E-01    0.486E-01
DAV:  24    -0.184914728672E+03    0.14356E-03   -0.13555E-04  7928   0.896E-02    0.304E-01
DAV:  25    -0.184914698221E+03    0.30451E-04   -0.42447E-05  7488   0.445E-02    0.284E-01
DAV:  26    -0.184914667879E+03    0.30343E-04   -0.16528E-05  7888   0.222E-02    0.248E-01
DAV:  27    -0.184914610756E+03    0.57123E-04   -0.77064E-06  7136   0.270E-02    0.171E-01
DAV:  28    -0.184914558419E+03    0.52337E-04   -0.10700E-05  7856   0.243E-02    0.989E-02
DAV:  29    -0.184914529972E+03    0.28446E-04   -0.37076E-06  6784   0.139E-02    0.601E-02
DAV:  30    -0.184914512245E+03    0.17727E-04   -0.11258E-06  4416   0.115E-02    0.368E-02
DAV:  31    -0.184914500795E+03    0.11450E-04   -0.10641E-06  4288   0.108E-02    0.198E-02
DAV:  32    -0.184914497796E+03    0.29992E-05   -0.12977E-06  4120   0.994E-03    0.155E-02
DAV:  33    -0.184914493793E+03    0.40026E-05   -0.86661E-07  3912   0.107E-02    0.103E-02
DAV:  34    -0.184914491660E+03    0.21339E-05   -0.31426E-07  3592   0.745E-03    0.816E-03
DAV:  35    -0.184914487166E+03    0.44937E-05   -0.24565E-07  3632   0.744E-03    0.238E-03
DAV:  36    -0.184914487260E+03   -0.93816E-07   -0.20232E-07  3560   0.623E-03
   1 F= -.18491449E+03 E0= -.18491449E+03  d E =-.570676E-71  mag=     8.0000
```

```
spin component  1
  0.7897 -0.0931  0.0060  0.1426 -0.0820
 -0.0931  0.6892 -0.0005  0.2400 -0.1323
  0.0060 -0.0005  0.8473 -0.0048  0.0005
  0.1426  0.2400 -0.0048  0.5125  0.1843
 -0.0820 -0.1323  0.0005  0.1843  0.7399
spin component  2
  0.0275  0.0202  0.0003 -0.0120  0.0038
  0.0202  0.0413 -0.0035 -0.0207  0.0105
  0.0003 -0.0035  0.0133 -0.0009 -0.0006
 -0.0120 -0.0207 -0.0009  0.0574 -0.0271
  0.0038  0.0105 -0.0006 -0.0271  0.0288
```

```
 total charge
# of ion       s       p       d       f       tot
    1        2.055   6.017   3.723   0.007  11.802
   20        2.057   6.018   3.722   0.007  11.805

 magnetization (x)
# of ion       s       p       d       f       tot
    1        0.016   0.016   3.392   0.000   3.425
   20        0.018   0.016   3.386   0.000   3.420
```

The two traces add to 3.5786 + 0.1683 = 3.7469 d electrons. The table of charges is a slightly different projection, and has 3.723. A run with the density held has this input, and a self-consistent one ICHARG = 1 in place of 11:

```
ENCUT = 500
LASPH = True
LMAXMIX = 6
EDIFF = 4e-07
ISMEAR = 0
SIGMA = 0.03
ISPIN = 2
METAGGA = R2SCAN
LDAU = True
LDAUTYPE = 3
LDAUL = 2 -1 -1 -1 -1 2
LDAUU = 0.2 0.0 0.0 0.0 0.0 0.0
LDAUJ = 0.2 0.0 0.0 0.0 0.0 0.0
ISTART = 1
ICHARG = 11
```

With the density held, and LDAUU = 0 and LDAUJ = 0, which should give back the ground state:

```
DAV:   5    -0.184914486440E+03   -0.79526E-08   -0.78970E-08  3200   0.402E-03
DAV:   6    -0.184914486447E+03   -0.68030E-08   -0.67901E-08  3200   0.346E-03
   1 F= -.18491449E+03 E0= -.18491449E+03  d E =-.340767E-14  mag=     8.0000

 total charge
# of ion       s       p       d       f       tot
    1        2.055   6.017   3.723   0.007  11.802
   20        2.057   6.018   3.722   0.007  11.805

 magnetization (x)
# of ion       s       p       d       f       tot
    1        0.016   0.016   3.392   0.000   3.425
   20        0.018   0.016   3.386   0.000   3.420
```

With the density held, and LDAUU = 0.2 and LDAUJ = 0.2:

```
DAV:   5    -0.185666912371E+03   -0.55563E-07   -0.55546E-07  3424   0.783E-03
DAV:   6    -0.185666912403E+03   -0.31738E-07   -0.31761E-07  3104   0.743E-03
   1 F= -.18566691E+03 E0= -.18566691E+03  d E =-.185784E-11  mag=     8.0000

 total charge
# of ion       s       p       d       f       tot
    1        2.055   6.017   3.753   0.007  11.832
   20        2.057   6.018   3.721   0.007  11.804

 magnetization (x)
# of ion       s       p       d       f       tot
    1        0.016   0.016   3.408   0.000   3.441
   20        0.018   0.016   3.385   0.000   3.419
```

With the density held, and LDAUU = -0.2 and LDAUJ = -0.2:

```
DAV:   5    -0.184168066815E+03   -0.62886E-07   -0.62757E-07  3440   0.788E-03
DAV:   6    -0.184168066852E+03   -0.36263E-07   -0.36397E-07  3160   0.842E-03
   1 F= -.18416807E+03 E0= -.18416807E+03  d E =-.850985E-42  mag=     8.0000

 total charge
# of ion       s       p       d       f       tot
    1        2.055   6.017   3.694   0.007  11.772
   20        2.057   6.018   3.723   0.007  11.806

 magnetization (x)
# of ion       s       p       d       f       tot
    1        0.017   0.016   3.375   0.000   3.408
   20        0.018   0.016   3.387   0.000   3.421
```

Self-consistent, with LDAUU = 0.2 and LDAUJ = 0.2:

```
DAV:   9    -0.185665110110E+03   -0.16840E-06   -0.15184E-07  3216   0.952E-03    0.149E-03
DAV:  10    -0.185665110346E+03   -0.23511E-06   -0.28103E-07  3240   0.488E-03
   1 F= -.18566511E+03 E0= -.18566511E+03  d E =-.177507E-16  mag=     8.0000

spin component  1
  0.7912 -0.0927  0.0059  0.1421 -0.0817
 -0.0927  0.6912 -0.0004  0.2388 -0.1317
  0.0059 -0.0004  0.8486 -0.0048  0.0006
  0.1421  0.2388 -0.0048  0.5158  0.1832
 -0.0817 -0.1317  0.0006  0.1832  0.7419
spin component  2
  0.0279  0.0205  0.0003 -0.0121  0.0038
  0.0205  0.0419 -0.0036 -0.0209  0.0107
  0.0003 -0.0036  0.0135 -0.0009 -0.0006
 -0.0121 -0.0209 -0.0009  0.0582 -0.0275
  0.0038  0.0107 -0.0006 -0.0275  0.0292
```

The traces are 3.5887 + 0.1707 = 3.7594.

Self-consistent, with LDAUU = -0.2 and LDAUJ = -0.2:

```
DAV:  10    -0.184166359827E+03    0.56119E-06   -0.22921E-07  3192   0.559E-03    0.501E-04
DAV:  11    -0.184166359758E+03    0.69067E-07   -0.16988E-07  3168   0.682E-03
   1 F= -.18416636E+03 E0= -.18416636E+03  d E =-.296145E-51  mag=     8.0000

spin component  1
  0.7882 -0.0935  0.0061  0.1430 -0.0823
 -0.0935  0.6872 -0.0006  0.2411 -0.1329
  0.0061 -0.0006  0.8460 -0.0047  0.0004
  0.1430  0.2411 -0.0047  0.5093  0.1854
 -0.0823 -0.1329  0.0004  0.1854  0.7378
spin component  2
  0.0271  0.0199  0.0003 -0.0118  0.0037
  0.0199  0.0407 -0.0035 -0.0204  0.0104
  0.0003 -0.0035  0.0131 -0.0009 -0.0005
 -0.0118 -0.0204 -0.0009  0.0566 -0.0267
  0.0037  0.0104 -0.0005 -0.0267  0.0283
```

The traces are 3.5685 + 0.1658 = 3.7343.

With the density held, and LDAUU = 0.1 and LDAUJ = 0.1:

```
DAV:   5    -0.185289936901E+03   -0.58735E-07   -0.58585E-07  3184   0.101E-02
DAV:   6    -0.185289936940E+03   -0.39148E-07   -0.39151E-07  3152   0.731E-03
   1 F= -.18528994E+03 E0= -.18528994E+03  d E =-.477277E-72  mag=     8.0000

 total charge
# of ion       s       p       d       f       tot
    1        2.055   6.017   3.738   0.007  11.817
   20        2.057   6.018   3.722   0.007  11.804

 magnetization (x)
# of ion       s       p       d       f       tot
    1        0.016   0.016   3.400   0.000   3.433
   20        0.018   0.016   3.386   0.000   3.419
```

With the density held, and LDAUU = -0.1 and LDAUJ = -0.1:

```
DAV:   5    -0.184540536520E+03   -0.55166E-07   -0.55176E-07  3160   0.952E-03
DAV:   6    -0.184540536556E+03   -0.36256E-07   -0.36414E-07  3152   0.741E-03
   1 F= -.18454054E+03 E0= -.18454054E+03  d E =-.121649E-57  mag=     8.0000

 total charge
# of ion       s       p       d       f       tot
    1        2.055   6.017   3.708   0.007  11.787
   20        2.057   6.018   3.723   0.007  11.805

 magnetization (x)
# of ion       s       p       d       f       tot
    1        0.017   0.016   3.384   0.000   3.416
   20        0.018   0.016   3.386   0.000   3.420
```

Self-consistent, with LDAUU = 0.1 and LDAUJ = 0.1:

```
DAV:   9    -0.185289484082E+03   -0.71163E-07   -0.10963E-07  3184   0.605E-03    0.785E-04
DAV:  10    -0.185289484238E+03   -0.15640E-06   -0.11023E-07  3232   0.509E-03
   1 F= -.18528948E+03 E0= -.18528948E+03  d E =-.233898E-14  mag=     8.0000

spin component  1
  0.7905 -0.0929  0.0060  0.1423 -0.0818
 -0.0929  0.6902 -0.0004  0.2394 -0.1320
  0.0060 -0.0004  0.8480 -0.0048  0.0006
  0.1423  0.2394 -0.0048  0.5142  0.1838
 -0.0818 -0.1320  0.0006  0.1838  0.7409
spin component  2
  0.0277  0.0204  0.0003 -0.0121  0.0038
  0.0204  0.0416 -0.0035 -0.0208  0.0106
  0.0003 -0.0035  0.0134 -0.0009 -0.0006
 -0.0121 -0.0208 -0.0009  0.0578 -0.0273
  0.0038  0.0106 -0.0006 -0.0273  0.0290
```

The traces are 3.5838 + 0.1695 = 3.7533.

Self-consistent, with LDAUU = -0.1 and LDAUJ = -0.1:

```
DAV:   9    -0.184540110324E+03    0.26845E-06   -0.96728E-08  3160   0.609E-03    0.899E-04
DAV:  10    -0.184540109942E+03    0.38240E-06   -0.10918E-07  3136   0.528E-03
   1 F= -.18454011E+03 E0= -.18454011E+03  d E =-.568423E-60  mag=     8.0000

spin component  1
  0.7889 -0.0933  0.0061  0.1428 -0.0821
 -0.0933  0.6882 -0.0005  0.2405 -0.1326
  0.0061 -0.0005  0.8467 -0.0047  0.0004
  0.1428  0.2405 -0.0047  0.5109  0.1848
 -0.0821 -0.1326  0.0004  0.1848  0.7389
spin component  2
  0.0273  0.0201  0.0003 -0.0119  0.0037
  0.0201  0.0410 -0.0035 -0.0205  0.0105
  0.0003 -0.0035  0.0132 -0.0009 -0.0006
 -0.0119 -0.0205 -0.0009  0.0570 -0.0269
  0.0037  0.0105 -0.0006 -0.0269  0.0286
```

The traces are 3.5736 + 0.1671 = 3.7407.

With the density held, and LDAUU = 0.2 and LDAUJ = -0.2:

```
DAV:   5    -0.185599559850E+03   -0.61522E-07   -0.61379E-07  3448   0.795E-03
DAV:   6    -0.185599559885E+03   -0.35143E-07   -0.35513E-07  3112   0.822E-03
   1 F= -.18559956E+03 E0= -.18559956E+03  d E =-.675940E-12  mag=     8.0000

 total charge
# of ion       s       p       d       f       tot
    1        2.055   6.017   3.740   0.007  11.819
   20        2.057   6.018   3.721   0.007  11.804

 magnetization (x)
# of ion       s       p       d       f       tot
    1        0.016   0.016   3.422   0.000   3.454
   20        0.018   0.016   3.385   0.000   3.419
```

With the density held, and LDAUU = -0.2 and LDAUJ = 0.2:

```
DAV:   5    -0.184235419337E+03   -0.57065E-07   -0.56924E-07  3416   0.776E-03
DAV:   6    -0.184235419369E+03   -0.32534E-07   -0.32644E-07  3152   0.763E-03
   1 F= -.18423542E+03 E0= -.18423542E+03  d E =-.707623E-41  mag=     8.0000

 total charge
# of ion       s       p       d       f       tot
    1        2.055   6.017   3.707   0.007  11.786
   20        2.057   6.018   3.723   0.007  11.806

 magnetization (x)
# of ion       s       p       d       f       tot
    1        0.017   0.016   3.362   0.000   3.395
   20        0.018   0.016   3.387   0.000   3.421
```

Self-consistent, with LDAUU = 0.2 and LDAUJ = -0.2:

```
DAV:   9    -0.185599373837E+03    0.48774E-07   -0.20938E-07  3288   0.587E-03    0.885E-04
DAV:  10    -0.185599373928E+03   -0.91066E-07   -0.13989E-07  3232   0.659E-03
   1 F= -.18559937E+03 E0= -.18559937E+03  d E =-.553867E-72  mag=     8.0000

spin component  1
  0.7924 -0.0920  0.0058  0.1412 -0.0811
 -0.0920  0.6931 -0.0004  0.2373 -0.1309
  0.0058 -0.0004  0.8493 -0.0048  0.0006
  0.1412  0.2373 -0.0048  0.5185  0.1821
 -0.0811 -0.1309  0.0006  0.1821  0.7433
spin component  2
  0.0259  0.0191  0.0003 -0.0111  0.0035
  0.0191  0.0389 -0.0033 -0.0193  0.0098
  0.0003 -0.0033  0.0125 -0.0009 -0.0005
 -0.0111 -0.0193 -0.0009  0.0539 -0.0255
  0.0035  0.0098 -0.0005 -0.0255  0.0270
```

The traces are 3.5966 + 0.1582 = 3.7548.

Self-consistent, with LDAUU = -0.2 and LDAUJ = 0.2:

```
DAV:   9    -0.184235345182E+03    0.25851E-07   -0.21600E-07  3256   0.557E-03    0.773E-04
DAV:  10    -0.184235345077E+03    0.10524E-06   -0.13311E-07  3200   0.628E-03
   1 F= -.18423535E+03 E0= -.18423535E+03  d E =-.433423E-43  mag=     8.0000

spin component  1
  0.7869 -0.0941  0.0062  0.1438 -0.0827
 -0.0941  0.6853 -0.0006  0.2424 -0.1336
  0.0062 -0.0006  0.8451 -0.0047  0.0003
  0.1438  0.2424 -0.0047  0.5066  0.1864
 -0.0827 -0.1336  0.0003  0.1864  0.7363
spin component  2
  0.0292  0.0215  0.0004 -0.0129  0.0041
  0.0215  0.0440 -0.0037 -0.0221  0.0113
  0.0004 -0.0037  0.0142 -0.0010 -0.0006
 -0.0129 -0.0221 -0.0010  0.0612 -0.0289
  0.0041  0.0113 -0.0006 -0.0289  0.0307
```

The traces are 3.5602 + 0.1793 = 3.7395.

For shifts of ±0.2 eV, χ₀ = (3.753 − 3.694) / 0.4 = 0.14750 and χ = (3.7594 − 3.7343) / 0.4 = 0.06275 electrons per eV. So U = 1/χ − 1/χ₀ = 15.94 − 6.78 = 9.16 eV, which the rounding of the printed numbers leaves uncertain by 0.09.

The energy falls by Nα + χα²/2, so the last cycles' energies give the same quantities by another road: χ₀ = (2 × (-184.9144864) − (-185.6669124) − (-184.1680669)) / 0.2² = 0.15016, and χ = (2 × (-184.9144873) − (-185.6651103) − (-184.1663598)) / 0.2² = 0.06239. From these U = 9.37 eV.

For shifts of ±0.1 eV, χ₀ = (3.738 − 3.708) / 0.2 = 0.15000 and χ = (3.7533 − 3.7407) / 0.2 = 0.06300 electrons per eV. So U = 1/χ − 1/χ₀ = 15.87 − 6.67 = 9.21 eV, which the rounding of the printed numbers leaves uncertain by 0.19.

The energy falls by Nα + χα²/2, so the last cycles' energies give the same quantities by another road: χ₀ = (2 × (-184.9144864) − (-185.2899369) − (-184.5405366)) / 0.1² = 0.15006, and χ = (2 × (-184.9144873) − (-185.2894842) − (-184.5401099)) / 0.1² = 0.06197. From these U = 9.47 eV.

For Hund's J the two spins are counted apart. With the density held they are half the sum and half the difference of the charge and the moment.

| Run | Lowering of ↑ (eV) | Of ↓ (eV) | ↑ electrons | ↓ electrons |
| --- | --- | --- | --- | --- |
| bare | 0.2 | 0.2 | 3.5805 | 0.1725 |
| bare | -0.2 | -0.2 | 3.5345 | 0.1595 |
| bare | 0.2 | -0.2 | 3.5810 | 0.1590 |
| bare | -0.2 | 0.2 | 3.5345 | 0.1725 |
| screened | 0.2 | 0.2 | 3.5887 | 0.1707 |
| screened | -0.2 | -0.2 | 3.5685 | 0.1658 |
| screened | 0.2 | -0.2 | 3.5966 | 0.1582 |
| screened | -0.2 | 0.2 | 3.5602 | 0.1793 |

Half the sum of the two kinds of shift's slopes is the answer to ↑ alone, and half their difference that to ↓ alone. With a row for each spin that answers and a column for each that is shifted, χ₀ = [[0.1156, -0.0006], [-0.0006, 0.0331]] and χ = [[0.0707, -0.0202], [-0.0202, 0.0325]]. Then f = χ⁻¹ − χ₀⁻¹ = [[8.55, 10.55], [10.55, 7.26]] eV, and J = (f↑↓ + f↓↑ − f↑↑ − f↓↓) / 4 = 1.33 eV. With no numerical error f↑↓ and f↓↑ would be equal. That formula weighs the two spins equally. Under opposite shifts they really change by a = 0.0910 and b = -0.0527 per eV, and with those weights J = −((f↑↑ − f↓↑)a + (f↑↓ − f↓↓)b) / (2(a − b)) = 1.24 eV. The latter is the one quoted, and moving the printed numbers at random by their rounding moves it by 0.100 eV.

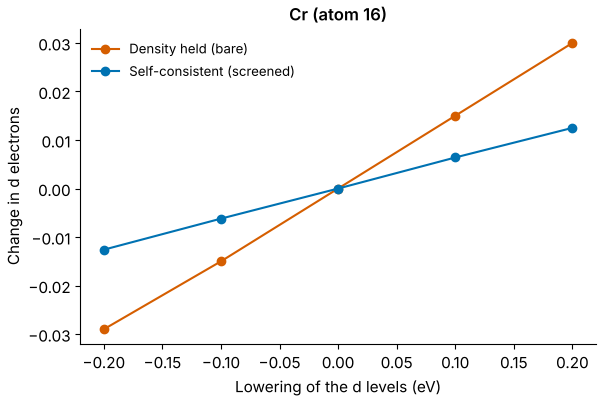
The electrons that one atom's shell gains as its levels are lowered, in the cell of 20 atoms. U is the inverse slope of the screened line less that of the bare one.

#### Results of the linear response

Cr (atom 16) has U = 9.16 eV in the cell of 20 atoms, from the counts. Its errors are 0.09 eV from the printed digits, 0.21 eV from the difference between counts and energies, 0.11 eV from halving the shift (by the energies), or 0.25 eV in quadrature. Its J is 1.24 ± 0.13 eV, with 0.10 from the printed digits, 0.09 from the weighting of the spins.

### The U that is adopted

All of this crystal's polymorphs share one U for each element, so that their results can be compared. It was fixed on polymorph F1, and is rounded to 0.1 eV. Cr takes the lowest U that gives half of HSE06's gap, which by convention is the least that a shell is given.

| Element | U (eV) | Fixed by |
| --- | --- | --- |
| Cr | 1.3 | half of HSE06's gap |


```
```

### Limits

The open shells' moments start parallel. That need not be the lowest spin order, so gaps in another order or on another k-mesh will differ. There is no spin–orbit coupling, and the atoms are held where r²SCAN+rVV10 put them. The runs leave out rVV10. A U belongs to the projectors on which it acts, here those of VASP's Cr_sv_GW, and doesn't carry over to another code or another PAW file. Only the atoms named were shifted. Any other kind of site may answer differently, which the errors leave out. A matched U is a fit to HSE06, and the linear response's is a curvature of r²SCAN's energy, so the two need not agree, and neither's error covers their difference. The response is from one cell only, whose size is untested, for Cr (atom 16). The gap reaches half of HSE06's only at U = 1.3 eV, above the U that matches Cr's moment.

## Charges and bonding of LiCrGaCuCl6 in polymorph F1

Values are for ordering F1-1 (P1) alone. It stands for 100% of this polymorph's weight at 300 K, which includes any orderings that have no DFT of their own.

Bader's analysis divides space at the surfaces across which the electron density has no gradient, so that each nucleus has a basin. The basins were found in the density of all electrons, rebuilt from the projector-augmented waves, with the weights of Yu and Trinkle in critic2. The smooth valence density was then added up in them, since a grid can't resolve the cusps at the nuclei.

The cell has 20 atoms, and these vectors in Å, which fix the axes x, y and z and all fractional coordinates: a₁ = (6.2545, 0.0121, -0.0036); a₂ = (-2.9893, 5.4978, 0.0223); a₃ = (-2.5641, -1.4776, 13.0059). The density is that of r²SCAN+rVV10 in VASP at 600 eV, on a 5×4×2 mesh of k-points, and is tabulated on a grid of 108×108×240 points. A Hubbard U − J of 1.3 eV on the d shell of Cr is added, as calculated in VASP for this composition, chosen within the range tried to match half of HSE06's gap, and the structure is kept as it was relaxed, without a U and with the relaxation's own spins. The spins are in the lowest collinear order that was found for a cell of 20 atoms, with opposed sublattices.

```
       N       E                     dE             d eps       ncg     rms          rms(c)
DAV:   1     0.264556941195E+04    0.26456E+04   -0.77770E+04  9768   0.190E+03
DAV:   2     0.325557743413E+03   -0.23200E+04   -0.22366E+04 13706   0.819E+02
DAV:   3    -0.173134726007E+03   -0.49869E+03   -0.48183E+03 16536   0.390E+02
DAV:   4    -0.223504861896E+03   -0.50370E+02   -0.49125E+02 16416   0.119E+02
DAV:   5    -0.227708906138E+03   -0.42040E+01   -0.41121E+01 16704   0.397E+01
DAV:   6    -0.228196919580E+03   -0.48801E+00   -0.47637E+00 14352   0.978E+00    0.308E+01
DAV:   7    -0.176752658302E+03    0.51444E+02   -0.87985E+01 15408   0.783E+01    0.190E+01
DAV:   8    -0.178302630629E+03   -0.15500E+01   -0.65937E+00 17632   0.208E+01    0.144E+01
DAV:   9    -0.178612229031E+03   -0.30960E+00   -0.20767E+00 17112   0.152E+01    0.700E+00
DAV:  10    -0.178539545146E+03    0.72684E-01   -0.11368E+00 17176   0.919E+00    0.410E+00
DAV:  11    -0.178639079031E+03   -0.99534E-01   -0.29138E-01 17016   0.466E+00    0.228E+00
DAV:  12    -0.178644834549E+03   -0.57555E-02   -0.68460E-02 15914   0.179E+00    0.192E+00
DAV:  13    -0.178631061280E+03    0.13773E-01   -0.50410E-02 15744   0.183E+00    0.113E+00
DAV:  14    -0.178629121758E+03    0.19395E-02   -0.31335E-02 16792   0.112E+00    0.919E-01
DAV:  15    -0.178628241495E+03    0.88026E-03   -0.84004E-03 15808   0.599E-01    0.860E-01
DAV:  16    -0.178624660850E+03    0.35806E-02   -0.54336E-03 16328   0.113E+00    0.491E-01
DAV:  17    -0.178625584762E+03   -0.92391E-03   -0.91350E-03 14672   0.652E-01    0.281E-01
DAV:  18    -0.178625252362E+03    0.33240E-03   -0.18068E-03 15584   0.391E-01    0.151E-01
DAV:  19    -0.178625090876E+03    0.16149E-03   -0.91400E-04 16984   0.228E-01    0.157E-01
DAV:  20    -0.178625089476E+03    0.13991E-05   -0.46333E-04 13524   0.101E-01    0.150E-01
DAV:  21    -0.178625010859E+03    0.78618E-04   -0.14061E-04 14746   0.129E-01    0.967E-02
DAV:  22    -0.178624989566E+03    0.21293E-04   -0.18170E-04 15692   0.107E-01    0.524E-02
DAV:  23    -0.178625004273E+03   -0.14708E-04   -0.79617E-05 12782   0.660E-02    0.623E-02
DAV:  24    -0.178625000934E+03    0.33391E-05   -0.13106E-05  7612   0.304E-02
   1 F= -.17862500E+03 E0= -.17862500E+03  d E =-.900686E-28  mag=     0.0000
```

This is critic2's table, with the atoms in order of atomic number. Volumes are in bohr³, each of 0.14818 Å³. The last column has the valence electrons in each basin, and the columns cp, ncp and mult, which label the sites, aren't used. Nor are Pop and Lap, the sums of the whole density and its Laplacian, which the cusps spoil.

```
* Integrated atomic properties
# Integrable properties 1 to 4
# Id   cp   ncp   Name  Z   mult     Volume            Pop             Lap          electrons
  1    1    1      Li   3   --   2.47573286E+01  2.08650982E+00  1.08123638E-03  2.08656927E+00
  2    2    2      Li   3   --   2.48428915E+01  2.08740253E+00 -1.11643984E-01  2.08625461E+00
  3    3    3      Cl   17  --   1.65265723E+02  1.80235355E+01  1.61636361E+00  7.68699962E+00
  4    4    4      Cl   17  --   2.27216807E+02  1.75643201E+01  4.18246406E+00  7.69559631E+00
  5    5    5      Cl   17  --   1.90415153E+02  1.75817115E+01  1.10982108E+00  7.74729471E+00
  6    6    6      Cl   17  --   1.72001760E+02  1.74236170E+01  1.74626224E+00  7.65819002E+00
  7    7    7      Cl   17  --   1.72898345E+02  1.76076150E+01  1.08031447E+00  7.67447126E+00
  8    8    8      Cl   17  --   1.90521293E+02  1.79810138E+01 -1.27824375E+00  7.77913773E+00
  9    9    9      Cl   17  --   2.34167646E+02  1.74884339E+01  2.60653212E+00  7.68951790E+00
  10   10   10     Cl   17  --   1.96028252E+02  1.76622833E+01 -5.53557496E-01  7.60700309E+00
  11   11   11     Cl   17  --   2.16100801E+02  1.74665384E+01 -8.44909967E-01  7.58897764E+00
  12   12   12     Cl   17  --   1.90838381E+02  1.84613002E+01 -6.63471300E-01  7.78143634E+00
  13   13   13     Cl   17  --   2.24754966E+02  1.80656114E+01 -3.70342776E+00  7.69965942E+00
  14   14   14     Cl   17  --   2.10632998E+02  1.74192708E+01 -8.23492922E-02  7.58208214E+00
  15   15   15     Cr   24  --   7.71153457E+01  2.26159084E+01  2.99863178E-01  1.26252375E+01
  16   16   16     Cr   24  --   7.67417650E+01  2.24833556E+01 -1.11093180E-01  1.26205336E+01
  17   17   17     Cu   29  --   9.92117392E+01  2.86612056E+01 -3.14415064E+00  1.03386000E+01
  18   18   18     Cu   29  --   1.07667037E+02  2.77119293E+01 -7.87208046E-01  1.03345487E+01
  19   19   19     Ga   31  --   1.10182677E+02  3.23792963E+01  1.61698913E+00  1.18636761E+01
  20   20   20     Ga   31  --   1.10724373E+02  3.16575887E+01 -2.97963571E+00  1.18542147E+01
------------------------------------------------------------------------------------------------
  Sum                            3.02208528E+03  3.82428447E+02 -1.07287512E-11  1.66000001E+02
```

critic2 took 10.3 s, reading the grids included, with 16 threads (AMD EPYC).

The basins hold 166.000 of the cell's 166 valence electrons, and fill 447.83 of its 447.83 Å³. An atom's charge is the valence count that the calculation gives it, less the electrons N in its basin. Its radius is that of a sphere of the basin's volume.

The moments are sums of VASP's spin density in soft-edged spheres round the atoms, as large as can be without overlapping (radii Cr 1.08 Å). They miss the spin between the spheres, so they can lie below VASP's projected moments.

| Site | Atoms | Fractional position | Valence | N | Charge (e) | Volume (Å³) | Radius (Å) | Moment in a sphere (μB) |
| --- | --- | --- | --- | --- | --- | --- | --- | --- |
| Li1 | 1 | 0.062 0.996 0.984 | 3 | 2.087 | +0.913 | 3.67 | 0.96 | 0.00 |
| Li2 | 1 | 0.408 0.650 0.984 | 3 | 2.086 | +0.914 | 3.68 | 0.96 | 0.00 |
| Cr1 | 1 | 0.261 0.244 0.753 | 14 | 12.625 | +1.375 | 11.43 | 1.40 | +3.43 |
| Cr2 | 1 | 0.586 0.911 0.751 | 14 | 12.620 | +1.380 | 11.37 | 1.40 | -3.44 |
| Ga1 | 1 | 0.983 0.444 0.342 | 13 | 11.864 | +1.136 | 16.33 | 1.57 | 0.00 |
| Ga2 | 1 | 0.842 0.382 0.158 | 13 | 11.854 | +1.146 | 16.41 | 1.58 | 0.00 |
| Cu1 | 1 | 0.831 0.510 0.620 | 11 | 10.339 | +0.661 | 14.70 | 1.52 | 0.00 |
| Cu2 | 1 | 0.711 0.827 0.445 | 11 | 10.335 | +0.665 | 15.95 | 1.56 | 0.00 |
| Cl1 | 1 | 0.825 0.870 0.637 | 7 | 7.687 | -0.687 | 24.49 | 1.80 | +0.03 |
| Cl2 | 1 | 0.795 0.025 0.093 | 7 | 7.696 | -0.696 | 33.67 | 2.00 | 0.00 |
| Cl3 | 1 | 0.348 0.973 0.861 | 7 | 7.747 | -0.747 | 28.22 | 1.89 | 0.00 |
| Cl4 | 1 | 0.488 0.172 0.643 | 7 | 7.658 | -0.658 | 25.49 | 1.83 | 0.00 |
| Cl5 | 1 | 0.195 0.514 0.642 | 7 | 7.675 | -0.675 | 25.62 | 1.83 | -0.03 |
| Cl6 | 1 | 0.675 0.660 0.866 | 7 | 7.779 | -0.779 | 28.23 | 1.89 | +0.03 |
| Cl7 | 1 | 0.469 0.359 0.098 | 7 | 7.689 | -0.689 | 34.70 | 2.02 | 0.00 |
| Cl8 | 1 | 0.701 0.454 0.424 | 7 | 7.607 | -0.607 | 29.05 | 1.91 | 0.00 |
| Cl9 | 1 | 0.333 0.798 0.402 | 7 | 7.589 | -0.589 | 32.02 | 1.97 | 0.00 |
| Cl10 | 1 | 0.036 0.294 0.867 | 7 | 7.781 | -0.781 | 28.28 | 1.89 | -0.02 |
| Cl11 | 1 | 0.121 0.683 0.084 | 7 | 7.700 | -0.700 | 33.31 | 2.00 | 0.00 |
| Cl12 | 1 | 0.047 0.144 0.407 | 7 | 7.582 | -0.582 | 31.21 | 1.95 | 0.00 |

For an error bar the charges were found again in r²SCAN+U with lighter settings: 500 eV, a 2×2×1 mesh, a grid of 90×90×192 points and no rVV10.

```
* Integrated atomic properties
# Integrable properties 1 to 4
# Id   cp   ncp   Name  Z   mult     Volume            Pop             Lap          electrons
  1    1    1      Li   3   --   2.49544333E+01  2.08699878E+00 -5.37466854E-02  2.08689344E+00
  2    2    2      Li   3   --   2.50384249E+01  2.08633999E+00  1.06341053E-01  2.08659243E+00
  3    3    3      Cl   17  --   1.65210188E+02  1.81489650E+01 -1.78181417E+01  7.68790103E+00
  4    4    4      Cl   17  --   2.27140383E+02  1.74754716E+01  2.12070113E-01  7.69490091E+00
  5    5    5      Cl   17  --   1.90316947E+02  1.73079881E+01  5.28815892E-01  7.74794567E+00
  6    6    6      Cl   17  --   1.72096932E+02  1.71438098E+01  1.43946677E+00  7.65879682E+00
  7    7    7      Cl   17  --   1.72973892E+02  1.74176241E+01  8.98859983E-01  7.67544431E+00
  8    8    8      Cl   17  --   1.90441041E+02  1.74160823E+01  7.97036104E-01  7.77954174E+00
  9    9    9      Cl   17  --   2.34236217E+02  1.78464615E+01  6.48359652E-01  7.68885896E+00
  10   10   10     Cl   17  --   1.95983240E+02  1.74308833E+01 -5.42150763E+00  7.60714144E+00
  11   11   11     Cl   17  --   2.16225724E+02  1.81807104E+01 -1.36533684E+00  7.58876482E+00
  12   12   12     Cl   17  --   1.90742283E+02  1.73228687E+01 -1.05445068E+00  7.78163871E+00
  13   13   13     Cl   17  --   2.24733438E+02  1.75999806E+01 -1.70013215E+00  7.69905585E+00
  14   14   14     Cl   17  --   2.10752354E+02  1.83478718E+01 -6.57682800E-01  7.58171654E+00
  15   15   15     Cr   24  --   7.70511313E+01  2.17131086E+01  3.44019126E-01  1.26230209E+01
  16   16   16     Cr   24  --   7.66647861E+01  2.23871558E+01 -9.19624670E-02  1.26179760E+01
  17   17   17     Cu   29  --   9.93013786E+01  3.04255017E+01  1.56096758E+01  1.03389033E+01
  18   18   18     Cu   29  --   1.07917080E+02  2.71615087E+01  6.54771087E+00  1.03347579E+01
  19   19   19     Ga   31  --   1.09804011E+02  2.85182921E+01  4.41830596E-01  1.18642849E+01
  20   20   20     Ga   31  --   1.10501400E+02  2.84191223E+01  5.88774943E-01  1.18558606E+01
------------------------------------------------------------------------------------------------
  Sum                            3.02208528E+03  3.74436745E+02 -4.41513492E-12  1.65999996E+02
```

critic2 took 3.7 s, reading the grids included, with 16 threads (AMD EPYC).

Then they were found with those settings in the hybrid HSE06, with no U.

```
       N       E                     dE             d eps       ncg     rms          rms(c)
DAV:   1    -0.106579368412E+03   -0.10658E+03   -0.21450E+00  2808   0.249E+01    0.280E+00
DAV:   2    -0.106634453485E+03   -0.55085E-01   -0.82496E-01  2552   0.101E+01    0.334E+00
DAV:   3    -0.106640415016E+03   -0.59615E-02   -0.13740E-01  3016   0.440E+00    0.334E+00
DAV:   4    -0.106642227465E+03   -0.18124E-02   -0.29950E-02  2756   0.150E+00    0.275E+00
DAV:   5    -0.106642153711E+03    0.73754E-04   -0.43402E-03  1760   0.641E-01    0.218E+00
DAV:   6    -0.106641963528E+03    0.19018E-03   -0.16147E-03  1436   0.501E-01    0.168E+00
DAV:   7    -0.106641893948E+03    0.69580E-04   -0.91986E-04  1248   0.411E-01    0.129E+00
DAV:   8    -0.106641876564E+03    0.17384E-04   -0.58954E-04  1132   0.421E-01    0.982E-01
DAV:   9    -0.106641884914E+03   -0.83500E-05   -0.52273E-04  1088   0.383E-01    0.745E-01
DAV:  10    -0.106641905487E+03   -0.20573E-04   -0.45917E-04  1012   0.396E-01    0.565E-01
DAV:  11    -0.106641939318E+03   -0.33831E-04   -0.49360E-04  1000   0.356E-01    0.447E-01
DAV:  12    -0.106641979574E+03   -0.40256E-04   -0.46161E-04   984   0.354E-01    0.360E-01
DAV:  13    -0.106642009953E+03   -0.30379E-04   -0.31818E-04   936   0.316E-01    0.277E-01
DAV:  14    -0.106642036755E+03   -0.26802E-04   -0.27829E-04   912   0.308E-01
   1 F= -.10664204E+03 E0= -.10664204E+03  d E =-.246057E-11  mag=     0.0000
```

```
* Integrated atomic properties
# Integrable properties 1 to 4
# Id   cp   ncp   Name  Z   mult     Volume            Pop             Lap          electrons
  1    1    1      Li   3   --   2.53355695E+01  2.09285984E+00 -5.09875317E-02  2.09266477E+00
  2    2    2      Li   3   --   2.54242335E+01  2.09222757E+00  1.23535394E-01  2.09238545E+00
  3    3    3      Cl   17  --   1.65305354E+02  1.81411799E+01 -1.71740895E+01  7.67995896E+00
  4    4    4      Cl   17  --   2.27395637E+02  1.74788336E+01  1.65396731E-01  7.69875754E+00
  5    5    5      Cl   17  --   1.90150930E+02  1.73052163E+01  5.27084866E-01  7.74560720E+00
  6    6    6      Cl   17  --   1.72101979E+02  1.71381163E+01  9.93024748E-01  7.65292130E+00
  7    7    7      Cl   17  --   1.73031954E+02  1.74129963E+01  4.56942108E-01  7.67056515E+00
  8    8    8      Cl   17  --   1.90363539E+02  1.74136714E+01  9.56924469E-01  7.77731027E+00
  9    9    9      Cl   17  --   2.34643717E+02  1.78499680E+01  6.10564489E-01  7.69293304E+00
  10   10   10     Cl   17  --   1.96470793E+02  1.74291703E+01 -5.53886638E+00  7.60518049E+00
  11   11   11     Cl   17  --   2.16920745E+02  1.81822484E+01 -1.02769793E+00  7.59001661E+00
  12   12   12     Cl   17  --   1.90665616E+02  1.73202372E+01 -1.02021972E+00  7.77924373E+00
  13   13   13     Cl   17  --   2.24804006E+02  1.76031246E+01 -1.61502361E+00  7.70271011E+00
  14   14   14     Cl   17  --   2.11274623E+02  1.83492464E+01 -1.12469580E+00  7.58276861E+00
  15   15   15     Cr   24  --   7.73207184E+01  2.17095441E+01  3.36179258E-01  1.26193784E+01
  16   16   16     Cr   24  --   7.69350418E+01  2.23823257E+01 -5.77921593E-02  1.26130639E+01
  17   17   17     Cu   29  --   9.85605227E+01  3.04531690E+01  1.57479614E+01  1.03663088E+01
  18   18   18     Cu   29  --   1.06735492E+02  2.71900781E+01  6.54647978E+00  1.03627534E+01
  19   19   19     Ga   31  --   1.08745449E+02  2.84908718E+01  5.12791073E-01  1.18368516E+01
  20   20   20     Ga   31  --   1.09899363E+02  2.84014080E+01  6.32488227E-01  1.18386169E+01
------------------------------------------------------------------------------------------------
  Sum                            3.02208528E+03  3.74436493E+02 -2.01050288E-12  1.65999996E+02
```

The error bar is the root of the sum of the squares of the two changes in each element's mean. It covers the settings and the choice between these two functionals, and not the choice of how to divide space.

| Element | First run (e) | Lighter settings (e) | HSE06 (e) | ± |
| --- | --- | --- | --- | --- |
| Li | +0.914 | +0.913 | +0.907 | 0.006 |
| Cr | +1.377 | +1.380 | +1.384 | 0.005 |
| Ga | +1.141 | +1.140 | +1.162 | 0.022 |
| Cu | +0.663 | +0.663 | +0.635 | 0.028 |
| Cl | -0.683 | -0.683 | -0.682 | 0.001 |

Hirshfeld's rule divides space otherwise. It shares the density at each point among the atoms in proportion to their free, neutral densities, and usually gives smaller charges. Here it was applied to the smooth valence density of the first run.

```
* Integrated atomic properties
# Integrable properties 1 to 4
# Id   cp   ncp   Name  Z   mult     Volume            Pop             Lap          electrons
  1    1    1      Li   3   --   1.06949922E+02  2.91555204E+00  1.93322266E+00  2.90103396E+00
  2    2    2      Li   3   --   1.06428798E+02  2.91588052E+00  1.93332655E+00  2.90025344E+00
  3    3    3      Cl   17  --   1.32327809E+02  1.74760860E+01 -7.78826863E-01  7.14132966E+00
  4    4    4      Cl   17  --   1.69714044E+02  1.69924779E+01 -1.09272045E+00  7.12843323E+00
  5    5    5      Cl   17  --   1.44905089E+02  1.69616615E+01 -1.19357682E+00  7.13590885E+00
  6    6    6      Cl   17  --   1.41033900E+02  1.68888140E+01 -7.20497347E-01  7.12754412E+00
  7    7    7      Cl   17  --   1.41276277E+02  1.70962699E+01 -7.27316976E-01  7.16607772E+00
  8    8    8      Cl   17  --   1.47205514E+02  1.73657270E+01 -1.19565180E+00  7.17298597E+00
  9    9    9      Cl   17  --   1.73457128E+02  1.69184507E+01 -1.09160166E+00  7.12390993E+00
  10   10   10     Cl   17  --   1.56350936E+02  1.71683344E+01 -6.50572842E-01  7.11117445E+00
  11   11   11     Cl   17  --   1.72147083E+02  1.70154401E+01 -5.60779580E-01  7.13612006E+00
  12   12   12     Cl   17  --   1.47299104E+02  1.78453667E+01 -1.19038669E+00  7.17463600E+00
  13   13   13     Cl   17  --   1.68198984E+02  1.74901109E+01 -1.10203423E+00  7.12914618E+00
  14   14   14     Cl   17  --   1.69458023E+02  1.69686672E+01 -5.49329559E-01  7.12974669E+00
  15   15   15     Cr   24  --   1.39889810E+02  2.36738958E+01  1.77731883E+00  1.36692196E+01
  16   16   16     Cr   24  --   1.39515003E+02  2.35431905E+01  1.79314037E+00  1.36664345E+01
  17   17   17     Cu   29  --   1.32284606E+02  2.91640788E+01  3.33402408E-01  1.08476675E+01
  18   18   18     Cu   29  --   1.50144339E+02  2.82209057E+01  3.71716823E-01  1.08493792E+01
  19   19   19     Ga   31  --   1.90914006E+02  3.32793874E+01  1.39418102E+00  1.27633938E+01
  20   20   20     Ga   31  --   1.92584906E+02  3.25281500E+01  1.31698617E+00  1.27256058E+01
------------------------------------------------------------------------------------------------
  Sum                            3.02208528E+03  3.82428447E+02  1.22175381E-10  1.66000001E+02
```

critic2 took 17.6 s, reading the grids included, with 16 threads (AMD EPYC).

| Element | Valence | Mean N | Hirshfeld charge (e) | Bader charge (e) |
| --- | --- | --- | --- | --- |
| Li | 3 | 2.901 | +0.099 | +0.914 |
| Cr | 14 | 13.668 | +0.332 | +1.377 |
| Ga | 13 | 12.745 | +0.255 | +1.141 |
| Cu | 11 | 10.849 | +0.151 | +0.663 |
| Cl | 7 | 7.140 | -0.140 | -0.683 |

The nominal charges are oxidation states that were assumed with the composition, and not calculated, so they need not be this structure's. Against them the mean Bader charges are Li +0.91 for +1 (91%), Cr +1.38 for +3 (46%), Ga +1.14 for +1 (114%), Cu +0.66 for +1 (66%) and Cl -0.68 for -1 (68%).

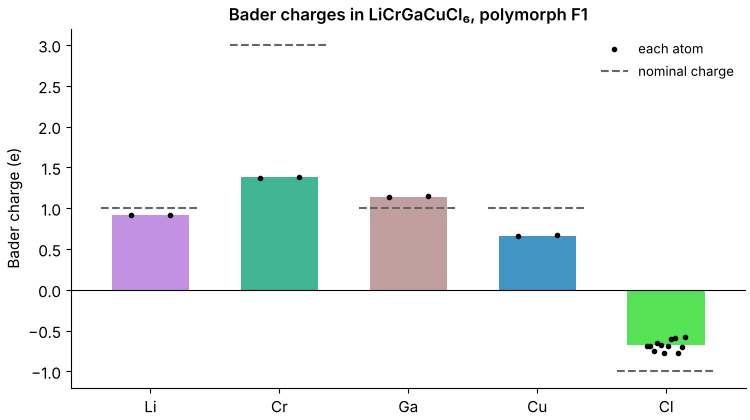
The Bader charge of each atom (dots) and each element's mean (bars), with the assumed nominal charges (dashed).

Neighbours are pairs with no third atom in the sphere that they span, and within 1.2 times either atom's nearest distance, with each distance scaled by the two covalent radii. A contact with under a fifth of the density of the densest one between the same elements is left out, as is one whose line dips twice. Along each pair's straight line the density of all electrons was interpolated, and its least value found. That lies close to the bond critical point of an unbent bond. It is low where closed shells touch, and higher where electrons are shared. Its place divides the distance into two radii.

| Pair | Distance (Å) | In the cell | Least density (e/Å³) | First radius (Å) | Second radius (Å) |
| --- | --- | --- | --- | --- | --- |
| Ga1–Cl12 | 2.240 | 1 | 0.566 | 0.99 | 1.25 |
| Ga1–Cl9 | 2.246 | 1 | 0.557 | 0.99 | 1.26 |
| Ga2–Cl7 | 2.252 | 1 | 0.545 | 0.99 | 1.26 |
| Ga2–Cl2 | 2.258 | 1 | 0.538 | 0.99 | 1.26 |
| Ga2–Cl11 | 2.267 | 1 | 0.526 | 1.00 | 1.27 |
| Ga1–Cl8 | 2.281 | 1 | 0.515 | 1.00 | 1.28 |
| Ga1–Ga2 | 2.400 | 1 | 0.511 | 1.20 | 1.20 |
| Cu1–Cl5 | 2.228 | 1 | 0.525 | 1.02 | 1.20 |
| Cu2–Cl9 | 2.244 | 1 | 0.502 | 1.03 | 1.21 |
| Cu2–Cl12 | 2.245 | 1 | 0.504 | 1.03 | 1.21 |
| Cu1–Cl4 | 2.259 | 1 | 0.489 | 1.04 | 1.22 |
| Cu1–Cl1 | 2.277 | 1 | 0.471 | 1.05 | 1.23 |
| Cu2–Cl8 | 2.313 | 1 | 0.435 | 1.06 | 1.25 |
| Cu2–Cl1 | 2.498 | 1 | 0.295 | 1.15 | 1.35 |
| Cu1–Cl8 | 2.556 | 1 | 0.264 | 1.18 | 1.38 |
| Cr1–Cl10 | 2.372 | 1 | 0.392 | 1.04 | 1.33 |
| Cr2–Cl6 | 2.374 | 1 | 0.387 | 1.04 | 1.33 |
| Cr1–Cl5 | 2.382 | 1 | 0.383 | 1.05 | 1.33 |
| Cr2–Cl4 | 2.396 | 1 | 0.364 | 1.05 | 1.34 |
| Cr1–Cl4 | 2.405 | 1 | 0.358 | 1.06 | 1.35 |
| Cr1–Cl3 | 2.416 | 1 | 0.345 | 1.06 | 1.35 |
| Cr2–Cl1 | 2.429 | 1 | 0.344 | 1.07 | 1.36 |
| Cr2–Cl3 | 2.429 | 1 | 0.339 | 1.07 | 1.36 |
| Cr2–Cl5 | 2.664 | 1 | 0.235 | 1.23 | 1.44 |
| Cr1–Cl1 | 2.759 | 1 | 0.194 | 1.27 | 1.49 |
| Cr1–Cl6 | 2.795 | 1 | 0.180 | 1.29 | 1.51 |
| Cr2–Cl10 | 2.818 | 1 | 0.172 | 1.30 | 1.52 |
| Li1–Cl10 | 2.478 | 1 | 0.097 | 0.82 | 1.66 |
| Li1–Cl2 | 2.481 | 1 | 0.090 | 0.84 | 1.64 |
| Li2–Cl6 | 2.487 | 1 | 0.095 | 0.82 | 1.67 |
| Li2–Cl7 | 2.497 | 1 | 0.087 | 0.85 | 1.65 |
| Li1–Cl11 | 2.502 | 1 | 0.085 | 0.85 | 1.65 |
| Li2–Cl11 | 2.514 | 1 | 0.083 | 0.85 | 1.66 |
| Li1–Cl6 | 2.535 | 1 | 0.081 | 0.84 | 1.70 |
| Li2–Cl10 | 2.538 | 1 | 0.080 | 0.84 | 1.70 |
| Li2–Cl2 | 2.593 | 1 | 0.068 | 0.88 | 1.71 |
| Li1–Cl7 | 2.634 | 1 | 0.061 | 0.90 | 1.74 |
| Li1–Cl3 | 2.699 | 1 | 0.051 | 0.92 | 1.78 |
| Li2–Cl3 | 2.717 | 1 | 0.048 | 0.92 | 1.79 |

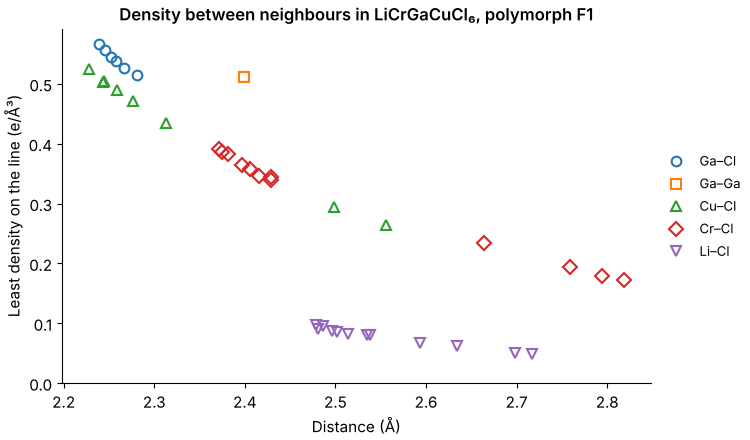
The least electron density on the straight line between each pair of neighbours, against their distance.

This is the density in e/Å³ along the densest contact of each pair of elements, against the share of the way from the first atom to the second.

| Share | Ga–Cl, 2.24 Å | Ga–Ga, 2.40 Å | Cu–Cl, 2.23 Å | Cr–Cl, 2.37 Å | Li–Cl, 2.48 Å |
| --- | --- | --- | --- | --- | --- |
| 0.15 | 33.7 | 27.4 | 30.6 | 13.4 | 1.86 |
| 0.20 | 12.1 | 8.83 | 12.8 | 7.42 | 0.586 |
| 0.25 | 4.22 | 2.99 | 4.98 | 3.35 | 0.211 |
| 0.30 | 1.69 | 1.29 | 2.06 | 1.45 | 0.109 |
| 0.35 | 0.871 | 0.769 | 1 | 0.695 | 0.0988 |
| 0.40 | 0.615 | 0.591 | 0.626 | 0.436 | 0.126 |
| 0.45 | 0.567 | 0.526 | 0.527 | 0.394 | 0.18 |
| 0.50 | 0.627 | 0.511 | 0.567 | 0.457 | 0.267 |
| 0.55 | 0.767 | 0.528 | 0.71 | 0.596 | 0.406 |
| 0.60 | 0.984 | 0.594 | 0.943 | 0.814 | 0.621 |
| 0.65 | 1.28 | 0.774 | 1.27 | 1.12 | 0.934 |
| 0.70 | 1.65 | 1.29 | 1.65 | 1.52 | 1.36 |
| 0.75 | 2 | 2.99 | 2.03 | 1.93 | 1.82 |
| 0.80 | 2.8 | 8.82 | 2.86 | 2.5 | 2.33 |
| 0.85 | 8.9 | 27.4 | 9.11 | 6.77 | 5.51 |

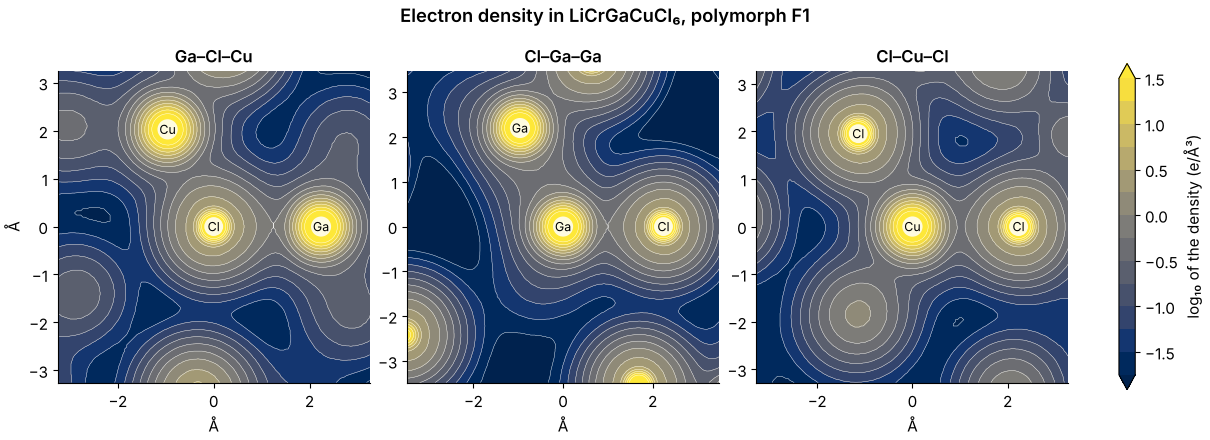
The density of all electrons in planes through Ga–Cl–Cu, Cl–Ga–Ga and Cl–Cu–Cl, with contours a quarter of a decade apart. Atoms within 0.35 Å of a plane are labelled.

The electron localisation function, ELF, is near 1 where electrons pair, 0.5 in a uniform gas, and near 0 between closed shells. It was found from the smooth valence orbitals, as the mean of the two spins', on a grid of 40×40×80 points, so it is only qualitative near a nucleus, and means nothing inside the cores. These are its values along the same lines.

| Share | Ga–Cl | Ga–Ga | Cu–Cl | Cr–Cl | Li–Cl |
| --- | --- | --- | --- | --- | --- |
| 0.25 | 0.11 | 0.16 | 0.10 | 0.61 | 0.12 |
| 0.30 | 0.17 | 0.24 | 0.15 | 0.38 | 0.01 |
| 0.35 | 0.18 | 0.29 | 0.15 | 0.15 | 0.03 |
| 0.40 | 0.20 | 0.45 | 0.13 | 0.08 | 0.25 |
| 0.45 | 0.36 | 0.68 | 0.19 | 0.19 | 0.62 |
| 0.50 | 0.60 | 0.79 | 0.42 | 0.47 | 0.80 |
| 0.55 | 0.77 | 0.68 | 0.68 | 0.74 | 0.85 |
| 0.60 | 0.83 | 0.46 | 0.82 | 0.85 | 0.88 |
| 0.65 | 0.85 | 0.30 | 0.87 | 0.88 | 0.89 |
| 0.70 | 0.84 | 0.25 | 0.86 | 0.87 | 0.89 |
| 0.75 | 0.78 | 0.16 | 0.82 | 0.83 | 0.87 |

| Pair | Mean ELF where the density is least |
| --- | --- |
| Ga–Cl | 0.29 |
| Ga–Ga | 0.79 |
| Cu–Cl | 0.19 |
| Cr–Cl | 0.14 |
| Li–Cl | 0.02 |

Its maxima above 0.6 that lie over 0.45 Å from every nucleus mark bonding pairs, lone pairs, or the closed outer shell of an anion or a cation. One this close to a heavy atom can lie inside its core. In a void with almost no density the function is unreliable. Those over 0.5 Å beyond the nearest atom's covalent radius aren't listed. This is the highest beside each site.

| Nearest site | ELF | Fractional position | Distance (Å) | Next nearest | Its distance (Å) |
| --- | --- | --- | --- | --- | --- |
| Cl4 | 0.92 | 0.400 0.100 0.588 | 0.81 | Cu1 | 2.64 |
| Cl8 | 0.91 | 0.575 0.350 0.400 | 0.75 | Ga1 | 2.61 |
| Cl12 | 0.91 | 0.175 0.200 0.450 | 0.80 | Ga1 | 2.63 |
| Cl5 | 0.91 | 0.225 0.500 0.588 | 0.80 | Cu1 | 2.62 |
| Cl9 | 0.91 | 0.325 0.900 0.375 | 0.75 | Ga1 | 2.60 |
| Cl7 | 0.91 | 0.425 0.375 0.150 | 0.82 | Ga2 | 2.57 |
| Cl2 | 0.91 | 0.800 0.950 0.138 | 0.76 | Ga2 | 2.60 |
| Cl11 | 0.91 | 0.225 0.750 0.138 | 0.82 | Ga2 | 2.48 |
| Cl1 | 0.90 | 0.950 0.975 0.650 | 0.73 | Cr1 | 2.09 |
| Cl3 | 0.90 | 0.450 0.050 0.912 | 0.80 | Li2 | 2.59 |
| Cl10 | 0.90 | 0.975 0.375 0.850 | 0.78 | Li2 | 2.67 |
| Cl6 | 0.90 | 0.750 0.600 0.850 | 0.78 | Li1 | 2.68 |
| Ga2 | 0.80 | 0.900 0.475 0.250 | 1.26 | Ga1 | 1.29 |
| Cr1 | 0.78 | 0.200 0.275 0.750 | 0.50 | Cl10 | 2.06 |
| Cr2 | 0.78 | 0.575 0.900 0.788 | 0.50 | Cl3 | 2.08 |

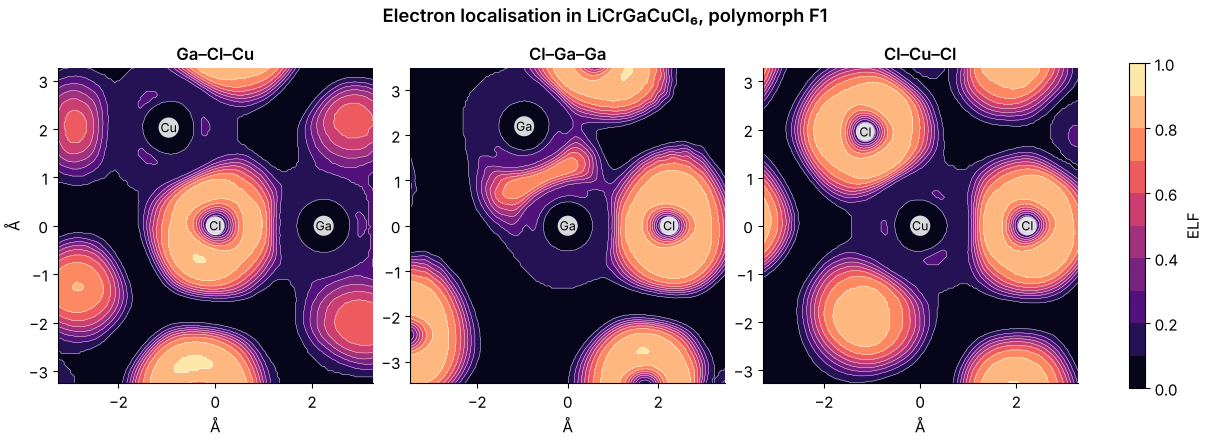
The electron localisation function of the valence electrons in planes through Ga–Cl–Cu, Cl–Ga–Ga and Cl–Cu–Cl. Atoms within 0.35 Å of a plane are labelled, and values inside their cores mean nothing. Any specks or ragged edges where the density is low are numerical noise.

VASP averages an electron's electrostatic energy in the smooth density over a small sphere round each nucleus. Between atoms of one element, a lower energy tends to bind the core electrons more tightly. It isn't a core level, which also feels exchange and correlation, and the true shape of the atom's own shells inside its sphere. So calculated core levels can split by more or less. These are VASP's values in eV, with the atoms in order of atomic number.

```
 average (electrostatic) potential at core
       1 -43.2323       2 -43.2592       3-151.5503       4-151.2675       5-151.3777
       6-151.7427       7-151.2098       8-151.0569       9-151.3116      10-151.6284
      11-151.3277      12-151.0341      13-151.2815      14-151.3493      15 -99.5498
      16 -99.5704      17 -60.3934      18 -60.3542      19-118.7512      20-118.8803
```

| Site | Energy at the core (eV) | Below the element's mean (eV) | Madelung potential of the Bader charges (V) | Of the nominal charges (V) |
| --- | --- | --- | --- | --- |
| Li1 | -43.232 | -0.01 | -8.50 | -9.51 |
| Li2 | -43.259 | +0.01 | -8.45 | -9.41 |
| Cr1 | -99.550 | -0.01 | -11.15 | -12.97 |
| Cr2 | -99.570 | +0.01 | -11.16 | -12.94 |
| Ga1 | -118.751 | -0.06 | -8.01 | -16.01 |
| Ga2 | -118.880 | +0.06 | -7.94 | -15.30 |
| Cu1 | -60.393 | +0.02 | -7.54 | -5.56 |
| Cu2 | -60.354 | -0.02 | -7.71 | -14.99 |
| Cl1 | -151.550 | +0.21 | +6.79 | +18.08 |
| Cl2 | -151.268 | -0.08 | +7.14 | +4.03 |
| Cl3 | -151.378 | +0.03 | +8.31 | +19.71 |
| Cl4 | -151.743 | +0.40 | +6.52 | +18.75 |
| Cl5 | -151.210 | -0.13 | +6.49 | +17.96 |
| Cl6 | -151.057 | -0.29 | +8.41 | +18.79 |
| Cl7 | -151.312 | -0.03 | +7.06 | +3.82 |
| Cl8 | -151.628 | +0.28 | +5.27 | +3.38 |
| Cl9 | -151.328 | -0.02 | +4.82 | +2.08 |
| Cl10 | -151.034 | -0.31 | +8.42 | +18.73 |
| Cl11 | -151.281 | -0.06 | +7.03 | +4.07 |
| Cl12 | -151.349 | 0.00 | +4.75 | +2.20 |

The Madelung potentials are Ewald sums over point charges at the other nuclei. A higher one binds electrons more tightly, but it leaves out the atom's own charge and the shapes of its neighbours, so it need not follow small shifts. Their energy, E = ½ Σ qV, is -3.27 eV per atom with the Bader charges and -7.00 with the nominal ones.

## Elastic constants of LiCrGaCuCl6, polymorph F1

The elastic tensor says how hard the crystal is to deform in each way, and so whether it is mechanically stable, how stiff a polycrystal or a film of it would be, and how fast sound travels in it. It is found here by straining the cell a little, relaxing the atoms and reading the stress.

The values are for this polymorph's structure F1-1.

### The set-up

The calculations are in VASP, with the projector augmented-wave method, plane waves up to 600 eV and r²SCAN+rVV10 with a Hubbard U of 1.3 eV on Cr's d shell (fitted to half of HSE06's gap). The cell has 20 atoms, and its k-mesh is 5×5×2, centred on Γ. There is no spin–orbit coupling. Every distorted cell keeps that mesh and the same Fourier grids, of which the finer is 160×160×360, so that the errors of the grids cancel between cells. VASP calculates one fixed geometry at a time, which is called a point, and a quasi-Newton optimiser outside it moves the atoms between points, with a first guess at the curvatures that it corrects as it goes. The U comes from a separate calculation on this compound, and is held fixed as the cell is strained. No error bar here covers its uncertainty. The spins are in the lowest collinear order that was found for this structure. The cell's moment is 0.00 μB, and the moments within the atoms' spheres are 3.45, -3.45 μB on Cr.

The U and these settings move the minimum a little, so the cell was relaxed again, from where an earlier relaxation had ended, and then the atoms alone. The points' volumes were 447.83, 456.84, 448.38, 448.50, 448.43, 448.43, 448.43, 448.43, 448.43, 448.43, 448.43, 448.43, 448.43, 448.43 and 448.43 Å³. The second is a deliberate change, which tests the stress against the energy. A soft crystal's stress depends strongly on where its atoms sit, so the limit on forces is 3 meV/Å, or 6 after eight points. VASP's input for the last of these points was:

```
ENCUT = 600
PREC = Normal
LASPH = True
GGA_COMPAT = False
LMAXMIX = 6
LREAL = False
ISIF = 2
ALGO = Normal
EDIFF = 1e-06
NELM = 100
NELMIN = 14
NBANDS = 102
ISMEAR = 0
SIGMA = 0.03
NGXF = 160
NGYF = 160
NGZF = 360
NGX = 40
NGY = 40
NGZ = 90
AMIX = 0.2
AMIX_MAG = 0.6
BMIX_MAG = 0.3
AMIN = 0.03
ISPIN = 2
MAGMOM = 0.0 0.0 0.0 0.0 0.0 0.0 0.0 0.0 0.0 0.0 0.0 0.0 0.0 0.0 3.412 -3.417 0.0 0.0 0.0 0.0
LDAU = True
LDAUTYPE = 2
LDAUL = -1 -1 2 -1 -1
LDAUU = 0.0 0.0 1.3 0.0 0.0
LDAUJ = 0 0 0 0 0
METAGGA = R2SCAN
LUSE_VDW = True
IVDW_NL = 2
BPARAM = 11.95
CPARAM = 0.0093
```

At the first point the electrons settled in these cycles, whose columns are the step, the energy in eV, its change, the change of the band energy, the number of evaluations, and the residuals of the orbitals and of the density:

```
DAV:   1     0.262231305467E+04    0.26223E+04   -0.77338E+04 11784   0.186E+03
DAV:   2     0.310479341195E+03   -0.23118E+04   -0.22151E+04 16504   0.797E+02
DAV:   3    -0.177357221973E+03   -0.48784E+03   -0.47100E+03 19920   0.371E+02
DAV:   4    -0.224010026430E+03   -0.46653E+02   -0.45581E+02 19384   0.115E+02
DAV:   5    -0.227842850843E+03   -0.38328E+01   -0.37397E+01 20128   0.390E+01
DAV:   6    -0.228193068268E+03   -0.35022E+00   -0.34268E+00 16648   0.916E+00    0.308E+01
DAV:   7    -0.176797713342E+03    0.51395E+02   -0.87910E+01 18592   0.769E+01    0.191E+01
DAV:   8    -0.178314276165E+03   -0.15166E+01   -0.63597E+00 21248   0.205E+01    0.144E+01
DAV:   9    -0.178615177475E+03   -0.30090E+00   -0.20249E+00 20744   0.148E+01    0.696E+00
DAV:  10    -0.178542274423E+03    0.72903E-01   -0.10937E+00 20632   0.901E+00    0.406E+00
DAV:  11    -0.178642977922E+03   -0.10070E+00   -0.29155E-01 20616   0.463E+00    0.227E+00
DAV:  12    -0.178647774414E+03   -0.47965E-02   -0.66546E-02 18936   0.170E+00    0.195E+00
DAV:  13    -0.178634020013E+03    0.13754E-01   -0.48901E-02 19088   0.178E+00    0.114E+00
DAV:  14    -0.178631801295E+03    0.22187E-02   -0.32847E-02 20120   0.114E+00    0.985E-01
DAV:  15    -0.178632102008E+03   -0.30071E-03   -0.76998E-03 17056   0.428E-01    0.107E+00
DAV:  16    -0.178632420960E+03   -0.31895E-03   -0.35187E-03 18304   0.561E-01    0.142E+00
DAV:  17    -0.178633258243E+03   -0.83728E-03   -0.28719E-02 19808   0.150E+00    0.797E-01
DAV:  18    -0.178634193509E+03   -0.93527E-03   -0.10325E-02 17072   0.812E-01    0.159E+00
DAV:  19    -0.178628701271E+03    0.54922E-02   -0.89372E-03 20160   0.906E-01    0.861E-01
DAV:  20    -0.178628535849E+03    0.16542E-03   -0.26325E-03 16600   0.256E-01    0.804E-01
DAV:  21    -0.178627557882E+03    0.97797E-03   -0.27941E-03 20632   0.434E-01    0.389E-01
DAV:  22    -0.178627590872E+03   -0.32990E-04   -0.74996E-04 16904   0.154E-01    0.270E-01
DAV:  23    -0.178627585293E+03    0.55785E-05   -0.88860E-04 20664   0.241E-01    0.639E-02
DAV:  24    -0.178627546578E+03    0.38715E-04   -0.19118E-04 18720   0.131E-01    0.429E-02
DAV:  25    -0.178627576801E+03   -0.30223E-04   -0.13384E-04 17760   0.606E-02    0.674E-02
DAV:  26    -0.178627548944E+03    0.27857E-04   -0.25551E-05 17016   0.341E-02    0.332E-02
DAV:  27    -0.178627535332E+03    0.13613E-04   -0.10548E-05 14704   0.220E-02    0.154E-02
DAV:  28    -0.178627536322E+03   -0.99061E-06   -0.26149E-06  9888   0.146E-02
```

For each point the next listing has VASP's last cycle, its energy in eV and its stress, and then the largest force. The stress is in kbar, in the order xx, yy, zz, xy, yz, zx, and is positive in compression. Below, stresses are multiplied by −0.1, to be in GPa and positive in tension, and are put in the order xx, yy, zz, yz, xz, xy.

```
point 1
DAV:  28    -0.178627536322E+03   -0.99061E-06   -0.26149E-06  9888   0.146E-02
   1 F= -.17862754E+03 E0= -.17862754E+03  d E =-.293366E-44  mag=     0.0000
  in kB      -1.44123    -2.30149    -0.46331    -0.82442    -0.99298    -0.69570
  largest force 118.9 meV/Å
point 2
DAV:  16    -0.178615122611E+03   -0.92845E-07   -0.21944E-06  8984   0.166E-02
   1 F= -.17861512E+03 E0= -.17861512E+03  d E =-.135725E-45  mag=     0.0000
  in kB      -6.10276    -6.85471    -5.19591    -0.75442    -1.03856    -0.67818
  largest force 119.7 meV/Å
point 3
DAV:  14    -0.178633224531E+03    0.32326E-06   -0.35677E-06  8656   0.247E-02
   1 F= -.17863322E+03 E0= -.17863322E+03  d E =-.220793E-46  mag=    -0.0000
  in kB      -3.39958    -3.45518    -3.45072     0.12229     0.21193    -0.03615
  largest force 23.6 meV/Å
point 4
DAV:   8    -0.178633489040E+03    0.98162E-06   -0.67210E-06 12520   0.219E-02
   1 F= -.17863349E+03 E0= -.17863349E+03  d E =-.118492E-43  mag=    -0.0000
  in kB      -3.44725    -3.48042    -3.55264     0.02202     0.02772     0.01019
  largest force 17.9 meV/Å
point 5
DAV:   9    -0.178633601512E+03   -0.74007E-06   -0.30608E-06  9600   0.161E-02
   1 F= -.17863360E+03 E0= -.17863360E+03  d E =-.881561E-44  mag=    -0.0000
  in kB      -3.23415    -3.18521    -3.22499    -0.02593    -0.05081     0.01948
  largest force 7.6 meV/Å
point 6
DAV:   5    -0.178633601787E+03    0.59517E-08   -0.27116E-07  7072   0.102E-02
   1 F= -.17863360E+03 E0= -.17863360E+03  d E =-.280463E-43  mag=    -0.0000
  in kB      -3.20113    -3.16821    -3.19536    -0.02046    -0.04824     0.00504
  largest force 6.7 meV/Å
point 7
DAV:   8    -0.178633582066E+03   -0.38783E-06   -0.18753E-06 10416   0.158E-02
   1 F= -.17863358E+03 E0= -.17863358E+03  d E =-.421182E-41  mag=    -0.0000
  in kB      -3.31546    -3.29365    -3.23586     0.00825    -0.04308    -0.03009
  largest force 15.2 meV/Å
point 8
DAV:   8    -0.178633632830E+03    0.10596E-06   -0.70435E-07  7720   0.109E-02
   1 F= -.17863363E+03 E0= -.17863363E+03  d E =-.265375E-38  mag=    -0.0000
  in kB      -3.32791    -3.26685    -3.26843     0.02641    -0.03485    -0.03064
  largest force 4.0 meV/Å
point 9
DAV:   7    -0.178633616939E+03   -0.84237E-06   -0.56552E-07  7816   0.142E-02
   1 F= -.17863362E+03 E0= -.17863362E+03  d E =-.697746E-35  mag=    -0.0000
  in kB      -3.24988    -3.18833    -3.25396     0.00324    -0.05204    -0.01469
  largest force 9.7 meV/Å
point 10
DAV:  14    -0.178633643314E+03    0.19823E-07   -0.91052E-08  6592   0.606E-03
   1 F= -.17863364E+03 E0= -.17863364E+03  d E =-.204084E-25  mag=    -0.0000
  in kB      -3.28037    -3.22831    -3.24592     0.00924    -0.05783    -0.02487
  largest force 3.6 meV/Å
point 11
DAV:  14    -0.178633629235E+03   -0.20918E-08   -0.88835E-08  6496   0.516E-03
   1 F= -.17863363E+03 E0= -.17863363E+03  d E =-.218779E-18  mag=    -0.0000
  in kB      -3.29383    -3.24697    -3.24648     0.00557    -0.03211    -0.01707
  largest force 10.2 meV/Å
point 12
DAV:  14    -0.178633644469E+03   -0.11609E-07   -0.14362E-07  6560   0.632E-03
   1 F= -.17863364E+03 E0= -.17863364E+03  d E =-.126584E-73  mag=    -0.0000
  in kB      -3.28479    -3.23640    -3.24866     0.00935    -0.04885    -0.01211
  largest force 1.8 meV/Å
point 13
DAV:  14    -0.178633628835E+03   -0.22821E-07   -0.16299E-07  6544   0.748E-03
   1 F= -.17863363E+03 E0= -.17863363E+03  d E =-.521637E-13  mag=    -0.0000
  in kB      -3.26533    -3.21582    -3.24266     0.01599    -0.11252     0.00026
  largest force 4.0 meV/Å
point 14
DAV:  14    -0.178633629466E+03    0.13642E-07   -0.14672E-07  6432   0.651E-03
   1 F= -.17863363E+03 E0= -.17863363E+03  d E =-.790805E-11  mag=    -0.0000
  in kB      -3.29035    -3.21995    -3.24162     0.02832    -0.10955    -0.00841
  largest force 3.6 meV/Å
point 15
DAV:  14    -0.178633629537E+03   -0.21791E-08   -0.20361E-08  6384   0.271E-03
   1 F= -.17863363E+03 E0= -.17863363E+03  d E =-.942987E-58  mag=    -0.0000
  in kB      -3.29743    -3.22647    -3.24930     0.02811    -0.10985    -0.00792
  largest force 3.7 meV/Å
```

The last point's cell, and its atoms' positions in Å and forces in eV/Å, follow. The atoms are in the order 2 Li, 12 Cl, 2 Cr, 2 Cu and 2 Ga.

```
  volume of cell :      448.43
      direct lattice vectors                 reciprocal lattice vectors
     6.256305576 -0.007895617 -0.008419627     0.160003932  0.086890321  0.041265413
    -2.986501307  5.498951797  0.001121171     0.000256496  0.181988080  0.019930977
    -2.591015972 -1.425304467 13.047680021     0.000103228  0.000040432  0.076666893

 POSITION                                       TOTAL-FORCE (eV/Angst)
 -----------------------------------------------------------------------------------
     -5.13955      4.08469     12.84502         0.002399     -0.001277     -0.001824
     -1.93908      2.16762     12.83658         0.000160      0.003303     -0.001661
      0.93056      3.86338      8.30093        -0.000324     -0.000579      0.000141
      4.66013     -0.00088      1.20687        -0.000314     -0.000439      0.000280
     -2.97123      4.10550     11.24471        -0.000312     -0.000217      0.000355
      0.87923      0.02155      8.38056        -0.000356     -0.000457      0.000075
     -1.97342      1.91660      8.36546        -0.000528      0.000215      0.000903
      0.01554      2.37298     11.30350        -0.000276     -0.000290      0.000626
      1.60781      1.82983      1.27103         0.000269     -0.000553     -0.000238
      1.92267      1.89278      5.51321         0.000254      0.001697      0.000937
     -1.34221      3.81559      5.24104        -0.000292      0.000650     -0.001812
     -2.91644      0.38064     11.30872        -0.000027     -0.001120      0.000399
     -1.49668      3.64030      1.09630        -0.000281     -0.000555     -0.000519
     -1.20248      0.21275      5.30691         0.000029      0.000795      0.001310
     -1.04275      0.26760      9.82933         0.000417      0.000377      0.000767
     -1.00027      3.93259      9.80989        -0.000251      0.000324      0.000355
      2.07782      1.90675      8.04209        -0.000383     -0.000146     -0.000657
      0.81874      3.91202      5.84470         0.000374     -0.000817      0.000504
      3.93828      1.94695      4.44582         0.000112     -0.001475      0.000283
      3.71956      1.86783      2.05699        -0.000670      0.000564     -0.000223
 -----------------------------------------------------------------------------------
    total drift:                                0.014345      0.008614     -0.003997
```

This is the unstrained structure of polymorph F1. Reduced by its symmetry, with the conventional cell in Å and degrees and one atom of each site, it is:

```
P1; a 6.256, b 6.258, c 13.379, α 90.1, β 101.2, γ 118.6
Li 0.063 0.998 0.984
Li 0.408 0.650 0.984
Cr 0.262 0.244 0.753
Cr 0.586 0.911 0.752
Ga 0.983 0.444 0.341
Ga 0.842 0.382 0.158
Cu 0.830 0.508 0.617
Cu 0.712 0.829 0.448
Cl 0.827 0.869 0.637
Cl 0.795 0.025 0.093
Cl 0.345 0.971 0.862
Cl 0.488 0.171 0.643
Cl 0.196 0.515 0.641
Cl 0.675 0.657 0.867
Cl 0.469 0.359 0.098
Cl 0.700 0.455 0.423
Cl 0.333 0.799 0.402
Cl 0.033 0.294 0.867
Cl 0.122 0.684 0.084
Cl 0.045 0.144 0.407
Li has 6 Cl at 2.48–2.71 Å; Cr has 6 Cl at 2.39–2.80 Å; Ga has 3 Cl at 2.24–2.28 Å; Cu has 4 Cl at 2.23–2.53 Å.
```

Tensors and directions refer to the frame that has x along a and y in the plane of a and b. In it the conventional cell's vectors, in Å, are:

```
a = 6.2563 -0.0079 -0.0084
b = -2.9865 5.4990 0.0011
c = -2.5910 -1.4253 13.0477
```

### The strained cells

Hooke's law in Voigt's notation is σ = C ε, where the indices 1 to 6 stand for xx, yy, zz, yz, xz and xy, and a shear is the engineering strain, twice the tensor's entry. The symmetry of this cell leaves 21 independent constants. Each strain gives six stresses, and 6 strains fix them all. Each is taken with both signs, and half the difference of the two stresses is used, which cancels the stress at rest and the term of second order. In each run the first point has the atoms carried along by the strain, and the later ones relax them at a fixed cell. The last geometry is calculated again, from its own orbitals, since the stress settles later than the energy. The forces' change between such repeats is their noise, and can take them a little over the limit.

Strain 1 is ε₁ = 1%.

```
point 1
DAV:  33    -0.178620532355E+03    0.83147E-06   -0.39785E-07  8304   0.103E-02
   1 F= -.17862053E+03 E0= -.17862053E+03  d E =-.871846E-49  mag=    -0.0000
  in kB     -12.55001    -6.67220    -5.92531     0.38036     0.05458    -0.07794
  largest force 153.0 meV/Å
point 2
DAV:  11    -0.178627142059E+03   -0.62766E-06   -0.22106E-06  9192   0.160E-02
   1 F= -.17862714E+03 E0= -.17862714E+03  d E =-.365013E-44  mag=     0.0000
  in kB      -7.09509    -4.77155    -4.40194     0.19683    -0.17830    -0.16051
  largest force 17.6 meV/Å
point 3
DAV:   9    -0.178627313629E+03    0.81913E-07   -0.26647E-06  9752   0.173E-02
   1 F= -.17862731E+03 E0= -.17862731E+03  d E =-.425543E-41  mag=     0.0000
  in kB      -7.47254    -4.90867    -4.61803     0.26710    -0.05855    -0.12679
  largest force 16.0 meV/Å
point 4
DAV:   8    -0.178627397705E+03    0.10675E-06   -0.89573E-07  7688   0.134E-02
   1 F= -.17862740E+03 E0= -.17862740E+03  d E =-.684780E-40  mag=     0.0000
  in kB      -7.83413    -5.08506    -4.74651     0.27768    -0.11619    -0.12040
  largest force 5.2 meV/Å
point 5
DAV:  14    -0.178627383842E+03    0.36409E-07   -0.30506E-07  6808   0.102E-02
   1 F= -.17862738E+03 E0= -.17862738E+03  d E =-.886983E-31  mag=     0.0000
  in kB      -7.69911    -4.99483    -4.68609     0.26057    -0.06528    -0.13467
  largest force 8.0 meV/Å
point 6
DAV:  14    -0.178627330717E+03   -0.25437E-07   -0.33878E-07  6528   0.947E-03
   1 F= -.17862733E+03 E0= -.17862733E+03  d E =-.619351E-25  mag=     0.0000
  in kB      -7.63367    -4.98411    -4.62126     0.24457     0.00895    -0.19512
  largest force 6.0 meV/Å
point 7
DAV:  14    -0.178627405523E+03   -0.27372E-07   -0.22701E-07  6632   0.900E-03
   1 F= -.17862741E+03 E0= -.17862741E+03  d E =-.139881E-20  mag=     0.0000
  in kB      -7.69465    -5.00809    -4.68037     0.26077    -0.04460    -0.14467
  largest force 5.2 meV/Å
point 8
DAV:  14    -0.178627374630E+03   -0.19369E-07   -0.12299E-07  6600   0.675E-03
   1 F= -.17862737E+03 E0= -.17862737E+03  d E =-.242172E-17  mag=     0.0000
  in kB      -7.71056    -5.04261    -4.70206     0.28027    -0.06650    -0.14634
  largest force 13.3 meV/Å
point 9
DAV:  14    -0.178627416894E+03   -0.12609E-07   -0.13027E-07  6560   0.678E-03
   1 F= -.17862742E+03 E0= -.17862742E+03  d E =-.159434E-13  mag=     0.0000
  in kB      -7.73459    -5.03457    -4.69926     0.27563    -0.06504    -0.13692
  largest force 2.7 meV/Å
point 10
DAV:  14    -0.178627416967E+03   -0.12988E-08   -0.16769E-08  6560   0.250E-03
   1 F= -.17862742E+03 E0= -.17862742E+03  d E =-.869550E-76  mag=     0.0000
  in kB      -7.73245    -5.03430    -4.69884     0.27558    -0.06521    -0.13735
  largest force 1.5 meV/Å
```

The last point's cell, positions and forces are:

```
  volume of cell :      452.91
      direct lattice vectors                 reciprocal lattice vectors
     6.318868700 -0.007895600 -0.008419600     0.158419733  0.086890319  0.041265414
    -3.016366300  5.498951800  0.001121200     0.000253956  0.181988080  0.019930977
    -2.616926200 -1.425304500 13.047680000     0.000102206  0.000040431  0.076666893

 POSITION                                       TOTAL-FORCE (eV/Angst)
 -----------------------------------------------------------------------------------
     -5.20159      4.06508     12.85269        -0.000679      0.000561      0.000626
     -1.96547      2.16501     12.83034         0.000708      0.000446     -0.000674
      0.92802      3.86177      8.30191         0.000134     -0.000731      0.000022
      4.70028     -0.00308      1.20724        -0.000217     -0.000054      0.000170
     -2.99491      4.10260     11.23529        -0.000011     -0.000282     -0.000320
      0.88900      0.03541      8.38674        -0.000291     -0.001036     -0.000283
     -2.00168      1.91620      8.37278         0.000084     -0.000757      0.000166
      0.00010      2.37435     11.30089         0.000209      0.000227     -0.000143
      1.64023      1.82588      1.26548        -0.000212      0.000607     -0.000001
      1.96319      1.91143      5.52257         0.000207      0.000311      0.000057
     -1.34282      3.81855      5.23354        -0.000362      0.000071     -0.000057
     -2.92493      0.36612     11.30856         0.000640     -0.000084      0.000336
     -1.51529      3.62803      1.08426         0.000256     -0.000184     -0.000373
     -1.22572      0.21776      5.30943         0.000000      0.000344      0.000503
     -1.04994      0.26269      9.82532        -0.000343      0.000469     -0.000384
     -1.01442      3.93761      9.80728         0.000191      0.000368     -0.000168
      2.10829      1.91706      8.06302         0.000419      0.000213      0.000341
      0.81963      3.91525      5.83864         0.000413     -0.000582      0.000507
      3.97797      1.95467      4.44777        -0.000313     -0.001187     -0.000130
      3.75176      1.86467      2.05589        -0.000833      0.001281     -0.000193
 -----------------------------------------------------------------------------------
    total drift:                                0.005282     -0.001497     -0.005154
```

Strain 1 reversed is ε₁ = −1%.

```
point 1
DAV:  31    -0.178619733352E+03    0.40203E-07   -0.81096E-07  8368   0.114E-02
   1 F= -.17861973E+03 E0= -.17861973E+03  d E =-.159861E-45  mag=    -0.0000
  in kB       6.76655     0.48537    -0.27989    -0.33977    -0.27715     0.00006
  largest force 167.6 meV/Å
point 2
DAV:  11    -0.178626724562E+03   -0.70363E-06   -0.23560E-06  9232   0.180E-02
   1 F= -.17862672E+03 E0= -.17862672E+03  d E =-.144092E-43  mag=    -0.0000
  in kB       1.29385    -1.47936    -1.86019    -0.10903     0.03532     0.15083
  largest force 12.2 meV/Å
point 3
DAV:   8    -0.178626747924E+03    0.22272E-07   -0.10562E-06  8352   0.134E-02
   1 F= -.17862675E+03 E0= -.17862675E+03  d E =-.134749E-42  mag=    -0.0000
  in kB       1.38137    -1.28274    -1.74570    -0.24462    -0.01348     0.12136
  largest force 23.2 meV/Å
point 4
DAV:   8    -0.178626919812E+03    0.18871E-06   -0.99901E-07  8272   0.140E-02
   1 F= -.17862692E+03 E0= -.17862692E+03  d E =-.442496E-41  mag=    -0.0000
  in kB       1.53067    -1.16565    -1.62083    -0.24353    -0.05542     0.15918
  largest force 8.6 meV/Å
point 5
DAV:  14    -0.178626874628E+03    0.95024E-08   -0.21818E-07  6904   0.882E-03
   1 F= -.17862687E+03 E0= -.17862687E+03  d E =-.193695E-36  mag=    -0.0000
  in kB       1.52216    -1.25278    -1.66248    -0.16941     0.05305     0.00692
  largest force 6.2 meV/Å
point 6
DAV:  14    -0.178626927586E+03   -0.46504E-07   -0.22067E-07  6560   0.837E-03
   1 F= -.17862693E+03 E0= -.17862693E+03  d E =-.133429E-30  mag=    -0.0000
  in kB       1.50521    -1.22693    -1.65911    -0.21745    -0.01934     0.09416
  largest force 9.3 meV/Å
point 7
DAV:  14    -0.178626918061E+03   -0.19103E-07   -0.13419E-07  6608   0.694E-03
   1 F= -.17862692E+03 E0= -.17862692E+03  d E =-.242642E-24  mag=    -0.0000
  in kB       1.53276    -1.19368    -1.66323    -0.24569     0.00112     0.13723
  largest force 10.2 meV/Å
point 8
DAV:  14    -0.178626948688E+03    0.10710E-07   -0.86118E-08  6544   0.589E-03
   1 F= -.17862695E+03 E0= -.17862695E+03  d E =-.246058E-18  mag=    -0.0000
  in kB       1.52045    -1.21057    -1.67012    -0.22619    -0.00464     0.10231
  largest force 3.2 meV/Å
point 9
DAV:  14    -0.178626956334E+03   -0.21872E-07   -0.11731E-07  6480   0.623E-03
   1 F= -.17862696E+03 E0= -.17862696E+03  d E =-.432672E-11  mag=    -0.0000
  in kB       1.52123    -1.21692    -1.66404    -0.23304     0.02965     0.12109
  largest force 8.6 meV/Å
point 10
DAV:  14    -0.178626982186E+03   -0.17906E-07   -0.13077E-07  6480   0.634E-03
   1 F= -.17862698E+03 E0= -.17862698E+03  d E =-.389881E-71  mag=    -0.0000
  in kB       1.53226    -1.21060    -1.66192    -0.23823    -0.00065     0.13035
  largest force 5.8 meV/Å
point 11
DAV:  14    -0.178626982226E+03   -0.12260E-08   -0.19652E-08  6400   0.270E-03
   1 F= -.17862698E+03 E0= -.17862698E+03  d E =-.280627E-16  mag=    -0.0000
  in kB       1.53276    -1.21045    -1.66103    -0.23850    -0.00016     0.12968
  largest force 5.6 meV/Å
```

The last point's cell, positions and forces are:

```
  volume of cell :      443.94
      direct lattice vectors                 reciprocal lattice vectors
     6.193742500 -0.007895600 -0.008419600     0.161620133  0.086890321  0.041265413
    -2.956636300  5.498951800  0.001121200     0.000259087  0.181988080  0.019930977
    -2.565105800 -1.425304500 13.047680000     0.000104270  0.000040431  0.076666893

 POSITION                                       TOTAL-FORCE (eV/Angst)
 -----------------------------------------------------------------------------------
     -5.07716      4.09154     12.83979        -0.003034      0.001253     -0.002303
     -1.93574      2.16312     12.82995        -0.001407      0.003751     -0.003982
      0.93578      3.86406      8.30300         0.000723     -0.000626      0.000811
      4.61441     -0.00594      1.20689        -0.000367      0.000016     -0.000242
     -2.94728      4.10709     11.25503         0.000475     -0.000535      0.000600
      0.87235      0.00838      8.37605         0.000634     -0.000674      0.000822
     -1.94369      1.91872      8.36165         0.000665     -0.000315      0.001045
      0.02704      2.36803     11.30795        -0.000254     -0.000263     -0.000046
      1.57275      1.82960      1.27637        -0.000477      0.000679     -0.000605
      1.88915      1.88861      5.50626         0.000307     -0.000532      0.000435
     -1.33270      3.82351      5.23366         0.000451     -0.000665      0.000021
     -2.90807      0.38810     11.30929        -0.000157      0.000044     -0.000367
     -1.48187      3.64719      1.10878         0.000047      0.000333     -0.000105
     -1.17445      0.21954      5.31458         0.000396     -0.000153      0.000841
     -1.03335      0.27269      9.83463         0.000071     -0.000385      0.000220
     -0.98493      3.92719      9.81410         0.000398     -0.001240      0.000964
      2.05045      1.89482      8.01004        -0.000110      0.000243      0.001011
      0.81974      3.92208      5.86132         0.000060      0.000256      0.000407
      3.90495      1.94540      4.44252         0.000888     -0.000863      0.000229
      3.68340      1.86333      2.05778         0.000690     -0.000324      0.000243
 -----------------------------------------------------------------------------------
    total drift:                               -0.002329      0.007126     -0.022154
```

Strain 2 is ε₂ = 1%.

```
point 1
DAV:  33    -0.178621773731E+03   -0.28336E-06   -0.76441E-07  8344   0.149E-02
   1 F= -.17862177E+03 E0= -.17862177E+03  d E =-.379465E-48  mag=     0.0000
  in kB      -6.68671   -11.63780    -5.76236     0.34688     0.42695     0.07746
  largest force 146.3 meV/Å
point 2
DAV:  10    -0.178627470285E+03   -0.97567E-07   -0.58099E-06 12672   0.173E-02
   1 F= -.17862747E+03 E0= -.17862747E+03  d E =-.475761E-45  mag=     0.0000
  in kB      -4.86831    -6.82982    -4.45495    -0.04693    -0.16455     0.15465
  largest force 17.6 meV/Å
point 3
DAV:   8    -0.178627707046E+03   -0.53897E-06   -0.74116E-06 13728   0.212E-02
   1 F= -.17862771E+03 E0= -.17862771E+03  d E =-.505339E-45  mag=     0.0000
  in kB      -5.07091    -7.17956    -4.67096     0.05915     0.00279     0.15184
  largest force 16.2 meV/Å
point 4
DAV:   8    -0.178627704859E+03   -0.20054E-06   -0.82027E-07  7768   0.122E-02
   1 F= -.17862770E+03 E0= -.17862770E+03  d E =-.305115E-43  mag=     0.0000
  in kB      -5.25517    -7.48907    -4.86533     0.08356     0.04778     0.07639
  largest force 14.7 meV/Å
point 5
DAV:  14    -0.178627799448E+03    0.83237E-08   -0.17288E-07  6832   0.765E-03
   1 F= -.17862780E+03 E0= -.17862780E+03  d E =-.424925E-38  mag=     0.0000
  in kB      -5.17377    -7.39553    -4.75366     0.02591    -0.03130     0.12512
  largest force 6.5 meV/Å
point 6
DAV:  14    -0.178627808217E+03   -0.27263E-07   -0.19537E-07  6608   0.824E-03
   1 F= -.17862781E+03 E0= -.17862781E+03  d E =-.637013E-26  mag=     0.0000
  in kB      -5.12050    -7.34446    -4.68766     0.01709    -0.00306     0.09421
  largest force 11.5 meV/Å
point 7
DAV:  14    -0.178627828839E+03   -0.13428E-07   -0.10760E-07  6464   0.580E-03
   1 F= -.17862783E+03 E0= -.17862783E+03  d E =-.120651E-20  mag=     0.0000
  in kB      -5.12831    -7.39299    -4.71775     0.03382     0.01030     0.06297
  largest force 6.9 meV/Å
point 8
DAV:  14    -0.178627843837E+03   -0.40618E-07   -0.19046E-07  6560   0.783E-03
   1 F= -.17862784E+03 E0= -.17862784E+03  d E =-.324782E-19  mag=     0.0000
  in kB      -5.14957    -7.41712    -4.75858     0.02762    -0.01146     0.11616
  largest force 3.1 meV/Å
point 9
DAV:  14    -0.178627843297E+03    0.96916E-08   -0.13166E-07  6544   0.655E-03
   1 F= -.17862784E+03 E0= -.17862784E+03  d E =-.412146E-16  mag=     0.0000
  in kB      -5.14560    -7.39427    -4.76493     0.02837     0.02426     0.09336
  largest force 3.8 meV/Å
point 10
DAV:  14    -0.178627843353E+03   -0.22555E-08   -0.18366E-08  6512   0.233E-03
   1 F= -.17862784E+03 E0= -.17862784E+03  d E =-.980472E-11  mag=     0.0000
  in kB      -5.14324    -7.39315    -4.76346     0.02843     0.02478     0.09272
  largest force 3.7 meV/Å
```

The last point's cell, positions and forces are:

```
  volume of cell :      452.91
      direct lattice vectors                 reciprocal lattice vectors
     6.256305600 -0.007974600 -0.008419600     0.160003932  0.086030020  0.041265413
    -2.986501300  5.553941300  0.001121200     0.000256497  0.180186219  0.019930977
    -2.591016000 -1.439557500 13.047680000     0.000103228  0.000040031  0.076666893

 POSITION                                       TOTAL-FORCE (eV/Angst)
 -----------------------------------------------------------------------------------
     -5.14185      4.12031     12.85402         0.002138      0.000557     -0.002953
     -1.95605      2.18074     12.82522        -0.000493      0.000589      0.000103
      0.93809      3.89860      8.30112        -0.000218      0.000093      0.000741
      4.65182      0.00852      1.20374        -0.000382      0.000614     -0.000736
     -2.97085      4.15047     11.23468         0.000628     -0.000599     -0.000143
      0.89202      0.03056      8.38493         0.000286     -0.000254      0.000808
     -1.97145      1.93260      8.37666         0.000066     -0.000551      0.000625
      0.00639      2.40666     11.30210         0.000312     -0.000794     -0.000400
      1.61157      1.85105      1.26385        -0.000728     -0.000221     -0.000373
      1.92343      1.92764      5.51763         0.000191      0.000344      0.000862
     -1.34048      3.83565      5.24187        -0.000163      0.000182      0.000377
     -2.91021      0.37268     11.30885         0.000369     -0.000033     -0.000206
     -1.50191      3.66529      1.09383        -0.000683     -0.000087     -0.000431
     -1.21307      0.21924      5.31301        -0.000452      0.000552      0.000062
     -1.03697      0.27173      9.82874         0.000151     -0.000463      0.000199
     -0.99766      3.97248      9.80369        -0.000170     -0.000107     -0.000045
      2.07513      1.93223      8.05829         0.000246     -0.000326      0.000254
      0.82619      3.95532      5.83382         0.000047     -0.000131      0.000855
      3.93994      1.96311      4.44816        -0.000725      0.000474     -0.000033
      3.72216      1.88355      2.05542        -0.000420      0.000160      0.000435
 -----------------------------------------------------------------------------------
    total drift:                               -0.003801      0.003715     -0.001278
```

Strain 2 reversed is ε₂ = −1%.

```
point 1
DAV:  29    -0.178620649887E+03    0.60878E-06   -0.78335E-07  8408   0.114E-02
   1 F= -.17862065E+03 E0= -.17862065E+03  d E =-.429040E-13  mag=    -0.0000
  in kB       0.22021     5.75135    -0.63286    -0.30850    -0.67970    -0.06992
  largest force 157.5 meV/Å
point 2
DAV:  10    -0.178626769208E+03   -0.97482E-06   -0.23559E-06  9496   0.168E-02
   1 F= -.17862677E+03 E0= -.17862677E+03  d E =-.850581E-59  mag=    -0.0000
  in kB      -1.58605     1.02999    -1.76049     0.08292     0.07395    -0.28629
  largest force 19.9 meV/Å
point 3
DAV:   8    -0.178626902529E+03    0.13903E-06   -0.67391E-06 13488   0.208E-02
   1 F= -.17862690E+03 E0= -.17862690E+03  d E =-.712028E-52  mag=    -0.0000
  in kB      -1.43172     1.11928    -1.67831    -0.05058    -0.08408    -0.05227
  largest force 19.1 meV/Å
point 4
DAV:   9    -0.178626979355E+03    0.18157E-06   -0.17082E-06  8256   0.170E-02
   1 F= -.17862698E+03 E0= -.17862698E+03  d E =-.462453E-45  mag=    -0.0000
  in kB      -1.25182     1.34310    -1.59651    -0.06288    -0.00376    -0.12378
  largest force 9.2 meV/Å
point 5
DAV:  14    -0.178627018111E+03   -0.59335E-08   -0.11897E-07  7040   0.616E-03
   1 F= -.17862702E+03 E0= -.17862702E+03  d E =-.117090E-41  mag=    -0.0000
  in kB      -1.28948     1.38951    -1.62716    -0.08925    -0.10483    -0.10691
  largest force 4.4 meV/Å
point 6
DAV:  14    -0.178627032963E+03   -0.48385E-09   -0.13691E-07  6600   0.729E-03
   1 F= -.17862703E+03 E0= -.17862703E+03  d E =-.601438E-34  mag=    -0.0000
  in kB      -1.34648     1.32240    -1.66686    -0.08098    -0.03749    -0.07453
  largest force 7.1 meV/Å
point 7
DAV:  14    -0.178627035167E+03   -0.49378E-07   -0.12010E-07  6640   0.789E-03
   1 F= -.17862704E+03 E0= -.17862704E+03  d E =-.199261E-23  mag=    -0.0000
  in kB      -1.38290     1.27878    -1.69897    -0.07991    -0.02261    -0.04932
  largest force 4.7 meV/Å
point 8
DAV:  14    -0.178627045394E+03   -0.13690E-07   -0.94422E-08  6576   0.586E-03
   1 F= -.17862705E+03 E0= -.17862705E+03  d E =-.278945E-22  mag=    -0.0000
  in kB      -1.32520     1.33865    -1.65517    -0.07936    -0.04997    -0.06552
  largest force 2.6 meV/Å
point 9
DAV:  14    -0.178627048676E+03    0.61336E-08   -0.98583E-08  6560   0.638E-03
   1 F= -.17862705E+03 E0= -.17862705E+03  d E =-.112689E-20  mag=    -0.0000
  in kB      -1.30580     1.37054    -1.63144    -0.08677    -0.02736    -0.08214
  largest force 3.9 meV/Å
point 10
DAV:  14    -0.178627048550E+03   -0.38490E-08   -0.14395E-08  6496   0.226E-03
   1 F= -.17862705E+03 E0= -.17862705E+03  d E =-.253193E-18  mag=    -0.0000
  in kB      -1.30508     1.36923    -1.63167    -0.08700    -0.02665    -0.08317
  largest force 4.0 meV/Å
```

The last point's cell, positions and forces are:

```
  volume of cell :      443.94
      direct lattice vectors                 reciprocal lattice vectors
     6.256305600 -0.007816600 -0.008419600     0.160003930  0.087767999  0.041265414
    -2.986501300  5.443962300  0.001121200     0.000256494  0.183826342  0.019930978
    -2.591016000 -1.411051500 13.047680000     0.000103228  0.000040840  0.076666893

 POSITION                                       TOTAL-FORCE (eV/Angst)
 -----------------------------------------------------------------------------------
     -5.14077      4.04081     12.84801         0.002830     -0.002535     -0.001264
     -1.95948      2.14748     12.82941         0.002063     -0.001266      0.000775
      0.92753      3.82707      8.30298         0.000039      0.000236     -0.000644
      4.65753     -0.01567      1.20815         0.000067     -0.000028      0.000039
     -2.97259      4.05899     11.25546        -0.000694      0.000208      0.000358
      0.87172      0.01341      8.37837        -0.000781      0.000518     -0.000562
     -1.97017      1.90219      8.35680        -0.000568      0.000377     -0.000690
      0.02002      2.33692     11.30888        -0.000186     -0.000130      0.000383
      1.59715      1.80898      1.27840        -0.000382     -0.000086      0.000687
      1.93290      1.86933      5.51305        -0.000533      0.000144      0.000061
     -1.32922      3.80250      5.22246        -0.000338      0.000921      0.000359
     -2.92417      0.38100     11.30650        -0.000598      0.000986      0.000660
     -1.49771      3.61130      1.10111         0.000094      0.000575      0.000683
     -1.18124      0.21577      5.30780         0.000588     -0.000214     -0.000251
     -1.04496      0.26360      9.83077         0.000053      0.000213     -0.000399
     -1.00038      3.89221      9.81842        -0.000235      0.000072      0.000033
      2.08660      1.88071      8.02016        -0.000033      0.000084      0.000278
      0.81934      3.88009      5.86249        -0.000193      0.000047      0.000042
      3.94509      1.93377      4.44181        -0.000757     -0.000240     -0.000264
      3.70905      1.84525      2.05861        -0.000436      0.000118     -0.000285
 -----------------------------------------------------------------------------------
    total drift:                               -0.002399     -0.009495     -0.012058
```

Strain 3 is ε₃ = 1%.

```
point 1
DAV:  36    -0.178624092243E+03    0.49969E-06   -0.18214E-07  8544   0.723E-03
   1 F= -.17862409E+03 E0= -.17862409E+03  d E =-.388848E-48  mag=    -0.0000
  in kB      -5.99498    -5.77838   -10.15932     0.23971     0.42314     0.19641
  largest force 119.3 meV/Å
point 2
DAV:  11    -0.178627254094E+03    0.26108E-06   -0.78495E-06 12576   0.162E-02
   1 F= -.17862725E+03 E0= -.17862725E+03  d E =-.547240E-45  mag=    -0.0000
  in kB      -4.52871    -4.53355    -7.51270    -0.14686    -0.14763     0.09329
  largest force 21.1 meV/Å
point 3
DAV:   8    -0.178627380039E+03   -0.98662E-06   -0.22100E-06  8376   0.160E-02
   1 F= -.17862738E+03 E0= -.17862738E+03  d E =-.123054E-40  mag=    -0.0000
  in kB      -4.72636    -4.62247    -7.78658    -0.09280    -0.06228     0.17177
  largest force 18.8 meV/Å
point 4
DAV:   8    -0.178627485685E+03    0.30335E-06   -0.15505E-06  8520   0.131E-02
   1 F= -.17862749E+03 E0= -.17862749E+03  d E =-.555754E-40  mag=    -0.0000
  in kB      -4.76261    -4.71384    -7.95317    -0.04160    -0.08186     0.07251
  largest force 9.5 meV/Å
point 5
DAV:  14    -0.178627456877E+03   -0.16113E-07   -0.26899E-07  6888   0.959E-03
   1 F= -.17862746E+03 E0= -.17862746E+03  d E =-.170330E-34  mag=    -0.0000
  in kB      -4.83996    -4.76404    -7.90066    -0.05240    -0.06798     0.11568
  largest force 20.3 meV/Å
point 6
DAV:  14    -0.178627540145E+03   -0.18521E-07   -0.13742E-07  6608   0.616E-03
   1 F= -.17862754E+03 E0= -.17862754E+03  d E =-.821510E-20  mag=    -0.0000
  in kB      -4.79592    -4.70266    -7.83868    -0.07440    -0.06679     0.13397
  largest force 6.4 meV/Å
point 7
DAV:  14    -0.178627517796E+03   -0.36162E-08   -0.22694E-07  6512   0.778E-03
   1 F= -.17862752E+03 E0= -.17862752E+03  d E =-.804153E-17  mag=    -0.0000
  in kB      -4.76277    -4.67925    -7.85693    -0.06139    -0.12533     0.12140
  largest force 11.0 meV/Å
point 8
DAV:  14    -0.178627547739E+03   -0.10386E-07   -0.10782E-07  6496   0.585E-03
   1 F= -.17862755E+03 E0= -.17862755E+03  d E =-.293468E-16  mag=    -0.0000
  in kB      -4.78231    -4.70794    -7.88308    -0.04657    -0.06497     0.08639
  largest force 2.6 meV/Å
point 9
DAV:  14    -0.178627546238E+03   -0.24043E-07   -0.17291E-07  6568   0.774E-03
   1 F= -.17862755E+03 E0= -.17862755E+03  d E =-.286069E-15  mag=    -0.0000
  in kB      -4.81231    -4.71569    -7.87630    -0.06403    -0.10686     0.14008
  largest force 5.3 meV/Å
point 10
DAV:  14    -0.178627546480E+03   -0.29322E-08   -0.18699E-08  6432   0.241E-03
   1 F= -.17862755E+03 E0= -.17862755E+03  d E =-.526306E-13  mag=    -0.0000
  in kB      -4.80978    -4.71346    -7.87351    -0.06376    -0.10683     0.13970
  largest force 5.3 meV/Å
```

The last point's cell, positions and forces are:

```
  volume of cell :      452.91
      direct lattice vectors                 reciprocal lattice vectors
     6.256305600 -0.007895600 -0.008503800     0.160003931  0.086890320  0.040856845
    -2.986501300  5.498951800  0.001132400     0.000256496  0.181988080  0.019733641
    -2.591016000 -1.425304500 13.178156800     0.000103228  0.000040432  0.075907815

 POSITION                                       TOTAL-FORCE (eV/Angst)
 -----------------------------------------------------------------------------------
     -5.13464      4.09109     12.96796        -0.001234      0.001265      0.000687
     -1.93610      2.16828     12.96168        -0.005160      0.000694      0.000941
      0.92811      3.85893      8.38549         0.000210      0.000705      0.001705
      4.66049      0.00849      1.21221         0.001166     -0.000950      0.000136
     -2.96609      4.11146     11.34764         0.000814     -0.000111     -0.000227
      0.87827      0.01881      8.47296        -0.000300      0.000276     -0.000187
     -1.97519      1.91246      8.45992         0.000198      0.000666      0.000539
      0.01531      2.38093     11.41256         0.000073     -0.000649     -0.001026
      1.61294      1.83338      1.27711         0.001013     -0.000779     -0.001024
      1.92778      1.89459      5.57821         0.000462     -0.000056     -0.000632
     -1.34010      3.80622      5.28516         0.000340     -0.000106      0.000584
     -2.90846      0.38249     11.41854        -0.000176     -0.000887     -0.000639
     -1.49961      3.63722      1.10499         0.000826     -0.000519     -0.000628
     -1.21736      0.20800      5.35787        -0.000073      0.000049      0.001033
     -1.04095      0.26963      9.93005         0.000145      0.000476     -0.000154
     -0.99852      3.93230      9.90719        -0.000190      0.000858      0.000072
      2.07798      1.90173      8.10614         0.000383     -0.000117     -0.000607
      0.81070      3.90871      5.94028        -0.000034      0.000097     -0.000830
      3.93210      1.94251      4.48309         0.000709     -0.000306     -0.001143
      3.71960      1.86985      2.08307         0.000828     -0.000606      0.001400
 -----------------------------------------------------------------------------------
    total drift:                                0.015085      0.013981      0.007104
```

Strain 3 reversed is ε₃ = −1%.

```
point 1
DAV:  29    -0.178623027188E+03    0.99909E-06   -0.65286E-07  8680   0.134E-02
   1 F= -.17862303E+03 E0= -.17862303E+03  d E =-.126329E-11  mag=     0.0000
  in kB      -0.42631    -0.50120     4.13981    -0.20028    -0.67097    -0.20888
  largest force 133.6 meV/Å
point 2
DAV:  11    -0.178626368909E+03    0.84656E-06   -0.17149E-06  9240   0.103E-02
   1 F= -.17862637E+03 E0= -.17862637E+03  d E =-.785553E-40  mag=    -0.0000
  in kB      -2.03265    -1.86090     1.25918     0.13065     0.02050    -0.19997
  largest force 13.4 meV/Å
point 3
DAV:  10    -0.178626455324E+03    0.42866E-07   -0.17445E-06  8152   0.116E-02
   1 F= -.17862646E+03 E0= -.17862646E+03  d E =-.659584E-38  mag=    -0.0000
  in kB      -1.74635    -1.67175     1.46446     0.09908    -0.05284    -0.11373
  largest force 11.7 meV/Å
point 4
DAV:   8    -0.178626461252E+03    0.20420E-06   -0.12032E-06  8104   0.170E-02
   1 F= -.17862646E+03 E0= -.17862646E+03  d E =-.104245E-36  mag=    -0.0000
  in kB      -1.63981    -1.55712     1.60142     0.09050    -0.04076    -0.14358
  largest force 13.4 meV/Å
point 5
DAV:  14    -0.178626492324E+03   -0.17157E-07   -0.13191E-07  6792   0.638E-03
   1 F= -.17862649E+03 E0= -.17862649E+03  d E =-.291620E-35  mag=    -0.0000
  in kB      -1.70547    -1.58758     1.56212     0.08162    -0.10285    -0.10912
  largest force 4.9 meV/Å
point 6
DAV:  14    -0.178626507709E+03   -0.10117E-07   -0.90728E-08  6592   0.553E-03
   1 F= -.17862651E+03 E0= -.17862651E+03  d E =-.143797E-33  mag=    -0.0000
  in kB      -1.75599    -1.66223     1.50210     0.08948    -0.04967    -0.15416
  largest force 9.0 meV/Å
point 7
DAV:  14    -0.178626526219E+03   -0.11478E-07   -0.11930E-07  6568   0.569E-03
   1 F= -.17862653E+03 E0= -.17862653E+03  d E =-.388837E-31  mag=    -0.0000
  in kB      -1.74291    -1.64613     1.53116     0.07903    -0.07950    -0.14136
  largest force 2.2 meV/Å
point 8
DAV:  14    -0.178626522829E+03    0.77111E-07   -0.90526E-08  6560   0.567E-03
   1 F= -.17862652E+03 E0= -.17862652E+03  d E =-.431551E-27  mag=    -0.0000
  in kB      -1.70010    -1.59607     1.57010     0.07076    -0.07566    -0.13521
  largest force 3.2 meV/Å
point 9
DAV:  14    -0.178626528050E+03   -0.15560E-07   -0.11036E-07  6544   0.531E-03
   1 F= -.17862653E+03 E0= -.17862653E+03  d E =-.491252E-21  mag=    -0.0000
  in kB      -1.70897    -1.61229     1.56334     0.07843    -0.07582    -0.14648
  largest force 1.8 meV/Å
point 10
DAV:  14    -0.178626528087E+03   -0.20373E-09   -0.18445E-08  6416   0.237E-03
   1 F= -.17862653E+03 E0= -.17862653E+03  d E =-.148793E-15  mag=    -0.0000
  in kB      -1.70883    -1.61179     1.56397     0.07876    -0.07584    -0.14619
  largest force 1.3 meV/Å
```

The last point's cell, positions and forces are:

```
  volume of cell :      443.94
      direct lattice vectors                 reciprocal lattice vectors
     6.256305600 -0.007895600 -0.008335400     0.160003931  0.086890320  0.041682236
    -2.986501300  5.498951800  0.001110000     0.000256496  0.181988080  0.020132300
    -2.591016000 -1.425304500 12.917203200     0.000103228  0.000040431  0.077441306

 POSITION                                       TOTAL-FORCE (eV/Angst)
 -----------------------------------------------------------------------------------
     -5.13861      4.07857     12.72013         0.000507      0.000224      0.000243
     -1.94159      2.16760     12.71356         0.000987      0.000486      0.000619
      0.93088      3.86523      8.21608        -0.000113      0.000265     -0.000130
      4.66004     -0.01140      1.20157        -0.000198     -0.000526      0.000514
     -2.97817      4.09822     11.14180        -0.000208      0.000114     -0.000166
      0.87789      0.02141      8.28793        -0.000371      0.000552     -0.000484
     -1.97495      1.91984      8.27287        -0.000523      0.000610     -0.000429
      0.01473      2.36377     11.19456        -0.000182     -0.000133     -0.000076
      1.60149      1.82439      1.26702        -0.000174     -0.000089      0.000619
      1.92050      1.89715      5.44916         0.000323     -0.000309     -0.000494
     -1.33930      3.83095      5.18531         0.000628     -0.000189     -0.000107
     -2.92521      0.37704     11.19958        -0.000704      0.000470     -0.000036
     -1.49524      3.64131      1.08728        -0.000015     -0.000198      0.000273
     -1.18516      0.22129      5.25966         0.000674     -0.000358      0.000362
     -1.04591      0.26501      9.72929         0.000183     -0.000868     -0.000073
     -1.00343      3.93142      9.71303         0.000162     -0.000345     -0.000404
      2.07476      1.90784      7.97352        -0.000145      0.000355     -0.000430
      0.82702      3.92055      5.75388        -0.000272     -0.000239      0.000307
      3.94785      1.95331      4.40917        -0.000781      0.000564      0.000844
      3.71866      1.86357      2.03174         0.000220     -0.000385     -0.000953
 -----------------------------------------------------------------------------------
    total drift:                                0.017307      0.010702     -0.000193
```

Strain 4 is ε₄ = 1.5%.

```
point 1
DAV:  30    -0.178625008491E+03    0.16833E-07   -0.11158E-06  8552   0.183E-02
   1 F= -.17862501E+03 E0= -.17862501E+03  d E =-.153733E-12  mag=    -0.0000
  in kB      -2.99116    -2.24748    -2.29266    -0.10085    -3.96896     0.32561
  largest force 112.4 meV/Å
point 2
DAV:  14    -0.178630260842E+03    0.15112E-06   -0.10659E-06  9056   0.130E-02
   1 F= -.17863026E+03 E0= -.17863026E+03  d E =-.221119E-48  mag=    -0.0000
  in kB      -3.52941    -3.35651    -3.22024     0.23067    -0.60614    -0.48732
  largest force 29.4 meV/Å
point 3
DAV:  10    -0.178631024988E+03    0.15878E-06   -0.89256E-06 15352   0.202E-02
   1 F= -.17863102E+03 E0= -.17863102E+03  d E =-.124955E-52  mag=     0.0000
  in kB      -3.44925    -3.34193    -3.33589     0.09285    -0.96255    -0.11788
  largest force 23.9 meV/Å
point 4
DAV:   8    -0.178631191286E+03    0.58957E-06   -0.54864E-06 13208   0.187E-02
   1 F= -.17863119E+03 E0= -.17863119E+03  d E =-.448425E-48  mag=     0.0000
  in kB      -3.31004    -3.10815    -3.17841     0.01623    -1.13569    -0.11784
  largest force 26.0 meV/Å
point 5
DAV:  14    -0.178631235128E+03   -0.64792E-08   -0.30787E-07  6984   0.973E-03
   1 F= -.17863124E+03 E0= -.17863124E+03  d E =-.467494E-26  mag=     0.0000
  in kB      -3.41810    -3.16372    -3.19327     0.01321    -1.14625    -0.12020
  largest force 22.1 meV/Å
point 6
DAV:  14    -0.178631323240E+03   -0.12253E-07   -0.19209E-07  6576   0.750E-03
   1 F= -.17863132E+03 E0= -.17863132E+03  d E =-.111666E-20  mag=     0.0000
  in kB      -3.40166    -3.22246    -3.19613     0.05467    -1.00066    -0.12771
  largest force 14.0 meV/Å
point 7
DAV:  14    -0.178631348076E+03   -0.46275E-07   -0.25010E-07  6520   0.905E-03
   1 F= -.17863135E+03 E0= -.17863135E+03  d E =-.208208E-20  mag=     0.0000
  in kB      -3.40435    -3.22886    -3.23806     0.04553    -1.04780    -0.12591
  largest force 11.7 meV/Å
point 8
DAV:  14    -0.178631375407E+03   -0.10892E-07   -0.36918E-07  6568   0.991E-03
   1 F= -.17863138E+03 E0= -.17863138E+03  d E =-.395004E-17  mag=     0.0000
  in kB      -3.41112    -3.20053    -3.25757     0.01680    -1.06917    -0.09465
  largest force 3.4 meV/Å
point 9
DAV:  14    -0.178631365140E+03    0.44151E-07   -0.99709E-08  6560   0.645E-03
   1 F= -.17863137E+03 E0= -.17863137E+03  d E =-.449821E-12  mag=     0.0000
  in kB      -3.38181    -3.16395    -3.20099     0.03723    -1.10396    -0.12344
  largest force 5.4 meV/Å
point 10
DAV:  14    -0.178631365043E+03   -0.23174E-08   -0.17399E-08  6512   0.248E-03
   1 F= -.17863137E+03 E0= -.17863137E+03  d E =-.190199E-72  mag=     0.0000
  in kB      -3.38112    -3.16577    -3.20211     0.03704    -1.10292    -0.12533
  largest force 5.6 meV/Å
```

The last point's cell, positions and forces are:

```
  volume of cell :      448.40
      direct lattice vectors                 reciprocal lattice vectors
     6.256305600 -0.007958700 -0.008478800     0.160003930  0.086585700  0.040616021
    -2.986501300  5.498960200  0.042363300     0.000256494  0.181848826  0.018567111
    -2.591016000 -1.327446900 13.036990200     0.000103227 -0.000534600  0.076670903

 POSITION                                       TOTAL-FORCE (eV/Angst)
 -----------------------------------------------------------------------------------
     -5.15161      4.15763     12.88432         0.001347     -0.004356     -0.003189
     -1.95131      2.23449     12.84921        -0.002605     -0.003286     -0.002238
      0.92547      3.95020      8.33279         0.000459     -0.000233     -0.001911
      4.65295     -0.02667      1.22802        -0.001259      0.001444      0.002633
     -2.97329      4.18519     11.27835         0.000295      0.000249      0.001949
      0.87648      0.11005      8.37864        -0.000715      0.000962     -0.001004
     -1.97609      2.01113      8.38019        -0.000859     -0.000169     -0.001932
      0.00760      2.44939     11.32821         0.000330     -0.000234      0.001974
      1.60391      1.80066      1.29072        -0.000094     -0.000178      0.002332
      1.93783      1.95817      5.52793        -0.000215      0.001282     -0.000574
     -1.32170      3.87367      5.21281        -0.000405     -0.000089     -0.002009
     -2.91978      0.45464     11.30898         0.001174      0.001548      0.002089
     -1.49861      3.61442      1.10255         0.000115      0.000778      0.000615
     -1.18300      0.27578      5.34827         0.001631      0.000577     -0.000429
     -1.04465      0.35182      9.82987        -0.000378     -0.000264      0.001164
     -1.00475      4.01541      9.84192         0.000894      0.000128      0.000719
      2.07471      1.99951      8.05053         0.000383      0.000785     -0.000402
      0.82215      3.96867      5.87748        -0.000253      0.000106      0.000570
      3.95356      1.98908      4.45713         0.000067      0.002468      0.001054
      3.71637      1.84570      2.07277         0.000086     -0.001517     -0.001413
 -----------------------------------------------------------------------------------
    total drift:                               -0.001590     -0.011403     -0.000216
```

Strain 4 reversed is ε₄ = −1.5%.

```
point 1
DAV:  32    -0.178626324332E+03    0.60537E-06   -0.73331E-07  8416   0.134E-02
   1 F= -.17862632E+03 E0= -.17862632E+03  d E =-.171026E-47  mag=     0.0000
  in kB      -3.52350    -3.92885    -3.96613     0.09445     3.65902    -0.23556
  largest force 114.0 meV/Å
point 2
DAV:  14    -0.178630970535E+03   -0.16768E-06   -0.14271E-06  8928   0.147E-02
   1 F= -.17863097E+03 E0= -.17863097E+03  d E =-.430224E-45  mag=     0.0000
  in kB      -3.07531    -3.03607    -2.96780    -0.23850     0.48477     0.23164
  largest force 36.2 meV/Å
point 3
DAV:  10    -0.178631644843E+03    0.18863E-06   -0.39474E-06 11856   0.161E-02
   1 F= -.17863164E+03 E0= -.17863164E+03  d E =-.395943E-39  mag=    -0.0000
  in kB      -3.11874    -3.24989    -3.17296    -0.08440     0.95572     0.19022
  largest force 23.0 meV/Å
point 4
DAV:   8    -0.178631768859E+03   -0.43624E-06   -0.11123E-06  8648   0.145E-02
   1 F= -.17863177E+03 E0= -.17863177E+03  d E =-.127487E-37  mag=    -0.0000
  in kB      -3.23234    -3.39252    -3.30292    -0.04374     1.17302     0.12001
  largest force 21.4 meV/Å
point 5
DAV:  14    -0.178631873664E+03   -0.89203E-08   -0.21699E-07  6632   0.877E-03
   1 F= -.17863187E+03 E0= -.17863187E+03  d E =-.216334E-33  mag=    -0.0000
  in kB      -3.16409    -3.32621    -3.24376    -0.06635     1.06156     0.13259
  largest force 5.5 meV/Å
point 6
DAV:  14    -0.178631867939E+03   -0.14326E-07   -0.21449E-07  6544   0.818E-03
   1 F= -.17863187E+03 E0= -.17863187E+03  d E =-.463534E-28  mag=    -0.0000
  in kB      -3.16319    -3.27286    -3.20529    -0.06618     1.03413     0.20681
  largest force 9.0 meV/Å
point 7
DAV:  14    -0.178631892373E+03    0.19303E-07   -0.12580E-07  6568   0.738E-03
   1 F= -.17863189E+03 E0= -.17863189E+03  d E =-.201919E-25  mag=    -0.0000
  in kB      -3.17606    -3.31425    -3.24300    -0.05802     1.05956     0.15269
  largest force 2.1 meV/Å
point 8
DAV:  14    -0.178631896636E+03   -0.12515E-08   -0.81827E-08  6576   0.552E-03
   1 F= -.17863190E+03 E0= -.17863190E+03  d E =-.508376E-18  mag=    -0.0000
  in kB      -3.18084    -3.32074    -3.24194    -0.06932     1.04074     0.18089
  largest force 3.4 meV/Å
point 9
DAV:  14    -0.178631900017E+03    0.14807E-08   -0.10121E-07  6592   0.596E-03
   1 F= -.17863190E+03 E0= -.17863190E+03  d E =-.540859E-15  mag=    -0.0000
  in kB      -3.17798    -3.31490    -3.22540    -0.06222     1.05828     0.16951
  largest force 2.0 meV/Å
point 10
DAV:  14    -0.178631900058E+03   -0.38308E-08   -0.15690E-08  6528   0.228E-03
   1 F= -.17863190E+03 E0= -.17863190E+03  d E =-.133507E-69  mag=    -0.0000
  in kB      -3.17577    -3.31222    -3.22262    -0.06171     1.05850     0.16984
  largest force 2.0 meV/Å
```

The last point's cell, positions and forces are:

```
  volume of cell :      448.40
      direct lattice vectors                 reciprocal lattice vectors
     6.256305600 -0.007832500 -0.008360400     0.160003932  0.087204716  0.041919449
    -2.986501300  5.498943400 -0.040120900     0.000256497  0.182147808  0.021297086
    -2.591016000 -1.523162100 13.058369800     0.000103228  0.000615467  0.076671509

 POSITION                                       TOTAL-FORCE (eV/Angst)
 -----------------------------------------------------------------------------------
     -5.13129      3.99729     12.80638         0.000693      0.001594      0.001075
     -1.95091      2.09454     12.81913        -0.000142     -0.000309     -0.000190
      0.93680      3.77845      8.27140        -0.000096      0.000005     -0.000001
      4.65870      0.01935      1.18420         0.000423     -0.000148     -0.000053
     -2.97282      4.02366     11.21143        -0.000268      0.000028      0.000396
      0.88452     -0.06372      8.38651         0.000113      0.000014     -0.000244
     -1.96875      1.82518      8.35375         0.000002      0.000546     -0.000280
      0.01738      2.29336     11.28059        -0.000211     -0.000243      0.000190
      1.60437      1.85442      1.25243         0.000111     -0.000029      0.000170
      1.92109      1.83800      5.50273        -0.000280     -0.000280     -0.000493
     -1.34527      3.76461      5.25067        -0.000264      0.000040     -0.000442
     -2.91636      0.30069     11.30790        -0.000046     -0.000543      0.000083
     -1.50275      3.66088      1.09000         0.000136      0.000039      0.000380
     -1.20935      0.15898      5.27019        -0.000504     -0.000250     -0.000421
     -1.04073      0.18420      9.83028         0.000188     -0.000386      0.000479
     -0.99622      3.85079      9.78057         0.000114     -0.000414     -0.000104
      2.08323      1.81644      8.02932        -0.000178     -0.000061     -0.000314
      0.82654      3.86652      5.81765        -0.000161     -0.000041     -0.000464
      3.93398      1.90847      4.43189         0.000401      0.000065      0.000222
      3.71409      1.88310      2.04160        -0.000030      0.000373      0.000011
 -----------------------------------------------------------------------------------
    total drift:                                0.001924      0.004052     -0.010772
```

Strain 5 is ε₅ = 1.5%.

```
point 1
DAV:  30    -0.178625588447E+03    0.64374E-06   -0.83395E-07  8392   0.143E-02
   1 F= -.17862559E+03 E0= -.17862559E+03  d E =-.954772E-55  mag=    -0.0000
  in kB      -3.19386    -3.11013    -2.82618     0.37668     0.13771    -3.85100
  largest force 112.2 meV/Å
point 2
DAV:  13    -0.178631120427E+03   -0.83346E-08   -0.21551E-06  9752   0.134E-02
   1 F= -.17863112E+03 E0= -.17863112E+03  d E =-.181030E-48  mag=    -0.0000
  in kB      -3.39768    -2.92336    -2.86693    -0.05835    -0.40778    -0.86900
  largest force 16.1 meV/Å
point 3
DAV:  10    -0.178631421950E+03    0.58069E-07   -0.19899E-06  9424   0.158E-02
   1 F= -.17863142E+03 E0= -.17863142E+03  d E =-.213497E-45  mag=    -0.0000
  in kB      -3.55169    -3.09759    -3.00909    -0.03068    -0.19626    -1.05675
  largest force 8.9 meV/Å
point 4
DAV:   8    -0.178631470814E+03   -0.67179E-06   -0.74684E-07  8072   0.135E-02
   1 F= -.17863147E+03 E0= -.17863147E+03  d E =-.186622E-42  mag=    -0.0000
  in kB      -3.54286    -3.09021    -2.99191    -0.05129    -0.23186    -1.11692
  largest force 8.1 meV/Å
point 5
DAV:  14    -0.178631478276E+03   -0.89894E-08   -0.13987E-07  6760   0.705E-03
   1 F= -.17863148E+03 E0= -.17863148E+03  d E =-.408335E-31  mag=    -0.0000
  in kB      -3.52623    -3.07886    -2.97981    -0.04256    -0.26313    -1.14246
  largest force 11.0 meV/Å
point 6
DAV:  14    -0.178631496915E+03   -0.61009E-08   -0.20831E-07  6576   0.880E-03
   1 F= -.17863150E+03 E0= -.17863150E+03  d E =-.381352E-23  mag=    -0.0000
  in kB      -3.51843    -3.07563    -3.01518    -0.04860    -0.25583    -1.06575
  largest force 9.0 meV/Å
point 7
DAV:  14    -0.178631509230E+03   -0.34488E-08   -0.19349E-07  6592   0.736E-03
   1 F= -.17863151E+03 E0= -.17863151E+03  d E =-.210970E-17  mag=    -0.0000
  in kB      -3.49514    -3.06313    -3.02544    -0.05761    -0.24487    -1.09117
  largest force 8.7 meV/Å
point 8
DAV:  14    -0.178631522131E+03   -0.38031E-07   -0.13900E-07  6520   0.691E-03
   1 F= -.17863152E+03 E0= -.17863152E+03  d E =-.210556E-13  mag=    -0.0000
  in kB      -3.51789    -3.06584    -2.99761    -0.07003    -0.24590    -1.08299
  largest force 3.6 meV/Å
point 9
DAV:  14    -0.178631501098E+03   -0.10830E-07   -0.95629E-08  6528   0.553E-03
   1 F= -.17863150E+03 E0= -.17863150E+03  d E =-.161166E-67  mag=    -0.0000
  in kB      -3.51404    -3.07922    -3.00984    -0.06166    -0.24997    -1.10043
  largest force 8.8 meV/Å
point 10
DAV:  14    -0.178631520386E+03    0.23098E-07   -0.91478E-08  6424   0.532E-03
   1 F= -.17863152E+03 E0= -.17863152E+03  d E =-.117539E-15  mag=    -0.0000
  in kB      -3.52435    -3.08307    -3.03312    -0.05989    -0.24886    -1.07645
  largest force 2.0 meV/Å
point 11
DAV:  14    -0.178631520456E+03   -0.60827E-08   -0.15386E-08  6416   0.218E-03
   1 F= -.17863152E+03 E0= -.17863152E+03  d E =-.585004E-11  mag=    -0.0000
  in kB      -3.52382    -3.08375    -3.03238    -0.05933    -0.24820    -1.07759
  largest force 2.1 meV/Å
```

The last point's cell, positions and forces are:

```
  volume of cell :      448.40
      direct lattice vectors                 reciprocal lattice vectors
     6.256242500 -0.007895600  0.038502700     0.159703422  0.086890320  0.040067637
    -2.986492900  5.498951800 -0.021277600     0.000107019  0.181988080  0.019930175
    -2.493158400 -1.425304500 13.028247400    -0.000471801  0.000040432  0.076670432

 POSITION                                       TOTAL-FORCE (eV/Angst)
 -----------------------------------------------------------------------------------
     -5.06258      4.08362     12.79721         0.000074      0.000962     -0.001415
     -1.86862      2.16265     12.83389         0.001213      0.000141      0.001648
      1.01729      3.86500      8.30440         0.000133     -0.000284      0.000856
      4.63481     -0.00199      1.23189        -0.000043      0.000040      0.000039
     -2.89363      4.10644     11.22499        -0.000218      0.000018     -0.000249
      0.97114      0.01707      8.38874        -0.000165      0.000072      0.000014
     -1.88116      1.91391      8.35119         0.000109      0.000066      0.000021
      0.09366      2.37055     11.30243        -0.000101      0.000288     -0.000014
      1.58817      1.83215      1.30789        -0.000217     -0.000324     -0.000247
      1.97660      1.89450      5.55621        -0.000034      0.000118     -0.000101
     -1.28319      3.81331      5.20410         0.000091      0.000164     -0.000143
     -2.83586      0.38079     11.29373        -0.000411      0.000436     -0.000348
     -1.52346      3.64724      1.07698        -0.000211     -0.000202     -0.001113
     -1.15119      0.21414      5.27210        -0.000257      0.000103     -0.000100
     -0.95773      0.26674      9.82310         0.000616     -0.000936     -0.000100
     -0.91588      3.93039      9.80392        -0.000244     -0.000898      0.000878
      2.17229      1.90633      8.07289        -0.000482      0.000348     -0.000876
      0.86634      3.91839      5.84654        -0.000038     -0.000394      0.000294
      3.97925      1.94687      4.46836         0.000199      0.000059      0.000111
      3.70187      1.86896      2.08570        -0.000013      0.000224      0.000843
 -----------------------------------------------------------------------------------
    total drift:                               -0.013584      0.012222     -0.002561
```

Strain 5 reversed is ε₅ = −1.5%.

```
point 1
DAV:  27    -0.178625979771E+03    0.91553E-06   -0.56295E-06 12680   0.155E-02
   1 F= -.17862598E+03 E0= -.17862598E+03  d E =-.165851E-49  mag=    -0.0000
  in kB      -3.00308    -3.25004    -3.35160    -0.39387    -0.43090     3.67040
  largest force 104.9 meV/Å
point 2
DAV:  13    -0.178630810373E+03    0.52284E-06   -0.33797E-06  9352   0.192E-02
   1 F= -.17863081E+03 E0= -.17863081E+03  d E =-.267419E-43  mag=    -0.0000
  in kB      -3.06398    -3.48906    -3.35685     0.09545     0.31049     0.73454
  largest force 18.5 meV/Å
point 3
DAV:   8    -0.178631219213E+03    0.20599E-06   -0.68583E-06 13320   0.197E-02
   1 F= -.17863122E+03 E0= -.17863122E+03  d E =-.103957E-39  mag=    -0.0000
  in kB      -3.10349    -3.35760    -3.43692     0.02740     0.06035     1.10663
  largest force 16.5 meV/Å
point 4
DAV:   8    -0.178631249985E+03   -0.84590E-06   -0.16883E-06  9120   0.165E-02
   1 F= -.17863125E+03 E0= -.17863125E+03  d E =-.202005E-38  mag=    -0.0000
  in kB      -3.20105    -3.43346    -3.42552     0.05415     0.11403     1.16164
  largest force 10.1 meV/Å
point 5
DAV:  14    -0.178631289080E+03   -0.11361E-07   -0.15259E-07  7120   0.719E-03
   1 F= -.17863129E+03 E0= -.17863129E+03  d E =-.398472E-35  mag=    -0.0000
  in kB      -3.18057    -3.44394    -3.38729     0.05724     0.14132     1.13916
  largest force 6.0 meV/Å
point 6
DAV:  14    -0.178631288681E+03    0.14010E-07   -0.11982E-07  6664   0.595E-03
   1 F= -.17863129E+03 E0= -.17863129E+03  d E =-.197937E-31  mag=    -0.0000
  in kB      -3.16856    -3.41316    -3.36955     0.04682     0.10357     1.09971
  largest force 10.1 meV/Å
point 7
DAV:  14    -0.178631306243E+03   -0.16920E-07   -0.10231E-07  6568   0.604E-03
   1 F= -.17863131E+03 E0= -.17863131E+03  d E =-.215023E-26  mag=    -0.0000
  in kB      -3.14785    -3.39707    -3.38056     0.04340     0.09980     1.13517
  largest force 3.4 meV/Å
point 8
DAV:  14    -0.178631299449E+03   -0.37096E-07   -0.19382E-07  6592   0.728E-03
   1 F= -.17863130E+03 E0= -.17863130E+03  d E =-.534297E-23  mag=    -0.0000
  in kB      -3.16857    -3.40165    -3.41443     0.05174     0.07438     1.16623
  largest force 4.8 meV/Å
point 9
DAV:  14    -0.178630868362E+03    0.38046E-06   -0.26894E-06  9488   0.165E-02
   1 F= -.17863087E+03 E0= -.17863087E+03  d E =-.120718E-22  mag=    -0.0000
  in kB      -3.22597    -3.37999    -3.49191     0.08778    -0.12194     1.33408
  largest force 12.0 meV/Å
point 10
DAV:  14    -0.178631257995E+03    0.18681E-07   -0.99233E-07  6552   0.136E-02
   1 F= -.17863126E+03 E0= -.17863126E+03  d E =-.156479E-18  mag=    -0.0000
  in kB      -3.18065    -3.41322    -3.41685     0.06351     0.02468     1.16736
  largest force 9.0 meV/Å
point 11
DAV:  14    -0.178631299719E+03    0.95970E-08   -0.20442E-07  6496   0.801E-03
   1 F= -.17863130E+03 E0= -.17863130E+03  d E =-.256130E-13  mag=    -0.0000
  in kB      -3.18005    -3.40412    -3.41397     0.05084     0.08316     1.15728
  largest force 4.3 meV/Å
point 12
DAV:  14    -0.178631262321E+03   -0.26441E-07   -0.29037E-07  6480   0.930E-03
   1 F= -.17863126E+03 E0= -.17863126E+03  d E =-.302855E-73  mag=    -0.0000
  in kB      -3.12863    -3.39421    -3.36227     0.04111     0.09468     1.16397
  largest force 10.1 meV/Å
point 13
DAV:  14    -0.178631290746E+03   -0.12296E-07   -0.12282E-07  6456   0.627E-03
   1 F= -.17863129E+03 E0= -.17863129E+03  d E =-.826945E-67  mag=    -0.0000
  in kB      -3.16243    -3.41913    -3.39737     0.02379     0.09346     1.18192
  largest force 7.4 meV/Å
point 14
DAV:  14    -0.178631248376E+03   -0.55021E-07   -0.41482E-07  6440   0.105E-02
   1 F= -.17863125E+03 E0= -.17863125E+03  d E =-.457600E-12  mag=    -0.0000
  in kB      -3.20904    -3.40653    -3.45521     0.03640     0.08999     1.14488
  largest force 10.7 meV/Å
point 15
DAV:  14    -0.178631273460E+03   -0.10135E-07   -0.10786E-07  6384   0.587E-03
   1 F= -.17863127E+03 E0= -.17863127E+03  d E =-.892708E-56  mag=    -0.0000
  in kB      -3.18044    -3.40627    -3.41566     0.05138     0.09325     1.14002
  largest force 7.7 meV/Å
point 16
DAV:  14    -0.178631086311E+03   -0.43266E-07   -0.25090E-07  6480   0.885E-03
   1 F= -.17863109E+03 E0= -.17863109E+03  d E =-.116120E-49  mag=    -0.0000
  in kB      -3.07197    -3.38588    -3.27159     0.05123     0.07722     1.15454
  largest force 23.1 meV/Å
point 17
DAV:  14    -0.178631305990E+03   -0.51732E-07   -0.27403E-07  6400   0.929E-03
   1 F= -.17863131E+03 E0= -.17863131E+03  d E =-.996936E-42  mag=    -0.0000
  in kB      -3.14738    -3.38627    -3.38554     0.04501     0.08532     1.15771
  largest force 3.1 meV/Å
point 18
DAV:  14    -0.178631306075E+03   -0.40855E-08   -0.22107E-08  6432   0.242E-03
   1 F= -.17863131E+03 E0= -.17863131E+03  d E =-.344124E-41  mag=    -0.0000
  in kB      -3.14726    -3.39238    -3.38685     0.04637     0.08645     1.15393
  largest force 2.8 meV/Å
```

The last point's cell, positions and forces are:

```
  volume of cell :      448.40
      direct lattice vectors                 reciprocal lattice vectors
     6.256368700 -0.007895600 -0.055341900     0.160322441  0.086890320  0.042467832
    -2.986509700  5.498951800  0.023520000     0.000406001  0.181988080  0.019934022
    -2.688873600 -1.425304500 13.067112600     0.000678268  0.000040431  0.076671980

 POSITION                                       TOTAL-FORCE (eV/Angst)
 -----------------------------------------------------------------------------------
     -5.22238      4.08775     12.87741         0.002506      0.000330      0.001150
     -2.03329      2.17155     12.84780        -0.000603     -0.002563      0.000357
      0.84782      3.86198      8.30160        -0.000399      0.000349     -0.000704
      4.68149      0.00071      1.17745        -0.000086      0.000211     -0.000063
     -3.05203      4.10554     11.26574         0.000132     -0.000283      0.000356
      0.79167      0.02778      8.37558         0.000076     -0.000273     -0.000743
     -2.06126      1.92208      8.37947        -0.000214      0.000158     -0.000068
     -0.06943      2.37395     11.30899         0.000195      0.000092      0.000284
      1.62220      1.82624      1.23722        -0.000361     -0.000200      0.000726
      1.87797      1.89036      5.47211        -0.000545     -0.000229      0.000052
     -1.38856      3.81602      5.26821         0.000056      0.000155     -0.000159
     -3.00070      0.38185     11.31993        -0.000141      0.000312      0.000304
     -1.47953      3.63617      1.11837        -0.000267      0.000185     -0.000177
     -1.24584      0.21026      5.34421        -0.000090      0.000383     -0.000346
     -1.12592      0.27136      9.83603         0.000222      0.000449     -0.000169
     -1.08454      3.93468      9.81857        -0.000473      0.000546     -0.000803
      1.98794      1.90837      8.00439         0.000049     -0.000368     -0.000183
      0.78076      3.90284      5.85001        -0.000303      0.000410      0.000429
      3.90551      1.94363      4.42166         0.000322     -0.000375     -0.000467
      3.73249      1.86394      2.02830        -0.000077      0.000710      0.000225
 -----------------------------------------------------------------------------------
    total drift:                                0.004961      0.005574     -0.010849
```

Strain 6 is ε₆ = 1.5%.

```
point 1
DAV:  29    -0.178623879013E+03   -0.14982E-06   -0.40188E-07  8440   0.121E-02
   1 F= -.17862388E+03 E0= -.17862388E+03  d E =-.835708E-52  mag=    -0.0000
  in kB      -2.61529    -2.55980    -2.85049    -4.62808    -0.23552     0.40431
  largest force 143.2 meV/Å
point 2
DAV:  10    -0.178628456784E+03   -0.12483E-06   -0.27629E-06  9688   0.167E-02
   1 F= -.17862846E+03 E0= -.17862846E+03  d E =-.932607E-47  mag=     0.0000
  in kB      -2.92104    -3.13704    -3.35516    -2.21563     0.14968    -0.14545
  largest force 11.6 meV/Å
point 3
DAV:   9    -0.178628519575E+03   -0.31122E-06   -0.20983E-06 10088   0.132E-02
   1 F= -.17862852E+03 E0= -.17862852E+03  d E =-.117215E-46  mag=    -0.0000
  in kB      -2.82421    -3.10397    -3.34963    -2.31185    -0.03321     0.00707
  largest force 9.2 meV/Å
point 4
DAV:   8    -0.178628566099E+03   -0.13364E-06   -0.62156E-06 12480   0.190E-02
   1 F= -.17862857E+03 E0= -.17862857E+03  d E =-.740233E-45  mag=     0.0000
  in kB      -2.79437    -3.11810    -3.31528    -2.36377     0.04515    -0.02657
  largest force 6.7 meV/Å
point 5
DAV:  14    -0.178628567753E+03   -0.28751E-07   -0.23377E-07  7024   0.803E-03
   1 F= -.17862857E+03 E0= -.17862857E+03  d E =-.164695E-41  mag=    -0.0000
  in kB      -2.85590    -3.15159    -3.31439    -2.35180    -0.00297    -0.01337
  largest force 7.9 meV/Å
point 6
DAV:  14    -0.178628586242E+03   -0.27740E-07   -0.14474E-07  6592   0.666E-03
   1 F= -.17862859E+03 E0= -.17862859E+03  d E =-.172503E-37  mag=     0.0000
  in kB      -2.83505    -3.13613    -3.31980    -2.33416     0.02920    -0.02359
  largest force 4.6 meV/Å
point 7
DAV:  14    -0.178628595499E+03    0.32844E-07   -0.11075E-07  6528   0.667E-03
   1 F= -.17862860E+03 E0= -.17862860E+03  d E =-.734774E-36  mag=     0.0000
  in kB      -2.84682    -3.11778    -3.32088    -2.34775    -0.00834    -0.03486
  largest force 4.0 meV/Å
point 8
DAV:  14    -0.178628602762E+03   -0.33360E-08   -0.91935E-08  6624   0.565E-03
   1 F= -.17862860E+03 E0= -.17862860E+03  d E =-.212897E-32  mag=     0.0000
  in kB      -2.85383    -3.11893    -3.31316    -2.35024     0.00230    -0.02168
  largest force 2.0 meV/Å
point 9
DAV:  14    -0.178628604206E+03    0.33418E-07   -0.10480E-07  6592   0.583E-03
   1 F= -.17862860E+03 E0= -.17862860E+03  d E =-.146018E-20  mag=     0.0000
  in kB      -2.85855    -3.11826    -3.30798    -2.34939    -0.00260    -0.05103
  largest force 2.5 meV/Å
point 10
DAV:  14    -0.178628604133E+03   -0.24156E-08   -0.18669E-08  6496   0.255E-03
   1 F= -.17862860E+03 E0= -.17862860E+03  d E =-.115554E-68  mag=     0.0000
  in kB      -2.85891    -3.11663    -3.30796    -2.35000    -0.00366    -0.04962
  largest force 2.4 meV/Å
```

The last point's cell, positions and forces are:

```
  volume of cell :      448.40
      direct lattice vectors                 reciprocal lattice vectors
     6.256246400  0.039026700 -0.008419600     0.159361217  0.085695112  0.041265414
    -2.945259200  5.476553000  0.001121200    -0.001108477  0.181996394  0.019930977
    -2.601705800 -1.444737100 13.047680000     0.000102930  0.000039659  0.076666893

 POSITION                                       TOTAL-FORCE (eV/Angst)
 -----------------------------------------------------------------------------------
     -5.10490      4.04605     12.83593         0.000527      0.000840      0.001754
     -1.92286      2.15406     12.83195        -0.000778     -0.002012      0.001030
      0.95934      3.87621      8.30660         0.000052      0.000142     -0.000214
      4.67163      0.03343      1.20293        -0.000040      0.000033      0.000027
     -2.93455      4.08289     11.24575        -0.000157     -0.000079     -0.000188
      0.87669      0.03462      8.37938         0.000320     -0.000188     -0.000213
     -1.96603      1.91419      8.36660         0.000061     -0.000565     -0.000441
      0.04380      2.36358     11.30341        -0.000110      0.000488      0.000083
      1.62854      1.84817      1.26972        -0.000286      0.000424      0.000253
      1.93470      1.90340      5.50838        -0.000143     -0.000196     -0.000257
     -1.32390      3.79346      5.24870        -0.000079     -0.000285     -0.000524
     -2.91664      0.36630     11.30833        -0.000083      0.000080     -0.000156
     -1.46720      3.62906      1.10460        -0.000158      0.000298      0.000643
     -1.20614      0.18660      5.31431         0.000182     -0.000498     -0.000472
     -1.04420      0.26658      9.82932         0.000164      0.000391     -0.000326
     -0.96606      3.92448      9.81065         0.000600      0.000283      0.000648
      2.08749      1.90633      8.02824         0.000380      0.000179     -0.000976
      0.83477      3.92625      5.85234        -0.000115      0.000245     -0.000666
      3.95381      1.97534      4.44617         0.000174     -0.000199      0.000086
      3.73896      1.90265      2.05634        -0.000514      0.000618     -0.000090
 -----------------------------------------------------------------------------------
    total drift:                                0.007641      0.004032     -0.006966
```

Strain 6 reversed is ε₆ = −1.5%.

```
point 1
DAV:  28    -0.178623794689E+03   -0.75881E-06   -0.80763E-06 13552   0.193E-02
   1 F= -.17862379E+03 E0= -.17862379E+03  d E =-.820268E-60  mag=    -0.0000
  in kB      -3.91570    -3.73380    -3.68779     4.67064    -0.04472    -0.36276
  largest force 143.6 meV/Å
point 2
DAV:  10    -0.178628586495E+03   -0.88200E-06   -0.32871E-06  9936   0.167E-02
   1 F= -.17862859E+03 E0= -.17862859E+03  d E =-.313546E-50  mag=    -0.0000
  in kB      -3.43851    -2.92534    -2.94944     2.17770    -0.34181     0.07634
  largest force 16.0 meV/Å
point 3
DAV:  10    -0.178628902265E+03   -0.86264E-06   -0.62803E-06 12736   0.178E-02
   1 F= -.17862890E+03 E0= -.17862890E+03  d E =-.160070E-42  mag=    -0.0000
  in kB      -3.64033    -3.30255    -3.16378     2.18255    -0.08771     0.05165
  largest force 15.4 meV/Å
point 4
DAV:   8    -0.178628983126E+03   -0.24800E-06   -0.11289E-06  8344   0.140E-02
   1 F= -.17862898E+03 E0= -.17862898E+03  d E =-.126979E-39  mag=    -0.0000
  in kB      -3.66123    -3.40152    -3.22788     2.34835    -0.03900    -0.03613
  largest force 10.6 meV/Å
point 5
DAV:  14    -0.178629011398E+03   -0.54933E-07   -0.24096E-07  6912   0.892E-03
   1 F= -.17862901E+03 E0= -.17862901E+03  d E =-.143104E-36  mag=    -0.0000
  in kB      -3.59106    -3.28576    -3.15599     2.33141    -0.15731    -0.00415
  largest force 6.4 meV/Å
point 6
DAV:  14    -0.178629035455E+03   -0.52205E-08   -0.16181E-07  6576   0.690E-03
   1 F= -.17862904E+03 E0= -.17862904E+03  d E =-.165912E-27  mag=    -0.0000
  in kB      -3.58790    -3.25348    -3.16597     2.28397    -0.11197     0.02976
  largest force 5.2 meV/Å
point 7
DAV:  14    -0.178629028685E+03   -0.38417E-07   -0.15843E-07  6664   0.662E-03
   1 F= -.17862903E+03 E0= -.17862903E+03  d E =-.948494E-23  mag=    -0.0000
  in kB      -3.60428    -3.30763    -3.16632     2.27798    -0.06131     0.02167
  largest force 6.1 meV/Å
point 8
DAV:  14    -0.178629046167E+03   -0.26012E-08   -0.11241E-07  6560   0.676E-03
   1 F= -.17862905E+03 E0= -.17862905E+03  d E =-.358046E-15  mag=    -0.0000
  in kB      -3.60828    -3.31282    -3.15959     2.29559    -0.10305     0.00642
  largest force 4.0 meV/Å
point 9
DAV:  14    -0.178629034473E+03   -0.29904E-08   -0.94276E-08  6560   0.551E-03
   1 F= -.17862903E+03 E0= -.17862903E+03  d E =-.564674E-71  mag=    -0.0000
  in kB      -3.59445    -3.27485    -3.16254     2.28853    -0.09918     0.02592
  largest force 7.4 meV/Å
point 10
DAV:  14    -0.178629045444E+03    0.38199E-09   -0.87529E-08  6480   0.529E-03
   1 F= -.17862905E+03 E0= -.17862905E+03  d E =-.820143E-67  mag=    -0.0000
  in kB      -3.59065    -3.28424    -3.16969     2.28390    -0.10995     0.02541
  largest force 2.2 meV/Å
point 11
DAV:  14    -0.178629045368E+03   -0.72032E-09   -0.15065E-08  6480   0.232E-03
   1 F= -.17862905E+03 E0= -.17862905E+03  d E =-.325582E-14  mag=    -0.0000
  in kB      -3.58865    -3.28278    -3.16778     2.28384    -0.10960     0.02425
  largest force 2.3 meV/Å
```

The last point's cell, positions and forces are:

```
  volume of cell :      448.40
      direct lattice vectors                 reciprocal lattice vectors
     6.256364800 -0.054817900 -0.008419600     0.160664646  0.088095303  0.041265413
    -3.027743400  5.521350600  0.001121200     0.001621498  0.182000240  0.019930977
    -2.580326200 -1.405871900 13.047680000     0.000103537  0.000041208  0.076666893

 POSITION                                       TOTAL-FORCE (eV/Angst)
 -----------------------------------------------------------------------------------
     -5.16750      4.12363     12.85912         0.000866     -0.000424     -0.000509
     -1.98098      2.18072     12.83181         0.002258     -0.000170     -0.000305
      0.90475      3.84879      8.29685        -0.000430      0.000185     -0.000130
      4.64286     -0.03892      1.20701        -0.000432      0.000423      0.000699
     -3.01104      4.12666     11.24532         0.000057     -0.000028      0.000519
      0.88363      0.00673      8.38293        -0.000612      0.000331     -0.000190
     -1.97962      1.92045      8.36676        -0.000334      0.000022     -0.000222
     -0.01749      2.38012     11.30629         0.000312     -0.000264      0.000415
      1.58165      1.81125      1.27398        -0.000050      0.000023      0.000533
      1.91982      1.89010      5.52152        -0.000406     -0.000123     -0.000034
     -1.34838      3.84315      5.21759        -0.000320      0.000250      0.000354
     -2.91882      0.39025     11.30728        -0.000480      0.000457      0.000020
     -1.53216      3.64767      1.08851         0.000007      0.000443      0.000367
     -1.19101      0.24615      5.30653        -0.000566     -0.000044     -0.000279
     -1.04029      0.26895      9.83016        -0.000118     -0.000460     -0.000454
     -1.03413      3.93920      9.81116         0.000201     -0.000450     -0.000817
      2.07025      1.90426      8.05200        -0.000074      0.000089     -0.000597
      0.80901      3.90515      5.84382        -0.000040      0.000166      0.000178
      3.92989      1.92005      4.44386        -0.000242      0.000023      0.000265
      3.69477      1.82613      2.05716         0.000403     -0.000449      0.000187
 -----------------------------------------------------------------------------------
    total drift:                                0.003601      0.005610     -0.000464
```

### From the stresses to their changes

With a finite basis, VASP's normal stresses carry an offset, which its energies don't, and which falls as one over the volume. It can be read from any strain that changes the volume, provided that both its cells settled and stayed in the same state. Between the two signs, Simpson's rule gives the work per volume as (σ₊ + 4σ₀ + σ₋)·ε/3, and the excess of that over the rise in energy per volume, divided by the change in relative volume, is the offset.

| strain | work (MPa) | rise in energy (MPa) | change in relative volume | offset (GPa) |
| --- | --- | --- | --- | --- |
| 1 | 6.46 | -0.16 | 0.020 | 0.331 |
| 2 | 6.31 | -0.28 | 0.020 | 0.330 |
| 3 | 6.44 | -0.36 | 0.020 | 0.340 |

Their median, 0.331 GPa, times the unstrained volume over the cell's own, is taken off every normal stress from here on. The values span 0.010 GPa. That leaves the unstrained cell with a stress of -0.001 -0.008 -0.006 0.011 0.001 -0.003 GPa.

Strain 1. Less the offset, the relaxed stress is 0.446 0.176 0.142 0.007 0.014 -0.028 GPa, and the opposite strain's -0.488 -0.213 -0.168 0.000 -0.013 0.024. Half their difference is 0.467 0.195 0.155 0.003 0.013 -0.026 GPa. From the first points, with the atoms clamped, it is 0.969 0.361 0.286 -0.017 0.004 -0.036 GPa. The atoms relaxed away from where the strain put them. Taking half the difference between the two signs, the root mean square and the largest shift of each element are, in mÅ: Li 13.3 and 18.3; Cl 15.2 and 23.5; Cr 7.5 and 7.8; Cu 23.4 and 29.9; Ga 4.8 and 6.1.

Strain 2. Less the offset, the relaxed stress is 0.187 0.412 0.149 -0.002 -0.009 -0.003 GPa, and the opposite strain's -0.204 -0.471 -0.171 0.003 0.008 0.009. Half their difference is 0.195 0.441 0.160 -0.003 -0.009 -0.006 GPa. From the first points, with the atoms clamped, it is 0.349 0.873 0.260 -0.055 -0.007 -0.033 GPa. The atoms relaxed away from where the strain put them. Taking half the difference between the two signs, the root mean square and the largest shift of each element are, in mÅ: Li 4.7 and 5.7; Cl 13.3 and 24.3; Cr 6.2 and 7.5; Cu 18.2 and 21.0; Ga 6.5 and 6.8.

Strain 3. Less the offset, the relaxed stress is 0.153 0.144 0.460 0.011 -0.014 0.006 GPa, and the opposite strain's -0.163 -0.173 -0.491 0.008 0.015 -0.008. Half their difference is 0.158 0.158 0.475 0.002 -0.014 0.007 GPa. From the first points, with the atoms clamped, it is 0.282 0.267 0.718 -0.055 -0.020 -0.022 GPa. The atoms relaxed away from where the strain put them. Taking half the difference between the two signs, the root mean square and the largest shift of each element are, in mÅ: Li 6.7 and 8.0; Cl 10.8 and 17.9; Cr 3.4 and 4.0; Cu 27.6 and 36.2; Ga 9.6 and 12.1.

Strain 4. Less the offset, the relaxed stress is 0.007 -0.014 -0.011 0.110 0.013 -0.004 GPa, and the opposite strain's -0.013 0.000 -0.009 -0.106 -0.017 0.006. Half their difference is 0.010 -0.007 -0.001 0.108 0.015 -0.005 GPa. From the first points, with the atoms clamped, it is -0.027 -0.084 -0.084 0.381 -0.028 0.010 GPa. The atoms relaxed away from where the strain put them. Taking half the difference between the two signs, the root mean square and the largest shift of each element are, in mÅ: Li 23.7 and 26.3; Cl 31.1 and 51.3; Cr 10.2 and 10.5; Cu 23.1 and 31.7; Ga 25.7 and 34.2.

Strain 5. Less the offset, the relaxed stress is 0.021 -0.023 -0.028 0.025 0.108 0.006 GPa, and the opposite strain's -0.016 0.008 0.008 -0.009 -0.115 -0.005. Half their difference is 0.019 -0.015 -0.018 0.017 0.112 0.005 GPa. From the first points, with the atoms clamped, it is 0.010 -0.007 -0.026 -0.028 0.376 -0.039 GPa. The atoms relaxed away from where the strain put them. Taking half the difference between the two signs, the root mean square and the largest shift of each element are, in mÅ: Li 16.6 and 16.6; Cl 25.6 and 35.4; Cr 10.8 and 11.0; Cu 27.3 and 36.9; Ga 22.4 and 30.9.

Strain 6. Less the offset, the relaxed stress is -0.045 -0.019 0.000 0.000 0.005 0.235 GPa, and the opposite strain's 0.028 -0.003 -0.014 0.011 -0.002 -0.228. Half their difference is -0.036 -0.008 0.007 -0.005 0.004 0.232 GPa. From the first points, with the atoms clamped, it is -0.065 -0.059 -0.042 0.010 -0.038 0.465 GPa. The atoms relaxed away from where the strain put them. Taking half the difference between the two signs, the root mean square and the largest shift of each element are, in mÅ: Li 12.3 and 12.9; Cl 14.7 and 27.0; Cr 6.3 and 7.7; Cu 18.6 and 19.6; Ga 9.6 and 13.2.

### Checks

The energies give a second estimate of each strain's stiffness, ε·Cε/|ε|², which owes nothing to the stresses. It can be much noisier, since the number of plane waves changes in steps with the cell, and so is only a check against gross errors. The sag is the work done on a cell, by the trapezoid rule, less its rise in energy, as a mean over the two signs. It is near zero if the response is linear, and large if the atoms or electrons fell into another state.

| strain | stiffness from the stresses (GPa) | from the energies (GPa) | mean sag (meV/atom) | largest shift of an atom (mÅ) | largest stress that the fit misses (GPa) |
| --- | --- | --- | --- | --- | --- |
| 1 | 46.7 | 45.9 | 0.005 | 34.8 | 0.002 |
| 2 | 44.1 | 44.2 | 0.000 | 33.8 | 0.002 |
| 3 | 47.5 | 47.1 | 0.003 | 38.1 | 0.002 |
| 4 | 7.2 | 6.3 | 0.014 | 63.3 | 0.002 |
| 5 | 7.4 | 7.0 | 0.006 | 38.4 | 0.001 |
| 6 | 15.4 | 15.3 | 0.003 | 36.9 | 0.001 |

To test the k-mesh, strain 1's relaxed cells were calculated again on a 7×7×3 mesh, without relaxing further. Less the offset, the stress came out, in GPa, as:

```
strain 1          0.4453 0.1747 0.1420 0.0065 0.0134 -0.0279
strain 1 reversed -0.4881 -0.2140 -0.1685 -0.0002 -0.0132 0.0240
```

Divided by the strain's smallest component, 1%, the change in half their difference moves a constant by at most 0.03 GPa.

To test the strain's size, strain 6 was repeated at half of it.

For ε₆ = 0.75%, the points were:

```
point 1
DAV:  27    -0.178631074196E+03    0.32458E-06   -0.35548E-06 10712   0.173E-02
   1 F= -.17863107E+03 E0= -.17863107E+03  d E =-.867082E-12  mag=    -0.0000
  in kB      -3.02133    -2.95630    -3.07082    -2.30451    -0.16778     0.20146
  largest force 72.2 meV/Å
point 2
DAV:  10    -0.178632155085E+03    0.62602E-07   -0.35553E-06 10456   0.189E-02
   1 F= -.17863216E+03 E0= -.17863216E+03  d E =-.268301E-54  mag=    -0.0000
  in kB      -3.14750    -3.23227    -3.30045    -1.08844     0.05058    -0.10186
  largest force 9.2 meV/Å
point 3
DAV:   8    -0.178632179500E+03    0.49282E-06   -0.10101E-06  8648   0.148E-02
   1 F= -.17863218E+03 E0= -.17863218E+03  d E =-.162245E-54  mag=    -0.0000
  in kB      -3.08725    -3.15721    -3.28002    -1.14383    -0.09852     0.01548
  largest force 15.2 meV/Å
point 4
DAV:   8    -0.178632233616E+03   -0.53273E-06   -0.10366E-06  8112   0.155E-02
   1 F= -.17863223E+03 E0= -.17863223E+03  d E =-.733363E-52  mag=    -0.0000
  in kB      -3.10425    -3.16955    -3.24604    -1.18724    -0.07689    -0.03916
  largest force 7.0 meV/Å
point 5
DAV:  14    -0.178632245143E+03   -0.85565E-08   -0.14735E-07  7056   0.698E-03
   1 F= -.17863225E+03 E0= -.17863225E+03  d E =-.284380E-47  mag=    -0.0000
  in kB      -3.15616    -3.19166    -3.26890    -1.17797    -0.04410    -0.03508
  largest force 5.5 meV/Å
point 6
DAV:  14    -0.178632251565E+03   -0.24753E-07   -0.12129E-07  6616   0.661E-03
   1 F= -.17863225E+03 E0= -.17863225E+03  d E =-.115933E-38  mag=    -0.0000
  in kB      -3.13876    -3.18460    -3.27132    -1.16844    -0.03905    -0.06038
  largest force 3.3 meV/Å
point 7
DAV:  14    -0.178632254053E+03   -0.35652E-08   -0.10119E-07  6592   0.635E-03
   1 F= -.17863225E+03 E0= -.17863225E+03  d E =-.292319E-26  mag=    -0.0000
  in kB      -3.13403    -3.17577    -3.26873    -1.17071    -0.09121    -0.02725
  largest force 4.6 meV/Å
point 8
DAV:  14    -0.178632258053E+03   -0.11114E-07   -0.15086E-07  6552   0.643E-03
   1 F= -.17863226E+03 E0= -.17863226E+03  d E =-.403322E-23  mag=    -0.0000
  in kB      -3.15380    -3.18012    -3.28330    -1.16953    -0.05602    -0.03438
  largest force 2.1 meV/Å
point 9
DAV:  14    -0.178632258047E+03    0.15061E-08   -0.21064E-08  6448   0.257E-03
   1 F= -.17863226E+03 E0= -.17863226E+03  d E =-.202244E-20  mag=    -0.0000
  in kB      -3.15180    -3.18101    -3.28304    -1.16863    -0.05511    -0.03567
  largest force 2.0 meV/Å
```

For ε₆ = −0.75%, the points were:

```
point 1
DAV:  31    -0.178631195387E+03    0.34073E-07   -0.91481E-07  8472   0.161E-02
   1 F= -.17863120E+03 E0= -.17863120E+03  d E =-.210999E-43  mag=     0.0000
  in kB      -3.52993    -3.41111    -3.38669     2.35526    -0.06893    -0.18906
  largest force 72.7 meV/Å
point 2
DAV:  10    -0.178632400736E+03    0.16003E-06   -0.19602E-06  9224   0.139E-02
   1 F= -.17863240E+03 E0= -.17863240E+03  d E =-.374848E-40  mag=    -0.0000
  in kB      -3.40351    -3.14863    -3.11883     1.12801    -0.19927     0.01315
  largest force 11.0 meV/Å
point 3
DAV:   8    -0.178632345805E+03    0.19907E-07   -0.11877E-06  8648   0.175E-02
   1 F= -.17863235E+03 E0= -.17863235E+03  d E =-.833939E-35  mag=    -0.0000
  in kB      -3.45760    -3.21788    -3.15696     1.07929    -0.07511     0.03583
  largest force 20.4 meV/Å
point 4
DAV:   7    -0.178632456910E+03   -0.26380E-06   -0.29329E-06  9840   0.117E-02
   1 F= -.17863246E+03 E0= -.17863246E+03  d E =-.315505E-31  mag=    -0.0000
  in kB      -3.47481    -3.28931    -3.21718     1.19203    -0.05777    -0.04366
  largest force 5.2 meV/Å
point 5
DAV:  14    -0.178632475692E+03   -0.14727E-07   -0.77190E-08  6904   0.532E-03
   1 F= -.17863248E+03 E0= -.17863248E+03  d E =-.276865E-30  mag=    -0.0000
  in kB      -3.44121    -3.25158    -3.19421     1.19564    -0.10639     0.00072
  largest force 2.1 meV/Å
point 6
DAV:  14    -0.178632479278E+03   -0.54861E-08   -0.15980E-07  6608   0.707E-03
   1 F= -.17863248E+03 E0= -.17863248E+03  d E =-.194243E-27  mag=    -0.0000
  in kB      -3.45492    -3.25246    -3.20572     1.19247    -0.08904    -0.02404
  largest force 2.2 meV/Å
point 7
DAV:  14    -0.178632479289E+03   -0.45547E-08   -0.19573E-08  6552   0.239E-03
   1 F= -.17863248E+03 E0= -.17863248E+03  d E =-.111231E-22  mag=    -0.0000
  in kB      -3.45304    -3.25172    -3.20555     1.19251    -0.08910    -0.02410
  largest force 2.0 meV/Å
```

Less the offset, the relaxed stress is -0.016 -0.013 -0.003 0.006 0.004 0.117 GPa, and the opposite strain's 0.014 -0.006 -0.010 0.009 0.002 -0.119. Half their difference is -0.015 -0.004 0.004 -0.002 0.001 0.118 GPa. Doubled, that is -0.030 -0.007 0.008 -0.003 0.001 0.236 GPa, against the whole strain's -0.036 -0.008 0.007 -0.005 0.004 0.232. The difference has a part of 0.0028 GPa that is common to the three normal stresses, and at most 0.0044 GPa besides. The first is read as noise in the pressure, which any strain would have, and over a normal strain of 1% it is 0.28 GPa in a constant. The second holds noise as well as any curvature, and over the whole strain's smallest component, 1.5%, it is 0.29 GPa.

### The tensor

A least-squares fit of a tensor with the crystal's symmetry to all these stresses has 15 to spare. It leaves at most 0.25 GPa unexplained in a constant, and a standard deviation of 0.14 GPa. With the atoms relaxed it is, in GPa:

```
    46.7     19.5     15.7      0.6      1.3     -2.5
    19.5     44.1     15.9     -0.4     -1.0     -0.6
    15.7     15.9     47.5      0.0     -1.3      0.5
     0.6     -0.4      0.0      7.2      1.0     -0.3
     1.3     -1.0     -1.3      1.0      7.4      0.3
    -2.5     -0.6      0.5     -0.3      0.3     15.4
```

With the atoms clamped it is:

```
    96.9     35.5     28.4     -1.7      0.6     -4.1
    35.5     87.3     26.3     -5.6     -0.5     -3.7
    28.4     26.3     71.8     -5.5     -1.8     -2.6
    -1.7     -5.6     -5.5     25.4     -1.9      0.6
     0.6     -0.5     -1.8     -1.9     25.1     -2.6
    -4.1     -3.7     -2.6      0.6     -2.6     31.0
```

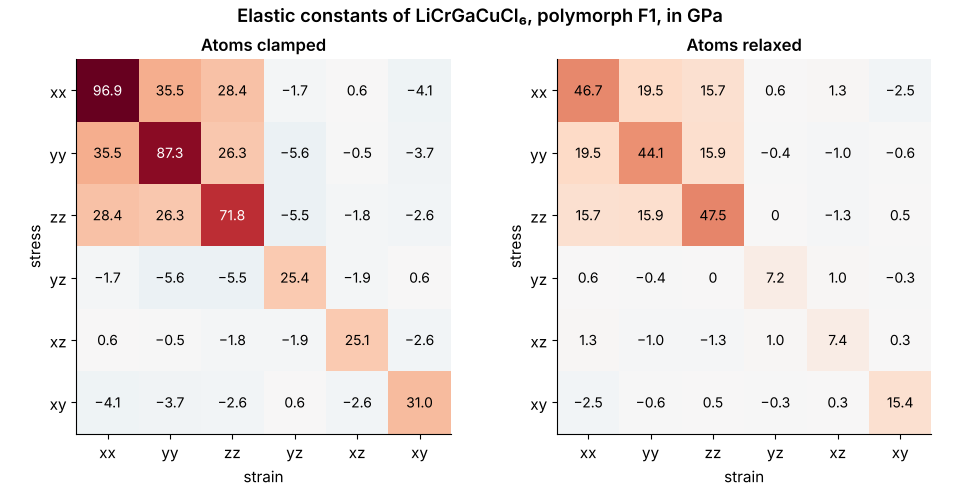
The elastic constants of polymorph F1 in GPa, with the atoms carried along by the strain (left) and after they relax (right). The atoms' own relaxation lowers the six diagonal constants by 34 to 72%.

The error bar of a constant is taken as the root of the summed squares of the fit's scatter, the change with the mesh and the change with the size of the strain, which is √(0.14² + 0.03² + 0.29²) = 0.33 GPa. A constant with an index of 1, 2 or 3 also has the noise in the pressure, which makes √(0.33² + 0.28²) = 0.43 GPa. It covers those alone, as far as the runs here test them. It leaves out the cutoff, the Fourier grids, the limit on forces, the stress left in the unstrained cell, the functional's error and the effect of temperature.

A crystal is mechanically stable if every strain costs energy, which needs all six eigenvalues to be positive in Kelvin's form, where each shear's row and column is multiplied by √2. They are 12.4, 16.1, 25.9, 29.4, 34.5 and 80.3 GPa. It is mechanically stable, since the tensor's least eigenvalue is 12.4 GPa, for a strain in the proportions ε₁ = −0.07, ε₃ = 0.05, ε₄ = −1, ε₅ = 1, ε₆ = −0.09. This tests uniform strains only. The atoms relax within each strained cell's own size and symmetry, so an unstable vibration need not show.

### A polycrystal's moduli

The compliance is the tensor's inverse. In 1/TPa it is:

```
   28.28   -10.41    -6.09    -1.59    -7.23     4.47
  -10.41    29.66    -6.38     1.89     4.38    -0.41
   -6.09    -6.38    25.34    -0.67     4.67    -2.20
   -1.59     1.89    -0.67   142.07   -19.77     3.36
   -7.23     4.38     4.67   -19.77   140.01    -4.31
    4.47    -0.41    -2.20     3.36    -4.31    65.68
```

Voigt's bound gives every grain the same strain. With A = C₁₁ + C₂₂ + C₃₃ = 138.3, B = C₁₂ + C₁₃ + C₂₃ = 51.1 and D = C₄₄ + C₅₅ + C₆₆ = 30.1 GPa, the bulk modulus is (A + 2B)/9 = 26.7 GPa and the shear modulus (A − B + 3D)/15 = 11.8 GPa. Reuss's bound gives every grain the same stress. The same sums of the compliance are A′ = 83.28, B′ = -22.87 and D′ = 347.77 per TPa, so the bulk modulus is 1/(A′ + 2B′) = 26.6 GPa and the shear modulus 15/(4A′ − 4B′ + 3D′) = 10.2 GPa.

Hill's means of the two bounds are K = 26.7 GPa and G = 11.0 GPa. Young's modulus is then 9KG/(3K + G) = 29.1 GPa, and Poisson's ratio (3K − 2G)/(6K + 2G) = 0.318. The universal index of anisotropy comes from the ratios of the bounds, as 5 × 11.834/10.219 + 26.719/26.646 − 6 = 0.79, where an isotropic solid has 0.

Pugh's ratio K/G is 2.42. The larger it is, the more easily the crystal shears for its resistance to compression.

### How it depends on direction

Written with four indices, C_ijkl is the entry of Voigt's matrix, and S_ijkl is that of the compliance above, halved for each of its two pairs of indices that is a shear. Along a unit vector n, Young's modulus is 1/(S_ijkl n_i n_j n_k n_l), and the linear compressibility, by which a pressure shortens that direction, is S_ijkk n_i n_j. The shear modulus and Poisson's ratio also depend on a second direction at right angles, so the table has their ranges. The squares of the three sound speeds are the eigenvalues of C_ijkl n_j n_l over the density. The directions are those of the conventional cell.

| direction | Young's modulus (GPa) | linear compressibility (1/TPa) | shear modulus (GPa) | Poisson's ratio | sound speeds (km/s) |
| --- | --- | --- | --- | --- | --- |
| [1 0 0] | 35.3 | 11.78 | 7.1 to 15.3 | 0.21 to 0.37 | 1.57, 2.26, 3.95 |
| [0 1 0] | 37.8 | 11.84 | 6.3 to 14.2 | 0.18 to 0.37 | 1.46, 2.19, 4.02 |
| [0 0 1] | 37.5 | 12.56 | 6.3 to 8.6 | 0.19 to 0.34 | 1.47, 1.72, 3.96 |
| [1 1 0] | 36.3 | 13.40 | 8.0 to 12.7 | 0.22 to 0.29 | 1.64, 2.07, 3.87 |
| [1 −1 0] | 42.9 | 11.25 | 6.3 to 12.7 | 0.18 to 0.33 | 1.45, 2.07, 4.14 |
| [1 0 1] | 28.9 | 13.25 | 7.3 to 9.6 | 0.20 to 0.42 | 1.63, 1.87, 3.84 |
| [1 0 −1] | 24.7 | 11.81 | 8.5 to 11.9 | 0.23 to 0.47 | 1.84, 2.07, 3.72 |
| [0 1 1] | 25.4 | 11.82 | 8.3 to 10.6 | 0.14 to 0.55 | 1.67, 2.07, 3.78 |
| [0 1 −1] | 25.1 | 13.05 | 7.9 to 11.5 | 0.17 to 0.51 | 1.73, 2.02, 3.75 |
| [1 1 1] | 31.8 | 12.88 | 7.0 to 9.3 | 0.22 to 0.37 | 1.60, 1.80, 3.87 |
| [1 1 −1] | 27.5 | 12.60 | 7.0 to 13.3 | 0.12 to 0.53 | 1.61, 2.14, 3.75 |
| [1 −1 1] | 19.7 | 13.09 | 10.3 to 15.1 | 0.18 to 0.57 | 1.91, 2.32, 3.55 |
| [1 −1 −1] | 21.2 | 11.21 | 9.3 to 16.5 | 0.15 to 0.62 | 1.82, 2.37, 3.63 |

Over all directions, given as Cartesian unit vectors, Young's modulus runs from 18.9 GPa along (0.44, -0.54, 0.71) to 43.2 GPa along (0.81, -0.59, 0.00), and the linear compressibility runs from 10.86 per TPa along (0.81, -0.41, -0.41) to 13.61 per TPa along (0.58, 0.58, 0.57). The shear modulus runs from 6.2 to 17.2 GPa, and Poisson's ratio from 0.10 to 0.65.

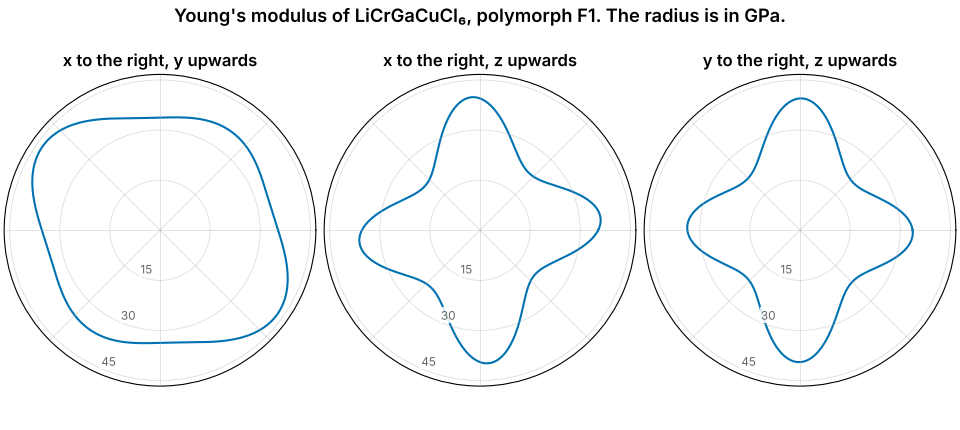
Young's modulus of polymorph F1 along each direction in the three Cartesian planes. An isotropic solid would give three equal circles. Over all directions, in these planes or not, it runs from 18.9 to 43.2 GPa.

### Sound and the Debye temperature

With the standard atomic masses, the cell's 809.81 u in 448.43 Å³ make a density ρ of 2.999 g/cm³. In a polycrystal the longitudinal speed is √((K + 4G/3)/ρ) = 3.715 km/s and the transverse √(G/ρ) = 1.918 km/s. With these as v_l and v_t, Debye's mean speed is v = [(2/v_t³ + 1/v_l³)/3]^(−1/3) = 2.147 km/s. Averaging the single crystal's own 1/v³ over directions gives 2.125 km/s instead. With 20 atoms in the cell, Debye's wave number is k_D = (6π² N/V)^(1/3) = 1.3823 per Å, and the Debye temperature is ħ k_D v/k_B = 227 K. It governs the lattice's heat capacity at low temperatures, and ignores the optical branches.

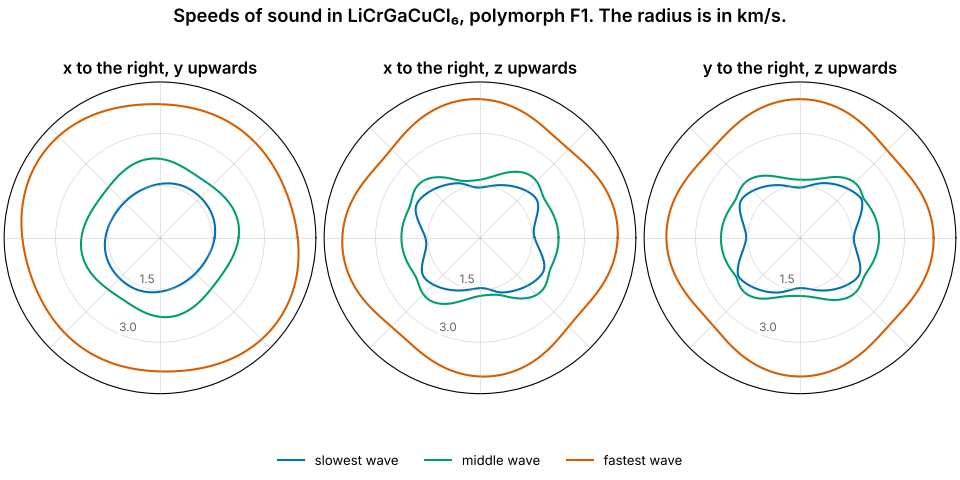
The phase speeds of the three sound waves of polymorph F1 along each direction in the three Cartesian planes. In these planes the slowest falls to 1.44 km/s, and the fastest reaches 4.14 km/s.

For error bars, the working above was repeated on 1,000 tensors. In each, every independent constant was shifted by a Gaussian draw with a standard deviation of 0.33 GPa. The noise in the pressure, 0.28 GPa, was drawn once for all the constants whose indices are both at most 3, and separately for each that has one such index. Half the range that holds the middle 68% of the results gives K = 26.7 ± 0.3 GPa, G = 11.0 ± 0.2 GPa, a Young's modulus of 29.1 ± 0.4 GPa, a Poisson's ratio of 0.318 ± 0.003, a longitudinal speed of 3.71 ± 0.02 km/s, a transverse speed of 1.92 ± 0.01 km/s and a Debye temperature of 227 ± 2 K. These leave out the uncertainty of Hill's mean itself, which the bounds put within ±0.0 GPa for K and ±0.8 GPa for G.

### Films

A film that is held to a substrate has an equal strain e in its plane and no stress on its faces. Its energy per volume is M e², where M is the plane's biaxial modulus, and its strain along the normal is proportional to e. The tensor gives these for the low-index planes:

| plane | biaxial modulus (GPa) | normal strain over e | energy at a misfit of 2% (meV/atom) |
| --- | --- | --- | --- |
| (1 0 0) | 49.2 | -0.80 | 2.8 |
| (0 1 0) | 46.9 | -0.84 | 2.6 |
| (0 0 1) | 54.3 | -0.67 | 3.0 |
| (1 1 0) | 49.6 | -0.82 | 2.8 |
| (1 0 1) | 43.2 | -0.96 | 2.4 |
| (1 0 −1) | 44.5 | -0.89 | 2.5 |
| (1 −1 0) | 51.6 | -0.66 | 2.9 |
| (0 1 1) | 37.6 | -1.07 | 2.1 |
| (0 1 −1) | 44.1 | -0.91 | 2.5 |
| (1 1 1) | 44.1 | -0.95 | 2.5 |
| (1 1 −1) | 52.5 | -0.74 | 2.9 |
| (1 −1 1) | 38.6 | -1.02 | 2.2 |
| (1 −1 −1) | 43.3 | -0.85 | 2.4 |

### How far to trust it

These are the constants of a perfect crystal at 0 K without vibrations. Warming usually softens a crystal, and pores soften a polycrystal much more. No error bar here covers the functional's own error. The cell has no centre of inversion, so a strain may polarise it. These constants are at zero electric field, and the sound speeds leave out the stiffening that such a polarisation would bring.

## Compression and biaxial strain of LiCrGaCuCl6, polymorph F1

The elastic constants hold for small strains. These calculations go further, to see how the crystal stiffens under pressure, which of its bonds give way, and what it would cost to hold it to a substrate. They also follow its gap.

The values are for this polymorph's structure F1-1.

### The set-up

The settings and the unstrained structure are those of the elastic constants: VASP with plane waves up to 600 eV and r²SCAN+rVV10 with a Hubbard U of 1.3 eV on Cr's d shell (fitted to half of HSE06's gap), in a cell of 20 atoms with a 5×5×2 k-mesh. There is no spin–orbit coupling. The spins are in the lowest collinear order that was found for this structure. Normal stresses first have the finite basis's offset taken off, which the strained cells put at 0.331 GPa, with tension positive, times the unstrained volume over the cell's own. The unstrained cell keeps a stress of -0.001 -0.008 -0.006 0.011 0.001 -0.003 GPa, with tension positive and in the order xx, yy, zz, yz, xz, xy. All pressures, stresses and energies here are counted from the unstrained cell's. A gap is the least over the k-mesh and the two k-points at which an earlier k-mesh had its band edges, so an edge that moved elsewhere, or to another k-point that was equivalent before the strain, would be missed. That earlier run had no U, so the true gap may be smaller even at rest. The k-points are in the calculated cell's reciprocal vectors. A relaxation starts from a guess in the open learned potential PET-OMat, as far as that stays near the start, and DFT takes it to forces under 10 meV/Å, or 20 after eight points. One that doesn't get there may end by repeating its best geometry. For each point the listings have VASP's last cycle, its energy in eV and its stress, and then the largest force. The stress is in kbar, in the order xx, yy, zz, xy, yz, zx, and is positive in compression, so a tenth of the mean of the first three is a pressure in GPa. The unstrained cell's last point was:

```
DAV:  14    -0.178633629537E+03   -0.21791E-08   -0.20361E-08  6384   0.271E-03
   1 F= -.17863363E+03 E0= -.17863363E+03  d E =-.942987E-58  mag=    -0.0000
  in kB      -3.29743    -3.22647    -3.24930     0.02811    -0.10985    -0.00792
```

The levels, in eV, are:

```
on the mesh  k = 0.0000 0.0000 0.5000  spin 2  highest filled 2.8404  lowest empty 4.5143
on the mesh  k = -0.2000 0.4000 0.5000  spin 2  highest filled 2.7455  lowest empty 4.4236
at an edge   k = 0.0000 0.0000 0.0000  spin 1  highest filled 2.8134  lowest empty 4.6159
at an edge   k = 0.0000 0.5000 0.5000  spin 1  highest filled 2.7157  lowest empty 4.5443
at an edge   k = 0.0000 0.0000 0.0000  spin 2  highest filled 2.8392  lowest empty 4.5219
at an edge   k = 0.0000 0.5000 0.5000  spin 2  highest filled 2.7146  lowest empty 4.4315
```

The gap is 4.4236 − 2.8404 = 1.5832 eV.

### Under pressure

At each pressure the cell and the atoms relax to the least enthalpy, E + PV. The cell keeps its atoms and whatever symmetry it has, so a transition that needs a larger or less symmetric one would not show. Space groups are those found within 0.01 Å.

At a target of -0.75 GPa the points were:

```
point 1
DAV:  28    -0.178598944631E+03    0.90396E-06   -0.13710E-06  8696   0.161E-02
   1 F= -.17859894E+03 E0= -.17859894E+03  d E =-.131744E-16  mag=     0.0000
  in kB     -10.25142    -9.96582   -10.24234     0.02788    -0.20501    -0.01619
  largest force 24.0 meV/Å
point 2
DAV:  13    -0.178599715518E+03   -0.13708E-06   -0.26335E-06  9800   0.153E-02
   1 F= -.17859972E+03 E0= -.17859972E+03  d E =-.246354E-54  mag=     0.0000
  in kB     -10.71605   -10.64444   -10.60776     0.17311     0.03042    -0.00193
  largest force 12.0 meV/Å
point 3
DAV:  10    -0.178598997933E+03   -0.99674E-06   -0.29291E-06  9200   0.147E-02
   1 F= -.17859900E+03 E0= -.17859900E+03  d E =-.644297E-49  mag=     0.0000
  in kB     -10.80350   -10.71050   -10.65261     0.03783    -0.09315     0.01162
  largest force 13.4 meV/Å
point 4
DAV:  12    -0.178598662628E+03    0.18660E-06   -0.11455E-06  7880   0.158E-02
   1 F= -.17859866E+03 E0= -.17859866E+03  d E =-.132410E-45  mag=     0.0000
  in kB     -10.66845   -10.65239   -10.65637    -0.09703    -0.18472    -0.05288
  largest force 13.2 meV/Å
point 5
DAV:  10    -0.178599336190E+03    0.16517E-06   -0.10646E-06  7616   0.173E-02
   1 F= -.17859934E+03 E0= -.17859934E+03  d E =-.227051E-40  mag=     0.0000
  in kB     -10.65426   -10.62565   -10.66369    -0.05212    -0.13489    -0.04682
  largest force 9.1 meV/Å
point 6
DAV:   9    -0.178600718648E+03    0.30374E-06   -0.71158E-06 12544   0.198E-02
   1 F= -.17860072E+03 E0= -.17860072E+03  d E =-.705124E-32  mag=     0.0000
  in kB     -10.78644   -10.60341   -10.69753     0.10265    -0.07354     0.06002
  largest force 14.9 meV/Å
point 7
DAV:   7    -0.178600530279E+03   -0.17896E-06   -0.18287E-06  8936   0.147E-02
   1 F= -.17860053E+03 E0= -.17860053E+03  d E =-.103973E-25  mag=     0.0000
  in kB     -10.73698   -10.63472   -10.66208     0.11173    -0.02411    -0.01117
  largest force 8.3 meV/Å
```

The last point's cell, positions and forces are:

```
  volume of cell :      462.40
      direct lattice vectors                 reciprocal lattice vectors
     6.316206405 -0.003799581 -0.001951167     0.158387056  0.085813973  0.040633172
    -3.011433986  5.557630618  0.001225621     0.000114337  0.179990420  0.019624363
    -2.603124744 -1.435119000 13.177768265     0.000023441 -0.000004034  0.075889575

 POSITION                                       TOTAL-FORCE (eV/Angst)
 -----------------------------------------------------------------------------------
     -5.19002      4.11266     12.96978         0.006199     -0.000299      0.001308
     -1.94960      2.17741     12.95653         0.003069     -0.001287      0.007618
      0.94529      3.90705      8.39143         0.000956     -0.000805     -0.001995
      4.69359      0.02203      1.21640        -0.000687      0.000767     -0.001108
     -2.97120      4.16555     11.32918        -0.002861     -0.000366      0.000601
      0.91292      0.05199      8.48663         0.000259     -0.000673      0.000962
     -1.98819      1.93573      8.47989        -0.001362     -0.000941     -0.000896
      0.00571      2.42575     11.41045        -0.001280      0.000588     -0.000403
      1.65161      1.85239      1.27123         0.000004      0.000189     -0.000421
      1.97112      1.95132      5.59827         0.000886      0.000158     -0.001981
     -1.33720      3.82778      5.29026         0.000306     -0.000457     -0.001158
     -2.89671      0.36843     11.41993        -0.000149      0.001055     -0.000256
     -1.52029      3.65407      1.08747        -0.000282      0.000162     -0.000158
     -1.25106      0.21856      5.36338        -0.000501      0.000640     -0.001732
     -1.03037      0.27591      9.92653        -0.000300     -0.000544     -0.001005
     -0.99605      3.98717      9.89965        -0.001878      0.001371      0.000952
      2.11576      1.95208      8.16096        -0.000461      0.000559      0.000318
      0.82528      3.95807      5.91582        -0.000600     -0.000238     -0.001342
      3.97422      1.97335      4.49311        -0.001378      0.000057      0.001067
      3.75747      1.89105      2.08565         0.000060      0.000065     -0.000368
 -----------------------------------------------------------------------------------
    total drift:                                0.010017     -0.008159     -0.000162
```

The levels, in eV, are:

```
on the mesh  k = 0.0000 0.0000 0.5000  spin 2  highest filled 2.5512  lowest empty 4.2318
on the mesh  k = -0.2000 0.4000 0.5000  spin 2  highest filled 2.4503  lowest empty 4.1434
at an edge   k = 0.0000 0.0000 0.0000  spin 1  highest filled 2.5134  lowest empty 4.3381
at an edge   k = 0.0000 0.5000 0.5000  spin 1  highest filled 2.4141  lowest empty 4.2694
at an edge   k = 0.0000 0.0000 0.0000  spin 2  highest filled 2.5500  lowest empty 4.2398
at an edge   k = 0.0000 0.5000 0.5000  spin 2  highest filled 2.4141  lowest empty 4.1483
```

The gap is 4.1434 − 2.5512 = 1.5922 eV.

At a target of 0.75 GPa the points were:

```
point 1
DAV:  28    -0.178586019132E+03    0.61166E-06   -0.86070E-07  8576   0.135E-02
   1 F= -.17858602E+03 E0= -.17858602E+03  d E =-.144568E-15  mag=     0.0000
  in kB       4.00498     3.88697     3.74560     0.07809    -0.42995     0.26985
  largest force 77.1 meV/Å
point 2
DAV:  16    -0.178596679690E+03   -0.68087E-06   -0.20763E-06  9752   0.160E-02
   1 F= -.17859668E+03 E0= -.17859668E+03  d E =-.532164E-60  mag=    -0.0000
  in kB       3.76924     3.95234     4.23018    -0.11941    -0.39205     0.16069
  largest force 46.7 meV/Å
point 3
DAV:  13    -0.178598569753E+03   -0.50817E-06   -0.23382E-06  9424   0.117E-02
   1 F= -.17859857E+03 E0= -.17859857E+03  d E =-.123385E-53  mag=    -0.0000
  in kB       4.03333     4.22189     4.25537     0.02860    -0.23766     0.13490
  largest force 27.7 meV/Å
point 4
DAV:  12    -0.178599882034E+03    0.12692E-06   -0.68538E-06 12448   0.229E-02
   1 F= -.17859988E+03 E0= -.17859988E+03  d E =-.373033E-47  mag=     0.0000
  in kB       4.28028     4.31352     4.31755     0.04666    -0.10407     0.04119
  largest force 17.1 meV/Å
point 5
DAV:  14    -0.178603450951E+03    0.73314E-06   -0.74901E-06 13664   0.211E-02
   1 F= -.17860345E+03 E0= -.17860345E+03  d E =-.121515E-35  mag=    -0.0000
  in kB       4.15226     4.10004     4.32464     0.14319    -0.11722     0.03083
  largest force 35.3 meV/Å
point 6
DAV:  16    -0.178602071668E+03   -0.34002E-06   -0.25419E-06  8616   0.173E-02
   1 F= -.17860207E+03 E0= -.17860207E+03  d E =-.856468E-28  mag=     0.0000
  in kB       3.86126     3.65293     4.32631     0.26433     0.18971    -0.08754
  largest force 71.1 meV/Å
point 7
DAV:  14    -0.178605628178E+03   -0.19299E-06   -0.89706E-06 14776   0.211E-02
   1 F= -.17860563E+03 E0= -.17860563E+03  d E =-.854534E-29  mag=     0.0000
  in kB       4.17268     4.37519     4.09453    -0.09363    -0.15105     0.02293
  largest force 23.1 meV/Å
point 8
DAV:  13    -0.178606925011E+03   -0.72927E-07   -0.33980E-06 10832   0.145E-02
   1 F= -.17860693E+03 E0= -.17860693E+03  d E =-.111948E-24  mag=     0.0000
  in kB       3.98222     3.96381     4.11079     0.00057    -0.08567    -0.03920
  largest force 17.4 meV/Å
point 9
DAV:  10    -0.178606669662E+03    0.37693E-07   -0.17951E-06  8656   0.153E-02
   1 F= -.17860667E+03 E0= -.17860667E+03  d E =-.863396E-22  mag=     0.0000
  in kB       4.01820     4.10058     4.03882     0.03049    -0.12228     0.02495
  largest force 8.1 meV/Å
```

The last point's cell, positions and forces are:

```
  volume of cell :      436.88
      direct lattice vectors                 reciprocal lattice vectors
     6.207114956 -0.012002979 -0.013292689     0.161364408  0.087729266  0.041708495
    -2.966655174  5.452749970  0.008314944     0.000397722  0.183579665  0.019951227
    -2.580469520 -1.399266708 12.926684941     0.000165677 -0.000027872  0.077389410

 POSITION                                       TOTAL-FORCE (eV/Angst)
 -----------------------------------------------------------------------------------
     -5.10541      4.06276     12.73538        -0.007977      0.001600      0.000545
     -1.95081      2.16473     12.72523        -0.003144     -0.000152     -0.003372
      0.91545      3.84612      8.22433         0.000588      0.000298     -0.000874
      4.62768     -0.03005      1.20424         0.000000     -0.000669      0.001521
     -2.97165      4.07363     11.17074         0.001429     -0.001092     -0.000899
      0.85298      0.01627      8.28670         0.000191     -0.001143      0.000013
     -1.96251      1.92067      8.26831         0.004354     -0.001432     -0.000748
      0.01704      2.34293     11.21168         0.000682     -0.000738     -0.000907
      1.56786      1.80312      1.27654        -0.001046      0.000036     -0.000549
      1.89469      1.86690      5.44211         0.000863      0.002178      0.003419
     -1.33143      3.82362      5.17762        -0.000137      0.002154     -0.001196
     -2.93318      0.39964     11.20867         0.002054      0.000245      0.000190
     -1.48173      3.62223      1.10498        -0.000186     -0.000070     -0.000066
     -1.15188      0.22803      5.26963         0.001222      0.000295     -0.000513
     -1.05224      0.27775      9.74131         0.001502     -0.001568      0.001161
     -1.00573      3.90448      9.73249         0.001123     -0.000739      0.000450
      2.04569      1.89218      7.94548        -0.002026      0.000244     -0.001875
      0.82284      3.89071      5.77816         0.000748     -0.000735      0.000944
      3.91980      1.93656      4.40479        -0.001453      0.000958      0.000226
      3.68401      1.83897      2.03404         0.001214      0.000330      0.002531
 -----------------------------------------------------------------------------------
    total drift:                               -0.003403      0.000990     -0.003238
```

The levels, in eV, are:

```
on the mesh  k = 0.0000 0.0000 0.5000  spin 2  highest filled 3.0975  lowest empty 4.7614
on the mesh  k = -0.2000 0.4000 0.5000  spin 2  highest filled 3.0076  lowest empty 4.6691
at an edge   k = 0.0000 0.0000 0.0000  spin 1  highest filled 3.0740  lowest empty 4.8526
at an edge   k = 0.0000 0.5000 0.5000  spin 1  highest filled 2.9790  lowest empty 4.7779
at an edge   k = 0.0000 0.0000 0.0000  spin 2  highest filled 3.0958  lowest empty 4.7679
at an edge   k = 0.0000 0.5000 0.5000  spin 2  highest filled 2.9797  lowest empty 4.6788
```

The gap is 4.6691 − 3.0975 = 1.5716 eV.

At a target of 1.50 GPa the points were:

```
point 1
DAV:  32    -0.178506392258E+03    0.17317E-07   -0.36395E-07  8656   0.110E-02
   1 F= -.17850639E+03 E0= -.17850639E+03  d E =-.165017E-11  mag=    -0.0000
  in kB      11.16122    11.04990    11.05093     0.20156    -0.09183     0.36319
  largest force 97.1 meV/Å
point 2
DAV:  16    -0.178525855944E+03   -0.55182E-06   -0.15385E-06  8784   0.193E-02
   1 F= -.17852586E+03 E0= -.17852586E+03  d E =-.223059E-59  mag=     0.0000
  in kB      10.99719    11.12420    11.66232    -0.25843    -0.57174     0.18180
  largest force 53.6 meV/Å
point 3
DAV:  17    -0.178528705482E+03   -0.70870E-06   -0.71194E-07  7560   0.144E-02
   1 F= -.17852871E+03 E0= -.17852871E+03  d E =-.264434E-48  mag=     0.0000
  in kB      11.44763    11.56677    11.59703     0.04396    -0.30061     0.20034
  largest force 25.6 meV/Å
point 4
DAV:  13    -0.178528175498E+03   -0.29870E-06   -0.40879E-06 11416   0.162E-02
   1 F= -.17852818E+03 E0= -.17852818E+03  d E =-.120693E-42  mag=    -0.0000
  in kB      11.53532    11.67777    11.69652     0.09193    -0.11430     0.00121
  largest force 21.1 meV/Å
point 5
DAV:  13    -0.178530043051E+03    0.31470E-06   -0.32464E-06 10384   0.124E-02
   1 F= -.17853004E+03 E0= -.17853004E+03  d E =-.134389E-38  mag=    -0.0000
  in kB      11.50616    11.55300    11.62671     0.03700    -0.08327    -0.01747
  largest force 15.4 meV/Å
point 6
DAV:  13    -0.178533626064E+03   -0.17463E-06   -0.49846E-06 11344   0.160E-02
   1 F= -.17853363E+03 E0= -.17853363E+03  d E =-.138834E-33  mag=     0.0000
  in kB      11.53365    11.47803    11.52453    -0.01587    -0.14540    -0.03152
  largest force 16.3 meV/Å
point 7
DAV:  16    -0.178537592988E+03   -0.46338E-06   -0.40855E-06 11920   0.144E-02
   1 F= -.17853759E+03 E0= -.17853759E+03  d E =-.173900E-23  mag=     0.0000
  in kB      11.03330    10.97253    11.65496     0.23573    -0.13560     0.15227
  largest force 44.1 meV/Å
point 8
DAV:  14    -0.178535871643E+03    0.52570E-06   -0.37271E-06 10552   0.159E-02
   1 F= -.17853587E+03 E0= -.17853587E+03  d E =-.648066E-20  mag=    -0.0000
  in kB      11.63476    11.82299    11.49736    -0.17258    -0.20106     0.06937
  largest force 29.4 meV/Å
point 9
DAV:  13    -0.178537719433E+03   -0.77864E-06   -0.58767E-06 11424   0.204E-02
   1 F= -.17853772E+03 E0= -.17853772E+03  d E =-.880040E-71  mag=     0.0000
  in kB      11.53325    11.55774    11.67919     0.02199    -0.11054     0.04500
  largest force 16.7 meV/Å
```

The last point's cell, positions and forces are:

```
  volume of cell :      427.00
      direct lattice vectors                 reciprocal lattice vectors
     6.166626492 -0.013990464 -0.014220601     0.162460934  0.088444466  0.042088100
    -2.949094431  5.412390275  0.009899914     0.000465977  0.184978421  0.020081553
    -2.565953374 -1.384692583 12.814443563     0.000179928 -0.000044757  0.078068135

 POSITION                                       TOTAL-FORCE (eV/Angst)
 -----------------------------------------------------------------------------------
     -5.08018      4.03304     12.62871         0.008737      0.001977      0.005161
     -1.94017      2.15484     12.62118        -0.005358      0.003082      0.005483
      0.90738      3.82088      8.14642         0.003119      0.005359      0.008897
      4.60184     -0.05058      1.20920        -0.002599     -0.002412      0.000371
     -2.96195      4.03414     11.09440        -0.001778      0.004853     -0.000440
      0.83736      0.00065      8.20141         0.003488      0.002148     -0.006879
     -1.94481      1.90956      8.17566        -0.000805      0.001128      0.005961
      0.02937      2.30842     11.12313        -0.000984      0.001852     -0.003440
      1.53508      1.78173      1.27888        -0.004604      0.001192      0.002117
      1.87084      1.85045      5.38622         0.004255      0.003295     -0.009353
     -1.32539      3.83222      5.11723         0.004516      0.004480     -0.000179
     -2.93634      0.40762     11.11773        -0.007081     -0.002937     -0.005754
     -1.46703      3.60809      1.10923        -0.001614      0.000679     -0.000848
     -1.11250      0.24319      5.22276         0.002040     -0.006419      0.002636
     -1.05236      0.27461      9.65945        -0.003770     -0.004131     -0.000129
     -1.00219      3.86944      9.65529         0.002883     -0.003646      0.002293
      2.02666      1.86921      7.87382         0.000707     -0.000784     -0.002580
      0.82334      3.88026      5.70537         0.001409     -0.006126     -0.000334
      3.89868      1.93359      4.36804        -0.005735     -0.001238      0.013197
      3.65260      1.82154      2.01510         0.003173     -0.002352     -0.016181
 -----------------------------------------------------------------------------------
    total drift:                                0.007402      0.003634      0.009542
```

The levels, in eV, are:

```
on the mesh  k = 0.0000 0.0000 0.5000  spin 2  highest filled 3.3251  lowest empty 4.9836
on the mesh  k = -0.2000 0.4000 0.5000  spin 2  highest filled 3.2365  lowest empty 4.8904
at an edge   k = 0.0000 0.0000 0.0000  spin 1  highest filled 3.3051  lowest empty 5.0673
at an edge   k = 0.0000 0.5000 0.5000  spin 1  highest filled 3.2102  lowest empty 4.9891
at an edge   k = 0.0000 0.0000 0.0000  spin 2  highest filled 3.3233  lowest empty 4.9890
at an edge   k = 0.0000 0.5000 0.5000  spin 2  highest filled 3.2108  lowest empty 4.9008
```

The gap is 4.8904 − 3.3251 = 1.5653 eV.

At a target of 3.00 GPa the points were:

```
point 1
DAV:  30    -0.178207983453E+03    0.46976E-06   -0.37109E-07  8560   0.949E-03
   1 F= -.17820798E+03 E0= -.17820798E+03  d E =-.105410E-29  mag=    -0.0000
  in kB      25.72988    25.93689    25.51604     0.59837     0.99525     0.46091
  largest force 120.2 meV/Å
point 2
DAV:  17    -0.178256398818E+03   -0.31242E-06   -0.14172E-06  8776   0.164E-02
   1 F= -.17825640E+03 E0= -.17825640E+03  d E =-.473611E-48  mag=     0.0000
  in kB      25.64765    25.56888    26.03630    -0.72981    -0.96608     0.20418
  largest force 62.6 meV/Å
point 3
DAV:  16    -0.178272657225E+03   -0.68994E-06   -0.18648E-06  8864   0.180E-02
   1 F= -.17827266E+03 E0= -.17827266E+03  d E =-.163769E-34  mag=     0.0000
  in kB      25.25624    26.18636    26.17602    -0.04150    -0.33051     0.03022
  largest force 60.2 meV/Å
point 4
DAV:  17    -0.178289320824E+03    0.86134E-06   -0.20418E-06  8808   0.156E-02
   1 F= -.17828932E+03 E0= -.17828932E+03  d E =-.701649E-28  mag=    -0.0000
  in kB      26.29719    26.54537    25.86959     0.43089    -0.15165    -0.11576
  largest force 75.8 meV/Å
point 5
DAV:  15    -0.178295022371E+03   -0.76965E-06   -0.11696E-06  7816   0.157E-02
   1 F= -.17829502E+03 E0= -.17829502E+03  d E =-.343417E-30  mag=    -0.0000
  in kB      25.93838    26.27706    26.27435     0.13578    -0.07496    -0.19835
  largest force 44.0 meV/Å
point 6
DAV:  13    -0.178295531733E+03   -0.98347E-06   -0.56353E-06 13608   0.187E-02
   1 F= -.17829553E+03 E0= -.17829553E+03  d E =-.105864E-30  mag=    -0.0000
  in kB      26.52018    26.46410    26.58810    -0.06771    -0.22979    -0.08843
  largest force 23.5 meV/Å
point 7
DAV:  10    -0.178297594901E+03   -0.69790E-06   -0.11280E-06  8176   0.147E-02
   1 F= -.17829759E+03 E0= -.17829759E+03  d E =-.364125E-29  mag=    -0.0000
  in kB      26.28613    26.30352    26.44833    -0.00979    -0.21967     0.02847
  largest force 16.2 meV/Å
point 8
DAV:   8    -0.178297356691E+03    0.99770E-06   -0.21310E-06  9632   0.166E-02
   1 F= -.17829736E+03 E0= -.17829736E+03  d E =-.169600E-28  mag=    -0.0000
  in kB      26.27373    26.31536    26.41396     0.01796    -0.14574     0.02443
  largest force 10.5 meV/Å
point 9
DAV:  12    -0.178299598766E+03    0.13482E-06   -0.56308E-06 10672   0.225E-02
   1 F= -.17829960E+03 E0= -.17829960E+03  d E =-.806818E-25  mag=    -0.0000
  in kB      26.15567    26.42203    26.22738     0.08664    -0.05072    -0.00050
  largest force 34.9 meV/Å
point 10
DAV:  12    -0.178296955560E+03   -0.36435E-06   -0.47113E-06 10976   0.170E-02
   1 F= -.17829696E+03 E0= -.17829696E+03  d E =-.456532E-19  mag=    -0.0000
  in kB      26.40152    26.56290    26.41217     0.01449    -0.11320     0.04877
  largest force 6.7 meV/Å
```

The last point's cell, positions and forces are:

```
  volume of cell :      409.94
      direct lattice vectors                 reciprocal lattice vectors
     6.090689709 -0.009386780 -0.070696144     0.164823262  0.089164273  0.043147795
    -2.908600697  5.328819993  0.098839262     0.000499570  0.187595184  0.018131310
    -2.655444895 -1.216251563 12.657084345     0.000916719 -0.000966905  0.079106552

 POSITION                                       TOTAL-FORCE (eV/Angst)
 -----------------------------------------------------------------------------------
     -5.11892      4.10988     12.56734         0.001441     -0.002136     -0.002530
     -2.01434      2.23981     12.50648        -0.003789      0.003850     -0.003117
      0.79246      3.92353      8.12711         0.001260     -0.000618      0.001007
      4.59249     -0.12532      1.20348        -0.000042      0.001950      0.000450
     -3.03508      4.11743     11.07078         0.001574     -0.000475      0.001771
      0.70779      0.16124      8.08097        -0.001296     -0.001839     -0.001380
     -2.04383      2.06393      8.06867         0.002428     -0.001634     -0.001164
     -0.05694      2.38441     11.04355         0.000239     -0.002575      0.000240
      1.51123      1.70321      1.29010        -0.000540      0.000427     -0.000238
      1.76957      1.84650      5.18896         0.001531     -0.002369     -0.001957
     -1.34401      3.85756      5.06171        -0.000923      0.001201      0.001986
     -3.04467      0.56280     11.00553         0.001550      0.000063      0.002050
     -1.39783      3.53799      1.15847         0.001353     -0.001202      0.000291
     -1.11430      0.27537      5.26357        -0.000142     -0.000422      0.001111
     -1.15770      0.44281      9.55323        -0.000585     -0.000619     -0.000652
     -1.10924      3.94809      9.61248         0.000587      0.001552      0.001010
      1.86619      2.01412      7.58208         0.000281     -0.000435      0.000852
      0.77575      3.82677      5.74955        -0.004613      0.004883     -0.000260
      3.85317      1.93992      4.29207         0.000750      0.000376      0.005289
      3.64254      1.74916      1.96398        -0.001063      0.000023     -0.004760
 -----------------------------------------------------------------------------------
    total drift:                                0.002458     -0.004000     -0.024529
```

The levels, in eV, are:

```
on the mesh  k = 0.0000 0.0000 0.0000  spin 1  highest filled 3.7130  lowest empty 5.4482
on the mesh  k = -0.2000 0.4000 0.5000  spin 2  highest filled 3.6513  lowest empty 5.3023
at an edge   k = 0.0000 0.0000 0.0000  spin 1  highest filled 3.7129  lowest empty 5.4480
at an edge   k = 0.0000 0.5000 0.5000  spin 1  highest filled 3.6533  lowest empty 5.3717
at an edge   k = 0.0000 0.0000 0.0000  spin 2  highest filled 3.7113  lowest empty 5.4034
at an edge   k = 0.0000 0.5000 0.5000  spin 2  highest filled 3.6391  lowest empty 5.3166
```

The gap is 5.3023 − 3.7130 = 1.5893 eV.

At a target of 5.00 GPa the points were:

```
point 1
DAV:  29    -0.177792826132E+03   -0.21433E-06   -0.56422E-07  8736   0.135E-02
   1 F= -.17779283E+03 E0= -.17779283E+03  d E =-.255487E-40  mag=    -0.0000
  in kB      43.80700    43.58258    44.04353     1.70986     1.84424     0.08273
  largest force 243.8 meV/Å
point 2
DAV:  13    -0.177809828580E+03   -0.79218E-06   -0.64430E-06 10488   0.301E-02
   1 F= -.17780983E+03 E0= -.17780983E+03  d E =-.321520E-72  mag=     0.0000
  in kB      45.88824    44.40630    46.06874    -1.54011    -1.64986    -0.40156
  largest force 131.6 meV/Å
point 3
DAV:  14    -0.177790351698E+03    0.20853E-06   -0.13995E-06  8624   0.135E-02
   1 F= -.17779035E+03 E0= -.17779035E+03  d E =-.658547E-31  mag=    -0.0000
  in kB      46.19774    46.72381    46.47202    -0.05108     0.01541     0.21913
  largest force 42.9 meV/Å
point 4
DAV:  12    -0.177782341927E+03   -0.65384E-06   -0.48909E-06 11888   0.193E-02
   1 F= -.17778234E+03 E0= -.17778234E+03  d E =-.270036E-19  mag=    -0.0000
  in kB      46.00590    46.17061    46.13002     0.19922     0.25584     0.06429
  largest force 24.5 meV/Å
point 5
DAV:  12    -0.177766005035E+03   -0.92770E-06   -0.51652E-06 12536   0.180E-02
   1 F= -.17776601E+03 E0= -.17776601E+03  d E =-.312824E-19  mag=    -0.0000
  in kB      44.93983    45.14546    45.24147     0.18450     0.23418    -0.14782
  largest force 105.4 meV/Å
point 6
DAV:  11    -0.177759000706E+03   -0.50044E-06   -0.24190E-06  8376   0.186E-02
   1 F= -.17775900E+03 E0= -.17775900E+03  d E =-.122164E-10  mag=    -0.0000
  in kB      46.29066    46.15475    46.11412     0.09400     0.02887    -0.13530
  largest force 45.7 meV/Å
point 7
DAV:  15    -0.177738706476E+03   -0.27720E-06   -0.14828E-06  7976   0.187E-02
   1 F= -.17773871E+03 E0= -.17773871E+03  d E =-.161678E-13  mag=    -0.0000
  in kB      46.62467    46.63844    46.46834    -0.09636    -0.36203    -0.20576
  largest force 33.7 meV/Å
point 8
DAV:  11    -0.177735462508E+03    0.57718E-06   -0.83235E-06 12304   0.160E-02
   1 F= -.17773546E+03 E0= -.17773546E+03  d E =-.267836E-59  mag=    -0.0000
  in kB      46.21153    46.37364    46.34616    -0.06803    -0.30649    -0.17173
  largest force 21.0 meV/Å
point 9
DAV:  10    -0.177745915612E+03    0.42201E-09   -0.17489E-06  8664   0.168E-02
   1 F= -.17774592E+03 E0= -.17774592E+03  d E =-.741547E-53  mag=    -0.0000
  in kB      46.09435    46.05186    46.26719     0.13218     0.05652     0.00946
  largest force 22.1 meV/Å
point 10
DAV:  10    -0.177742764592E+03    0.92994E-07   -0.11643E-06  7600   0.148E-02
   1 F= -.17774276E+03 E0= -.17774276E+03  d E =-.220350E-52  mag=    -0.0000
  in kB      45.89183    46.04527    46.06738     0.03381    -0.08189     0.01130
  largest force 12.3 meV/Å
```

The last point's cell, positions and forces are:

```
  volume of cell :      388.05
      direct lattice vectors                 reciprocal lattice vectors
     5.976601382  0.008371903 -0.132262104     0.168132837  0.089714705  0.042446226
    -2.835650469  5.177783924  0.288426063     0.000006816  0.192440851  0.012489102
    -2.734983725 -0.814736067 12.555518502     0.001770985 -0.003475691  0.079806489

 POSITION                                       TOTAL-FORCE (eV/Angst)
 -----------------------------------------------------------------------------------
     -5.12527      4.20946     12.69698         0.004858     -0.000521     -0.000541
     -2.00390      2.40296     12.53557         0.000957     -0.012261     -0.000397
      0.73169      4.06386      8.25348         0.000643     -0.000690     -0.002200
      1.76493      4.79558      1.64856         0.000787      0.000919      0.001392
     -3.02403      4.27541     11.21441         0.000431     -0.001219      0.001671
      0.63646      0.50728      8.04830         0.000249      0.001782      0.001313
     -2.13125      2.37961      8.07827        -0.002084      0.000676     -0.000987
     -0.09722      2.53815     11.11021        -0.001730      0.000528      0.001973
      1.51061      1.41121      1.33505        -0.000664      0.000837      0.000362
      1.57126      2.30087      4.95471         0.001300      0.000511     -0.002622
     -1.41006      4.17121      4.78441         0.006282      0.001242     -0.000655
     -3.08685      0.82061     10.98239         0.001747      0.000541     -0.000330
     -1.26269      3.22906      1.21034        -0.000586     -0.000768      0.000147
     -1.18144      0.63476      5.50452        -0.001429      0.001789     -0.004468
     -1.22682      0.74206      9.51262        -0.004516      0.000517      0.002000
     -1.14877      4.11331      9.72790        -0.000067      0.002505     -0.000941
      1.74733      2.26748      7.20586        -0.000742      0.000139      0.000573
      0.43404      4.18869      5.99513        -0.005039      0.002521      0.001243
      3.71662      2.16723      4.22719        -0.002278     -0.002007      0.002351
      3.63158      1.50444      1.99904         0.001883      0.002958      0.000115
 -----------------------------------------------------------------------------------
    total drift:                                0.000352     -0.002366      0.000243
```

The levels, in eV, are:

```
on the mesh  k = 0.4000 0.2000 0.5000  spin 2  highest filled 4.2929  lowest empty 5.9788
on the mesh  k = 0.0000 0.4000 0.5000  spin 1  highest filled 4.1473  lowest empty 5.8901
at an edge   k = 0.0000 0.0000 0.0000  spin 1  highest filled 4.1998  lowest empty 5.9493
at an edge   k = 0.0000 0.5000 0.5000  spin 1  highest filled 4.1524  lowest empty 5.8842
at an edge   k = 0.0000 0.0000 0.0000  spin 2  highest filled 4.2503  lowest empty 5.9995
at an edge   k = 0.0000 0.5000 0.5000  spin 2  highest filled 4.2898  lowest empty 5.9144
```

The gap is 5.8842 − 4.2929 = 1.5913 eV.

Together, the points are:

| pressure (GPa) | volume (Å³/atom) | energy (meV/atom) | a, b, c (Å) | space group | gap (eV) | cell's moment (μB) | largest atom's moment (μB) | Cr–Cl (Å) | Cu–Cl (Å) | Ga–Cl (Å) | Li–Cl (Å) |
| --- | --- | --- | --- | --- | --- | --- | --- | --- | --- | --- | --- |
| -0.752 | 23.120 | 1.65 | 6.3162, 6.3211, 13.5089 | P1 | 1.592 | 0.00 | 3.46 | 2.5406 | 2.3363 | 2.2633 | 2.5857 |
| 0.000 | 22.421 | 0.00 | 6.2563, 6.2576, 13.3786 | P1 | 1.583 | 0.00 | 3.45 | 2.5257 | 2.3231 | 2.2567 | 2.5560 |
| 0.740 | 21.844 | 1.35 | 6.2071, 6.2075, 13.2558 | P1 | 1.572 | 0.00 | 3.44 | 2.5127 | 2.3118 | 2.2508 | 2.5316 |
| 1.501 | 21.350 | 4.80 | 6.1667, 6.1637, 13.1420 | P1 | 1.565 | 0.00 | 3.44 | 2.5022 | 2.3027 | 2.2453 | 2.5110 |
| 3.003 | 20.497 | 16.83 | 6.0911, 6.0717, 12.9897 | P1 | 1.589 | 0.00 | 3.42 | 2.4813 | 2.2814 | 2.2356 | 2.4751 |
| 4.977 | 19.403 | 44.54 | 5.9781, 5.9105, 12.8758 | P1 | 1.591 | 0.00 | 3.38 | 2.4592 | 2.2787 | 2.2276 | 2.4385 |

By 4.98 GPa the crystal's lengths have changed by -4.71% on average, and its mean bond lengths by -2.63% for Cr–Cl, -1.91% for Cu–Cl, -1.29% for Ga–Cl and -4.60% for Li–Cl. The columns of bonds follow the same pairs of atoms at every pressure, those that at rest are within 1.2 times an atom's nearest distance and under 1 Å longer than the sum of the covalent radii, or else under 1.1 times that sum, counting only a cation's distances to anions.

The Birch–Murnaghan equation of third order is P = (3K/2)(x⁷ − x⁵)[1 + (3/4)(K′ − 4)(x² − 1)], with x = (V₀/V)^(1/3). With V₀ held at 22.421 Å³/atom, a fit to 6 points gives K = 28.7 ± 1.2 GPa and K′ = 2.72 ± 0.59, where the error bars are the standard errors of the fit. It returns the pressures -0.846 0.000 0.776 1.503 2.904 5.013 GPa, and misses none by more than 0.099. The same equation fitted to the energies, with V₀ free, gives V₀ = 22.435 Å³/atom, K = 28.3 GPa and K′ = 3.40. A single crystal under pressure has the same stress everywhere, so K should equal Reuss's bound from the elastic tensor, which is 26.6 GPa.

The parabola through the three points nearest to zero pressure gives the gap a slope of -13.8 ± 5.6 meV/GPa. Against the logarithm of the volume the slope, which is the gap's deformation potential, is +0.38 ± 0.12 eV. The error bar is the largest change as further points join the fit.

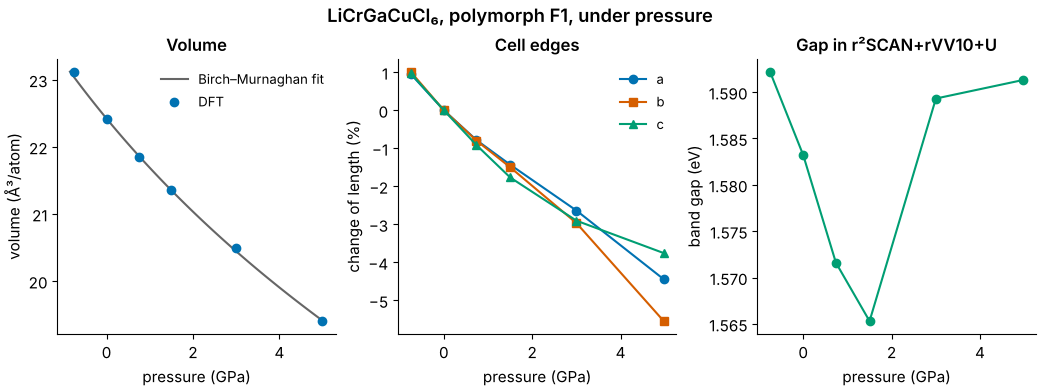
The volume of polymorph F1 against pressure (left), and the change in its cell's edges (middle) and its gap in DFT (right). That is the conventional P1 cell of these runs, whose a, b and c at rest are 6.26, 6.26 and 13.38 Å. At 4.98 GPa the volume is 13.5% smaller than at rest.

### As a strained film

The (0 0 1) planes are the lattice's most widely spaced, with the normal (0.00, 0.00, 1.00), and are the one orientation tried for a film. That plane is stretched or squeezed equally in all directions, as a substrate would hold it, with a positive misfit for a stretch, while the atoms, the thickness and the tilt of the cell's third axis relax. The cell is bulk crystal, with no surface or interface.

At a misfit of -3.0% the points were:

```
point 1
DAV:  28    -0.178477803031E+03    0.98622E-06   -0.78734E-07  8576   0.132E-02
   1 F= -.17847780E+03 E0= -.17847780E+03  d E =-.151437E-30  mag=    -0.0000
  in kB      10.15539     9.13177    -4.89278     0.02389     0.26221     0.20258
  largest force 86.2 meV/Å
point 2
DAV:  15    -0.178487607289E+03   -0.16823E-06   -0.16852E-06  8720   0.147E-02
   1 F= -.17848761E+03 E0= -.17848761E+03  d E =-.734220E-38  mag=    -0.0000
  in kB      11.36346    10.46433    -3.74690    -0.20185    -0.25544     0.22884
  largest force 38.2 meV/Å
point 3
DAV:  13    -0.178490364332E+03   -0.59357E-06   -0.98170E-06 12456   0.270E-02
   1 F= -.17849036E+03 E0= -.17849036E+03  d E =-.744215E-37  mag=     0.0000
  in kB      12.21981    11.18630    -3.16892    -0.19813    -0.28631     0.05921
  largest force 28.3 meV/Å
point 4
DAV:  14    -0.178491323433E+03    0.37088E-06   -0.14574E-06  9016   0.137E-02
   1 F= -.17849132E+03 E0= -.17849132E+03  d E =-.297306E-36  mag=     0.0000
  in kB      13.02333    12.14484    -3.15151    -0.37872    -0.09362    -0.15218
  largest force 28.9 meV/Å
point 5
DAV:   9    -0.178491898031E+03   -0.37004E-06   -0.44097E-06 12384   0.105E-02
   1 F= -.17849190E+03 E0= -.17849190E+03  d E =-.978858E-35  mag=     0.0000
  in kB      12.91247    11.96512    -3.63992    -0.37744    -0.20475    -0.08598
  largest force 17.5 meV/Å
point 6
DAV:  15    -0.178485387893E+03   -0.18158E-06   -0.98554E-07  9016   0.119E-02
   1 F= -.17848539E+03 E0= -.17848539E+03  d E =-.639250E-35  mag=     0.0000
  in kB      13.77819    12.95233    -4.25395    -0.38324    -0.49719     0.08963
  largest force 106.0 meV/Å
point 7
DAV:  16    -0.178492116504E+03   -0.18651E-06   -0.65222E-07  7744   0.118E-02
   1 F= -.17849212E+03 E0= -.17849212E+03  d E =-.174195E-20  mag=     0.0000
  in kB      13.35152    12.46592    -3.54628    -0.39107    -0.20793     0.03833
  largest force 16.2 meV/Å
point 8
DAV:   9    -0.178492266147E+03    0.71394E-06   -0.99550E-07  8096   0.779E-03
   1 F= -.17849227E+03 E0= -.17849227E+03  d E =-.146750E-13  mag=     0.0000
  in kB      13.63576    12.68983    -3.40628    -0.39859    -0.26028    -0.03606
  largest force 12.6 meV/Å
point 9
DAV:  11    -0.178492336172E+03    0.22744E-06   -0.33901E-06  9448   0.185E-02
   1 F= -.17849234E+03 E0= -.17849234E+03  d E =-.622510E-12  mag=     0.0000
  in kB      13.30247    12.41288    -3.52314    -0.36651    -0.17257     0.04813
  largest force 12.8 meV/Å
```

The last point's cell, positions and forces are:

```
  volume of cell :      431.99
      direct lattice vectors                 reciprocal lattice vectors
     6.067898066 -0.006893414 -0.064966701     0.165334881  0.088912870  0.040363591
    -2.895590111  5.332600739  0.114093114     0.000389878  0.187383754  0.016531966
    -2.632377718 -1.173970699 13.368606491     0.000800142 -0.001167124  0.074857174

 POSITION                                       TOTAL-FORCE (eV/Angst)
 -----------------------------------------------------------------------------------
     -5.08720      4.15230     13.25319         0.002012      0.012432     -0.002302
     -1.98603      2.28433     13.19845         0.004445     -0.000665     -0.001877
      0.83329      3.90207      8.66101        -0.000335     -0.001426      0.001065
      4.57635     -0.09506      1.24823        -0.000501     -0.000404      0.000963
     -2.97799      4.18758     11.66189        -0.000436     -0.000015     -0.001465
      0.73220      0.20148      8.59538        -0.001830     -0.000928      0.002662
     -2.04151      2.08395      8.59957        -0.001169     -0.001507      0.002304
     -0.04687      2.45442     11.66421         0.000681     -0.001235     -0.001527
      1.54252      1.70672      1.32276         0.000197     -0.001155     -0.000837
      1.76543      1.93567      5.49987        -0.000669      0.003915     -0.000602
     -1.30858      3.84225      5.28298         0.001474     -0.003826     -0.001635
     -2.98198      0.60052     11.61034         0.000429     -0.000697     -0.000385
     -1.40265      3.50822      1.19600        -0.000233     -0.001384     -0.000208
     -1.19102      0.29491      5.61184        -0.001287     -0.000017      0.002542
     -1.12909      0.48790     10.10498        -0.000401     -0.000720      0.001514
     -1.07401      3.98686     10.16802        -0.003175     -0.002560      0.000805
      1.89594      2.00342      7.81588         0.000291      0.000927      0.001218
      0.66614      3.89046      6.37109        -0.000408     -0.002648     -0.004594
      3.82391      1.93358      4.50019         0.000074      0.003542      0.001094
      3.64110      1.75076      2.11638         0.000838     -0.001629      0.001263
 -----------------------------------------------------------------------------------
    total drift:                               -0.004054     -0.002876      0.003573
```

The levels, in eV, are:

```
on the mesh  k = 0.4000 0.2000 0.5000  spin 2  highest filled 3.1170  lowest empty 4.8323
on the mesh  k = -0.2000 0.4000 0.5000  spin 2  highest filled 3.0912  lowest empty 4.7580
at an edge   k = 0.0000 0.0000 0.0000  spin 1  highest filled 3.0968  lowest empty 4.9248
at an edge   k = 0.0000 0.5000 0.5000  spin 1  highest filled 3.0533  lowest empty 4.8573
at an edge   k = 0.0000 0.0000 0.0000  spin 2  highest filled 3.1031  lowest empty 4.8652
at an edge   k = 0.0000 0.5000 0.5000  spin 2  highest filled 3.0959  lowest empty 4.7758
```

The gap is 4.7580 − 3.1170 = 1.6410 eV.

At a misfit of -1.5% the points were:

```
point 1
DAV:  27    -0.178585030649E+03    0.98517E-06   -0.53957E-06 12376   0.143E-02
   1 F= -.17858503E+03 E0= -.17858503E+03  d E =-.148210E-13  mag=    -0.0000
  in kB       2.90070     2.34075    -4.54177     0.32665    -0.33430     0.25954
  largest force 66.4 meV/Å
point 2
DAV:  14    -0.178592720909E+03   -0.70969E-06   -0.40278E-06 10384   0.195E-02
   1 F= -.17859272E+03 E0= -.17859272E+03  d E =-.301571E-13  mag=    -0.0000
  in kB       3.84143     3.47572    -3.52251    -0.14169    -0.40295     0.00621
  largest force 36.3 meV/Å
point 3
DAV:  13    -0.178594659273E+03    0.28109E-06   -0.36733E-06 11480   0.154E-02
   1 F= -.17859466E+03 E0= -.17859466E+03  d E =-.442285E-11  mag=    -0.0000
  in kB       4.51982     3.89266    -3.22887    -0.15811    -0.24902     0.07054
  largest force 22.9 meV/Å
point 4
DAV:  13    -0.178595249959E+03    0.62235E-06   -0.31016E-06 10816   0.151E-02
   1 F= -.17859525E+03 E0= -.17859525E+03  d E =-.181615E-53  mag=    -0.0000
  in kB       4.85384     4.20047    -3.20836    -0.11397    -0.07586    -0.00967
  largest force 23.2 meV/Å
point 5
DAV:  10    -0.178595523857E+03   -0.32291E-06   -0.28777E-06  9664   0.191E-02
   1 F= -.17859552E+03 E0= -.17859552E+03  d E =-.223432E-32  mag=     0.0000
  in kB       4.89741     4.24536    -3.30670    -0.18767    -0.12323    -0.03862
  largest force 5.5 meV/Å
```

The last point's cell, positions and forces are:

```
  volume of cell :      439.91
      direct lattice vectors                 reciprocal lattice vectors
     6.161950452 -0.007245604 -0.052875391     0.162742228  0.087804411  0.041103206
    -2.940875893  5.415609607  0.075183468     0.000370963  0.184603887  0.017934410
    -2.645243849 -1.277263440 13.201944416     0.000649690 -0.000699629  0.075808907

 POSITION                                       TOTAL-FORCE (eV/Angst)
 -----------------------------------------------------------------------------------
     -5.13955      4.14764     13.06000         0.001076     -0.003461     -0.003111
     -2.00322      2.25680     13.00563        -0.000511     -0.000681      0.004270
      0.83946      3.93854      8.47983         0.001048     -0.003854     -0.003431
      4.62281     -0.04234      1.21342        -0.000512      0.000784     -0.004842
     -3.01395      4.18071     11.46174         0.000441     -0.000940      0.000692
      0.76128      0.15078      8.47765         0.000491     -0.001896      0.000985
     -2.04499      2.04251      8.47948         0.000760     -0.002641     -0.000459
     -0.05182      2.44705     11.47709        -0.000487     -0.000577     -0.000634
      1.57854      1.77635      1.29247         0.000063     -0.000620      0.001079
      1.84371      1.85818      5.49384        -0.000396     -0.000852      0.002312
     -1.32826      3.79466      5.30822        -0.000261     -0.000802      0.000615
     -2.99030      0.52513     11.45585         0.001625     -0.000431      0.002762
     -1.44436      3.58171      1.16461         0.001139      0.000964      0.000172
     -1.19040      0.21679      5.44607         0.000818      0.002310      0.002507
     -1.12476      0.41860      9.96419        -0.001034      0.005201     -0.000954
     -1.07978      3.99652      9.99056        -0.001929      0.003987     -0.000706
      1.93593      2.01174      7.89874         0.001805     -0.001580      0.000323
      0.78335      3.83875      6.11628        -0.004906      0.002417     -0.000337
      3.88852      1.91997      4.46688         0.000749      0.000727      0.000524
      3.68521      1.81171      2.07937         0.000022      0.001944     -0.001768
 -----------------------------------------------------------------------------------
    total drift:                               -0.000414     -0.005992     -0.004266
```

The levels, in eV, are:

```
on the mesh  k = 0.0000 0.0000 0.5000  spin 2  highest filled 2.9768  lowest empty 4.6854
on the mesh  k = -0.2000 0.4000 0.5000  spin 2  highest filled 2.9168  lowest empty 4.5914
at an edge   k = 0.0000 0.0000 0.0000  spin 1  highest filled 2.9663  lowest empty 4.7773
at an edge   k = 0.0000 0.5000 0.5000  spin 1  highest filled 2.9111  lowest empty 4.7076
at an edge   k = 0.0000 0.0000 0.0000  spin 2  highest filled 2.9754  lowest empty 4.6941
at an edge   k = 0.0000 0.5000 0.5000  spin 2  highest filled 2.9022  lowest empty 4.6054
```

The gap is 4.5914 − 2.9768 = 1.6146 eV.

At a misfit of +1.5% the points were:

```
point 1
DAV:  31    -0.178600329743E+03   -0.38333E-06   -0.82861E-07  8248   0.135E-02
   1 F= -.17860033E+03 E0= -.17860033E+03  d E =-.112520E-45  mag=    -0.0000
  in kB     -10.93595   -10.19362    -2.63205     0.56006    -0.15899     0.05445
  largest force 25.0 meV/Å
point 2
DAV:  11    -0.178601118887E+03    0.25975E-08   -0.64525E-06 13920   0.208E-02
   1 F= -.17860112E+03 E0= -.17860112E+03  d E =-.288767E-44  mag=    -0.0000
  in kB     -11.13978   -10.56683    -3.20226     0.57227    -0.04299     0.07128
  largest force 15.4 meV/Å
point 3
DAV:  10    -0.178601327293E+03   -0.58086E-06   -0.28932E-06  9104   0.194E-02
   1 F= -.17860133E+03 E0= -.17860133E+03  d E =-.876564E-41  mag=    -0.0000
  in kB     -10.97958   -10.51770    -3.26259     0.54371    -0.07102    -0.07203
  largest force 12.0 meV/Å
point 4
DAV:   9    -0.178601324145E+03   -0.20871E-06   -0.22665E-06  8752   0.188E-02
   1 F= -.17860132E+03 E0= -.17860132E+03  d E =-.585768E-41  mag=    -0.0000
  in kB     -11.00060   -10.38896    -3.21725     0.50022    -0.13760     0.00670
  largest force 13.4 meV/Å
point 5
DAV:   9    -0.178601368909E+03    0.96497E-07   -0.18869E-06  8520   0.175E-02
   1 F= -.17860137E+03 E0= -.17860137E+03  d E =-.933129E-39  mag=    -0.0000
  in kB     -10.99808   -10.41258    -3.21492     0.51494    -0.12643     0.00817
  largest force 8.1 meV/Å
point 6
DAV:   8    -0.178601353520E+03   -0.93852E-06   -0.16641E-06  8344   0.182E-02
   1 F= -.17860135E+03 E0= -.17860135E+03  d E =-.395534E-37  mag=    -0.0000
  in kB     -10.92684   -10.29135    -3.15720     0.46261    -0.14995     0.08442
  largest force 13.5 meV/Å
point 7
DAV:   8    -0.178601361471E+03   -0.96576E-06   -0.66966E-06  9368   0.212E-02
   1 F= -.17860136E+03 E0= -.17860136E+03  d E =-.216662E-32  mag=    -0.0000
  in kB     -10.96694   -10.41460    -3.16248     0.51899    -0.10282    -0.00371
  largest force 11.5 meV/Å
point 8
DAV:   7    -0.178601378388E+03    0.41865E-06   -0.14872E-06  8296   0.121E-02
   1 F= -.17860138E+03 E0= -.17860138E+03  d E =-.515511E-26  mag=    -0.0000
  in kB     -11.03875   -10.46357    -3.19696     0.53669    -0.11540    -0.02302
  largest force 5.3 meV/Å
```

The last point's cell, positions and forces are:

```
  volume of cell :      457.61
      direct lattice vectors                 reciprocal lattice vectors
     6.350143875 -0.008022415 -0.012728588     0.157668547  0.085591984  0.041741207
    -3.031293769  5.581435246  0.005116542     0.000266720  0.179291852  0.020061781
    -2.638900022 -1.442369506 12.925519798     0.000155161  0.000013316  0.077399491

 POSITION                                       TOTAL-FORCE (eV/Angst)
 -----------------------------------------------------------------------------------
     -5.23508      4.12839     12.73460         0.001045      0.002106     -0.004145
     -1.98891      2.18295     12.72384        -0.001662     -0.000788      0.002288
      0.92988      3.91788      8.22886         0.001216     -0.000809     -0.001355
      4.71826      0.01349      1.18588        -0.000265     -0.000286      0.000965
     -3.02249      4.17127     11.12088        -0.001091      0.001386     -0.000223
      0.90156      0.06147      8.30699         0.001143     -0.001098      0.000382
     -2.02371      1.94792      8.30157         0.000550     -0.000608     -0.000514
     -0.03124      2.42548     11.19633         0.000234     -0.001446      0.001964
      1.65999      1.85234      1.25113        -0.000269     -0.001857      0.001171
      1.97024      1.96210      5.46303         0.001207      0.002427      0.000032
     -1.34961      3.84751      5.20208        -0.000533      0.001628     -0.000687
     -2.93672      0.35917     11.20314         0.002360      0.000868      0.001554
     -1.52876      3.66920      1.06634        -0.000267     -0.001620     -0.000433
     -1.25184      0.22049      5.26903        -0.000582      0.001806     -0.000787
     -1.05682      0.27315      9.72644        -0.001803      0.000030     -0.000645
     -1.03266      4.00390      9.70730        -0.002239      0.000154     -0.001702
      2.10776      1.96482      8.01954         0.001117      0.000492     -0.000204
      0.82932      3.97435      5.75156        -0.000418     -0.000929      0.000175
      4.00145      1.97991      4.41551        -0.000196     -0.001318      0.005094
      3.77907      1.89097      2.02609         0.000456     -0.000137     -0.002930
 -----------------------------------------------------------------------------------
    total drift:                               -0.001424      0.000244      0.002813
```

The levels, in eV, are:

```
on the mesh  k = 0.0000 0.0000 0.5000  spin 2  highest filled 2.6496  lowest empty 4.3294
on the mesh  k = -0.2000 0.4000 0.5000  spin 2  highest filled 2.5541  lowest empty 4.2410
at an edge   k = 0.0000 0.0000 0.0000  spin 1  highest filled 2.6196  lowest empty 4.4285
at an edge   k = 0.0000 0.5000 0.5000  spin 1  highest filled 2.5152  lowest empty 4.3620
at an edge   k = 0.0000 0.0000 0.0000  spin 2  highest filled 2.6483  lowest empty 4.3374
at an edge   k = 0.0000 0.5000 0.5000  spin 2  highest filled 2.5191  lowest empty 4.2454
```

The gap is 4.2410 − 2.6496 = 1.5914 eV.

At a misfit of +3.0% the points were:

```
point 1
DAV:  27    -0.178507912646E+03   -0.11459E-06   -0.11888E-06  8648   0.116E-02
   1 F= -.17850791E+03 E0= -.17850791E+03  d E =-.314932E-46  mag=    -0.0000
  in kB     -17.40097   -15.91920    -1.97837     1.15240    -0.32294     0.15461
  largest force 50.0 meV/Å
point 2
DAV:  14    -0.178510370056E+03   -0.14506E-06   -0.65255E-06 13184   0.154E-02
   1 F= -.17851037E+03 E0= -.17851037E+03  d E =-.691977E-39  mag=     0.0000
  in kB     -17.29730   -16.24093    -3.09052     1.07655     0.05119     0.04901
  largest force 18.8 meV/Å
point 3
DAV:  10    -0.178510674281E+03    0.15741E-06   -0.25165E-06  9008   0.141E-02
   1 F= -.17851067E+03 E0= -.17851067E+03  d E =-.139200E-39  mag=     0.0000
  in kB     -17.30481   -16.27449    -3.26930     0.98062    -0.11280    -0.01604
  largest force 15.7 meV/Å
point 4
DAV:  10    -0.178510846104E+03    0.42439E-06   -0.15641E-06  8152   0.159E-02
   1 F= -.17851085E+03 E0= -.17851085E+03  d E =-.220187E-38  mag=     0.0000
  in kB     -17.24300   -16.18230    -3.13057     1.02680    -0.18499    -0.03945
  largest force 14.7 meV/Å
point 5
DAV:  10    -0.178510874172E+03    0.18843E-06   -0.19050E-06  8608   0.176E-02
   1 F= -.17851087E+03 E0= -.17851087E+03  d E =-.215098E-37  mag=     0.0000
  in kB     -17.32049   -16.16264    -3.00806     1.05237    -0.14670     0.05382
  largest force 17.4 meV/Å
point 6
DAV:   7    -0.178510927141E+03    0.71609E-06   -0.79827E-06 13648   0.236E-02
   1 F= -.17851093E+03 E0= -.17851093E+03  d E =-.691296E-36  mag=     0.0000
  in kB     -17.53518   -16.47901    -3.14259     1.05478    -0.15239     0.00792
  largest force 14.8 meV/Å
point 7
DAV:   7    -0.178510964193E+03   -0.94340E-06   -0.49230E-06 11560   0.160E-02
   1 F= -.17851096E+03 E0= -.17851096E+03  d E =-.245722E-33  mag=     0.0000
  in kB     -17.18607   -16.11372    -2.91932     1.05436    -0.05179     0.01667
  largest force 7.3 meV/Å
point 8
DAV:  10    -0.178511026927E+03   -0.16265E-06   -0.66951E-07  6576   0.179E-02
   1 F= -.17851103E+03 E0= -.17851103E+03  d E =-.306939E-29  mag=     0.0000
  in kB     -17.32757   -16.28717    -3.07552     1.04915    -0.14898    -0.02599
  largest force 9.2 meV/Å
```

The last point's cell, positions and forces are:

```
  volume of cell :      467.08
      direct lattice vectors                 reciprocal lattice vectors
     6.443981167 -0.008146062 -0.014508288     0.155384824  0.084296216  0.042058566
    -3.076076753  5.663934041  0.012540516     0.000268429  0.176657150  0.020036194
    -2.681483514 -1.448891530 12.810658257     0.000175713 -0.000077465  0.078088020

 POSITION                                       TOTAL-FORCE (eV/Angst)
 -----------------------------------------------------------------------------------
     -5.33433      4.17850     12.63229        -0.000358      0.001985     -0.003855
     -2.03214      2.19847     12.62040        -0.005862     -0.003949     -0.005859
      0.93394      3.97588      8.17182         0.004042     -0.001289     -0.002609
      4.77650      0.02672      1.17165        -0.000962      0.002742      0.002841
     -3.06654      4.25198     11.00721         0.000513     -0.000456     -0.000145
      0.92986      0.10978      8.23991         0.000512     -0.000977      0.000197
     -2.06901      1.98680      8.24447         0.000290      0.000242      0.000536
     -0.07849      2.48757     11.10219         0.002115     -0.001700      0.001759
      1.71427      1.87121      1.23802         0.003652     -0.000598      0.001861
      2.02186      2.04779      5.41998         0.001149      0.000770     -0.002233
     -1.35126      3.88380      5.16466         0.001699     -0.000812     -0.000530
     -2.94754      0.34407     11.10527        -0.002305      0.002893      0.004548
     -1.56063      3.69425      1.03047        -0.001003     -0.002871      0.000124
     -1.30691      0.23552      5.23891        -0.000762      0.001470     -0.001243
     -1.06456      0.28885      9.62936         0.003050      0.002888     -0.000750
     -1.06252      4.08250      9.61378        -0.005007      0.002597      0.003481
      2.14638      2.02625      7.97592        -0.000018     -0.000738      0.002215
      0.83518      4.04937      5.69774        -0.000656      0.000145      0.001183
      4.06682      2.02003      4.38970         0.000867     -0.002799      0.005400
      3.84092      1.91393      1.99962        -0.000955      0.000456     -0.006923
 -----------------------------------------------------------------------------------
    total drift:                               -0.014599      0.003892     -0.003541
```

The levels, in eV, are:

```
on the mesh  k = 0.0000 0.0000 0.5000  spin 2  highest filled 2.4520  lowest empty 4.1432
on the mesh  k = -0.2000 0.4000 0.5000  spin 2  highest filled 2.3587  lowest empty 4.0570
at an edge   k = 0.0000 0.0000 0.0000  spin 1  highest filled 2.4231  lowest empty 4.2413
at an edge   k = 0.0000 0.5000 0.5000  spin 1  highest filled 2.3224  lowest empty 4.1796
at an edge   k = 0.0000 0.0000 0.0000  spin 2  highest filled 2.4507  lowest empty 4.1516
at an edge   k = 0.0000 0.5000 0.5000  spin 2  highest filled 2.3180  lowest empty 4.0584
```

The gap is 4.0570 − 2.4520 = 1.6050 eV.

The stress that the unstrained cell keeps does work on any strain, which would favour one sign. So the strain energy is the energy less V₀ σ₀:ε, where ε is the whole strain of the relaxed cell. Together, the points are:

| misfit (%) | energy (meV/atom) | strain energy (meV/atom) | from the elastic tensor (meV/atom) | mean tension in the plane (GPa) | strain along the normal (%) | space group | gap (eV) | cell's moment (μB) | largest atom's moment (μB) |
| --- | --- | --- | --- | --- | --- | --- | --- | --- | --- |
| -3.0 | 7.06 | 7.00 | 6.84 | -1.625 | 2.39 | P1 | 1.641 | 0.00 | 3.43 |
| -1.5 | 1.91 | 1.87 | 1.71 | -0.790 | 1.11 | P1 | 1.615 | 0.00 | 3.44 |
| 0.0 | 0.00 | 0.00 | 0.00 | 0.000 | 0.00 | P1 | 1.583 | 0.00 | 3.45 |
| 1.5 | 1.61 | 1.62 | 1.71 | 0.756 | -0.95 | P1 | 1.591 | 0.00 | 3.46 |
| 3.0 | 6.13 | 6.15 | 6.84 | 1.368 | -1.82 | P1 | 1.605 | 0.00 | 3.47 |

The elastic tensor gives this plane a biaxial modulus M of 54.3 GPa, an energy of M e² per volume, and a strain along the normal of -0.67 e. The strain energies depart from that as the response stops being linear.

A strain can split a band edge or change which band it is, so the gap's slope is given for each side, from the unstrained point and the nearest other. For each 1% by which the misfit rises it is -21 ± 2 meV when squeezed and +5 ± 2 meV when stretched. The error bar is the change when the further point is used instead.

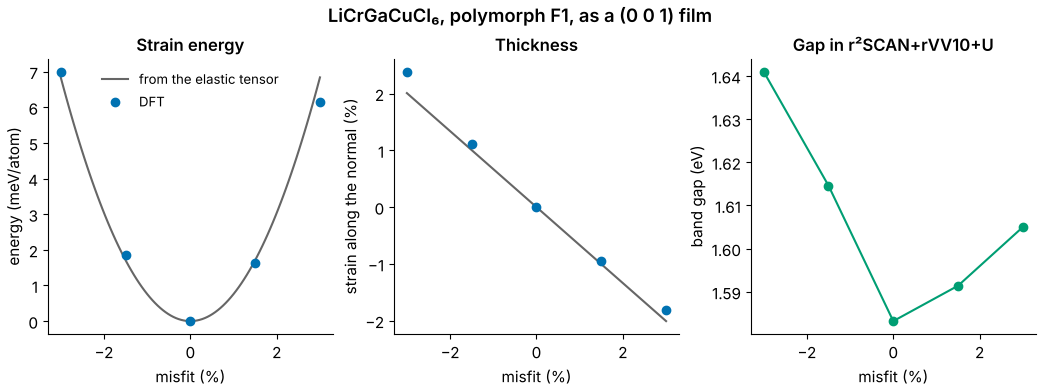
The strain energy of polymorph F1 when its (0 0 1) plane is stretched or squeezed equally in all directions (left), and its strain along the normal (middle) and its gap in DFT (right). The grey lines are what the elastic tensor predicts.

### How far to trust it

The error bars are those of the fits, and leave out the functional's error and the effect of temperature. These runs follow this polymorph alone, in its own cell and symmetry, so they would miss most transitions. A U was fitted to HSE06's gap or a share of it, and is held fixed under strain, so the gap at rest is no independent result, and only its changes are.

Further known sources of error: the PAW files or their frozen cores; the form of the fit or interpolation.

## Ideal strength of LiCrGaCuCl6, polymorph F1

The ideal strength is the highest stress that a perfect crystal bears before it gives way. A real one fails at its flaws far sooner, but the ideal strength sets the limit, and shows which bonds go first and whether shear or tension is the easier way to fail.

The values are for this polymorph's structure F1-1.

The settings and the unstrained structure are those of the elastic constants: VASP with plane waves up to 600 eV and r²SCAN+rVV10 with a Hubbard U of 1.3 eV on Cr's d shell (fitted to half of HSE06's gap), in a cell of 20 atoms with a 5×5×2 k-mesh. There is no spin–orbit coupling. The spins are in the lowest collinear order that was found for this structure. A load is applied in steps, each to the last one's relaxed cell. One strain is imposed, and the other five and the atoms relax until those stresses match the unstrained cell's, to forces under 10 meV/Å, or 20 after eight points. A relaxation starts from a guess in the open learned potential PET-OMat, where that stays near the start. That guess could break a bond too soon, so where the stress falls by over 3% straight after its highest, the step is done again without it. A load ends once its stress has fallen by about 2% from its highest, or after twelve steps, or at a step that doesn't settle. So only the first peak is found, which may be a slip or a change of structure rather than a fracture. The first pull is across the most widely spaced planes. The shear slides the most widely spaced planes along their shortest repeat, in one sense only. The cell keeps whatever symmetry the load leaves it, so a weaker way of failing that breaks that symmetry, or needs a larger cell, would be missed. The numbers of k-points and of points in the Fourier grids stay as they were, so along a stretch the k-mesh gets finer and the grids coarser.

For each point the listings have VASP's last cycle, its energy in eV and its stress, and then the largest force. The stress is in kbar, in the order xx, yy, zz, xy, yz, zx, and is positive in compression. In the tables it is multiplied by −0.1 and resolved on the load. It is the true stress, and the strain is the engineering one. Normal stresses first have the finite basis's offset taken off, which is 0.331 GPa, with tension positive, times the unstrained volume over the cell's own. The unstrained cell keeps a stress of -0.001 -0.008 -0.006 0.011 0.001 -0.003 GPa, with tension positive and in the order xx, yy, zz, yz, xz, xy. Indices are the conventional cell's, and Cartesian directions refer to the frame that has x along a and y in the plane of a and b. The unstrained cell's last point was:

```
DAV:  14    -0.178633629537E+03   -0.21791E-08   -0.20361E-08  6384   0.271E-03
   1 F= -.17863363E+03 E0= -.17863363E+03  d E =-.942987E-58  mag=    -0.0000
  in kB      -3.29743    -3.22647    -3.24930     0.02811    -0.10985    -0.00792
```

Gaps are followed on the k-mesh alone, whose points are in the calculated cell's reciprocal vectors, so the true one may be smaller.

The levels, in eV, are:

```
on the mesh  k = 0.0000 0.0000 0.5000  spin 2  highest filled 2.8404  lowest empty 4.5143
on the mesh  k = -0.2000 0.4000 0.5000  spin 2  highest filled 2.7455  lowest empty 4.4236
```

The gap is 4.4236 − 2.8404 = 1.5832 eV.

### The pull across (0 0 1)

In Cartesian axes the pull is along (0.00, 0.00, 1.00). Each step adds a strain of 3% to the last cell.

Step 1:

```
point 1
DAV:  27    -0.178573770217E+03    0.73357E-06   -0.17896E-06  9416   0.118E-02
   1 F= -.17857377E+03 E0= -.17857377E+03  d E =-.610505E-61  mag=    -0.0000
  in kB      -2.21715    -2.37882   -12.78342     0.08040    -0.56109     0.34935
  largest force 55.5 meV/Å
point 2
DAV:  14    -0.178580957927E+03    0.28314E-06   -0.20087E-06  9000   0.120E-02
   1 F= -.17858096E+03 E0= -.17858096E+03  d E =-.372683E-57  mag=     0.0000
  in kB      -3.54806    -3.12896   -13.56720    -0.07193    -0.28277    -0.02417
  largest force 37.9 meV/Å
point 3
DAV:  13    -0.178583068585E+03   -0.26065E-06   -0.27839E-06 10112   0.159E-02
   1 F= -.17858307E+03 E0= -.17858307E+03  d E =-.930197E-55  mag=     0.0000
  in kB      -3.57427    -3.32074   -13.74487     0.03474    -0.17215     0.01869
  largest force 25.7 meV/Å
point 4
DAV:  13    -0.178583772383E+03    0.18115E-06   -0.23457E-06  9848   0.138E-02
   1 F= -.17858377E+03 E0= -.17858377E+03  d E =-.531940E-51  mag=     0.0000
  in kB      -3.30104    -3.30489   -13.81161     0.01570    -0.06893    -0.03294
  largest force 14.0 meV/Å
point 5
DAV:  12    -0.178584194560E+03   -0.83703E-07   -0.10197E-06  8224   0.134E-02
   1 F= -.17858419E+03 E0= -.17858419E+03  d E =-.177661E-43  mag=     0.0000
  in kB      -3.17962    -3.12152   -13.90611     0.03226    -0.06784    -0.06984
  largest force 7.7 meV/Å
point 6
DAV:  13    -0.178584786059E+03    0.82208E-06   -0.34693E-06 10264   0.174E-02
   1 F= -.17858479E+03 E0= -.17858479E+03  d E =-.214343E-39  mag=     0.0000
  in kB      -2.87128    -2.88637   -14.07360    -0.08713    -0.19337     0.02439
  largest force 16.0 meV/Å
point 7
DAV:  12    -0.178585519643E+03    0.54879E-06   -0.43124E-06 10688   0.181E-02
   1 F= -.17858552E+03 E0= -.17858552E+03  d E =-.174133E-24  mag=     0.0000
  in kB      -3.00415    -2.96142   -14.21449    -0.01692    -0.18904     0.02709
  largest force 20.8 meV/Å
point 8
DAV:  15    -0.178584953768E+03   -0.53587E-06   -0.48791E-06  9976   0.204E-02
   1 F= -.17858495E+03 E0= -.17858495E+03  d E =-.101755E-69  mag=     0.0000
  in kB      -3.51631    -3.44875   -14.79806     0.46694     0.09806     0.01653
  largest force 60.0 meV/Å
point 9
DAV:  14    -0.178586284262E+03    0.69139E-06   -0.41935E-06 10056   0.211E-02
   1 F= -.17858628E+03 E0= -.17858628E+03  d E =-.106910E-10  mag=     0.0000
  in kB      -3.42440    -3.14446   -14.46655     0.06545    -0.04017    -0.02325
  largest force 14.2 meV/Å
point 10
DAV:  13    -0.178586875881E+03    0.17034E-06   -0.39977E-06 10368   0.166E-02
   1 F= -.17858688E+03 E0= -.17858688E+03  d E =-.761671E-67  mag=     0.0000
  in kB      -3.57159    -3.44827   -14.65577     0.10474     0.07207    -0.18463
  largest force 10.5 meV/Å
```

The last point's cell, positions and forces are:

```
  volume of cell :      455.59
      direct lattice vectors                 reciprocal lattice vectors
     6.216637810 -0.016523392  0.010745344     0.161023391  0.087696872  0.039547517
    -2.974900147  5.465165368 -0.006306387     0.000453674  0.183246318  0.019313163
    -2.530023237 -1.408666426 13.425079336    -0.000128669  0.000015887  0.074464874

 POSITION                                       TOTAL-FORCE (eV/Angst)
 -----------------------------------------------------------------------------------
     -5.06515      4.07633     13.20407        -0.008071      0.000635      0.006670
     -1.90286      2.15452     13.18807         0.003902      0.003555     -0.001129
      0.95750      3.82824      8.55788         0.004189     -0.004026      0.003002
      4.62572     -0.00516      1.24366        -0.003549      0.005312      0.005358
     -2.90992      4.10015     11.55703        -0.003789      0.000822     -0.000688
      0.90661      0.00370      8.65663         0.005907      0.002877     -0.001557
     -1.92191      1.90071      8.63412        -0.000158     -0.001522      0.001899
      0.05947      2.37085     11.62936        -0.002848      0.003396     -0.002234
      1.59327      1.81629      1.30337        -0.003308      0.001932      0.000788
      1.93304      1.88779      5.71551         0.004185      0.000623     -0.006356
     -1.30561      3.79216      5.33809         0.003474     -0.001353     -0.000301
     -2.85626      0.39416     11.62923         0.000301      0.000865      0.001175
     -1.49963      3.61141      1.12120        -0.001137      0.003517      0.000500
     -1.20296      0.21423      5.45264        -0.002342      0.004962     -0.008873
     -0.99616      0.27845     10.13093         0.002534     -0.007785      0.002401
     -0.95444      3.90648     10.10509         0.006811     -0.003188     -0.000548
      2.10971      1.86773      8.19185        -0.005684      0.004101     -0.000836
      0.79436      3.90260      6.16361        -0.001125     -0.004549     -0.001045
      3.91025      1.92401      4.56150         0.001354     -0.007818     -0.002464
      3.68700      1.84410      2.14535        -0.000644     -0.002355      0.004238
 -----------------------------------------------------------------------------------
    total drift:                               -0.002544      0.007777      0.000802
```

The levels, in eV, are:

```
on the mesh  k = 0.0000 0.0000 0.5000  spin 2  highest filled 2.6771  lowest empty 4.3523
on the mesh  k = -0.2000 0.4000 0.5000  spin 2  highest filled 2.5904  lowest empty 4.2614
```

The gap is 4.2614 − 2.6771 = 1.5843 eV.

Step 2:

```
point 1
DAV:  29    -0.178442112472E+03    0.54989E-06   -0.11141E-06  8632   0.186E-02
   1 F= -.17844211E+03 E0= -.17844211E+03  d E =-.745928E-43  mag=     0.0000
  in kB      -2.46639    -2.56781   -24.05181     0.00658    -0.28096     0.15571
  largest force 60.8 meV/Å
point 2
DAV:  17    -0.178448107474E+03   -0.19408E-06   -0.14374E-06  9208   0.192E-02
   1 F= -.17844811E+03 E0= -.17844811E+03  d E =-.831948E-59  mag=    -0.0000
  in kB      -3.59306    -3.32834   -24.18691    -0.05091    -0.30934     0.01292
  largest force 31.0 meV/Å
point 3
DAV:  14    -0.178450131259E+03    0.42113E-06   -0.14764E-06  9432   0.120E-02
   1 F= -.17845013E+03 E0= -.17845013E+03  d E =-.144965E-59  mag=    -0.0000
  in kB      -3.60082    -3.33888   -24.31713     0.02257    -0.12446    -0.03097
  largest force 27.6 meV/Å
point 4
DAV:  13    -0.178450984225E+03    0.49623E-06   -0.16892E-06  9856   0.115E-02
   1 F= -.17845098E+03 E0= -.17845098E+03  d E =-.129152E-62  mag=    -0.0000
  in kB      -3.22735    -3.13249   -24.36064     0.07116    -0.02562    -0.15258
  largest force 23.8 meV/Å
point 5
DAV:  10    -0.178451037411E+03    0.17157E-07   -0.99203E-06 14464   0.178E-02
   1 F= -.17845104E+03 E0= -.17845104E+03  d E =-.495936E-11  mag=    -0.0000
  in kB      -3.06208    -3.08130   -24.38990     0.03434    -0.09100    -0.15084
  largest force 16.3 meV/Å
point 6
DAV:   8    -0.178451137283E+03    0.33341E-06   -0.96243E-06 13152   0.256E-02
   1 F= -.17845114E+03 E0= -.17845114E+03  d E =-.118426E-10  mag=    -0.0000
  in kB      -3.24903    -3.16412   -24.48022    -0.02622    -0.10533    -0.11250
  largest force 15.8 meV/Å
point 7
DAV:   8    -0.178451228041E+03   -0.71535E-06   -0.54814E-06 11632   0.180E-02
   1 F= -.17845123E+03 E0= -.17845123E+03  d E =-.116573E-60  mag=    -0.0000
  in kB      -3.18676    -3.11625   -24.44234    -0.00771    -0.03051    -0.09306
  largest force 12.3 meV/Å
point 8
DAV:  10    -0.178451225313E+03   -0.48462E-06   -0.34752E-06  9304   0.167E-02
   1 F= -.17845123E+03 E0= -.17845123E+03  d E =-.399398E-58  mag=    -0.0000
  in kB      -3.16080    -3.12168   -24.47335     0.06763    -0.02799    -0.16027
  largest force 12.4 meV/Å
point 9
DAV:   7    -0.178451257735E+03   -0.49851E-06   -0.14949E-06  8248   0.132E-02
   1 F= -.17845126E+03 E0= -.17845126E+03  d E =-.187021E-53  mag=    -0.0000
  in kB      -3.17686    -3.03675   -24.43562     0.07583    -0.01107    -0.09515
  largest force 6.7 meV/Å
```

The last point's cell, positions and forces are:

```
  volume of cell :      460.95
      direct lattice vectors                 reciprocal lattice vectors
     6.160766050 -0.017577974 -0.015885376     0.162666899  0.088034266  0.038100682
    -2.949040507  5.419558827  0.068355412     0.000569723  0.184616677  0.016665785
    -2.566066017 -1.239626930 13.819795918     0.000184162 -0.000811958  0.072321332

 POSITION                                       TOTAL-FORCE (eV/Angst)
 -----------------------------------------------------------------------------------
     -5.10034      4.19071     13.64733         0.000981     -0.005821      0.003106
     -1.93078      2.28142     13.61907         0.000733     -0.000914      0.005650
      0.89676      3.94376      8.91007        -0.002170      0.000888     -0.001597
      4.59705     -0.01982      1.27500        -0.000610     -0.000777      0.000053
     -2.93263      4.24455     11.95699         0.000424     -0.000339      0.000242
      0.83677      0.19372      8.96032        -0.001312      0.000310     -0.000851
     -2.00017      2.06135      8.95417         0.000609      0.001008     -0.000821
      0.00430      2.51405     12.01371        -0.000237      0.000091      0.001132
      1.58274      1.78244      1.35904        -0.000772     -0.000136     -0.000085
      1.90819      1.88645      5.83693        -0.001268      0.000724      0.000941
     -1.24160      3.74690      5.47133        -0.001459      0.000286     -0.001348
     -2.88944      0.56502     11.99457         0.000434      0.000134      0.000385
     -1.47929      3.56995      1.19458         0.000004      0.000836     -0.000213
     -1.21570      0.18915      5.64832         0.001025      0.000893     -0.001059
     -1.05421      0.46088     10.46027         0.001867      0.000096     -0.001535
     -1.00905      4.03470     10.47256         0.001065      0.000323     -0.001358
      2.02209      2.02409      8.18808        -0.000575      0.000589     -0.001159
      0.74677      3.86080      6.59745         0.002175     -0.000266     -0.001538
      3.89410      1.89007      4.66512        -0.001072      0.001604     -0.001060
      3.66706      1.81061      2.22585         0.000157      0.000470      0.001117
 -----------------------------------------------------------------------------------
    total drift:                               -0.007715     -0.015141      0.013463
```

The levels, in eV, are:

```
on the mesh  k = 0.4000 0.2000 0.0000  spin 2  highest filled 2.4882  lowest empty 4.1993
on the mesh  k = -0.2000 0.4000 0.5000  spin 2  highest filled 2.4618  lowest empty 4.1363
```

The gap is 4.1363 − 2.4882 = 1.6481 eV.

Step 3:

```
point 1
DAV:  26    -0.178223812505E+03   -0.65503E-06   -0.16310E-06  9464   0.122E-02
   1 F= -.17822381E+03 E0= -.17822381E+03  d E =-.122940E-52  mag=     0.0000
  in kB      -2.70873    -2.86840   -34.67536     0.09337     0.00709    -0.09336
  largest force 28.8 meV/Å
point 2
DAV:  12    -0.178224606474E+03    0.15413E-06   -0.40847E-06 12096   0.171E-02
   1 F= -.17822461E+03 E0= -.17822461E+03  d E =-.161282E-39  mag=     0.0000
  in kB      -2.79508    -2.74191   -34.53861     0.02349    -0.09252    -0.08146
  largest force 18.7 meV/Å
point 3
DAV:  12    -0.178224686139E+03    0.43005E-06   -0.16297E-06  8168   0.141E-02
   1 F= -.17822469E+03 E0= -.17822469E+03  d E =-.242792E-37  mag=     0.0000
  in kB      -3.29695    -3.10594   -34.71706    -0.04750    -0.15891    -0.02263
  largest force 12.6 meV/Å
point 4
DAV:   8    -0.178224740949E+03   -0.72948E-06   -0.62111E-06 13072   0.223E-02
   1 F= -.17822474E+03 E0= -.17822474E+03  d E =-.937697E-37  mag=     0.0000
  in kB      -3.28479    -3.12828   -34.69670    -0.03556    -0.09603    -0.02136
  largest force 6.1 meV/Å
```

The last point's cell, positions and forces are:

```
  volume of cell :      468.40
      direct lattice vectors                 reciprocal lattice vectors
     6.112278716 -0.022281033  0.000660736     0.163923754  0.088484989  0.036119373
    -2.929909747  5.391972547  0.087852413     0.000674833  0.185578319  0.015298401
    -2.505611964 -1.163224319 14.221099875    -0.000011785 -0.001150542  0.070221863

 POSITION                                       TOTAL-FORCE (eV/Angst)
 -----------------------------------------------------------------------------------
     -2.11546     -1.14101     13.97493        -0.003366      0.000973     -0.002999
     -1.86313      2.32463     14.02315         0.000942      0.005631      0.002126
      0.90519      3.97715      9.18396         0.001059     -0.000736     -0.000411
      4.55535     -0.02725      1.33569        -0.000832      0.001384     -0.003479
     -2.86289      4.30058     12.31496        -0.000583     -0.000692      0.000179
      0.85613      0.26884      9.28574         0.001392     -0.000448      0.000950
     -1.98917      2.11211      9.29235         0.001563      0.000273     -0.000386
      0.05326      2.57742     12.37254         0.000904      0.001135      0.001409
      1.56091      1.76872      1.42078         0.001362      0.001263     -0.000838
      1.93508      1.89108      6.05543         0.002061     -0.001266      0.000546
     -1.15838      3.71482      5.55258         0.001944     -0.001618      0.004060
     -2.82763      0.63803     12.36943        -0.001786      0.000199      0.000120
     -1.47813      3.54403      1.23394        -0.001095     -0.000867     -0.000870
     -1.19617      0.16911      5.77148        -0.002969     -0.002252     -0.000374
     -1.01996      0.53195     10.80470        -0.000666     -0.000696     -0.001168
     -0.96245      4.07664     10.80551        -0.001616     -0.001307     -0.001583
      2.03621      2.06959      8.36624         0.002359     -0.000392      0.002451
      0.70325      3.88162      6.89646         0.001539      0.000004     -0.001968
      3.87354      1.86575      4.79128        -0.001639      0.001374     -0.001526
      3.63329      1.79350      2.32396        -0.000573     -0.001961      0.003761
 -----------------------------------------------------------------------------------
    total drift:                               -0.000312      0.008690     -0.013435
```

The levels, in eV, are:

```
on the mesh  k = 0.4000 0.2000 0.0000  spin 2  highest filled 2.3204  lowest empty 4.0327
on the mesh  k = -0.2000 0.4000 0.5000  spin 2  highest filled 2.3032  lowest empty 3.9671
```

The gap is 3.9671 − 2.3204 = 1.6467 eV.

Step 4:

```
point 1
DAV:  30    -0.177907913943E+03   -0.31769E-06   -0.69116E-07  8512   0.141E-02
   1 F= -.17790791E+03 E0= -.17790791E+03  d E =-.225954E-31  mag=    -0.0000
  in kB      -2.55948    -2.68725   -43.52004     0.21743     0.03722     0.15599
  largest force 33.5 meV/Å
point 2
DAV:  11    -0.177909081869E+03   -0.37213E-06   -0.43708E-06 11616   0.176E-02
   1 F= -.17790908E+03 E0= -.17790908E+03  d E =-.609161E-29  mag=     0.0000
  in kB      -2.99455    -2.92031   -43.59498    -0.01199    -0.16095    -0.07093
  largest force 10.5 meV/Å
point 3
DAV:  10    -0.177909114016E+03    0.79926E-08   -0.17476E-06  8160   0.133E-02
   1 F= -.17790911E+03 E0= -.17790911E+03  d E =-.779069E-27  mag=     0.0000
  in kB      -3.13301    -3.08950   -43.54907    -0.00990    -0.15345    -0.12289
  largest force 18.6 meV/Å
point 4
DAV:   7    -0.177909139258E+03   -0.75464E-06   -0.31422E-06 10304   0.156E-02
   1 F= -.17790914E+03 E0= -.17790914E+03  d E =-.663272E-27  mag=     0.0000
  in kB      -3.05999    -2.95872   -43.43040     0.01695    -0.09778    -0.06735
  largest force 11.5 meV/Å
point 5
DAV:   8    -0.177909201010E+03   -0.80416E-06   -0.20647E-06  8328   0.166E-02
   1 F= -.17790920E+03 E0= -.17790920E+03  d E =-.476398E-27  mag=     0.0000
  in kB      -3.08356    -2.98349   -43.50765     0.04011    -0.16109    -0.00664
  largest force 8.4 meV/Å
point 6
DAV:   7    -0.177909167331E+03   -0.66881E-06   -0.68598E-06 12896   0.173E-02
   1 F= -.17790917E+03 E0= -.17790917E+03  d E =-.130480E-26  mag=     0.0000
  in kB      -3.16124    -3.12096   -43.55624     0.03493    -0.18333    -0.08938
  largest force 5.3 meV/Å
point 7
DAV:   6    -0.177909178164E+03    0.17498E-06   -0.56290E-06 12016   0.197E-02
   1 F= -.17790918E+03 E0= -.17790918E+03  d E =-.261619E-26  mag=     0.0000
  in kB      -2.87652    -2.79459   -43.21511    -0.00829    -0.22213    -0.03959
  largest force 5.4 meV/Å
```

The last point's cell, positions and forces are:

```
  volume of cell :      476.37
      direct lattice vectors                 reciprocal lattice vectors
     6.060725804 -0.025174536  0.049293411     0.165094265  0.088780071  0.033349816
    -2.907135930  5.371710686  0.091473101     0.000659841  0.186279045  0.014005335
    -2.367054622 -1.090972271 14.622081808    -0.000560687 -0.001464620  0.068189672

 POSITION                                       TOTAL-FORCE (eV/Angst)
 -----------------------------------------------------------------------------------
     -1.98963     -1.06358     14.38216         0.002463     -0.001242     -0.004558
     -1.72161      2.37986     14.45335        -0.000636     -0.001317     -0.005213
      0.93803      4.03491      9.40466         0.001311      0.000928      0.000939
      4.50724     -0.02174      1.41448        -0.000079      0.001086     -0.000341
     -2.71057      4.37533     12.67616        -0.000820     -0.000026     -0.000093
      0.90565      0.34338      9.62597        -0.000372      0.001850      0.000843
     -1.95192      2.15943      9.67562         0.000265      0.001477     -0.000814
      0.18296      2.66148     12.70608         0.000214     -0.000829     -0.000094
      1.53611      1.77209      1.51162         0.000261     -0.001192      0.002163
      2.01944      1.85898      6.32968         0.000046     -0.000230      0.000383
     -1.03520      3.65609      5.63285         0.001001      0.000181      0.001018
     -2.68751      0.72185     12.79855        -0.000321     -0.000509     -0.000854
     -1.47886      3.53741      1.27071        -0.000925     -0.000311      0.000565
     -1.12872      0.11408      5.80821         0.001529      0.000459      0.000033
     -0.92532      0.61993     11.19258        -0.000557     -0.000384      0.000432
     -0.85946      4.12407     11.11479        -0.000004      0.002310      0.003173
      2.08521      2.13146      8.62642        -0.001183     -0.000378      0.000561
      0.73609      3.87661      7.11806        -0.002093     -0.000556      0.000646
      3.87840      1.83684      4.93339         0.001883     -0.000320      0.003749
      3.59588      1.78917      2.44332        -0.001980     -0.000995     -0.002536
 -----------------------------------------------------------------------------------
    total drift:                                0.001146     -0.000206     -0.011733
```

The levels, in eV, are:

```
on the mesh  k = 0.2000 0.4000 0.5000  spin 2  highest filled 2.1414  lowest empty 3.8277
on the mesh  k = -0.2000 0.4000 0.5000  spin 2  highest filled 2.1285  lowest empty 3.7927
```

The gap is 3.7927 − 2.1414 = 1.6513 eV.

Step 5:

```
point 1
DAV:  28    -0.177460796613E+03   -0.23871E-06   -0.40502E-06 11672   0.161E-02
   1 F= -.17746080E+03 E0= -.17746080E+03  d E =-.296265E-21  mag=    -0.0000
  in kB      -9.80409    -9.07090   -62.55421     1.00567     1.50282     0.51890
  largest force 283.9 meV/Å
point 2
DAV:  15    -0.177518135586E+03   -0.37950E-06   -0.20500E-06  9256   0.206E-02
   1 F= -.17751814E+03 E0= -.17751814E+03  d E =-.229268E-22  mag=    -0.0000
  in kB      -2.71785    -2.44628   -48.52763    -0.31545     0.36760     0.58024
  largest force 128.6 meV/Å
point 3
DAV:  16    -0.177536093290E+03    0.58910E-07   -0.16506E-06  8664   0.182E-02
   1 F= -.17753609E+03 E0= -.17753609E+03  d E =-.160259E-15  mag=    -0.0000
  in kB      -1.57850    -1.86891   -47.37337    -0.33696    -0.34246     0.09773
  largest force 88.7 meV/Å
point 4
DAV:  16    -0.177556841414E+03   -0.52727E-06   -0.83652E-06 14520   0.247E-02
   1 F= -.17755684E+03 E0= -.17755684E+03  d E =-.976870E-13  mag=     0.0000
  in kB      -3.37804    -3.47132   -44.05310     0.39112    -0.14569    -0.13561
  largest force 123.1 meV/Å
point 5
DAV:  13    -0.177579931927E+03   -0.36616E-06   -0.45287E-06 12552   0.162E-02
   1 F= -.17757993E+03 E0= -.17757993E+03  d E =-.427417E-13  mag=     0.0000
  in kB      -5.29509    -5.04052   -42.13067     0.64745     0.16184    -0.33384
  largest force 129.1 meV/Å
point 6
DAV:  16    -0.177601835805E+03    0.67372E-06   -0.47265E-07  7608   0.111E-02
   1 F= -.17760184E+03 E0= -.17760184E+03  d E =-.529376E-15  mag=    -0.0000
  in kB      -4.95586    -4.32367   -39.20012    -0.08099     0.13313    -0.53525
  largest force 118.6 meV/Å
point 7
DAV:  15    -0.177622462583E+03    0.19912E-06   -0.20642E-06  9000   0.166E-02
   1 F= -.17762246E+03 E0= -.17762246E+03  d E =-.739185E-16  mag=    -0.0000
  in kB      -3.40654    -2.84863   -35.27932    -0.54896     0.13416    -0.53691
  largest force 129.0 meV/Å
point 8
DAV:  15    -0.177655117217E+03    0.95482E-06   -0.22766E-06  9640   0.212E-02
   1 F= -.17765512E+03 E0= -.17765512E+03  d E =-.152005E-12  mag=    -0.0000
  in kB      -1.28047    -1.25338   -29.82247    -1.21345    -0.53020    -0.65704
  largest force 117.9 meV/Å
point 9
DAV:  16    -0.177682274949E+03   -0.10635E-06   -0.81512E-06 14296   0.184E-02
   1 F= -.17768227E+03 E0= -.17768227E+03  d E =-.146699E-18  mag=     0.0000
  in kB      -1.77044    -1.90346   -27.64332    -0.26674     0.11843    -0.27239
  largest force 130.2 meV/Å
point 10
DAV:  16    -0.177716967647E+03   -0.76707E-06   -0.97820E-06 13992   0.171E-02
   1 F= -.17771697E+03 E0= -.17771697E+03  d E =-.653097E-74  mag=     0.0000
  in kB      -2.66505    -2.96331   -25.97573     0.72285     0.73445    -0.75994
  largest force 96.1 meV/Å
point 11
DAV:  13    -0.177750746723E+03   -0.43529E-06   -0.87897E-06 15496   0.182E-02
   1 F= -.17775075E+03 E0= -.17775075E+03  d E =-.109167E-16  mag=    -0.0000
  in kB      -3.55762    -2.85393   -23.64815    -0.02714     0.55706    -0.34048
  largest force 72.1 meV/Å
point 12
DAV:  17    -0.177788299773E+03    0.34880E-06   -0.27311E-06 10168   0.207E-02
   1 F= -.17778830E+03 E0= -.17778830E+03  d E =-.283258E-62  mag=     0.0000
  in kB      -6.01852    -3.71002   -22.06121    -0.57994     0.22475     0.25295
  largest force 174.0 meV/Å
point 13
DAV:  24    -0.177788327109E+03    0.42991E-06   -0.85067E-06 13176   0.183E-02
   1 F= -.17778833E+03 E0= -.17778833E+03  d E =-.322204E-14  mag=     0.0000
  in kB      -5.96058    -3.64406   -21.99343    -0.57663     0.22000     0.25124
  largest force 173.6 meV/Å
point 14
DAV:  17    -0.177826093730E+03    0.23233E-06   -0.14070E-06  8800   0.159E-02
   1 F= -.17782609E+03 E0= -.17782609E+03  d E =-.136114E-11  mag=     0.0000
  in kB      -3.60486    -3.24728   -21.53714     0.05755     0.27097    -0.25122
  largest force 48.0 meV/Å
point 15
DAV:  17    -0.177845103422E+03   -0.20768E-06   -0.47952E-06 11144   0.199E-02
   1 F= -.17784510E+03 E0= -.17784510E+03  d E =-.194716E-11  mag=     0.0000
  in kB      -2.62254    -3.33999   -20.09289     0.15386     0.03607    -0.49553
  largest force 69.9 meV/Å
point 16
DAV:  14    -0.177858932024E+03    0.80997E-06   -0.11337E-06  9008   0.180E-02
   1 F= -.17785893E+03 E0= -.17785893E+03  d E =-.553484E-13  mag=    -0.0000
  in kB      -2.89880    -3.75449   -20.15034     0.15719    -0.00050    -0.49805
  largest force 84.1 meV/Å
point 17
DAV:  14    -0.177871301789E+03    0.45251E-06   -0.16442E-06  9224   0.184E-02
   1 F= -.17787130E+03 E0= -.17787130E+03  d E =-.764413E-15  mag=    -0.0000
  in kB      -3.08046    -3.20057   -19.44875    -0.04868    -0.36868    -0.03831
  largest force 74.6 meV/Å
point 18
DAV:  14    -0.177886574851E+03    0.31444E-06   -0.82081E-06 15616   0.164E-02
   1 F= -.17788657E+03 E0= -.17788657E+03  d E =-.416748E-12  mag=     0.0000
  in kB      -2.92381    -2.97172   -18.55635    -0.05113    -0.58715     0.06231
  largest force 83.0 meV/Å
point 19
DAV:  15    -0.177906099228E+03    0.85190E-06   -0.54931E-06 13192   0.202E-02
   1 F= -.17790610E+03 E0= -.17790610E+03  d E =-.191706E-53  mag=    -0.0000
  in kB      -2.58649    -3.14231   -17.47432    -0.07755    -0.38589    -0.40459
  largest force 78.4 meV/Å
```

The last point's cell, positions and forces are:

```
  volume of cell :      476.06
      direct lattice vectors                 reciprocal lattice vectors
     5.937873472 -0.107652369  0.239309132     0.169226731  0.090111289  0.020282460
    -2.930764492  5.409663729  0.418683160     0.003417283  0.186765767 -0.000775631
    -1.836634362  0.095483282 14.899746034    -0.002814025 -0.006695425  0.066811271

 POSITION                                       TOTAL-FORCE (eV/Angst)
 -----------------------------------------------------------------------------------
      0.44678      0.39456      0.97877        -0.003706      0.002196      0.009645
     -1.18154      3.48266     14.78544        -0.062587      0.010853      0.046011
      0.67086      4.53906      9.19859        -0.001242      0.001349     -0.069291
      4.22409      0.14215      2.13221         0.001285      0.006992     -0.004382
     -1.82962      5.25458     13.23446         0.029948     -0.028619      0.010515
      0.65506      0.77707      9.72171        -0.000123      0.016186     -0.038533
     -2.07657      2.53958     10.48484         0.031676     -0.014781     -0.026995
      0.87817      3.49224     12.47743         0.023647      0.025726      0.027285
      1.35711      2.15804      2.24728         0.001622     -0.004656      0.000397
      2.44689      2.49806      6.84983        -0.008392     -0.007107      0.003122
     -0.68727      4.46894      5.44887        -0.014948      0.004974     -0.013616
     -1.80644      1.45130     13.77997         0.006988      0.000872      0.013679
     -1.58981      3.68242      1.14319        -0.010419     -0.031093      0.017329
     -0.55567      0.95090      5.81629         0.023164     -0.006896      0.004739
     -0.59360      1.17103     11.75971         0.004792     -0.004109     -0.030241
     -0.66739      4.73651     11.17470        -0.010710      0.008822     -0.009791
      1.69196      2.80579     10.19412        -0.012858     -0.002035      0.046979
      1.19473      4.37359      6.68346         0.002399      0.004755      0.044481
     -1.86949      2.58827      5.06565        -0.001191      0.021816      0.002456
      3.52605      2.11107      2.96208         0.000658     -0.005244     -0.033786
 -----------------------------------------------------------------------------------
    total drift:                                0.000667     -0.010620      0.003550
```

The levels, in eV, are:

```
on the mesh  k = 0.0000 0.4000 0.5000  spin 2  highest filled 2.2981  lowest empty 4.1156
on the mesh  k = -0.4000 0.2000 0.0000  spin 1  highest filled 2.1433  lowest empty 3.8999
```

The gap is 3.8999 − 2.2981 = 1.6018 eV.

The table follows the longest of each kind of bond that the unstrained crystal has, which are the contacts within 1.2 times an atom's nearest distance and under 1 Å longer than the sum of the covalent radii, or else under 1.1 times that sum, counting only a cation's distances to anions. Together, the steps are:

| strain (%) | stress (GPa) | energy (meV/atom) | volume (Å³/atom) | space group | gap on the mesh (eV) | cell's moment (μB) | largest atom's moment (μB) | longest Cr–Cl (Å) | longest Cu–Cl (Å) | longest Ga–Cl (Å) | longest Li–Cl (Å) |
| --- | --- | --- | --- | --- | --- | --- | --- | --- | --- | --- | --- |
| 0.00 | -0.006 | 0.00 | 22.421 | P1 | 1.583 | 0.00 | 3.45 | 2.796 | 2.534 | 2.281 | 2.712 |
| 2.96 | 1.140 | 2.34 | 22.780 | P1 | 1.584 | 0.00 | 3.46 | 2.807 | 2.483 | 2.290 | 2.731 |
| 6.02 | 2.122 | 9.12 | 23.048 | P1 | 1.648 | 0.00 | 3.46 | 2.826 | 2.414 | 2.306 | 2.760 |
| 9.21 | 3.153 | 20.44 | 23.420 | P1 | 1.647 | 0.00 | 3.46 | 2.865 | 2.487 | 2.314 | 2.797 |
| 12.49 | 4.010 | 36.22 | 23.818 | P1 | 1.651 | 0.00 | 3.45 | 3.019 | 2.518 | 2.325 | 2.849 |
| 16.08 | 1.436 | 36.38 | 23.803 | P1 | 1.602 | 0.00 | 3.43 | 4.267 | 3.442 | 2.305 | 4.724 |

At step 5 the atoms were still moving when the relaxation stopped, with a force of 78 meV/Å, so that row is no relaxed state. In the relaxed steps the other five stresses stay within 0.033 GPa of the unstrained cell's. The first step's rise in stress over its strain is 38.7 GPa, where the elastic tensor, calculated separately, gives 39.4 for a very small one. The work of a step is the mean of stress times volume at its two ends, times its logarithmic strain, summed over the components. Up to step 4 that comes to 36.1 meV per atom, against a rise in energy of 36.2.

The stress was at its highest in the last relaxed step, and the next step did not settle, so that stress, 4.01 GPa at a strain of 12.5%, is only a lower bound on this path's strength.

### The pull along [0 1 0]

In Cartesian axes the pull is along (-0.48, 0.88, 0.00). Each step adds a strain of 3% to the last cell.

Step 1:

```
point 1
DAV:  29    -0.178588535247E+03   -0.28532E-06   -0.51308E-07  8480   0.124E-02
   1 F= -.17858854E+03 E0= -.17858854E+03  d E =-.216950E-32  mag=    -0.0000
  in kB      -4.95971   -10.96148    -2.97132     4.70998     0.31071    -0.09517
  largest force 27.2 meV/Å
point 2
DAV:  12    -0.178589467808E+03   -0.60170E-06   -0.75934E-06 11720   0.282E-02
   1 F= -.17858947E+03 E0= -.17858947E+03  d E =-.567216E-40  mag=    -0.0000
  in kB      -5.58552   -11.29114    -3.12802     4.37630    -0.31696     0.05999
  largest force 14.0 meV/Å
point 3
DAV:   9    -0.178589734595E+03    0.26668E-06   -0.63757E-06 11352   0.215E-02
   1 F= -.17858973E+03 E0= -.17858973E+03  d E =-.679971E-33  mag=     0.0000
  in kB      -5.59501   -11.34460    -3.20656     4.41120    -0.14537    -0.06020
  largest force 5.3 meV/Å
```

The last point's cell, positions and forces are:

```
  volume of cell :      454.82
      direct lattice vectors                 reciprocal lattice vectors
     6.233513974 -0.098874575  0.006413289     0.161762154  0.087079814  0.041060724
    -3.054748006  5.675480080 -0.001878467     0.002798300  0.177709284  0.019909952
    -2.530210495 -1.412565704 12.963684106    -0.000079620 -0.000017329  0.077121138

 POSITION                                       TOTAL-FORCE (eV/Angst)
 -----------------------------------------------------------------------------------
     -5.15286      4.25961     12.76877        -0.000615     -0.005282      0.000050
     -1.95134      2.21108     12.77537        -0.001146     -0.004083      0.000966
      0.91523      3.93624      8.25228         0.001480      0.000374     -0.003561
      4.60230     -0.05636      1.21055         0.000535      0.000231     -0.002308
     -3.01678      4.27437     11.15923        -0.001558      0.003374      0.000075
      0.93260      0.02398      8.33505        -0.000648      0.001386      0.000795
     -1.95599      1.97599      8.32934        -0.000253      0.000998      0.000604
     -0.03727      2.47722     11.23746        -0.002369      0.001516      0.001352
      1.55617      1.82330      1.28004         0.001004      0.000285     -0.000060
      1.90309      1.96602      5.50109         0.001162     -0.000262     -0.000501
     -1.34576      3.91998      5.18335        -0.000302     -0.000964     -0.002392
     -2.87957      0.40476     11.23985         0.001039      0.000291      0.001223
     -1.56712      3.71569      1.05622         0.000354      0.000411     -0.000594
     -1.18988      0.29202      5.28324         0.001714     -0.001367     -0.000117
     -1.00403      0.29411      9.76531        -0.000109      0.002483     -0.000794
     -1.04050      4.05366      9.73895        -0.002329      0.002070     -0.000902
      2.06145      1.97566      8.04809         0.000851     -0.001305      0.002272
      0.82489      4.00528      5.78137        -0.000180      0.000909      0.001516
      3.92170      1.93820      4.43635        -0.000639     -0.000140      0.002569
      3.67666      1.82876      2.05004         0.002009     -0.000925     -0.000192
 -----------------------------------------------------------------------------------
    total drift:                               -0.000047      0.008930      0.004039
```

The levels, in eV, are:

```
on the mesh  k = 0.0000 0.0000 0.5000  spin 2  highest filled 2.7218  lowest empty 4.3701
on the mesh  k = -0.2000 0.4000 0.5000  spin 2  highest filled 2.6237  lowest empty 4.2826
```

The gap is 4.2826 − 2.7218 = 1.5608 eV.

Step 2:

```
point 1
DAV:  31    -0.178460478822E+03    0.99348E-06   -0.63587E-07  8424   0.124E-02
   1 F= -.17846048E+03 E0= -.17846048E+03  d E =-.240944E-32  mag=     0.0000
  in kB      -6.94457   -17.33705    -2.76636     8.34075     0.20203    -0.09094
  largest force 23.6 meV/Å
point 2
DAV:  14    -0.178462318993E+03   -0.55764E-06   -0.55568E-06 12280   0.202E-02
   1 F= -.17846232E+03 E0= -.17846232E+03  d E =-.359060E-31  mag=     0.0000
  in kB      -7.56199   -17.97232    -3.10890     7.91706    -0.41638    -0.04101
  largest force 18.3 meV/Å
point 3
DAV:  12    -0.178463028348E+03    0.92098E-06   -0.35713E-06 10912   0.170E-02
   1 F= -.17846303E+03 E0= -.17846303E+03  d E =-.213429E-26  mag=     0.0000
  in kB      -7.80528   -18.08249    -3.34751     8.02357    -0.22504     0.03169
  largest force 10.6 meV/Å
point 4
DAV:  16    -0.178462731058E+03    0.41860E-06   -0.85242E-07  7296   0.129E-02
   1 F= -.17846273E+03 E0= -.17846273E+03  d E =-.104463E-26  mag=     0.0000
  in kB      -7.62406   -18.00791    -3.26875     8.06180    -0.07796    -0.10359
  largest force 18.3 meV/Å
point 5
DAV:  10    -0.178462996785E+03    0.46149E-06   -0.12511E-06  7688   0.158E-02
   1 F= -.17846300E+03 E0= -.17846300E+03  d E =-.155278E-24  mag=     0.0000
  in kB      -7.56782   -17.96622    -3.13907     8.08914    -0.08050    -0.01570
  largest force 10.7 meV/Å
point 6
DAV:  11    -0.178462970318E+03    0.22118E-06   -0.25798E-06 10088   0.129E-02
   1 F= -.17846297E+03 E0= -.17846297E+03  d E =-.305571E-24  mag=     0.0000
  in kB      -7.46262   -17.95687    -3.02017     8.15763    -0.11980     0.05849
  largest force 12.3 meV/Å
point 7
DAV:  11    -0.178463095333E+03    0.53755E-06   -0.79573E-06 13984   0.184E-02
   1 F= -.17846310E+03 E0= -.17846310E+03  d E =-.114666E-23  mag=     0.0000
  in kB      -7.49384   -18.06235    -3.07843     8.12658    -0.08031    -0.06419
  largest force 4.9 meV/Å
point 8
DAV:   8    -0.178463176831E+03   -0.25434E-06   -0.38960E-06 10096   0.196E-02
   1 F= -.17846318E+03 E0= -.17846318E+03  d E =-.178360E-23  mag=     0.0000
  in kB      -7.52952   -18.06789    -3.09743     8.07238    -0.07712     0.06012
  largest force 8.5 meV/Å
```

The last point's cell, positions and forces are:

```
  volume of cell :      462.03
      direct lattice vectors                 reciprocal lattice vectors
     6.215980550 -0.185850730  0.028647067     0.163291213  0.087058208  0.040661424
    -3.121542830  5.859388146 -0.009525469     0.005093115  0.173411949  0.019898451
    -2.457444558 -1.405549647 12.878145659    -0.000359469 -0.000065392  0.077575199

 POSITION                                       TOTAL-FORCE (eV/Angst)
 -----------------------------------------------------------------------------------
     -5.16053      4.43116     12.67124         0.003088      0.002046     -0.000296
     -1.92399      2.21132     12.73241        -0.007755     -0.000405      0.003383
      0.91327      4.01666      8.21048         0.000317     -0.002941     -0.000410
      4.54888     -0.10834      1.21963         0.000478      0.002416     -0.001603
     -3.04848      4.47324     11.06799         0.003221     -0.001004     -0.002870
      0.99982      0.03582      8.28578         0.000595     -0.001303     -0.000595
     -1.93123      2.04477      8.29089         0.000827      0.002722      0.000128
     -0.08499      2.59498     11.17490         0.002377      0.001994      0.000961
      1.51097      1.80321      1.30143         0.002129      0.001176     -0.000425
      1.89091      2.05356      5.49137        -0.003076     -0.001236     -0.002198
     -1.33632      4.01761      5.12192        -0.004092     -0.004000      0.000569
     -2.82668      0.42473     11.16705         0.001774      0.002969     -0.000859
     -1.63263      3.78112      1.00132         0.000234      0.000869      0.002534
     -1.18605      0.36827      5.25802        -0.002780     -0.001942      0.001185
     -0.95352      0.32977      9.69335         0.000423     -0.000573      0.000418
     -1.07257      4.18901      9.66606        -0.001450     -0.001655     -0.000567
      2.06258      2.04890      8.03845         0.000174     -0.000301      0.001972
      0.83396      4.11411      5.74729        -0.000284     -0.000253     -0.000655
      3.91040      1.93454      4.43087         0.003122      0.003211      0.004489
      3.64513      1.79368      2.04797         0.000680     -0.001791     -0.005162
 -----------------------------------------------------------------------------------
    total drift:                                0.002980     -0.000268      0.000222
```

The levels, in eV, are:

```
on the mesh  k = 0.0000 0.0000 0.5000  spin 2  highest filled 2.5644  lowest empty 4.1974
on the mesh  k = -0.2000 0.4000 0.5000  spin 2  highest filled 2.4661  lowest empty 4.1162
```

The gap is 4.1162 − 2.5644 = 1.5518 eV.

Step 3:

```
point 1
DAV:  27    -0.178254893698E+03   -0.52616E-06   -0.25670E-06 10336   0.949E-03
   1 F= -.17825489E+03 E0= -.17825489E+03  d E =-.165297E-43  mag=    -0.0000
  in kB      -8.27916   -22.19619    -2.54791    11.06164     0.22387     0.12091
  largest force 41.5 meV/Å
point 2
DAV:  16    -0.178261835994E+03   -0.13355E-06   -0.77565E-07  8840   0.112E-02
   1 F= -.17826184E+03 E0= -.17826184E+03  d E =-.148418E-21  mag=    -0.0000
  in kB      -9.49085   -23.13196    -3.13750    10.63914    -0.45624    -0.17934
  largest force 37.7 meV/Å
point 3
DAV:  16    -0.178264372262E+03    0.24984E-06   -0.20612E-06  9784   0.111E-02
   1 F= -.17826437E+03 E0= -.17826437E+03  d E =-.306500E-20  mag=     0.0000
  in kB     -10.10365   -23.82601    -3.44986    10.70143    -0.45423    -0.35139
  largest force 65.4 meV/Å
point 4
DAV:  12    -0.178265895036E+03    0.98877E-07   -0.19635E-06  9232   0.175E-02
   1 F= -.17826590E+03 E0= -.17826590E+03  d E =-.234214E-22  mag=     0.0000
  in kB      -8.91291   -23.25080    -3.37452    10.90896    -0.12362    -0.12681
  largest force 30.4 meV/Å
point 5
DAV:  11    -0.178266351290E+03   -0.61841E-06   -0.94925E-06 13944   0.247E-02
   1 F= -.17826635E+03 E0= -.17826635E+03  d E =-.131548E-21  mag=     0.0000
  in kB      -9.05647   -23.22784    -3.03615    10.94832    -0.07414    -0.00239
  largest force 12.5 meV/Å
point 6
DAV:  12    -0.178266378377E+03    0.28191E-07   -0.76155E-06 12848   0.151E-02
   1 F= -.17826638E+03 E0= -.17826638E+03  d E =-.219943E-20  mag=     0.0000
  in kB      -9.25113   -23.47657    -2.99842    11.08159    -0.05203    -0.01248
  largest force 14.8 meV/Å
point 7
DAV:   7    -0.178266487470E+03   -0.11588E-06   -0.38800E-06 11176   0.225E-02
   1 F= -.17826649E+03 E0= -.17826649E+03  d E =-.169962E-19  mag=     0.0000
  in kB      -9.28722   -23.59124    -3.23174    11.10899    -0.00639    -0.02828
  largest force 10.4 meV/Å
point 8
DAV:  11    -0.178266395438E+03    0.26169E-06   -0.18800E-06  8680   0.130E-02
   1 F= -.17826640E+03 E0= -.17826640E+03  d E =-.426218E-18  mag=     0.0000
  in kB      -8.82675   -23.24795    -2.98684    10.99119    -0.12146    -0.07236
  largest force 7.9 meV/Å
```

The last point's cell, positions and forces are:

```
  volume of cell :      469.66
      direct lattice vectors                 reciprocal lattice vectors
     6.192706548 -0.266824623  0.059848239     0.164825739  0.086544340  0.039679190
    -3.178992364  6.055208805 -0.001620187     0.007089986  0.168874481  0.019276554
    -2.363560207 -1.360101444 12.784651985    -0.000770693 -0.000383735  0.078035484

 POSITION                                       TOTAL-FORCE (eV/Angst)
 -----------------------------------------------------------------------------------
     -5.14228      4.64821     12.58927         0.002534      0.004652      0.000866
     -1.88426      2.21908     12.68459         0.007265      0.001699     -0.000991
      0.93123      4.14156      8.19128         0.001236     -0.001265     -0.003054
      4.48127     -0.15805      1.24299        -0.001058     -0.000316      0.001963
     -3.05437      4.72814     10.98931        -0.000760     -0.001321      0.001365
      1.08470      0.08330      8.23097        -0.000491      0.002680     -0.001257
     -1.88724      2.16308      8.26176        -0.001273      0.002407     -0.000913
     -0.11830      2.76181     11.13298        -0.000904     -0.000824      0.001995
      1.45944      1.77172      1.34177        -0.001216     -0.000718      0.002286
      1.89790      2.19452      5.49702        -0.000032      0.000977      0.000812
     -1.28954      4.13891      5.03171        -0.004108      0.006569     -0.001420
     -2.75187      0.47192     11.08788        -0.002251      0.002019      0.001831
     -1.69472      3.83358      0.94404        -0.001661     -0.001626     -0.000487
     -1.17268      0.47895      5.25754         0.002362     -0.000997      0.000080
     -0.88372      0.40563      9.61525         0.000989     -0.005278     -0.000175
     -1.08365      4.37035      9.60883        -0.001367     -0.001820      0.000764
      2.07921      2.15781      8.02065         0.000640     -0.000987     -0.000519
      0.85333      4.27931      5.75145         0.005361     -0.000796      0.000988
      3.91108      1.96267      4.43468        -0.003656     -0.005641     -0.004045
      3.60913      1.75755      2.05966        -0.001609      0.000584     -0.000090
 -----------------------------------------------------------------------------------
    total drift:                                0.014740      0.002611     -0.006733
```

The levels, in eV, are:

```
on the mesh  k = 0.0000 0.0000 0.5000  spin 2  highest filled 2.3834  lowest empty 4.0133
on the mesh  k = -0.2000 0.4000 0.5000  spin 2  highest filled 2.2886  lowest empty 3.9420
```

The gap is 3.9420 − 2.3834 = 1.5586 eV.

Step 4:

```
point 1
DAV:  31    -0.177934306305E+03    0.89930E-06   -0.97093E-07  8488   0.169E-02
   1 F= -.17793431E+03 E0= -.17793431E+03  d E =-.579803E-23  mag=    -0.0000
  in kB     -21.41853   -41.38118   -10.28502    17.73848     0.52670     0.43105
  largest force 428.8 meV/Å
point 2
DAV:  16    -0.178000664171E+03    0.86877E-06   -0.21705E-06  9432   0.176E-02
   1 F= -.17800066E+03 E0= -.17800066E+03  d E =-.291211E-24  mag=     0.0000
  in kB      -8.78216   -24.49166    -1.46637    11.04285    -1.24632     0.24034
  largest force 175.1 meV/Å
point 3
DAV:  15    -0.178004294222E+03    0.25291E-06   -0.80813E-06 10904   0.254E-02
   1 F= -.17800429E+03 E0= -.17800429E+03  d E =-.376314E-71  mag=     0.0000
  in kB      -9.11289   -26.24546    -2.13744    14.04874     0.88284    -0.04011
  largest force 151.4 meV/Å
point 4
DAV:  13    -0.178012443115E+03   -0.82318E-06   -0.32001E-06 10448   0.195E-02
   1 F= -.17801244E+03 E0= -.17801244E+03  d E =-.400868E-20  mag=    -0.0000
  in kB     -10.46575   -28.28759    -3.47682    13.38102    -0.13031    -0.11246
  largest force 56.8 meV/Å
point 5
DAV:  12    -0.178013174022E+03   -0.33670E-06   -0.16103E-06  8880   0.146E-02
   1 F= -.17801317E+03 E0= -.17801317E+03  d E =-.104465E-19  mag=     0.0000
  in kB     -10.12706   -27.17384    -3.04784    12.87809    -0.15851     0.09112
  largest force 23.7 meV/Å
point 6
DAV:  11    -0.178013450341E+03    0.45458E-06   -0.94794E-07  7472   0.136E-02
   1 F= -.17801345E+03 E0= -.17801345E+03  d E =-.817202E-18  mag=    -0.0000
  in kB     -10.01962   -26.96959    -2.91679    12.92665    -0.18210     0.04604
  largest force 18.3 meV/Å
point 7
DAV:  13    -0.178012734777E+03    0.14018E-06   -0.11375E-06  8016   0.156E-02
   1 F= -.17801273E+03 E0= -.17801273E+03  d E =-.219914E-15  mag=    -0.0000
  in kB      -9.86208   -26.68082    -2.80674    12.96005    -0.17143    -0.04100
  largest force 22.1 meV/Å
point 8
DAV:  10    -0.178013179739E+03    0.31231E-06   -0.43464E-06 11064   0.156E-02
   1 F= -.17801318E+03 E0= -.17801318E+03  d E =-.835235E-17  mag=    -0.0000
  in kB      -9.92903   -26.96066    -2.96295    12.98121    -0.14428     0.01573
  largest force 24.0 meV/Å
point 9
DAV:  14    -0.178004685698E+03    0.70698E-06   -0.82981E-06 14296   0.327E-02
   1 F= -.17800469E+03 E0= -.17800469E+03  d E =-.506522E-23  mag=     0.0000
  in kB     -10.74431   -29.04621    -3.84778    13.13386    -0.31326     0.08457
  largest force 98.5 meV/Å
point 10
DAV:  15    -0.178013466439E+03    0.97286E-06   -0.15977E-06  8864   0.132E-02
   1 F= -.17801347E+03 E0= -.17801347E+03  d E =-.258902E-17  mag=    -0.0000
  in kB      -9.99837   -27.16831    -3.07739    12.97117    -0.17499     0.04613
  largest force 18.8 meV/Å
```

The last point's cell, positions and forces are:

```
  volume of cell :      478.38
      direct lattice vectors                 reciprocal lattice vectors
     6.161872651 -0.336964393  0.089919693     0.166396684  0.085357162  0.038335855
    -3.221309907  6.266658977  0.028982364     0.008702912  0.163964774  0.018061158
    -2.269484733 -1.278086232 12.696431167    -0.001198334 -0.000978809  0.078449557

 POSITION                                       TOTAL-FORCE (eV/Angst)
 -----------------------------------------------------------------------------------
     -5.12981      4.92495     12.54825         0.004166      0.006265      0.004809
     -1.83600      2.22808     12.61901        -0.016137     -0.004378      0.008526
      0.96508      4.30153      8.20081         0.001542      0.000632     -0.002775
      4.41416     -0.16450      1.29023         0.000768     -0.003021     -0.001282
     -3.03981      5.02791     10.93991         0.001430     -0.001125     -0.000443
      1.17688      0.15680      8.17526        -0.000494      0.002040     -0.000702
     -1.82197      2.31771      8.24919         0.002989      0.006570      0.002518
     -0.14516      2.98499     11.13195        -0.000642     -0.001253     -0.000748
      1.41405      1.75900      1.38832         0.000189     -0.000748     -0.002120
      1.89619      2.38289      5.51619         0.000816      0.000829      0.001081
     -1.24179      4.28722      4.95560        -0.004840      0.000611     -0.004685
     -2.66829      0.54663     11.00617         0.000019     -0.002805     -0.000827
     -1.72594      3.89787      0.89399         0.000673     -0.001797      0.000460
     -1.18231      0.61335      5.27561        -0.000447      0.002767     -0.001197
     -0.80754      0.49998      9.53310         0.001251     -0.000852     -0.002050
     -1.07911      4.59266      9.57927        -0.001059     -0.002109     -0.000944
      2.11476      2.28763      7.98578        -0.000505     -0.000779     -0.001071
      0.84736      4.50209      5.80174         0.007895     -0.001296      0.002213
      3.89640      2.03275      4.44980        -0.000225     -0.006149      0.000538
      3.57698      1.76261      2.08360         0.002611      0.006599     -0.001302
 -----------------------------------------------------------------------------------
    total drift:                               -0.010330      0.003197      0.007989
```

The levels, in eV, are:

```
on the mesh  k = 0.0000 0.0000 0.5000  spin 2  highest filled 2.1621  lowest empty 3.8000
on the mesh  k = -0.2000 0.4000 0.5000  spin 2  highest filled 2.0838  lowest empty 3.7407
```

The gap is 3.7407 − 2.1621 = 1.5786 eV.

Step 5:

```
point 1
DAV:  26    -0.177729416477E+03   -0.64410E-06   -0.13104E-06  8656   0.171E-02
   1 F= -.17772942E+03 E0= -.17772942E+03  d E =-.167388E-15  mag=    -0.0000
  in kB      -9.19439   -26.79534    -3.01747    12.90259    -0.10658    -0.08815
  largest force 49.3 meV/Å
point 2
DAV:  20    -0.177733983043E+03    0.23050E-06   -0.51269E-07  7992   0.105E-02
   1 F= -.17773398E+03 E0= -.17773398E+03  d E =-.182367E-11  mag=     0.0000
  in kB     -10.43835   -27.41402    -3.06650    13.42427    -0.12350    -0.06920
  largest force 30.7 meV/Å
point 3
DAV:  12    -0.177735348712E+03    0.67048E-06   -0.26517E-06  9768   0.170E-02
   1 F= -.17773535E+03 E0= -.17773535E+03  d E =-.322026E-11  mag=     0.0000
  in kB     -10.19505   -26.93989    -2.81942    13.10205    -0.10038    -0.00731
  largest force 14.7 meV/Å
point 4
DAV:  14    -0.177735673301E+03    0.50274E-06   -0.12098E-06  9304   0.160E-02
   1 F= -.17773567E+03 E0= -.17773567E+03  d E =-.693076E-11  mag=    -0.0000
  in kB     -10.00199   -26.46183    -2.82435    12.72989    -0.13984    -0.07661
  largest force 24.5 meV/Å
point 5
DAV:  12    -0.177736531994E+03    0.31040E-06   -0.80875E-07  7424   0.119E-02
   1 F= -.17773653E+03 E0= -.17773653E+03  d E =-.191867E-75  mag=    -0.0000
  in kB     -10.14178   -26.82318    -3.01423    12.94828    -0.12896    -0.03844
  largest force 8.8 meV/Å
point 6
DAV:  13    -0.177736422775E+03   -0.92931E-06   -0.14907E-06  8776   0.181E-02
   1 F= -.17773642E+03 E0= -.17773642E+03  d E =-.164677E-73  mag=    -0.0000
  in kB     -10.10151   -26.94425    -2.98597    13.06184    -0.09533    -0.00518
  largest force 19.8 meV/Å
point 7
DAV:  11    -0.177736688117E+03   -0.90589E-06   -0.77519E-06 14184   0.178E-02
   1 F= -.17773669E+03 E0= -.17773669E+03  d E =-.269902E-74  mag=     0.0000
  in kB      -9.94392   -26.72992    -2.85828    13.05370    -0.07633     0.01120
  largest force 8.8 meV/Å
point 8
DAV:  11    -0.177736690660E+03    0.71404E-06   -0.55796E-06 12336   0.152E-02
   1 F= -.17773669E+03 E0= -.17773669E+03  d E =-.487093E-74  mag=    -0.0000
  in kB      -9.98165   -26.73068    -2.88135    13.01822    -0.05875    -0.01719
  largest force 16.7 meV/Å
point 9
DAV:   9    -0.177736731493E+03   -0.14667E-06   -0.10327E-06  7376   0.157E-02
   1 F= -.17773673E+03 E0= -.17773673E+03  d E =-.847674E-74  mag=    -0.0000
  in kB     -10.00450   -26.68456    -2.94614    12.94780    -0.09970     0.00971
  largest force 9.6 meV/Å
```

The last point's cell, positions and forces are:

```
  volume of cell :      488.77
      direct lattice vectors                 reciprocal lattice vectors
     6.121549173 -0.416459935  0.127822164     0.168344222  0.084454284  0.036334822
    -3.267721095  6.483528045  0.069912060     0.010498377  0.159351321  0.016406443
    -2.152732408 -1.163498616 12.678265139    -0.001755136 -0.001730182  0.078418347

 POSITION                                       TOTAL-FORCE (eV/Angst)
 -----------------------------------------------------------------------------------
     -5.10737      5.25025     12.59961         0.008936      0.003329     -0.000958
     -1.75924      2.26078     12.63923        -0.003971     -0.002933      0.004822
      1.01416      4.47378      8.28450        -0.001416      0.000896     -0.000660
      4.32916     -0.19108      1.34284         0.000689     -0.000236     -0.001032
     -3.00897      5.33659     10.97226        -0.001116      0.000379      0.000889
      1.29190      0.20611      8.17538        -0.001255      0.000785     -0.001032
     -1.69682      2.49088      8.31881        -0.001130      0.002205      0.000412
     -0.15195      3.24153     11.22908         0.000679     -0.000554      0.000196
      1.36014      1.72780      1.44443         0.000644     -0.000706     -0.001014
      1.95164      2.55695      5.57009         0.004249      0.000228      0.000622
     -1.09032      4.45380      4.70087         0.001767     -0.004706      0.000673
     -2.55287      0.64407     10.98600        -0.000738      0.000400     -0.000655
     -1.75442      3.93182      0.83111         0.000260      0.000661      0.000493
     -1.20212      0.79976      5.35660        -0.000300      0.000072     -0.000140
     -0.69872      0.59703      9.51843        -0.003592      0.002250      0.000015
     -1.04930      4.83285      9.64727        -0.000980     -0.000123     -0.000159
      2.25397      2.34205      7.85270         0.000901     -0.001482     -0.002362
      0.47395      4.99565      6.16614        -0.001627     -0.001026     -0.000574
      3.87785      2.10348      4.47756        -0.002179      0.000992      0.000933
      3.53686      1.74868      2.12459         0.000178     -0.000432     -0.000471
 -----------------------------------------------------------------------------------
    total drift:                                0.003018     -0.010415     -0.002516
```

The levels, in eV, are:

```
on the mesh  k = 0.0000 0.0000 0.0000  spin 2  highest filled 1.9284  lowest empty 3.5473
on the mesh  k = -0.2000 0.4000 0.5000  spin 2  highest filled 1.8577  lowest empty 3.5018
```

The gap is 3.5018 − 1.9284 = 1.5734 eV.

Step 6:

```
point 1
DAV:  27    -0.177366831549E+03   -0.28278E-07   -0.12619E-06  9008   0.126E-02
   1 F= -.17736683E+03 E0= -.17736683E+03  d E =-.784146E-14  mag=    -0.0000
  in kB     -20.97046   -41.00353   -10.19622    18.51802     1.20018     0.52168
  largest force 501.6 meV/Å
point 2
DAV:  13    -0.177460560337E+03    0.96666E-06   -0.37691E-06 11256   0.271E-02
   1 F= -.17746056E+03 E0= -.17746056E+03  d E =-.362232E-76  mag=    -0.0000
  in kB      -8.33340   -22.96020    -0.82447    10.96697    -1.35136     0.26118
  largest force 163.2 meV/Å
point 3
DAV:  14    -0.177504530166E+03    0.28086E-06   -0.20319E-06  9280   0.118E-02
   1 F= -.17750453E+03 E0= -.17750453E+03  d E =-.854167E-11  mag=    -0.0000
  in kB      -6.49685   -21.39142    -0.82760    10.74880    -0.21143    -0.27806
  largest force 232.6 meV/Å
point 4
DAV:  12    -0.177544375582E+03   -0.20340E-06   -0.47207E-06 11784   0.222E-02
   1 F= -.17754438E+03 E0= -.17754438E+03  d E =-.538304E-69  mag=    -0.0000
  in kB      -7.07915   -22.47979    -2.58303    11.23995     0.78856    -0.26021
  largest force 250.4 meV/Å
point 5
DAV:  14    -0.177580547795E+03    0.80973E-06   -0.15819E-06  8968   0.115E-02
   1 F= -.17758055E+03 E0= -.17758055E+03  d E =-.139840E-15  mag=    -0.0000
  in kB      -6.73171   -21.53657    -2.87011    10.69352     1.44717    -0.52710
  largest force 220.7 meV/Å
point 6
DAV:  13    -0.177613600651E+03    0.53462E-06   -0.89775E-06 11328   0.353E-02
   1 F= -.17761360E+03 E0= -.17761360E+03  d E =-.774739E-13  mag=    -0.0000
  in kB      -9.43090   -24.63329    -5.32607     9.89111     1.72385     1.25870
  largest force 250.9 meV/Å
point 7
DAV:  14    -0.177656640747E+03    0.21544E-06   -0.25149E-06  9584   0.146E-02
   1 F= -.17765664E+03 E0= -.17765664E+03  d E =-.105559E-10  mag=     0.0000
  in kB      -8.43098   -20.28156    -3.89025     8.42309     0.81056    -0.24784
  largest force 104.7 meV/Å
point 8
DAV:  13    -0.177685361817E+03    0.37643E-06   -0.29987E-06 10040   0.174E-02
   1 F= -.17768536E+03 E0= -.17768536E+03  d E =-.302653E-11  mag=    -0.0000
  in kB      -5.73709   -16.88865    -1.96546     7.23713    -0.09990     0.01852
  largest force 115.0 meV/Å
point 9
DAV:  14    -0.177705899319E+03    0.29565E-06   -0.94882E-07  8704   0.149E-02
   1 F= -.17770590E+03 E0= -.17770590E+03  d E =-.404975E-15  mag=    -0.0000
  in kB      -6.98395   -15.89799    -2.73283     6.66147    -1.27414    -0.06069
  largest force 108.3 meV/Å
point 10
DAV:  14    -0.177726088921E+03    0.71916E-06   -0.21155E-06 10048   0.169E-02
   1 F= -.17772609E+03 E0= -.17772609E+03  d E =-.188079E-67  mag=    -0.0000
  in kB      -6.87084   -15.88167    -3.72701     6.98619     0.16883     0.05844
  largest force 140.7 meV/Å
point 11
DAV:  13    -0.177743907650E+03    0.49429E-06   -0.94453E-06 16296   0.345E-02
   1 F= -.17774391E+03 E0= -.17774391E+03  d E =-.173128E-11  mag=     0.0000
  in kB      -6.44651   -15.53884    -3.84425     6.91858     0.47224    -0.17615
  largest force 136.1 meV/Å
point 12
DAV:  14    -0.177751467461E+03   -0.26113E-06   -0.23719E-06 10080   0.156E-02
   1 F= -.17775147E+03 E0= -.17775147E+03  d E =-.246110E-19  mag=    -0.0000
  in kB      -6.76855   -14.91949    -4.08897     7.24305     0.67504    -0.23334
  largest force 201.3 meV/Å
point 13
DAV:  14    -0.177749257887E+03    0.54683E-06   -0.86530E-07  9040   0.141E-02
   1 F= -.17774926E+03 E0= -.17774926E+03  d E =-.318138E-15  mag=    -0.0000
  in kB      -5.68905   -14.69141    -1.36474     7.75829    -1.50651     0.00760
  largest force 163.4 meV/Å
point 14
DAV:  13    -0.177754388487E+03    0.10282E-06   -0.82610E-07  8592   0.140E-02
   1 F= -.17775439E+03 E0= -.17775439E+03  d E =-.263777E-14  mag=    -0.0000
  in kB      -6.92627   -15.84371    -2.35519     6.65861     0.12991     0.66329
  largest force 233.5 meV/Å
point 15
DAV:  14    -0.177754963739E+03    0.82714E-06   -0.10225E-06  8480   0.172E-02
   1 F= -.17775496E+03 E0= -.17775496E+03  d E =-.223888E-21  mag=     0.0000
  in kB      -6.05706   -15.11886    -3.85636     6.46232     0.48785    -0.49077
  largest force 172.7 meV/Å
point 16
DAV:  11    -0.177760854262E+03   -0.89428E-06   -0.84169E-06 15680   0.237E-02
   1 F= -.17776085E+03 E0= -.17776085E+03  d E =-.295335E-20  mag=     0.0000
  in kB      -6.72090   -15.38513    -2.90238     6.88934     0.04104     0.03190
  largest force 50.8 meV/Å
point 17
DAV:  11    -0.177760854635E+03    0.36032E-06   -0.54031E-06 13680   0.149E-02
   1 F= -.17776085E+03 E0= -.17776085E+03  d E =-.228236E-21  mag=     0.0000
  in kB      -6.16723   -15.31532    -2.55461     7.18512    -0.25013     0.05595
  largest force 72.7 meV/Å
point 18
DAV:  10    -0.177762189196E+03   -0.71606E-07   -0.66909E-06 14672   0.193E-02
   1 F= -.17776219E+03 E0= -.17776219E+03  d E =-.349149E-20  mag=     0.0000
  in kB      -6.52151   -15.30593    -2.70846     6.81437    -0.07724     0.01461
  largest force 18.1 meV/Å
```

The last point's cell, positions and forces are:

```
  volume of cell :      506.35
      direct lattice vectors                 reciprocal lattice vectors
     6.174030252 -0.508622568  0.114454358     0.168298457  0.085389506  0.038017445
    -3.379237077  6.669514521 -0.020678991     0.012532187  0.156343753  0.018748587
    -2.199021787 -1.356479169 12.781528451    -0.001486781 -0.000511689  0.077927804

 POSITION                                       TOTAL-FORCE (eV/Angst)
 -----------------------------------------------------------------------------------
     -2.02001     -1.21979     12.66121        -0.001316     -0.000778     -0.006414
     -1.89213      2.21271     12.70958         0.004225     -0.001139     -0.004109
      0.67126      4.63102      8.28895        -0.002240     -0.001056      0.003199
      4.25086     -0.06951      1.32670         0.003790     -0.004089     -0.001360
     -3.22511      5.30152     11.02389        -0.003633      0.000058      0.002220
      1.10589     -0.30134      8.14059         0.009429      0.010579     -0.003626
     -1.54978      2.17171      8.32247         0.001070      0.002926     -0.003320
     -0.33151      3.29192     11.32256         0.001185     -0.003637      0.004017
      1.29279      1.88768      1.45269        -0.000385     -0.000421     -0.000740
      2.10599      2.40299      5.75208        -0.003403      0.000341      0.012018
     -1.00177      4.51554      4.71895        -0.007479      0.000793     -0.005245
     -2.62029      0.58411     11.07216         0.000457      0.000117      0.001759
     -1.85404      4.10526      0.76096        -0.000242      0.001464     -0.000533
     -1.16204      0.84252      5.12470        -0.001580     -0.002610      0.001282
     -0.77525      0.31555      9.59760         0.000664     -0.011030      0.004051
     -1.27442      4.79769      9.71111         0.000586      0.002194     -0.006287
      2.72872      1.07885      7.48482        -0.016867     -0.006409      0.000756
      0.32738      5.53112      6.28768         0.012399      0.007233      0.003794
     -2.25925      2.67429      4.32207         0.003849      0.001431     -0.003150
      3.48697      1.88676      2.08717        -0.000508      0.004034      0.001691
 -----------------------------------------------------------------------------------
    total drift:                                0.004265     -0.007364     -0.018403
```

The levels, in eV, are:

```
on the mesh  k = 0.0000 0.0000 0.0000  spin 1  highest filled 1.5859  lowest empty 3.5012
on the mesh  k = -0.4000 0.4000 0.5000  spin 2  highest filled 1.3803  lowest empty 3.4173
```

The gap is 3.4173 − 1.5859 = 1.8314 eV.

The table follows the longest of each kind of bond that the unstrained crystal has, which are the contacts within 1.2 times an atom's nearest distance and under 1 Å longer than the sum of the covalent radii, or else under 1.1 times that sum, counting only a cation's distances to anions. Together, the steps are:

| strain (%) | stress (GPa) | energy (meV/atom) | volume (Å³/atom) | space group | gap on the mesh (eV) | cell's moment (μB) | largest atom's moment (μB) | longest Cr–Cl (Å) | longest Cu–Cl (Å) | longest Ga–Cl (Å) | longest Li–Cl (Å) |
| --- | --- | --- | --- | --- | --- | --- | --- | --- | --- | --- | --- |
| 0.00 | -0.004 | 0.00 | 22.421 | P1 | 1.583 | 0.00 | 3.45 | 2.796 | 2.534 | 2.281 | 2.712 |
| 3.00 | 1.047 | 2.19 | 22.741 | P1 | 1.561 | 0.00 | 3.46 | 2.805 | 2.552 | 2.282 | 2.829 |
| 6.09 | 1.923 | 8.52 | 23.101 | P1 | 1.552 | 0.00 | 3.46 | 2.843 | 2.553 | 2.284 | 3.025 |
| 9.28 | 2.602 | 18.36 | 23.483 | P1 | 1.559 | 0.00 | 3.46 | 2.905 | 2.530 | 2.288 | 3.246 |
| 12.57 | 3.104 | 31.01 | 23.919 | P1 | 1.579 | 0.00 | 3.46 | 3.028 | 2.481 | 2.294 | 3.480 |
| 15.97 | 3.071 | 44.84 | 24.438 | P1 | 1.573 | 0.00 | 3.46 | 3.197 | 2.913 | 2.281 | 3.715 |
| 19.43 | 1.609 | 43.57 | 25.318 | P1 | 1.831 | 0.00 | 3.45 | 3.469 | 4.183 | 2.284 | 3.763 |

In the relaxed steps the other five stresses stay within 0.026 GPa of the unstrained cell's. The first step's rise in stress over its strain is 35.1 GPa, where the elastic tensor, calculated separately, gives 37.8 for a very small one. The work of a step is the mean of stress times volume at its two ends, times its logarithmic strain, summed over the components. Up to step 4 that comes to 30.8 meV per atom, against a rise in energy of 31.0.

The highest stress is 3.10 GPa, at step 4, so the peak lies at a strain between 9.3 and 16.0%. If the curve bends downwards, no step rises by more than the one before it, so the peak is at most 2 × 3.104 − 2.602 = 3.60 GPa. The strength is then 3.10 to 3.60 GPa. At step 5 the bond that has stretched most in proportion, which need not be the longest, is Li–Cl, from 2.71 Å at rest to 3.72.

### The pull along [1 0 0]

In Cartesian axes the pull is along (1.00, 0.00, 0.00). Each step adds a strain of 3% to the last cell.

Step 1:

```
point 1
DAV:  29    -0.178589665162E+03   -0.30613E-06   -0.37364E-07  8320   0.113E-02
   1 F= -.17858967E+03 E0= -.17858967E+03  d E =-.754070E-75  mag=    -0.0000
  in kB     -13.25363    -2.51337    -2.99698    -0.17455    -0.21248     0.21960
  largest force 37.2 meV/Å
point 2
DAV:  11    -0.178590851069E+03   -0.37134E-06   -0.23816E-06  9760   0.143E-02
   1 F= -.17859085E+03 E0= -.17859085E+03  d E =-.328408E-16  mag=    -0.0000
  in kB     -13.43587    -3.15871    -3.23869     0.06080     0.00236    -0.09080
  largest force 14.4 meV/Å
point 3
DAV:   8    -0.178591034750E+03   -0.17714E-06   -0.82066E-06 14080   0.244E-02
   1 F= -.17859103E+03 E0= -.17859103E+03  d E =-.155604E-12  mag=    -0.0000
  in kB     -13.53755    -3.37223    -3.51465    -0.01914    -0.02556     0.01853
  largest force 8.6 meV/Å
point 4
DAV:  11    -0.178590822578E+03   -0.70011E-06   -0.21110E-06  8352   0.182E-02
   1 F= -.17859082E+03 E0= -.17859082E+03  d E =-.336488E-52  mag=    -0.0000
  in kB     -12.98937    -3.05905    -2.98167    -0.06273    -0.27283     0.04754
  largest force 16.2 meV/Å
point 5
DAV:   7    -0.178591057628E+03   -0.40644E-06   -0.25964E-06  9712   0.147E-02
   1 F= -.17859106E+03 E0= -.17859106E+03  d E =-.436446E-39  mag=    -0.0000
  in kB     -13.03921    -3.06293    -2.94374    -0.01998    -0.18245    -0.00402
  largest force 7.5 meV/Å
point 6
DAV:  10    -0.178590897694E+03   -0.24816E-06   -0.46203E-06 12472   0.168E-02
   1 F= -.17859090E+03 E0= -.17859090E+03  d E =-.257606E-25  mag=    -0.0000
  in kB     -13.50391    -3.15762    -3.36685     0.18917     0.09276    -0.03861
  largest force 13.9 meV/Å
point 7
DAV:  10    -0.178591087302E+03   -0.72198E-06   -0.10418E-06  7800   0.150E-02
   1 F= -.17859109E+03 E0= -.17859109E+03  d E =-.570080E-24  mag=    -0.0000
  in kB     -13.28506    -3.16859    -3.26391     0.07006    -0.09104    -0.00050
  largest force 4.4 meV/Å
```

The last point's cell, positions and forces are:

```
  volume of cell :      454.42
      direct lattice vectors                 reciprocal lattice vectors
     6.443964269  0.008651941 -0.029097288     0.155256366  0.087372788  0.042011341
    -3.061968700  5.435405518  0.011511180    -0.000156385  0.183848389  0.020032987
    -2.714441170 -1.416354218 12.977093313     0.000348255  0.000032827  0.077135287

 POSITION                                       TOTAL-FORCE (eV/Angst)
 -----------------------------------------------------------------------------------
     -5.35380      4.00229     12.80480        -0.004141     -0.001082      0.001047
     -2.04414      2.14966     12.76538         0.001821      0.002605     -0.000902
      0.89663      3.82510      8.25545         0.000843     -0.000313     -0.001066
      4.79461     -0.00171      1.18872        -0.000394      0.000115      0.001350
     -3.06320      4.04652     11.17150        -0.000465     -0.000289      0.000895
      0.86154      0.06169      8.33123         0.000405     -0.000595      0.001119
     -2.08774      1.90205      8.31948        -0.000787     -0.001615     -0.001418
     -0.04883      2.34204     11.23712        -0.001059      0.000893      0.001408
      1.70407      1.80673      1.24980         0.001230      0.000485      0.000034
      2.02608      1.90265      5.47759         0.000578     -0.000116     -0.001387
     -1.35925      3.78807      5.20915         0.000851      0.000222     -0.000757
     -2.98560      0.34850     11.24364         0.003306      0.001334      0.000140
     -1.53774      3.58237      1.07096        -0.000528     -0.000903     -0.000485
     -1.27523      0.19590      5.28419         0.000088      0.001162     -0.002162
     -1.10143      0.25437      9.75828        -0.000451     -0.000450      0.000467
     -1.06794      3.90614      9.75165        -0.000894     -0.000344      0.000553
      2.14305      1.91185      8.02073         0.000361      0.000020      0.000473
      0.80754      3.86683      5.79736        -0.000778     -0.000063     -0.000465
      4.05094      1.95419      4.41647        -0.000198     -0.001167      0.002062
      3.82144      1.85846      2.02784         0.000212      0.000100     -0.000906
 -----------------------------------------------------------------------------------
    total drift:                               -0.004716     -0.000179      0.006328
```

The levels, in eV, are:

```
on the mesh  k = 0.0000 0.0000 0.5000  spin 2  highest filled 2.7073  lowest empty 4.3860
on the mesh  k = -0.2000 0.4000 0.5000  spin 2  highest filled 2.6223  lowest empty 4.2947
```

The gap is 4.2947 − 2.7073 = 1.5874 eV.

Step 2:

```
point 1
DAV:  25    -0.178468728674E+03   -0.72466E-06   -0.27462E-06  9568   0.182E-02
   1 F= -.17846873E+03 E0= -.17846873E+03  d E =-.235070E-15  mag=    -0.0000
  in kB     -21.56170    -2.63551    -2.80784     0.05761    -0.16146     0.24880
  largest force 19.4 meV/Å
point 2
DAV:  13    -0.178469240223E+03   -0.19525E-06   -0.53553E-06 11504   0.161E-02
   1 F= -.17846924E+03 E0= -.17846924E+03  d E =-.155031E-59  mag=     0.0000
  in kB     -21.58794    -2.87352    -2.93460     0.07370    -0.11191    -0.02275
  largest force 19.8 meV/Å
point 3
DAV:   9    -0.178469420586E+03    0.78934E-06   -0.15769E-06  7896   0.204E-02
   1 F= -.17846942E+03 E0= -.17846942E+03  d E =-.484296E-56  mag=     0.0000
  in kB     -21.73623    -3.12969    -3.20593     0.04924    -0.12450    -0.02222
  largest force 16.1 meV/Å
point 4
DAV:   8    -0.178469396597E+03    0.78613E-07   -0.23900E-06  9088   0.208E-02
   1 F= -.17846940E+03 E0= -.17846940E+03  d E =-.207691E-53  mag=     0.0000
  in kB     -21.70201    -3.24530    -3.22649    -0.01920    -0.11077    -0.02433
  largest force 12.3 meV/Å
point 5
DAV:   8    -0.178469450018E+03   -0.10037E-06   -0.17224E-06  8128   0.150E-02
   1 F= -.17846945E+03 E0= -.17846945E+03  d E =-.214425E-49  mag=     0.0000
  in kB     -21.62783    -3.05594    -3.10536     0.05941    -0.11002     0.01005
  largest force 6.0 meV/Å
point 6
DAV:   7    -0.178469496403E+03    0.18712E-06   -0.20431E-06  8824   0.134E-02
   1 F= -.17846950E+03 E0= -.17846950E+03  d E =-.595788E-47  mag=     0.0000
  in kB     -21.68295    -3.16759    -3.23387     0.01462    -0.11622    -0.04040
  largest force 5.3 meV/Å
```

The last point's cell, positions and forces are:

```
  volume of cell :      461.49
      direct lattice vectors                 reciprocal lattice vectors
     6.637421682  0.037607321 -0.043914419     0.150447544  0.087481660  0.042668024
    -3.130183704  5.376290658  0.014099960    -0.000916245  0.185415153  0.020300035
    -2.831427093 -1.427470462 12.910340957     0.000512747  0.000095068  0.077580253

 POSITION                                       TOTAL-FORCE (eV/Angst)
 -----------------------------------------------------------------------------------
     -5.58587      3.91427     12.76843         0.001755     -0.001523      0.003510
     -2.11639      2.11994     12.69398        -0.001425      0.003881     -0.003378
      0.88706      3.77752      8.21317        -0.001797      0.000020      0.001440
      4.92378      0.01581      1.17807        -0.000499     -0.000922     -0.002222
     -3.11753      3.98923     11.08981        -0.000560     -0.002230      0.001968
      0.86287      0.09141      8.27870        -0.001057      0.000824      0.001255
     -2.18767      1.86600      8.27261         0.002590      0.001040      0.002561
     -0.09693      2.30883     11.16975         0.000816      0.000335     -0.000202
      1.80976      1.80073      1.23073        -0.000706      0.000889      0.001057
      2.13566      1.91678      5.44840        -0.000227     -0.002307      0.000681
     -1.37610      3.74657      5.18966        -0.000057     -0.000359      0.000789
     -3.02748      0.30538     11.18565        -0.002549     -0.001368     -0.001210
     -1.58633      3.53603      1.03461         0.001265      0.000797      0.000491
     -1.37040      0.15719      5.24818        -0.000085     -0.000906     -0.000039
     -1.13905      0.22933      9.68900         0.000430      0.002497     -0.002560
     -1.11319      3.87166      9.68285         0.000941     -0.001148     -0.001980
      2.22866      1.90279      7.99429         0.000327     -0.000548     -0.000456
      0.79475      3.82052      5.76598        -0.000442      0.000312     -0.001188
      4.16713      1.96955      4.39122         0.000032      0.000899     -0.003474
      3.92969      1.87770      2.00220         0.001248     -0.000184      0.002958
 -----------------------------------------------------------------------------------
    total drift:                                0.005604      0.007377      0.005270
```

The levels, in eV, are:

```
on the mesh  k = 0.0000 0.0000 0.0000  spin 1  highest filled 2.5380  lowest empty 4.2963
on the mesh  k = -0.2000 0.4000 0.5000  spin 2  highest filled 2.4578  lowest empty 4.1590
```

The gap is 4.1590 − 2.5380 = 1.6210 eV.

Step 3:

```
point 1
DAV:  32    -0.178278774023E+03    0.84293E-06   -0.32525E-07  8624   0.980E-03
   1 F= -.17827877E+03 E0= -.17827877E+03  d E =-.744401E-37  mag=    -0.0000
  in kB     -28.18823    -2.40590    -2.54343    -0.05541    -0.28352     0.17650
  largest force 31.4 meV/Å
point 2
DAV:  11    -0.178279844818E+03    0.86159E-06   -0.83087E-06 15280   0.181E-02
   1 F= -.17827984E+03 E0= -.17827984E+03  d E =-.200450E-37  mag=    -0.0000
  in kB     -28.69132    -3.02445    -3.04649     0.12916    -0.01107    -0.00680
  largest force 21.7 meV/Å
point 3
DAV:  11    -0.178280166893E+03   -0.72530E-06   -0.16052E-06  8536   0.158E-02
   1 F= -.17828017E+03 E0= -.17828017E+03  d E =-.588769E-36  mag=    -0.0000
  in kB     -28.47285    -3.11767    -3.10189     0.03091    -0.10737     0.01755
  largest force 6.4 meV/Å
point 4
DAV:  10    -0.178279855165E+03   -0.59877E-07   -0.20701E-06  9480   0.206E-02
   1 F= -.17827986E+03 E0= -.17827986E+03  d E =-.508654E-36  mag=    -0.0000
  in kB     -28.28101    -3.06297    -3.03859    -0.03229    -0.12032     0.05701
  largest force 14.8 meV/Å
point 5
DAV:   9    -0.178280196072E+03    0.50286E-06   -0.48649E-06 10424   0.164E-02
   1 F= -.17828020E+03 E0= -.17828020E+03  d E =-.587778E-35  mag=    -0.0000
  in kB     -28.35616    -3.06471    -3.03863     0.05076    -0.11567     0.00069
  largest force 9.7 meV/Å
```

The last point's cell, positions and forces are:

```
  volume of cell :      469.35
      direct lattice vectors                 reciprocal lattice vectors
     6.836887544  0.075921409 -0.050198250     0.145612241  0.087277272  0.043043950
    -3.193841146  5.320098242  0.017161691    -0.001923905  0.186745632  0.020408452
    -2.936759593 -1.433645545 12.841591242     0.000571775  0.000091600  0.078012956

 POSITION                                       TOTAL-FORCE (eV/Angst)
 -----------------------------------------------------------------------------------
     -5.83958      3.81562     12.73295         0.002414     -0.000762     -0.000686
     -2.17092      2.09392     12.61392         0.002653     -0.005642      0.007440
      0.89849      3.74429      8.17844        -0.001154      0.001004      0.000421
      5.04311      0.03423      1.17983         0.000230     -0.000217     -0.000258
     -3.13862      3.95242     11.01055         0.001703      0.000357      0.000326
      0.88184      0.13225      8.22295        -0.000929     -0.000352     -0.001283
     -2.27343      1.83572      8.23251         0.000705      0.000283      0.001860
     -0.13119      2.28802     11.10244        -0.000649     -0.000133     -0.002315
      1.92286      1.80431      1.22832        -0.001673     -0.002136     -0.002646
      2.26472      1.95325      5.43208        -0.000469     -0.000630      0.002601
     -1.37587      3.71065      5.16470         0.000327      0.000965      0.001102
     -3.04391      0.26335     11.13614        -0.001263     -0.000730     -0.001501
     -1.64767      3.49052      0.99100         0.001441      0.000696     -0.001226
     -1.46512      0.12329      5.21798         0.000868      0.002020      0.000589
     -1.15670      0.21410      9.62294        -0.002390      0.002474     -0.001333
     -1.13789      3.84755      9.60785        -0.002005      0.001396     -0.001812
      2.33306      1.89945      7.95271        -0.000787      0.000198     -0.000761
      0.79369      3.79586      5.75203        -0.000384      0.000623      0.000030
      4.30214      2.00214      4.37369         0.000630      0.000398     -0.001784
      4.04181      1.90734      1.98617         0.000732      0.000189      0.001236
 -----------------------------------------------------------------------------------
    total drift:                                0.002691      0.000850      0.008628
```

The levels, in eV, are:

```
on the mesh  k = 0.0000 0.0000 0.0000  spin 1  highest filled 2.3466  lowest empty 4.0992
on the mesh  k = -0.2000 0.4000 0.5000  spin 2  highest filled 2.2691  lowest empty 4.0151
```

The gap is 4.0151 − 2.3466 = 1.6685 eV.

Step 4:

```
point 1
DAV:  27    -0.178034301059E+03    0.74383E-06   -0.11556E-06  8560   0.172E-02
   1 F= -.17803430E+03 E0= -.17803430E+03  d E =-.707002E-30  mag=    -0.0000
  in kB     -32.71617    -2.35873    -2.35017    -0.11712    -0.14301    -0.01944
  largest force 31.9 meV/Å
point 2
DAV:  14    -0.178035922779E+03   -0.15652E-06   -0.96813E-07  8752   0.141E-02
   1 F= -.17803592E+03 E0= -.17803592E+03  d E =-.170458E-17  mag=    -0.0000
  in kB     -33.41784    -2.82817    -2.96830     0.12804    -0.04792    -0.02078
  largest force 21.9 meV/Å
point 3
DAV:  11    -0.178036119449E+03   -0.74409E-06   -0.11411E-06  8208   0.150E-02
   1 F= -.17803612E+03 E0= -.17803612E+03  d E =-.611921E-18  mag=    -0.0000
  in kB     -33.46579    -3.06698    -3.11321     0.08503    -0.10848     0.06437
  largest force 18.7 meV/Å
point 4
DAV:  10    -0.178036051389E+03   -0.16832E-06   -0.17587E-06  9152   0.183E-02
   1 F= -.17803605E+03 E0= -.17803605E+03  d E =-.778843E-18  mag=    -0.0000
  in kB     -33.30598    -3.05903    -3.03661     0.05629    -0.13343     0.09918
  largest force 12.8 meV/Å
point 5
DAV:   9    -0.178036145423E+03    0.88417E-07   -0.11268E-06  7464   0.154E-02
   1 F= -.17803615E+03 E0= -.17803615E+03  d E =-.814969E-18  mag=    -0.0000
  in kB     -33.36337    -2.98717    -2.97695     0.06856    -0.11076     0.04545
  largest force 8.2 meV/Å
```

The last point's cell, positions and forces are:

```
  volume of cell :      478.48
      direct lattice vectors                 reciprocal lattice vectors
     7.042481509  0.129720809 -0.030421027     0.140584254  0.086655559  0.042833469
    -3.248675765  5.265813432  0.009353672    -0.003370623  0.187788372  0.020463121
    -3.000268562 -1.445575781 12.771734623     0.000337327  0.000068874  0.078384938

 POSITION                                       TOTAL-FORCE (eV/Angst)
 -----------------------------------------------------------------------------------
     -6.07804      3.68871     12.64826         0.001829      0.003165     -0.002747
     -2.16776      2.06992     12.55554         0.004310     -0.005990      0.003518
      0.94311      3.71882      8.15215        -0.000844      0.000384      0.001397
      5.16707      0.08249      1.19464         0.000130      0.000009     -0.000821
     -3.11652      3.92179     10.93430         0.001695      0.000332     -0.001542
      0.92950      0.16742      8.16933        -0.000359     -0.000809      0.000397
     -2.33263      1.79195      8.19925         0.000232     -0.000546      0.002096
     -0.12971      2.27198     11.03262        -0.000333      0.000509     -0.001369
      2.06451      1.84377      1.25574        -0.001749      0.000352     -0.002112
      2.43464      1.99954      5.43940        -0.000070     -0.000171      0.002816
     -1.33587      3.66526      5.14383        -0.000364      0.001037      0.002300
     -3.01093      0.22048     11.10602        -0.000917     -0.000013     -0.001006
     -1.71159      3.47572      0.94211        -0.001269      0.001222     -0.001019
     -1.53877      0.08147      5.17702         0.000086      0.001561      0.002443
     -1.14165      0.19581      9.56793        -0.000830      0.000451     -0.000557
     -1.13220      3.81582      9.52236         0.000523     -0.001439     -0.004034
      2.46671      1.88620      7.91505        -0.000893      0.000158     -0.000412
      0.83189      3.78611      5.75129        -0.000441      0.000804     -0.000325
      4.47830      2.04998      4.37519        -0.001717     -0.001623     -0.001252
      4.17756      1.97365      1.99146         0.000980      0.000608      0.002229
 -----------------------------------------------------------------------------------
    total drift:                                0.000381     -0.001642     -0.001527
```

The levels, in eV, are:

```
on the mesh  k = 0.4000 0.0000 0.0000  spin 2  highest filled 2.1365  lowest empty 3.9031
on the mesh  k = -0.2000 0.4000 0.0000  spin 1  highest filled 2.1079  lowest empty 3.8257
```

The gap is 3.8257 − 2.1365 = 1.6892 eV.

Step 5:

```
point 1
DAV:  26    -0.177748687197E+03    0.90557E-06   -0.81384E-07  8680   0.158E-02
   1 F= -.17774869E+03 E0= -.17774869E+03  d E =-.142266E-22  mag=    -0.0000
  in kB     -36.42915    -2.26470    -2.30207     0.14614    -0.03165     0.08667
  largest force 27.8 meV/Å
point 2
DAV:  11    -0.177749975995E+03    0.19059E-07   -0.90327E-06 16360   0.190E-02
   1 F= -.17774998E+03 E0= -.17774998E+03  d E =-.493616E-16  mag=     0.0000
  in kB     -36.72276    -2.87346    -2.90714     0.08791    -0.16320     0.08210
  largest force 15.0 meV/Å
point 3
DAV:  10    -0.177750171489E+03   -0.80403E-06   -0.28470E-06  9744   0.215E-02
   1 F= -.17775017E+03 E0= -.17775017E+03  d E =-.252935E-14  mag=     0.0000
  in kB     -36.28598    -2.93897    -2.94673     0.06233    -0.04580    -0.06662
  largest force 8.5 meV/Å
point 4
DAV:  11    -0.177750068519E+03    0.13231E-07   -0.97348E-06 14984   0.189E-02
   1 F= -.17775007E+03 E0= -.17775007E+03  d E =-.164447E-12  mag=     0.0000
  in kB     -36.20848    -2.97833    -3.08264    -0.02248    -0.12565     0.10110
  largest force 19.4 meV/Å
point 5
DAV:  11    -0.177750204901E+03    0.34441E-06   -0.12132E-06  7432   0.160E-02
   1 F= -.17775020E+03 E0= -.17775020E+03  d E =-.820097E-13  mag=     0.0000
  in kB     -36.29256    -2.89406    -2.94340     0.03424    -0.13733     0.07025
  largest force 3.1 meV/Å
```

The last point's cell, positions and forces are:

```
  volume of cell :      489.23
      direct lattice vectors                 reciprocal lattice vectors
     7.254796920  0.183687791  0.007774280     0.135615179  0.086069669  0.042379693
    -3.306737930  5.218334935 -0.016434869    -0.004799022  0.188656613  0.020840043
    -3.033966463 -1.482174709 12.718879070    -0.000089094  0.000191166  0.078624305

 POSITION                                       TOTAL-FORCE (eV/Angst)
 -----------------------------------------------------------------------------------
      0.98559      3.74105     12.55942         0.001584      0.000355      0.002523
     -2.09480      2.02756     12.51435        -0.000897      0.001868     -0.000591
      0.99184      3.66767      8.13240         0.000084      0.000699      0.002045
      5.30372      0.14834      1.20861         0.000068     -0.001059     -0.000090
     -3.07853      3.87175     10.86321         0.000800     -0.001116     -0.000716
      1.00210      0.16781      8.12983        -0.001580      0.000097     -0.000363
     -2.36402      1.71097      8.17617         0.000522      0.001419     -0.000341
     -0.09627      2.24707     10.97053        -0.000763     -0.000723     -0.000264
      2.21675      1.89661      1.29285        -0.001349     -0.000386     -0.000995
      2.62032      2.04956      5.47033        -0.000218     -0.000087      0.000448
     -1.29811      3.61174      5.11649         0.001183      0.001218      0.000769
     -2.93270      0.16600     11.10391        -0.000664     -0.000093     -0.002232
     -1.78987      3.47937      0.88876         0.001133      0.000238     -0.000633
      5.63282      0.21298      5.13194         0.001035     -0.000167      0.001164
     -1.09455      0.16014      9.53810         0.000910     -0.000958      0.001038
     -1.11424      3.75374      9.43632        -0.001393     -0.002691     -0.000317
      2.63705      1.80237      7.87224         0.000714     -0.000130     -0.001120
      0.85271      3.81761      5.78991        -0.001622      0.002195      0.000580
      4.65899      2.09258      4.38993        -0.000435      0.000406     -0.002715
      4.32500      2.05095      2.00888         0.000890     -0.001085      0.001812
 -----------------------------------------------------------------------------------
    total drift:                                0.005768      0.000925     -0.002491
```

The levels, in eV, are:

```
on the mesh  k = 0.0000 0.0000 0.5000  spin 2  highest filled 1.9557  lowest empty 3.7206
on the mesh  k = -0.2000 0.4000 0.0000  spin 1  highest filled 1.9149  lowest empty 3.5784
```

The gap is 3.5784 − 1.9557 = 1.6227 eV.

Step 6:

```
point 1
DAV:  27    -0.177345935432E+03   -0.35069E-06   -0.18254E-06  9376   0.167E-02
   1 F= -.17734594E+03 E0= -.17734594E+03  d E =-.554423E-20  mag=     0.0000
  in kB     -56.82536   -10.08716    -9.89833     0.63496     0.83951    -0.62330
  largest force 519.4 meV/Å
point 2
DAV:  16    -0.177440472070E+03    0.18698E-06   -0.99127E-07  9248   0.156E-02
   1 F= -.17744047E+03 E0= -.17744047E+03  d E =-.132475E-73  mag=    -0.0000
  in kB     -33.32383    -2.18333    -0.90071    -0.23896    -0.18530    -1.08673
  largest force 155.4 meV/Å
point 3
DAV:  14    -0.177464342686E+03   -0.83376E-06   -0.51304E-06 11856   0.192E-02
   1 F= -.17746434E+03 E0= -.17746434E+03  d E =-.733787E-16  mag=    -0.0000
  in kB     -33.54473    -0.89964    -1.52075    -0.32957    -0.51533     0.52521
  largest force 138.9 meV/Å
point 4
DAV:  13    -0.177489048456E+03   -0.23311E-06   -0.30455E-06 10704   0.233E-02
   1 F= -.17748905E+03 E0= -.17748905E+03  d E =-.239323E-12  mag=    -0.0000
  in kB     -34.36312    -1.98688    -3.03423    -0.48248    -0.25265     0.53788
  largest force 141.2 meV/Å
point 5
DAV:  14    -0.177518408729E+03   -0.56352E-06   -0.21526E-06  9248   0.177E-02
   1 F= -.17751841E+03 E0= -.17751841E+03  d E =-.301693E-21  mag=     0.0000
  in kB     -34.43209    -3.90423    -4.51165    -0.51027     0.35045     0.30740
  largest force 213.6 meV/Å
point 6
DAV:  14    -0.177546864926E+03    0.22182E-06   -0.95690E-07  8920   0.181E-02
   1 F= -.17754686E+03 E0= -.17754686E+03  d E =-.276467E-14  mag=     0.0000
  in kB     -33.59564    -5.17703    -5.24553    -0.33622     0.56240    -0.10831
  largest force 270.7 meV/Å
point 7
DAV:  14    -0.177584329312E+03   -0.26719E-06   -0.20196E-06  9520   0.201E-02
   1 F= -.17758433E+03 E0= -.17758433E+03  d E =-.250860E-76  mag=    -0.0000
  in kB     -28.32081    -6.58713    -4.22975    -0.24248     0.69964    -1.48326
  largest force 193.6 meV/Å
point 8
DAV:  14    -0.177608975751E+03    0.43376E-07   -0.22560E-06 10136   0.149E-02
   1 F= -.17760898E+03 E0= -.17760898E+03  d E =-.761267E-75  mag=    -0.0000
  in kB     -26.28986    -4.78028    -3.65710     0.04025     0.93807    -0.64871
  largest force 147.7 meV/Å
point 9
DAV:  16    -0.177587500169E+03   -0.42907E-06   -0.80222E-07  8808   0.125E-02
   1 F= -.17758750E+03 E0= -.17758750E+03  d E =-.741150E-13  mag=     0.0000
  in kB     -18.52042     2.28321     0.16426     0.61101    -2.03470     3.47361
  largest force 453.9 meV/Å
point 10
DAV:  13    -0.177622337515E+03    0.28410E-06   -0.20312E-06  8736   0.257E-02
   1 F= -.17762234E+03 E0= -.17762234E+03  d E =-.131585E-18  mag=     0.0000
  in kB     -24.76161    -3.23793    -2.85904     0.22826     0.25201     0.07423
  largest force 89.3 meV/Å
point 11
DAV:  12    -0.177634244582E+03    0.12660E-07   -0.39032E-06 11496   0.160E-02
   1 F= -.17763424E+03 E0= -.17763424E+03  d E =-.100593E-12  mag=     0.0000
  in kB     -22.24907    -2.21394    -2.36335     0.48531     0.06720     0.45055
  largest force 65.7 meV/Å
point 12
DAV:  14    -0.177648679841E+03    0.68600E-06   -0.15392E-06  9184   0.171E-02
   1 F= -.17764868E+03 E0= -.17764868E+03  d E =-.255817E-53  mag=    -0.0000
  in kB     -19.88928    -1.54510    -1.88957     0.53957     0.16513     0.44509
  largest force 97.4 meV/Å
point 13
DAV:  17    -0.177653302645E+03    0.82691E-07   -0.73709E-07  8200   0.140E-02
   1 F= -.17765330E+03 E0= -.17765330E+03  d E =-.434575E-38  mag=    -0.0000
  in kB     -17.82091    -0.31423    -2.70818     0.12142    -0.06122     0.30257
  largest force 332.8 meV/Å
point 14
DAV:  13    -0.177657258286E+03   -0.67863E-07   -0.42218E-06 11960   0.221E-02
   1 F= -.17765726E+03 E0= -.17765726E+03  d E =-.522475E-48  mag=    -0.0000
  in kB     -21.09794    -2.94883    -3.06097     0.59514     0.39566     0.06064
  largest force 76.0 meV/Å
point 15
DAV:  27    -0.177657265399E+03   -0.66540E-06   -0.12264E-06  8776   0.125E-02
   1 F= -.17765727E+03 E0= -.17765727E+03  d E =-.829339E-11  mag=    -0.0000
  in kB     -21.16396    -3.00166    -3.11719     0.59629     0.39641     0.06757
  largest force 75.5 meV/Å
point 16
DAV:  13    -0.177668889752E+03   -0.42368E-06   -0.54069E-06 12488   0.187E-02
   1 F= -.17766889E+03 E0= -.17766889E+03  d E =-.157088E-43  mag=     0.0000
  in kB     -19.13317    -1.88144    -2.52624    -0.05117    -0.17827     0.05765
  largest force 118.9 meV/Å
point 17
DAV:  14    -0.177671507636E+03    0.11894E-06   -0.22613E-06  9464   0.130E-02
   1 F= -.17767151E+03 E0= -.17767151E+03  d E =-.222052E-42  mag=     0.0000
  in kB     -19.64245    -2.92416    -2.66450    -0.00857    -0.13813     0.00324
  largest force 67.1 meV/Å
point 18
DAV:  11    -0.177672729979E+03    0.51279E-06   -0.71836E-06 14224   0.194E-02
   1 F= -.17767273E+03 E0= -.17767273E+03  d E =-.251541E-40  mag=     0.0000
  in kB     -19.36717    -2.95226    -2.87650     0.03086    -0.12477    -0.08016
  largest force 19.3 meV/Å
```

The last point's cell, positions and forces are:

```
  volume of cell :      509.73
      direct lattice vectors                 reciprocal lattice vectors
     7.472428772  0.154020939  0.167010640     0.131195782  0.085958704  0.038377349
    -3.427782589  5.247739902 -0.035914540    -0.004293664  0.187882565  0.018838612
    -2.849939527 -1.343810630 12.752633302    -0.001730254 -0.000596606  0.077965635

 POSITION                                       TOTAL-FORCE (eV/Angst)
 -----------------------------------------------------------------------------------
      1.13754      3.92072     12.74846        -0.000346     -0.001106     -0.000833
     -1.84053      2.17796     12.65974        -0.002268      0.004534     -0.002380
      0.86917      3.97885      8.20882        -0.004240      0.013566     -0.008567
      5.35664      0.17966      1.33941        -0.000318      0.001756     -0.000931
     -3.00366      4.01048     11.05240         0.001050     -0.001411     -0.002652
      1.18548      0.30112      8.29144        -0.006877     -0.005457      0.004170
     -1.94570      1.80195      8.25495        -0.004710     -0.005536     -0.000945
      0.08210      2.50650     11.11603         0.000450     -0.001077     -0.000496
      2.25242      1.93547      1.47355         0.001499      0.000807      0.000249
      3.02382      2.16911      5.87327         0.002704     -0.001748      0.001798
     -1.23672      3.66421      4.87707        -0.002110     -0.001873      0.000385
     -2.66725      0.36885     11.23648        -0.000018      0.000004     -0.000383
     -2.02002      3.54017      0.84190         0.002139      0.000759      0.002016
      5.82322      0.17174      5.14709         0.001484      0.000205      0.000426
     -0.77619      0.35441      9.74639        -0.001315     -0.001957     -0.002578
     -1.11434      3.91468      9.58561         0.000004     -0.001787      0.003769
      3.61812      0.83673      7.59154         0.017511     -0.004474      0.006730
      0.67247      4.16541      5.93654        -0.001792     -0.001113      0.005235
      4.84495      2.09974      4.49895         0.002881      0.002815     -0.008467
      4.36707      2.08173      2.14088        -0.005727      0.003094      0.003453
 -----------------------------------------------------------------------------------
    total drift:                                0.017238      0.007245      0.000475
```

The levels, in eV, are:

```
on the mesh  k = 0.2000 0.4000 0.0000  spin 2  highest filled 1.7305  lowest empty 3.5812
on the mesh  k = -0.2000 0.4000 0.0000  spin 1  highest filled 1.5994  lowest empty 3.5242
```

The gap is 3.5242 − 1.7305 = 1.7937 eV.

The table follows the longest of each kind of bond that the unstrained crystal has, which are the contacts within 1.2 times an atom's nearest distance and under 1 Å longer than the sum of the covalent radii, or else under 1.1 times that sum, counting only a cation's distances to anions. Together, the steps are:

| strain (%) | stress (GPa) | energy (meV/atom) | volume (Å³/atom) | space group | gap on the mesh (eV) | cell's moment (μB) | largest atom's moment (μB) | longest Cr–Cl (Å) | longest Cu–Cl (Å) | longest Ga–Cl (Å) | longest Li–Cl (Å) |
| --- | --- | --- | --- | --- | --- | --- | --- | --- | --- | --- | --- |
| 0.00 | -0.001 | 0.00 | 22.421 | P1 | 1.583 | 0.00 | 3.45 | 2.796 | 2.534 | 2.281 | 2.712 |
| 3.00 | 1.002 | 2.13 | 22.721 | P1 | 1.587 | 0.00 | 3.46 | 2.807 | 2.546 | 2.287 | 2.814 |
| 6.09 | 1.847 | 8.21 | 23.074 | P1 | 1.621 | 0.00 | 3.46 | 2.850 | 2.548 | 2.291 | 2.986 |
| 9.28 | 2.519 | 17.67 | 23.468 | P1 | 1.669 | 0.00 | 3.46 | 2.922 | 2.522 | 2.296 | 3.206 |
| 12.56 | 3.026 | 29.87 | 23.924 | P1 | 1.689 | 0.00 | 3.46 | 3.058 | 2.478 | 2.305 | 3.430 |
| 15.96 | 3.326 | 44.17 | 24.462 | P1 | 1.623 | 0.00 | 3.46 | 3.253 | 2.520 | 2.308 | 3.624 |
| 19.43 | 1.646 | 48.04 | 25.486 | P1 | 1.794 | 0.00 | 3.45 | 3.582 | 4.220 | 2.289 | 3.673 |

In the relaxed steps the other five stresses stay within 0.012 GPa of the unstrained cell's. The first step's rise in stress over its strain is 33.4 GPa, where the elastic tensor, calculated separately, gives 35.3 for a very small one. The work of a step is the mean of stress times volume at its two ends, times its logarithmic strain, summed over the components. Up to step 5 that comes to 43.8 meV per atom, against a rise in energy of 44.2.

The highest stress is 3.33 GPa, at step 5, so the peak lies at a strain between 12.6 and 19.4%. If the curve bends downwards, no step rises by more than the one before it, so the peak is at most 2 × 3.326 − 3.026 = 3.63 GPa. The strength is then 3.33 to 3.63 GPa. At step 6 the bond that has stretched most in proportion, which need not be the longest, is Cu–Cl, from 2.28 Å at rest to 4.22. By the last relaxed step a new bond has formed, Cu–Cl, from 4.00 Å at rest to 2.31, so the structure is rearranging and not only stretching. A contact that was no bond at rest counts as a new one once it comes from beyond 1.25 to within 1.15 times its atom's nearest distance at rest, or from beyond 1.5 to within 1.2, if it is then under 1 Å longer than the sum of the covalent radii.

### The shear on (0 0 −1) along [1 0 0]

In Cartesian axes the plane's normal is (0.00, 0.00, -1.00), and the side that it faces slides along (1.00, 0.00, 0.00). Each step adds a strain of 4% to the last cell. Step 4, where the stress falls, started without a guess.

Step 1:

```
point 1
DAV:  27    -0.178611453174E+03   -0.65815E-06   -0.31779E-06 11048   0.131E-02
   1 F= -.17861145E+03 E0= -.17861145E+03  d E =-.646475E-18  mag=    -0.0000
  in kB      -2.96870    -3.04122    -3.61109     0.05015    -0.62049     1.44752
  largest force 70.0 meV/Å
point 2
DAV:  13    -0.178617134583E+03    0.69356E-06   -0.91334E-06 14408   0.232E-02
   1 F= -.17861713E+03 E0= -.17861713E+03  d E =-.101210E-54  mag=    -0.0000
  in kB      -3.49501    -3.26494    -3.21533     0.04646    -0.14285     1.90234
  largest force 30.0 meV/Å
point 3
DAV:  11    -0.178617760391E+03    0.41347E-06   -0.17120E-06  8688   0.117E-02
   1 F= -.17861776E+03 E0= -.17861776E+03  d E =-.172504E-51  mag=    -0.0000
  in kB      -3.48549    -3.34301    -3.28323    -0.01073    -0.13039     2.11340
  largest force 14.6 meV/Å
point 4
DAV:  10    -0.178617992176E+03   -0.60827E-07   -0.11821E-06  7680   0.166E-02
   1 F= -.17861799E+03 E0= -.17861799E+03  d E =-.114908E-47  mag=    -0.0000
  in kB      -3.28833    -3.22993    -3.22011    -0.00297    -0.13089     2.17723
  largest force 14.5 meV/Å
point 5
DAV:   8    -0.178618062209E+03   -0.52689E-07   -0.14687E-06  9024   0.167E-02
   1 F= -.17861806E+03 E0= -.17861806E+03  d E =-.104089E-44  mag=    -0.0000
  in kB      -3.17607    -3.14435    -3.11996     0.05615    -0.16066     2.13273
  largest force 11.0 meV/Å
point 6
DAV:  10    -0.178618187617E+03    0.14996E-06   -0.11975E-06  6992   0.197E-02
   1 F= -.17861819E+03 E0= -.17861819E+03  d E =-.907881E-42  mag=    -0.0000
  in kB      -3.30063    -3.22257    -3.30096     0.01942    -0.11699     2.18866
  largest force 7.1 meV/Å
```

The last point's cell, positions and forces are:

```
  volume of cell :      447.65
      direct lattice vectors                 reciprocal lattice vectors
     6.259007375 -0.002801951 -0.008477591     0.159871844  0.086573318  0.046767778
    -2.983237353  5.479517078  0.054646265     0.000106205  0.182374811  0.018133800
    -3.115345601 -1.295546298 13.047782376     0.000103429 -0.000707566  0.076595816

 POSITION                                       TOTAL-FORCE (eV/Angst)
 -----------------------------------------------------------------------------------
     -5.63279      4.19226     12.90726         0.000975     -0.000618      0.001015
     -2.44058      2.28843     12.85807        -0.004803     -0.000679      0.004481
      0.53552      3.99092      8.39754         0.000258      0.005913     -0.003989
      4.69026     -0.01876      1.24025         0.000480     -0.001653      0.001242
     -3.41555      4.22505     11.30230         0.003503      0.000601     -0.001335
      0.47057      0.19396      8.40103        -0.000670     -0.001129      0.000046
     -2.39560      2.07343      8.38138         0.001650      0.000780      0.000333
     -0.44624      2.49086     11.36335         0.003216      0.001754     -0.002992
      1.62366      1.79850      1.25096         0.001696      0.000448     -0.003205
      1.70918      1.88220      5.42563        -0.000339     -0.000659     -0.001530
     -1.53247      3.80720      5.29706        -0.004624     -0.001545      0.004997
     -3.37336      0.50924     11.30100         0.000410      0.003644      0.000965
     -1.46728      3.60145      1.14715         0.001529     -0.001583      0.000622
     -1.41479      0.20043      5.41050        -0.002868     -0.003171     -0.001205
     -1.47138      0.42238      9.84151        -0.000524      0.000644     -0.000705
     -1.43646      4.05931      9.86987         0.000723      0.000670     -0.001655
      1.66498      2.07115      7.88621         0.000570     -0.001884      0.001689
      0.62258      3.84739      6.00211         0.000049     -0.000600     -0.000736
      3.79788      1.93728      4.47394        -0.000793     -0.000487      0.002693
      3.72040      1.83712      2.07691        -0.000440     -0.000447     -0.000729
 -----------------------------------------------------------------------------------
    total drift:                                0.001430      0.010981      0.007085
```

The levels, in eV, are:

```
on the mesh  k = 0.0000 0.0000 0.5000  spin 2  highest filled 2.8240  lowest empty 4.5212
on the mesh  k = -0.2000 0.4000 0.5000  spin 2  highest filled 2.7594  lowest empty 4.4265
```

The gap is 4.4265 − 2.8240 = 1.6025 eV.

Step 2:

```
point 1
DAV:  29    -0.178573944318E+03    0.12027E-06   -0.65769E-07  8072   0.116E-02
   1 F= -.17857394E+03 E0= -.17857394E+03  d E =-.123411E-51  mag=     0.0000
  in kB      -3.18367    -3.16669    -3.39360     0.23448     0.00464     5.39402
  largest force 18.5 meV/Å
point 2
DAV:  14    -0.178574548965E+03    0.97752E-07   -0.43965E-06 11336   0.152E-02
   1 F= -.17857455E+03 E0= -.17857455E+03  d E =-.760363E-50  mag=     0.0000
  in kB      -3.34831    -3.26453    -3.28095    -0.01801    -0.19282     5.75933
  largest force 17.7 meV/Å
point 3
DAV:   8    -0.178574678542E+03   -0.87784E-08   -0.10399E-06  7736   0.134E-02
   1 F= -.17857468E+03 E0= -.17857468E+03  d E =-.252844E-46  mag=     0.0000
  in kB      -3.32904    -3.24814    -3.31089    -0.00748    -0.09790     5.72776
  largest force 9.5 meV/Å
```

The last point's cell, positions and forces are:

```
  volume of cell :      447.07
      direct lattice vectors                 reciprocal lattice vectors
     6.265842097 -0.001561861 -0.008483468     0.159689019  0.086606935  0.053151810
    -2.987550423  5.472422170  0.058874521     0.000069890  0.182578873  0.018006531
    -3.641314895 -1.283854418 13.031893006     0.000103638 -0.000768462  0.076688075

 POSITION                                       TOTAL-FORCE (eV/Angst)
 -----------------------------------------------------------------------------------
     -6.12429      4.18357     12.91494        -0.000183     -0.002920     -0.008991
     -2.94232      2.32147     12.82672        -0.000972      0.004446     -0.001693
      0.15656      3.99530      8.39286         0.000074     -0.000806      0.002951
      4.72144     -0.01255      1.27468         0.001981      0.001630      0.000428
     -3.84631      4.22224     11.28848         0.000861      0.000350      0.001365
      0.08582      0.22282      8.40101        -0.001195     -0.001626     -0.001358
     -2.78362      2.09068      8.36542        -0.001535     -0.001432     -0.000009
     -0.88600      2.49565     11.36542         0.002463     -0.001319      0.000959
      1.64335      1.79641      1.18644        -0.000288     -0.001506     -0.002779
      1.46431      1.88013      5.34818        -0.000256      0.001275     -0.002092
     -1.79632      3.81353      5.33989        -0.001464      0.002445      0.002957
     -3.81434      0.51209     11.26253         0.000098      0.001873     -0.000072
     -1.43786      3.58828      1.18861         0.001262      0.000335      0.002066
     -1.67440      0.19390      5.45043        -0.001567     -0.000360      0.003830
     -1.88272      0.43073      9.82577        -0.000571      0.000227     -0.000856
     -1.84237      4.06856      9.86238        -0.000118      0.000270      0.001882
      1.28487      2.08914      7.85251         0.000102     -0.000729     -0.000086
      0.38010      3.80685      5.99511         0.000100      0.000191      0.001488
      3.59304      1.94053      4.47950        -0.000090     -0.000961     -0.001396
      3.71125      1.83447      2.08345         0.001299     -0.001385      0.001404
 -----------------------------------------------------------------------------------
    total drift:                               -0.004543     -0.010606      0.002103
```

The levels, in eV, are:

```
on the mesh  k = 0.0000 0.0000 0.5000  spin 2  highest filled 2.8442  lowest empty 4.5216
on the mesh  k = -0.2000 0.4000 0.5000  spin 2  highest filled 2.7872  lowest empty 4.4214
```

The gap is 4.4214 − 2.8442 = 1.5772 eV.

Step 3:

```
point 1
DAV:  35    -0.178458592265E+03    0.48650E-06   -0.27184E-07  8360   0.798E-03
   1 F= -.17845859E+03 E0= -.17845859E+03  d E =-.515785E-46  mag=     0.0000
  in kB      -1.70381    -3.80006    -2.38424    -1.34909    -1.57971    14.98298
  largest force 337.6 meV/Å
point 2
DAV:  17    -0.178484921186E+03   -0.86977E-07   -0.96239E-07  9264   0.145E-02
   1 F= -.17848492E+03 E0= -.17848492E+03  d E =-.132792E-35  mag=     0.0000
  in kB      -2.47923    -2.82890    -3.22641     0.67194     0.46263     7.88100
  largest force 87.9 meV/Å
point 3
DAV:  16    -0.178490039442E+03   -0.38521E-06   -0.12010E-06  8648   0.164E-02
   1 F= -.17849004E+03 E0= -.17849004E+03  d E =-.112036E-48  mag=    -0.0000
  in kB      -3.38672    -3.25448    -3.02492     0.04973    -0.23120     8.60992
  largest force 65.6 meV/Å
point 4
DAV:  13    -0.178493688438E+03   -0.30878E-06   -0.87079E-06 12816   0.203E-02
   1 F= -.17849369E+03 E0= -.17849369E+03  d E =-.326085E-45  mag=    -0.0000
  in kB      -3.65258    -3.11405    -3.14733    -0.04585    -0.14072     9.12822
  largest force 34.5 meV/Å
point 5
DAV:  14    -0.178496700966E+03    0.28587E-07   -0.24027E-06 10104   0.153E-02
   1 F= -.17849670E+03 E0= -.17849670E+03  d E =-.186028E-42  mag=     0.0000
  in kB      -3.30676    -3.33850    -3.13585    -0.20464    -0.10139     8.76691
  largest force 54.8 meV/Å
point 6
DAV:  13    -0.178499700155E+03   -0.10639E-06   -0.98832E-06 11880   0.318E-02
   1 F= -.17849970E+03 E0= -.17849970E+03  d E =-.719952E-41  mag=    -0.0000
  in kB      -3.19518    -3.40717    -2.80774    -0.21383     0.00636     7.89680
  largest force 44.4 meV/Å
point 7
DAV:  13    -0.178499466707E+03    0.23611E-06   -0.36911E-06 10888   0.157E-02
   1 F= -.17849947E+03 E0= -.17849947E+03  d E =-.105947E-39  mag=     0.0000
  in kB      -3.19438    -3.22829    -3.35194     0.46475     0.07300     7.36562
  largest force 75.0 meV/Å
point 8
DAV:  11    -0.178501113958E+03   -0.49514E-06   -0.95452E-06 16032   0.219E-02
   1 F= -.17850111E+03 E0= -.17850111E+03  d E =-.428120E-34  mag=    -0.0000
  in kB      -3.18503    -3.30363    -3.08044     0.03899    -0.06167     7.65295
  largest force 11.3 meV/Å
point 9
DAV:  10    -0.178501584139E+03    0.80370E-07   -0.29452E-06 10640   0.150E-02
   1 F= -.17850158E+03 E0= -.17850158E+03  d E =-.119946E-31  mag=    -0.0000
  in kB      -3.28826    -3.15342    -3.26155     0.09169    -0.06260     7.55046
  largest force 5.7 meV/Å
```

The last point's cell, positions and forces are:

```
  volume of cell :      448.36
      direct lattice vectors                 reciprocal lattice vectors
     6.269840579  0.004267470 -0.008455771     0.159514460  0.086154396  0.058882184
    -2.986633988  5.468009416  0.090320340    -0.000101443  0.182547184  0.016909896
    -4.166102730 -1.212066325 13.059611885     0.000103983 -0.001206714  0.076493130

 POSITION                                       TOTAL-FORCE (eV/Angst)
 -----------------------------------------------------------------------------------
     -6.63258      4.26247     13.00069         0.003220     -0.000559     -0.000514
     -3.42241      2.41473     12.88475         0.002175     -0.001650     -0.001134
     -0.28269      4.14190      8.40551        -0.003542      0.001808      0.000425
      4.76136     -0.01193      1.28890        -0.000666     -0.002580      0.000655
     -4.28405      4.28707     11.31441        -0.002043     -0.000249      0.002222
     -0.33055      0.34708      8.43795        -0.002642     -0.002547      0.002803
     -3.19760      2.18734      8.37665         0.002130      0.002366     -0.003338
     -1.32125      2.58254     11.40048        -0.002183      0.001559     -0.000062
      1.69458      1.78962      1.11764         0.000520     -0.000559      0.001123
      1.24830      1.84158      5.20571         0.002647      0.003186     -0.001230
     -2.01240      3.76479      5.39878        -0.000485     -0.001705      0.000975
     -4.26279      0.60150     11.27014        -0.001970     -0.000476      0.002446
     -1.39945      3.57421      1.22857         0.001057      0.001042     -0.001683
     -1.92270      0.13626      5.48452         0.001349      0.001493     -0.001089
     -2.31330      0.52611      9.85357         0.001480      0.001417      0.001420
     -2.26654      4.16522      9.90741         0.003025      0.000435      0.001233
      0.86100      2.25057      8.19358        -0.002922      0.004865     -0.000614
      0.19793      3.67591      5.99010         0.003425     -0.002907     -0.002284
      3.40905      1.91096      4.48754        -0.003845     -0.001690     -0.000022
      3.73049      1.82842      2.10729        -0.000729     -0.003250     -0.001331
 -----------------------------------------------------------------------------------
    total drift:                               -0.004259      0.009447     -0.002116
```

The levels, in eV, are:

```
on the mesh  k = 0.0000 0.0000 0.5000  spin 2  highest filled 2.7859  lowest empty 4.4400
on the mesh  k = -0.2000 0.4000 0.5000  spin 2  highest filled 2.6955  lowest empty 4.3259
```

The gap is 4.3259 − 2.7859 = 1.5400 eV.

Step 4:

```
point 1
DAV:  30    -0.178367377718E+03   -0.60553E-06   -0.32325E-07  8544   0.989E-03
   1 F= -.17836738E+03 E0= -.17836738E+03  d E =-.136039E-50  mag=     0.0000
  in kB      -2.45746    -3.42174    -2.04018    -1.11007    -1.45030    16.32080
  largest force 356.1 meV/Å
point 2
DAV:  17    -0.178398576721E+03   -0.98316E-06   -0.15649E-06  9064   0.164E-02
   1 F= -.17839858E+03 E0= -.17839858E+03  d E =-.392478E-33  mag=     0.0000
  in kB      -3.02800    -2.98361    -3.45198     0.70679     0.40414     9.47030
  largest force 68.7 meV/Å
point 3
DAV:  15    -0.178401661179E+03   -0.26785E-06   -0.39795E-06 10144   0.181E-02
   1 F= -.17840166E+03 E0= -.17840166E+03  d E =-.401326E-56  mag=     0.0000
  in kB      -2.74768    -3.36195    -2.84661    -0.16063    -0.18379     9.25072
  largest force 82.0 meV/Å
point 4
DAV:  14    -0.178408193454E+03   -0.16643E-06   -0.10629E-06  8784   0.142E-02
   1 F= -.17840819E+03 E0= -.17840819E+03  d E =-.658061E-53  mag=     0.0000
  in kB      -3.79306    -2.98475    -3.03039    -0.10003     0.19063    10.06657
  largest force 45.4 meV/Å
point 5
DAV:  17    -0.178422294137E+03   -0.35884E-06   -0.34322E-06 10824   0.143E-02
   1 F= -.17842229E+03 E0= -.17842229E+03  d E =-.664811E-56  mag=    -0.0000
  in kB      -3.62371    -3.18840    -2.30347    -0.59889     0.19394     9.02278
  largest force 84.5 meV/Å
point 6
DAV:  16    -0.178435406628E+03    0.52976E-06   -0.21056E-06  9424   0.168E-02
   1 F= -.17843541E+03 E0= -.17843541E+03  d E =-.117302E-25  mag=    -0.0000
  in kB      -2.68862    -3.75105    -1.76897    -0.89861     0.21572     7.03110
  largest force 144.6 meV/Å
point 7
DAV:  17    -0.178449423830E+03    0.31866E-06   -0.16044E-06  9136   0.200E-02
   1 F= -.17844942E+03 E0= -.17844942E+03  d E =-.867371E-26  mag=     0.0000
  in kB      -0.83226    -3.52169    -2.69789    -0.15383     0.74080     4.58732
  largest force 214.4 meV/Å
point 8
DAV:  14    -0.178483888795E+03    0.49215E-06   -0.34199E-06 10672   0.154E-02
   1 F= -.17848389E+03 E0= -.17848389E+03  d E =-.896056E-73  mag=     0.0000
  in kB      -2.62299    -4.38914    -3.10262    -0.12758     0.40996     3.14620
  largest force 121.8 meV/Å
point 9
DAV:  17    -0.178515754943E+03   -0.66694E-06   -0.25081E-06  9544   0.154E-02
   1 F= -.17851575E+03 E0= -.17851575E+03  d E =-.124495E-14  mag=     0.0000
  in kB      -3.31298    -2.70176    -4.07305     0.21607     1.00398     2.33911
  largest force 211.9 meV/Å
point 10
DAV:  14    -0.178535234364E+03    0.72375E-06   -0.85168E-06 12704   0.250E-02
   1 F= -.17853523E+03 E0= -.17853523E+03  d E =-.292894E-62  mag=     0.0000
  in kB      -5.27522    -3.83230    -5.03223    -0.70849     0.83834     2.51134
  largest force 275.0 meV/Å
point 11
DAV:  16    -0.178563050296E+03    0.67917E-06   -0.88891E-07  8704   0.155E-02
   1 F= -.17856305E+03 E0= -.17856305E+03  d E =-.771997E-59  mag=     0.0000
  in kB      -4.44059    -3.10147    -4.33361     0.07216    -0.67833     2.04597
  largest force 136.2 meV/Å
point 12
DAV:  15    -0.178580646560E+03   -0.10545E-06   -0.11472E-06  9072   0.130E-02
   1 F= -.17858065E+03 E0= -.17858065E+03  d E =-.250798E-55  mag=    -0.0000
  in kB      -2.68423    -2.15165    -3.85815     0.53784    -0.39818     2.25650
  largest force 95.7 meV/Å
point 13
DAV:  15    -0.178583679558E+03    0.23601E-06   -0.16560E-06  8792   0.116E-02
   1 F= -.17858368E+03 E0= -.17858368E+03  d E =-.195737E-64  mag=    -0.0000
  in kB      -2.65420    -1.72153    -2.28128     0.33170    -0.72340     2.19445
  largest force 115.0 meV/Å
point 14
DAV:  13    -0.178585535323E+03   -0.60914E-06   -0.42172E-06 11352   0.228E-02
   1 F= -.17858554E+03 E0= -.17858554E+03  d E =-.475089E-67  mag=     0.0000
  in kB      -3.87681    -2.73175    -3.05512     0.50344     0.27920     2.62687
  largest force 114.0 meV/Å
point 15
DAV:  14    -0.178582664699E+03    0.57159E-06   -0.41015E-06 11360   0.149E-02
   1 F= -.17858266E+03 E0= -.17858266E+03  d E =-.209444E-55  mag=     0.0000
  in kB      -3.73383    -4.80721    -4.51831    -0.30325    -0.00340     1.31586
  largest force 98.7 meV/Å
point 16
DAV:  13    -0.178592142272E+03    0.34113E-07   -0.13425E-06  8688   0.136E-02
   1 F= -.17859214E+03 E0= -.17859214E+03  d E =-.303564E-11  mag=    -0.0000
  in kB      -2.92842    -3.28439    -3.60580     0.38875    -0.22128     1.89232
  largest force 50.2 meV/Å
point 17
DAV:  12    -0.178592712236E+03   -0.18413E-06   -0.37119E-06 10128   0.208E-02
   1 F= -.17859271E+03 E0= -.17859271E+03  d E =-.492715E-15  mag=     0.0000
  in kB      -3.71449    -2.72229    -2.86517    -0.09082    -0.26547     1.99686
  largest force 36.1 meV/Å
point 18
DAV:  12    -0.178594277450E+03    0.18870E-06   -0.32316E-06 10032   0.177E-02
   1 F= -.17859428E+03 E0= -.17859428E+03  d E =-.156783E-12  mag=     0.0000
  in kB      -3.35453    -3.25715    -3.31080     0.18305    -0.10680     1.83198
  largest force 14.7 meV/Å
```

The last point's cell, positions and forces are:

```
  volume of cell :      449.19
      direct lattice vectors                 reciprocal lattice vectors
     6.239525535  0.003284228 -0.007697168     0.160299349  0.082285749  0.060038574
    -2.976174716  5.496750926  0.412644724    -0.000087872  0.181414564  0.006174326
    -4.664309940 -0.446951824 13.065993348     0.000097207 -0.005680884  0.076374930

 POSITION                                       TOTAL-FORCE (eV/Angst)
 -----------------------------------------------------------------------------------
     -7.09475      5.04759     13.29219         0.008581     -0.002462      0.000737
     -3.90202      3.16372     13.10459        -0.005800     -0.001848      0.009361
      1.97131     -0.27022      8.34141        -0.005845     -0.003025      0.007481
      1.80840      5.39379      1.70060        -0.001602      0.003049     -0.003532
     -1.90080     -0.31234     11.24945        -0.004862     -0.000046      0.001560
     -1.00793      1.40003      8.56639        -0.002807     -0.003181      0.008228
     -3.89670      3.21493      8.61555        -0.000952      0.002934      0.001021
     -1.91280      3.46855     11.63259         0.001578      0.001148     -0.004209
      1.73687      1.71871      1.27828         0.000941      0.001284     -0.001014
      1.42112      1.57103      5.25843        -0.004056      0.000842      0.002014
     -1.81517      3.45790      5.66459         0.003464     -0.003316      0.002763
     -4.84979      1.47987     11.47159         0.004050     -0.000231     -0.005764
     -1.35188      3.53238      1.43113         0.000449     -0.000827     -0.002206
     -1.70427     -0.12831      5.55929         0.000868      0.011570     -0.009005
     -2.98079      1.45589      9.97137        -0.002708     -0.000224      0.002102
     -2.89944      5.14192     10.23740         0.005866     -0.001080     -0.005649
      0.14085      3.34552      8.56867         0.003537      0.001614     -0.001810
      0.40307      3.48740      5.80533        -0.005942     -0.004898      0.000516
      3.57468      1.66996      4.58782         0.005866     -0.000664     -0.004060
      3.79956      1.70810      2.19851        -0.000626     -0.000640      0.001466
 -----------------------------------------------------------------------------------
    total drift:                               -0.000885     -0.008656      0.020648
```

The levels, in eV, are:

```
on the mesh  k = 0.0000 0.0000 0.0000  spin 2  highest filled 2.8074  lowest empty 4.5928
on the mesh  k = -0.4000 0.2000 0.0000  spin 1  highest filled 2.6779  lowest empty 4.4490
```

The gap is 4.4490 − 2.8074 = 1.6416 eV.

The table follows the longest of each kind of bond that the unstrained crystal has, which are the contacts within 1.2 times an atom's nearest distance and under 1 Å longer than the sum of the covalent radii, or else under 1.1 times that sum, counting only a cation's distances to anions. Together, the steps are:

| strain (%) | stress (GPa) | energy (meV/atom) | volume (Å³/atom) | space group | gap on the mesh (eV) | cell's moment (μB) | largest atom's moment (μB) | longest Cr–Cl (Å) | longest Cu–Cl (Å) | longest Ga–Cl (Å) | longest Li–Cl (Å) |
| --- | --- | --- | --- | --- | --- | --- | --- | --- | --- | --- | --- |
| 0.00 | -0.001 | 0.00 | 22.421 | P1 | 1.583 | 0.00 | 3.45 | 2.796 | 2.534 | 2.281 | 2.712 |
| 4.00 | 0.219 | 0.77 | 22.382 | P1 | 1.603 | 0.00 | 3.45 | 2.773 | 2.468 | 2.296 | 2.737 |
| 8.02 | 0.573 | 2.95 | 22.353 | P1 | 1.577 | 0.00 | 3.44 | 2.762 | 2.519 | 2.300 | 2.799 |
| 12.02 | 0.755 | 6.60 | 22.418 | P1 | 1.540 | 0.00 | 3.44 | 2.758 | 3.040 | 2.278 | 2.891 |
| 15.96 | 0.183 | 1.97 | 22.460 | P1 | 1.642 | 0.00 | 3.45 | 2.820 | 3.968 | 2.264 | 2.756 |

In the relaxed steps the other five stresses stay within 0.015 GPa of the unstrained cell's. The first step's rise in stress over its strain is 5.5 GPa, where the elastic tensor, calculated separately, gives 7.1 for a very small one. The work of a step is the mean of stress times volume at its two ends, times its logarithmic strain, summed over the components. Up to step 3 that comes to 6.6 meV per atom, against a rise in energy of 6.6.

The highest stress is 0.76 GPa, at step 3, so the peak lies at a strain between 8.0 and 16.0%. The curve doesn't bend steadily downwards before it, so the steps set no upper limit, and the strength is at least that. At step 4 the bond that has stretched most in proportion, which need not be the longest, is Cu–Cl, from 2.53 Å at rest to 3.97.

### All the loads

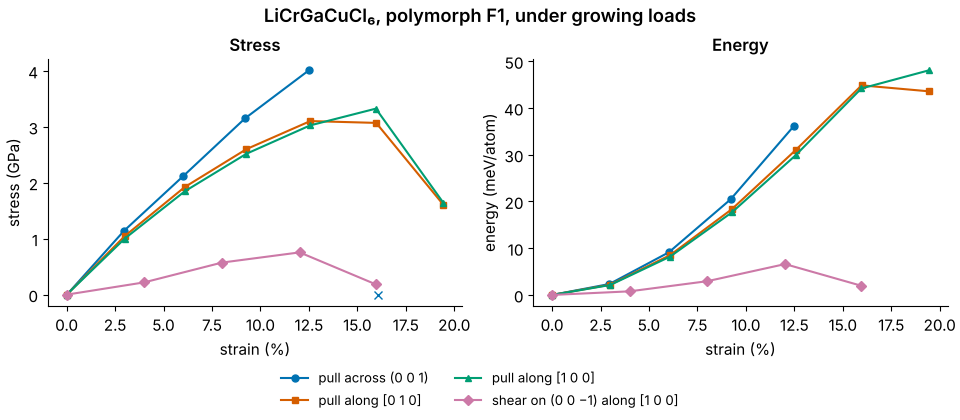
The stress (left) and the energy (right) of polymorph F1 along each load, with the other strains and the atoms relaxed at every step. A curve's peak, which lies near its highest point, is its ideal strength. A curve that ends without a peak gives only a lower bound on its strength. A cross at zero stress marks the strain of a further step, which isn't drawn since its atoms didn't settle.

In the pull across (0 0 1), the atoms were still moving when the last step stopped, with a force of 78 meV/Å. By then one Cu–Cl contact had come from 3.89 Å at rest to a bond's 2.52, so the structure may have been changing into another. These strengths are for a perfect crystal at 0 K, with its symmetry kept, and along these loads alone. The weakest direction may be another, and vibrations and flaws would lower them all. Their ranges come from the steps' size alone, and leave out the k-mesh and the functional's error.

## Vibrations at the zone centre, in DFT: polymorph F1 of LiCrGaCuCl6

The state of this polymorph that was run is F1-1.

### The relaxed cell

A calculation with spin can converge on a state that isn't the lowest. With a U, here 2.81 eV on Cr, several fillings of a partly filled shell can each be self-consistent too. So a single point in r²SCAN+rVV10+U came before the relaxation, on a coarse k-mesh and with scf.lower_state_search set to standard. At that setting our DFT code can try other magnetic orders of the same cell and keep a lower one. It doesn't always try any, and no setting proves that a state is the lowest.

That run ended at an energy of -41031.2634 eV, with a net moment of 0.00 μB in its cell. The magnetic atoms kept the relative signs that they started with. The relaxed cell has a net moment of 0.00 μB, with opposed moments (1 Cr up, 1 Cr down). The table has each atom that was given a starting moment or ended either run with at least 0.3 μB. These moments needn't add up to the cell's.

| Atom | Start (μB) | After the single point (μB) | Relaxed (μB) |
|---|---:|---:|---:|
| Cr1 | 3.49 | 3.49 | 3.49 |
| Cr2 | -3.49 | -3.49 | -3.49 |

Frequencies are curvatures of the energy at its minimum, and a low one moves a lot with a small error in the structure. So the cell and the atoms were relaxed again with the settings that give the forces: r²SCAN+rVV10 with a Hubbard U of 2.81 eV on Cr in our DFT code, with projector-augmented waves up to 500 eV and a mesh of 6×5×3 k-points through Γ. All the runs here are without spin–orbit coupling. Our DFT code's steps follow, between which the energy can also shift slightly as the basis follows the cell. The aim was forces under 0.004 eV/Å and stresses under 0.01 GPa.

| Step | Energy above the lowest (meV/atom) | Largest force component (eV/Å) | Pressure (GPa) |
| --- | --- | --- | --- |
| 1 | 0.214 | 0.0174 | -0.201 |
| 2 | 0.053 | 0.0267 | -0.086 |
| 3 | 0.043 | 0.0285 | 0.012 |
| 4 | 0.011 | 0.0113 | -0.007 |
| 5 | 0.001 | 0.0039 | -0.003 |
| 6 | 0.000 | 0.0013 | 0.000 |

The volume went from 22.776 to 22.561 Å³ per atom. The total energy at rest is -2051.5635 eV per atom, which compares only with runs of the same build and settings and the same U. The space group is P1 and the point group 1. The gap on this mesh is 1.65 eV. The primitive cell that it returned, averaged over that symmetry, has these vectors, as rows in Å. They fix the Cartesian axes x, y and z of every tensor below:

```
 6.2766  -0.0011  -0.0045
-3.0135   5.5096   0.0007
-2.6067  -1.4606  13.0517
```

| Atom | Fractional coordinates in the primitive cell | Moment (μB) |
| --- | --- | --- |
| Li1 | 0.06235 0.99745 0.98479 | 0.00 |
| Li2 | 0.40624 0.64965 0.98455 | 0.00 |
| Cl1 | 0.82743 0.86660 0.63567 | 0.03 |
| Cl2 | 0.79561 0.02699 0.09269 | 0.00 |
| Cl3 | 0.34379 0.96918 0.86252 | 0.00 |
| Cl4 | 0.48960 0.17121 0.64190 | 0.00 |
| Cl5 | 0.19564 0.51445 0.64046 | -0.03 |
| Cl6 | 0.67519 0.65768 0.86768 | 0.03 |
| Cl7 | 0.47033 0.35988 0.09770 | 0.00 |
| Cl8 | 0.70273 0.45771 0.42240 | 0.00 |
| Cl9 | 0.33461 0.79874 0.40097 | 0.00 |
| Cl10 | 0.03359 0.29364 0.86744 | -0.03 |
| Cl11 | 0.12203 0.68441 0.08422 | 0.00 |
| Cl12 | 0.04572 0.14613 0.40611 | 0.00 |
| Cr1 | 0.26241 0.24383 0.75334 | 3.49 |
| Cr2 | 0.58701 0.91101 0.75223 | -3.49 |
| Cu1 | 0.83006 0.50626 0.61518 | 0.00 |
| Cu2 | 0.71401 0.83108 0.44852 | 0.01 |
| Ga1 | 0.98427 0.44497 0.34098 | 0.00 |
| Ga2 | 0.84260 0.38258 0.15789 | 0.00 |

The spins are collinear and not all parallel, with 0.0 μB in the cell: opposed moments (1 Cr up, 1 Cr down); started from the lowest order of the magnetic calculations.

The U is the same as in the magnetic calculations, where it is calculated by linear response. A U belongs to its program's projectors, so this one is our DFT code's alone.

The tensors are averaged over the crystal's symmetry without its spins, which this order may break slightly.

### Displaced cells and force constants

Each atom that symmetry doesn't relate to an earlier one was moved by 0.015 Å, in as many directions as its site's symmetry needs, and in both senses unless symmetry turns one into the other. That takes 120 cells, where there would be 120 without symmetry. Our DFT code returned these energies in eV (at zero smearing) and forces along x, y and z in eV/Å, with the shifts in Å:

```
at rest; energy -41031.269664
Li1 -0.00021 0.00013 0.00050
Li2 0.00008 -0.00006 0.00053
Cl1 -0.00014 -0.00026 0.00010
Cl2 0.00026 -0.00059 -0.00033
Cl3 0.00058 -0.00076 0.00007
Cl4 -0.00059 0.00050 -0.00038
Cl5 0.00054 0.00126 0.00047
Cl6 0.00006 -0.00087 -0.00014
Cl7 -0.00014 0.00009 -0.00058
Cl8 0.00004 0.00057 -0.00014
Cl9 0.00010 0.00037 -0.00001
Cl10 0.00008 -0.00062 -0.00050
Cl11 -0.00007 -0.00008 -0.00013
Cl12 -0.00059 0.00019 -0.00039
Cr1 -0.00043 0.00053 -0.00001
Cr2 0.00022 -0.00007 -0.00060
Cu1 -0.00044 0.00008 -0.00032
Cu2 0.00084 -0.00087 -0.00007
Ga1 -0.00031 -0.00007 0.00129
Ga2 0.00012 0.00055 0.00065

Li1 moved by 0.01500 0.00000 -0.00001; energy -41031.269507
Li1 -0.02073 0.00233 -0.00062
Li2 0.00304 0.00050 0.00029
Cl1 0.00062 -0.00031 -0.00058
Cl2 0.00555 0.00502 -0.00408
Cl3 -0.00130 -0.00158 0.00264
Cl4 -0.00060 -0.00024 0.00002
Cl5 0.00045 0.00215 0.00032
Cl6 0.00041 0.00067 -0.00057
Cl7 -0.00186 0.00055 -0.00062
Cl8 -0.00002 0.00046 -0.00014
Cl9 0.00027 0.00052 0.00011
Cl10 0.00320 -0.00355 0.00041
Cl11 0.00498 -0.00074 0.00136
Cl12 -0.00079 0.00050 -0.00061
Cr1 -0.00246 0.00419 -0.00048
Cr2 0.00510 -0.00130 0.00071
Cu1 -0.00042 0.00021 -0.00025
Cu2 0.00086 -0.00084 0.00001
Ga1 -0.00040 0.00056 0.00133
Ga2 0.00410 -0.00911 0.00075

Li1 moved by -0.01500 0.00000 0.00001; energy -41031.269511
Li1 0.02071 -0.00193 0.00121
Li2 -0.00290 -0.00069 0.00078
Cl1 -0.00090 -0.00022 0.00077
Cl2 -0.00565 -0.00623 0.00389
Cl3 0.00265 0.00005 -0.00262
Cl4 -0.00058 0.00123 -0.00078
Cl5 0.00063 0.00037 0.00062
Cl6 -0.00034 -0.00249 0.00022
Cl7 0.00165 -0.00031 -0.00049
Cl8 0.00011 0.00069 -0.00014
Cl9 -0.00007 0.00023 -0.00013
Cl10 -0.00303 0.00233 -0.00144
Cl11 -0.00510 0.00045 -0.00155
Cl12 -0.00039 -0.00013 -0.00016
Cr1 0.00156 -0.00311 0.00047
Cr2 -0.00462 0.00114 -0.00191
Cu1 -0.00046 -0.00004 -0.00040
Cu2 0.00082 -0.00091 -0.00015
Ga1 -0.00022 -0.00071 0.00125
Ga2 -0.00390 0.01028 0.00055

Li1 moved by -0.00720 0.01316 0.00000; energy -41031.269484
Li1 0.01158 -0.02133 0.00589
Li2 -0.00113 0.00276 0.00072
Cl1 -0.00041 0.00005 0.00043
Cl2 -0.00168 -0.00188 0.00118
Cl3 0.00101 0.00017 -0.00147
Cl4 -0.00042 0.00092 -0.00068
Cl5 0.00008 0.00046 0.00068
Cl6 -0.00027 0.00227 0.00093
Cl7 -0.00331 0.00216 -0.00015
Cl8 -0.00019 0.00066 0.00017
Cl9 -0.00001 0.00013 -0.00011
Cl10 -0.00521 0.00744 -0.00321
Cl11 -0.00704 0.00082 -0.00258
Cl12 -0.00042 0.00007 -0.00031
Cr1 0.00409 0.00017 -0.00133
Cr2 -0.00186 -0.00258 -0.00076
Cu1 -0.00049 0.00005 -0.00047
Cu2 0.00081 -0.00089 -0.00012
Ga1 -0.00091 -0.00038 0.00116
Ga2 0.00581 0.00897 0.00002

Li1 moved by 0.00720 -0.01316 0.00000; energy -41031.269477
Li1 -0.01205 0.02164 -0.00492
Li2 0.00134 -0.00285 0.00034
Cl1 0.00013 -0.00057 -0.00023
Cl2 0.00212 0.00071 -0.00178
Cl3 0.00019 -0.00168 0.00159
Cl4 -0.00075 0.00008 -0.00008
Cl5 0.00100 0.00205 0.00026
Cl6 0.00032 -0.00407 -0.00126
Cl7 0.00307 -0.00192 -0.00098
Cl8 0.00028 0.00049 -0.00044
Cl9 0.00021 0.00061 0.00008
Cl10 0.00512 -0.00814 0.00175
Cl11 0.00724 -0.00151 0.00273
Cl12 -0.00076 0.00030 -0.00047
Cr1 -0.00493 0.00088 0.00132
Cr2 0.00230 0.00243 -0.00041
Cu1 -0.00039 0.00012 -0.00018
Cu2 0.00088 -0.00086 -0.00002
Ga1 0.00029 0.00025 0.00142
Ga2 -0.00561 -0.00796 0.00130

Li1 moved by -0.00292 -0.00164 0.01462; energy -41031.269471
Li1 0.00291 0.00769 -0.02549
Li2 -0.00031 -0.00085 -0.00868
Cl1 0.00030 -0.00084 -0.00236
Cl2 -0.00632 -0.00373 0.00507
Cl3 0.00166 -0.00115 0.00010
Cl4 -0.00044 0.00096 -0.00191
Cl5 -0.00004 0.00135 -0.00141
Cl6 0.00080 0.00073 0.00411
Cl7 -0.00027 0.00119 0.00148
Cl8 0.00180 0.00052 -0.00334
Cl9 -0.00077 -0.00069 -0.00201
Cl10 0.00250 -0.00505 0.00560
Cl11 0.00255 -0.00286 0.00306
Cl12 -0.00112 0.00134 -0.00240
Cr1 -0.00132 -0.00079 0.00616
Cr2 -0.00036 0.00072 0.00492
Cu1 -0.00039 -0.00001 0.00203
Cu2 0.00087 -0.00102 0.00215
Ga1 -0.00072 -0.00016 0.00660
Ga2 -0.00132 0.00263 0.00631

Li1 moved by 0.00292 0.00164 -0.01462; energy -41031.269456
Li1 -0.00286 -0.00758 0.02655
Li2 0.00047 0.00072 0.00976
Cl1 -0.00058 0.00031 0.00255
Cl2 0.00632 0.00254 -0.00548
Cl3 -0.00035 -0.00036 -0.00005
Cl4 -0.00074 0.00003 0.00115
Cl5 0.00112 0.00117 0.00234
Cl6 -0.00076 -0.00257 -0.00444
Cl7 0.00004 -0.00097 -0.00264
Cl8 -0.00172 0.00063 0.00308
Cl9 0.00097 0.00144 0.00198
Cl10 -0.00249 0.00412 -0.00682
Cl11 -0.00261 0.00251 -0.00327
Cl12 -0.00005 -0.00097 0.00164
Cr1 0.00048 0.00191 -0.00622
Cr2 0.00080 -0.00088 -0.00613
Cu1 -0.00049 0.00018 -0.00268
Cu2 0.00081 -0.00073 -0.00229
Ga1 0.00010 0.00002 -0.00403
Ga2 0.00155 -0.00151 -0.00500

Li2 moved by 0.01500 0.00000 -0.00001; energy -41031.269489
Li1 0.00276 0.00038 0.00072
Li2 -0.02340 -0.00075 0.00554
Cl1 -0.00054 -0.00074 0.00045
Cl2 0.00374 -0.00188 0.00032
Cl3 0.00117 -0.00002 -0.00142
Cl4 -0.00032 0.00076 -0.00050
Cl5 0.00082 0.00134 0.00046
Cl6 0.00900 -0.00179 -0.00244
Cl7 -0.00053 -0.00185 0.00068
Cl8 -0.00010 0.00064 -0.00002
Cl9 -0.00004 0.00016 -0.00013
Cl10 0.00314 0.00051 0.00039
Cl11 0.00399 -0.00586 -0.00247
Cl12 -0.00040 -0.00004 -0.00013
Cr1 -0.00164 -0.00257 -0.00016
Cr2 -0.00241 0.00364 -0.00194
Cu1 -0.00041 0.00001 -0.00039
Cu2 0.00080 -0.00088 -0.00018
Ga1 -0.00039 -0.00070 0.00113
Ga2 0.00478 0.00964 0.00009

Li2 moved by -0.01500 0.00000 0.00001; energy -41031.269487
Li1 -0.00318 -0.00005 0.00027
Li2 0.02363 0.00056 -0.00453
Cl1 0.00025 0.00021 -0.00025
Cl2 -0.00321 0.00076 -0.00095
Cl3 -0.00002 -0.00146 0.00154
Cl4 -0.00086 0.00023 -0.00026
Cl5 0.00027 0.00118 0.00049
Cl6 -0.00830 0.00010 0.00172
Cl7 0.00031 0.00198 -0.00178
Cl8 0.00019 0.00051 -0.00026
Cl9 0.00025 0.00058 0.00010
Cl10 -0.00300 -0.00185 -0.00144
Cl11 -0.00475 0.00574 0.00262
Cl12 -0.00078 0.00042 -0.00065
Cr1 0.00077 0.00362 0.00015
Cr2 0.00284 -0.00376 0.00077
Cu1 -0.00047 0.00016 -0.00025
Cu2 0.00088 -0.00087 0.00004
Ga1 -0.00022 0.00056 0.00145
Ga2 -0.00460 -0.00863 0.00123

Li2 moved by -0.00720 0.01316 0.00000; energy -41031.269516
Li1 -0.00115 0.00309 0.00013
Li2 0.01076 -0.01647 -0.00138
Cl1 0.00070 -0.00026 -0.00056
Cl2 0.00182 -0.00143 0.00006
Cl3 0.00034 -0.00274 0.00273
Cl4 -0.00117 0.00011 0.00002
Cl5 0.00047 0.00174 0.00033
Cl6 -0.00372 0.00088 0.00059
Cl7 0.00274 0.00651 -0.00399
Cl8 0.00036 0.00052 -0.00046
Cl9 0.00012 0.00053 0.00009
Cl10 0.00091 0.00021 -0.00109
Cl11 -0.00308 0.00412 0.00132
Cl12 -0.00061 0.00010 -0.00042
Cr1 -0.00361 0.00415 0.00124
Cr2 0.00451 -0.00010 -0.00096
Cu1 -0.00040 0.00020 -0.00027
Cu2 0.00085 -0.00090 0.00004
Ga1 0.00040 0.00018 0.00135
Ga2 -0.01025 -0.00044 0.00123

Li2 moved by 0.00720 -0.01316 0.00000; energy -41031.269517
Li1 0.00066 -0.00288 0.00086
Li2 -0.01065 0.01673 0.00205
Cl1 -0.00098 -0.00027 0.00076
Cl2 -0.00127 0.00035 -0.00065
Cl3 0.00071 0.00138 -0.00270
Cl4 -0.00001 0.00087 -0.00077
Cl5 0.00062 0.00078 0.00061
Cl6 0.00385 -0.00261 -0.00090
Cl7 -0.00279 -0.00681 0.00327
Cl8 -0.00027 0.00063 0.00019
Cl9 0.00008 0.00021 -0.00012
Cl10 -0.00080 -0.00154 0.00002
Cl11 0.00282 -0.00433 -0.00150
Cl12 -0.00056 0.00027 -0.00036
Cr1 0.00273 -0.00306 -0.00128
Cr2 -0.00403 -0.00007 -0.00022
Cu1 -0.00048 -0.00003 -0.00038
Cu2 0.00083 -0.00084 -0.00017
Ga1 -0.00103 -0.00032 0.00123
Ga2 0.01056 0.00154 0.00008

Li2 moved by -0.00292 -0.00164 0.01462; energy -41031.269465
Li1 -0.00110 -0.00021 -0.00877
Li2 0.00949 0.00301 -0.02555
Cl1 0.00073 -0.00072 -0.00285
Cl2 0.00104 0.00038 0.00179
Cl3 -0.00041 -0.00024 0.00058
Cl4 -0.00022 0.00067 -0.00182
Cl5 -0.00008 0.00148 -0.00113
Cl6 -0.00599 -0.00051 0.00566
Cl7 0.00005 -0.00536 0.00407
Cl8 0.00175 0.00049 -0.00331
Cl9 -0.00067 -0.00066 -0.00199
Cl10 0.00063 0.00055 0.00348
Cl11 -0.00483 0.00222 0.00360
Cl12 -0.00123 0.00148 -0.00251
Cr1 0.00001 0.00168 0.00577
Cr2 -0.00003 -0.00205 0.00576
Cu1 -0.00042 0.00004 0.00205
Cu2 0.00089 -0.00099 0.00220
Ga1 -0.00088 0.00004 0.00665
Ga2 0.00126 -0.00131 0.00632

Li2 moved by 0.00292 0.00164 -0.01462; energy -41031.269448
Li1 0.00067 0.00047 0.00977
Li2 -0.00958 -0.00297 0.02681
Cl1 -0.00101 0.00019 0.00304
Cl2 -0.00052 -0.00150 -0.00246
Cl3 0.00152 -0.00120 -0.00049
Cl4 -0.00096 0.00033 0.00106
Cl5 0.00116 0.00104 0.00207
Cl6 0.00664 -0.00119 -0.00629
Cl7 -0.00017 0.00530 -0.00511
Cl8 -0.00167 0.00066 0.00304
Cl9 0.00088 0.00141 0.00196
Cl10 -0.00052 -0.00190 -0.00453
Cl11 0.00430 -0.00239 -0.00371
Cl12 0.00006 -0.00112 0.00174
Cr1 -0.00087 -0.00066 -0.00582
Cr2 0.00051 0.00196 -0.00699
Cu1 -0.00046 0.00012 -0.00270
Cu2 0.00079 -0.00075 -0.00233
Ga1 0.00026 -0.00018 -0.00408
Ga2 -0.00103 0.00238 -0.00501

Cl1 moved by 0.01500 0.00000 -0.00001; energy -41031.269134
Li1 0.00056 0.00022 0.00111
Li2 -0.00032 0.00069 0.00143
Cl1 -0.07034 0.01853 0.01863
Cl2 0.00056 -0.00101 -0.00081
Cl3 -0.00166 -0.00050 0.00482
Cl4 0.01495 -0.00304 -0.00066
Cl5 0.01799 0.00665 0.00460
Cl6 -0.00205 0.00310 -0.00413
Cl7 -0.00068 0.00023 -0.00123
Cl8 0.00272 -0.00286 -0.00531
Cl9 0.00393 0.00161 0.00288
Cl10 -0.00361 -0.00389 -0.00349
Cl11 0.00011 0.00032 -0.00096
Cl12 -0.00035 0.00313 -0.00257
Cr1 0.00249 0.00198 0.00235
Cr2 0.03052 -0.00357 -0.02057
Cu1 0.00668 -0.01953 -0.00112
Cu2 -0.00067 -0.00079 0.00134
Ga1 -0.00110 -0.00192 0.00190
Ga2 0.00027 0.00063 0.00180

Cl1 moved by -0.01500 0.00000 0.00001; energy -41031.269130
Li1 -0.00096 0.00002 -0.00013
Li2 0.00048 -0.00079 -0.00038
Cl1 0.07164 -0.01830 -0.02013
Cl2 -0.00004 -0.00017 0.00015
Cl3 0.00268 -0.00099 -0.00448
Cl4 -0.01617 0.00442 -0.00014
Cl5 -0.01682 -0.00423 -0.00354
Cl6 0.00226 -0.00495 0.00390
Cl7 0.00040 -0.00004 0.00008
Cl8 -0.00268 0.00403 0.00505
Cl9 -0.00374 -0.00086 -0.00291
Cl10 0.00368 0.00254 0.00240
Cl11 -0.00025 -0.00050 0.00071
Cl12 -0.00084 -0.00278 0.00184
Cr1 -0.00326 -0.00079 -0.00224
Cr2 -0.03183 0.00355 0.02085
Cu1 -0.00738 0.01857 0.00033
Cu2 0.00239 -0.00098 -0.00146
Ga1 0.00048 0.00178 0.00066
Ga2 -0.00003 0.00047 -0.00054

Cl1 moved by -0.00720 0.01316 0.00000; energy -41031.268990
Li1 -0.00061 0.00036 -0.00029
Li2 -0.00015 -0.00064 -0.00042
Cl1 0.04896 -0.07457 -0.01739
Cl2 -0.00002 -0.00014 0.00035
Cl3 0.00268 -0.00260 -0.00135
Cl4 -0.00839 0.01522 -0.00099
Cl5 -0.00728 0.01280 -0.00203
Cl6 0.00333 -0.00170 -0.00075
Cl7 0.00044 0.00007 0.00002
Cl8 -0.00500 0.00564 0.00886
Cl9 -0.00139 -0.00047 -0.00111
Cl10 0.00155 0.00303 0.00481
Cl11 -0.00044 -0.00058 0.00086
Cl12 0.00057 0.00127 -0.00171
Cr1 0.00041 0.00309 0.00394
Cr2 -0.01653 0.00655 0.00817
Cu1 -0.02144 0.03431 -0.00025
Cu2 0.00151 -0.00280 -0.00057
Ga1 0.00190 0.00064 0.00058
Ga2 -0.00011 0.00053 -0.00073

Cl1 moved by 0.00720 -0.01316 0.00000; energy -41031.268971
Li1 0.00020 -0.00011 0.00128
Li2 0.00030 0.00052 0.00148
Cl1 -0.05149 0.07835 0.01780
Cl2 0.00054 -0.00105 -0.00102
Cl3 -0.00161 0.00108 0.00154
Cl4 0.00687 -0.01444 0.00029
Cl5 0.00868 -0.01007 0.00299
Cl6 -0.00319 -0.00007 0.00050
Cl7 -0.00073 0.00012 -0.00118
Cl8 0.00513 -0.00457 -0.00930
Cl9 0.00161 0.00121 0.00110
Cl10 -0.00141 -0.00428 -0.00579
Cl11 0.00030 0.00041 -0.00113
Cl12 -0.00175 -0.00093 0.00097
Cr1 -0.00116 -0.00204 -0.00390
Cr2 0.01667 -0.00677 -0.00918
Cu1 0.02301 -0.03818 -0.00100
Cu2 0.00019 0.00102 0.00055
Ga1 -0.00253 -0.00078 0.00199
Ga2 0.00035 0.00057 0.00201

Cl1 moved by -0.00292 -0.00164 0.01462; energy -41031.269113
Li1 -0.00101 0.00007 -0.00215
Li2 0.00055 -0.00072 -0.00252
Cl1 0.03153 -0.00484 -0.06976
Cl2 -0.00059 0.00114 0.00204
Cl3 0.00691 -0.00201 -0.00073
Cl4 -0.00521 0.00222 -0.00483
Cl5 -0.00565 -0.00135 -0.00547
Cl6 -0.00178 -0.00549 0.00983
Cl7 0.00173 -0.00010 0.00181
Cl8 -0.00659 0.00792 0.01012
Cl9 0.00564 0.00210 0.00580
Cl10 0.00213 0.00555 0.00679
Cl11 -0.00100 -0.00158 0.00247
Cl12 -0.00297 -0.00774 0.00774
Cr1 0.00120 0.00491 0.00504
Cr2 -0.02663 -0.00184 0.02796
Cu1 -0.00235 0.00422 0.00058
Cu2 0.00428 -0.00359 0.00970
Ga1 -0.00023 0.00064 -0.00050
Ga2 0.00003 0.00050 -0.00390

Cl1 moved by 0.00292 0.00164 -0.01462; energy -41031.269107
Li1 0.00060 0.00017 0.00313
Li2 -0.00038 0.00061 0.00358
Cl1 -0.02976 0.00398 0.07069
Cl2 0.00111 -0.00232 -0.00270
Cl3 -0.00590 0.00053 0.00098
Cl4 0.00398 -0.00107 0.00397
Cl5 0.00677 0.00404 0.00646
Cl6 0.00179 0.00355 -0.00979
Cl7 -0.00202 0.00028 -0.00297
Cl8 0.00681 -0.00697 -0.01060
Cl9 -0.00557 -0.00136 -0.00593
Cl10 -0.00205 -0.00679 -0.00778
Cl11 0.00087 0.00141 -0.00273
Cl12 0.00189 0.00835 -0.00873
Cr1 -0.00193 -0.00376 -0.00499
Cr2 0.02542 0.00162 -0.02788
Cu1 0.00133 -0.00393 -0.00118
Cu2 -0.00279 0.00187 -0.01173
Ga1 -0.00039 -0.00081 0.00303
Ga2 0.00021 0.00060 0.00517

Cl2 moved by 0.01500 0.00000 -0.00001; energy -41031.269254
Li1 0.00566 0.00102 -0.00502
Li2 0.00357 0.00353 0.00240
Cl1 0.00016 -0.00042 -0.00074
Cl2 -0.05504 0.03361 0.02280
Cl3 0.00233 -0.00136 0.00286
Cl4 -0.00052 0.00046 -0.00075
Cl5 0.00034 0.00148 -0.00011
Cl6 0.00006 -0.00267 -0.00378
Cl7 0.01550 -0.00643 0.00064
Cl8 0.00077 0.00069 -0.00141
Cl9 -0.00065 -0.00063 -0.00147
Cl10 0.00137 0.00038 -0.00318
Cl11 0.00583 -0.00055 0.00011
Cl12 -0.00098 0.00091 -0.00068
Cr1 -0.00108 0.00159 0.00118
Cr2 0.00087 -0.00035 0.00080
Cu1 -0.00041 0.00007 0.00032
Cu2 0.00092 -0.00081 0.00044
Ga1 -0.00003 -0.00310 0.00424
Ga2 0.02132 -0.02743 -0.01865

Cl2 moved by -0.01500 0.00000 0.00001; energy -41031.269249
Li1 -0.00552 -0.00077 0.00552
Li2 -0.00339 -0.00379 -0.00141
Cl1 -0.00044 -0.00011 0.00092
Cl2 0.05507 -0.03573 -0.02317
Cl3 -0.00119 -0.00015 -0.00278
Cl4 -0.00066 0.00054 -0.00002
Cl5 0.00074 0.00103 0.00104
Cl6 0.00003 0.00092 0.00347
Cl7 -0.01593 0.00688 -0.00179
Cl8 -0.00067 0.00046 0.00110
Cl9 0.00084 0.00136 0.00142
Cl10 -0.00122 -0.00162 0.00216
Cl11 -0.00594 0.00016 -0.00039
Cl12 -0.00021 -0.00053 -0.00010
Cr1 0.00022 -0.00053 -0.00119
Cr2 -0.00042 0.00020 -0.00197
Cu1 -0.00047 0.00009 -0.00095
Cu2 0.00076 -0.00094 -0.00057
Ga1 -0.00054 0.00292 -0.00161
Ga2 -0.02108 0.02960 0.02030

Cl2 moved by -0.00720 0.01316 0.00000; energy -41031.268744
Li1 0.00212 0.00109 0.00132
Li2 -0.00276 -0.00341 0.00004
Cl1 -0.00065 0.00006 0.00201
Cl2 0.05851 -0.10842 -0.04713
Cl3 0.00019 -0.00153 -0.00013
Cl4 -0.00087 0.00037 0.00064
Cl5 0.00102 0.00104 0.00149
Cl6 -0.00087 0.00255 0.00792
Cl7 -0.01338 0.01119 -0.00211
Cl8 -0.00219 0.00043 0.00365
Cl9 0.00183 0.00240 0.00276
Cl10 0.00049 -0.00039 -0.00020
Cl11 -0.00302 0.01617 -0.00225
Cl12 0.00036 -0.00133 0.00036
Cr1 -0.00085 -0.00018 -0.00257
Cr2 -0.00021 0.00088 -0.00380
Cu1 -0.00042 0.00011 -0.00181
Cu2 0.00075 -0.00101 -0.00106
Ga1 -0.00398 0.00551 -0.00494
Ga2 -0.03607 0.07449 0.04583

Cl2 moved by 0.00720 -0.01316 0.00000; energy -41031.268795
Li1 -0.00239 -0.00086 -0.00038
Li2 0.00289 0.00316 0.00099
Cl1 0.00037 -0.00059 -0.00181
Cl2 -0.05512 0.10146 0.04342
Cl3 0.00099 -0.00001 0.00029
Cl4 -0.00031 0.00062 -0.00140
Cl5 0.00006 0.00147 -0.00054
Cl6 0.00099 -0.00432 -0.00832
Cl7 0.01273 -0.01103 0.00094
Cl8 0.00226 0.00072 -0.00390
Cl9 -0.00161 -0.00165 -0.00278
Cl10 -0.00035 -0.00088 -0.00077
Cl11 0.00311 -0.01610 0.00195
Cl12 -0.00154 0.00170 -0.00113
Cr1 0.00000 0.00125 0.00253
Cr2 0.00067 -0.00104 0.00260
Cu1 -0.00047 0.00006 0.00116
Cu2 0.00093 -0.00074 0.00093
Ga1 0.00334 -0.00560 0.00757
Ga2 0.03345 -0.06764 -0.04134

Cl2 moved by -0.00292 -0.00164 0.01462; energy -41031.269339
Li1 -0.00554 -0.00071 0.00605
Li2 0.00017 0.00013 0.00243
Cl1 -0.00062 0.00024 0.00240
Cl2 0.02936 -0.03467 -0.04207
Cl3 0.00283 -0.00162 0.00430
Cl4 -0.00098 0.00032 0.00081
Cl5 0.00096 0.00086 0.00193
Cl6 -0.00115 0.00264 0.00619
Cl7 -0.00432 0.00124 -0.00439
Cl8 -0.00250 0.00038 0.00384
Cl9 0.00208 0.00266 0.00287
Cl10 -0.00267 -0.00228 0.00448
Cl11 -0.00065 -0.00036 -0.00372
Cl12 -0.00027 -0.00040 0.00081
Cr1 0.00004 0.00030 -0.00331
Cr2 0.00039 0.00009 -0.00441
Cu1 -0.00046 0.00013 -0.00225
Cu2 0.00082 -0.00081 -0.00177
Ga1 -0.00299 0.00558 -0.00289
Ga2 -0.01449 0.02630 0.02870

Cl2 moved by 0.00292 0.00164 -0.01462; energy -41031.269345
Li1 0.00562 0.00093 -0.00532
Li2 -0.00001 -0.00029 -0.00138
Cl1 0.00034 -0.00077 -0.00221
Cl2 -0.02925 0.03290 0.04198
Cl3 -0.00174 0.00011 -0.00423
Cl4 -0.00019 0.00068 -0.00157
Cl5 0.00012 0.00167 -0.00100
Cl6 0.00131 -0.00449 -0.00660
Cl7 0.00408 -0.00109 0.00321
Cl8 0.00257 0.00077 -0.00411
Cl9 -0.00185 -0.00189 -0.00288
Cl10 0.00291 0.00111 -0.00560
Cl11 0.00053 0.00015 0.00345
Cl12 -0.00091 0.00079 -0.00156
Cr1 -0.00091 0.00077 0.00329
Cr2 0.00006 -0.00023 0.00322
Cu1 -0.00043 0.00004 0.00160
Cu2 0.00085 -0.00094 0.00164
Ga1 0.00236 -0.00565 0.00557
Ga2 0.01452 -0.02455 -0.02750

Cl3 moved by 0.01500 0.00000 -0.00001; energy -41031.269156
Li1 -0.00228 -0.00049 0.00114
Li2 0.00069 0.00004 -0.00032
Cl1 -0.00222 0.00101 0.00628
Cl2 0.00202 -0.00009 0.00244
Cl3 -0.06861 0.02210 0.01338
Cl4 -0.00581 0.00609 -0.00450
Cl5 -0.00232 -0.00443 -0.00304
Cl6 0.01329 -0.00703 0.00312
Cl7 -0.00047 -0.00153 -0.00251
Cl8 0.00011 0.00076 -0.00058
Cl9 0.00018 0.00032 -0.00008
Cl10 0.01736 -0.00253 0.00175
Cl11 0.00072 0.00165 -0.00154
Cl12 -0.00075 0.00026 -0.00072
Cr1 0.01447 -0.01092 0.00793
Cr2 0.03201 -0.00295 -0.02475
Cu1 0.00030 -0.00080 -0.00021
Cu2 0.00078 -0.00084 -0.00082
Ga1 -0.00035 -0.00007 0.00207
Ga2 0.00088 -0.00055 0.00097

Cl3 moved by -0.01500 0.00000 0.00001; energy -41031.269148
Li1 0.00167 0.00074 0.00001
Li2 -0.00051 -0.00018 0.00140
Cl1 0.00212 -0.00151 -0.00628
Cl2 -0.00149 -0.00110 -0.00305
Cl3 0.06804 -0.02394 -0.01122
Cl4 0.00450 -0.00507 0.00378
Cl5 0.00342 0.00724 0.00404
Cl6 -0.01310 0.00494 -0.00336
Cl7 0.00020 0.00171 0.00134
Cl8 -0.00001 0.00039 0.00030
Cl9 0.00002 0.00043 0.00004
Cl10 -0.01749 0.00146 -0.00287
Cl11 -0.00083 -0.00179 0.00125
Cl12 -0.00044 0.00012 -0.00006
Cr1 -0.01551 0.01245 -0.00829
Cr2 -0.02941 0.00246 0.02186
Cu1 -0.00119 0.00098 -0.00044
Cu2 0.00090 -0.00091 0.00071
Ga1 -0.00027 -0.00007 0.00052
Ga2 -0.00064 0.00164 0.00034

Cl3 moved by -0.00720 0.01316 0.00000; energy -41031.269089
Li1 0.00001 0.00095 -0.00020
Li2 0.00047 -0.00190 0.00137
Cl1 0.00119 -0.00255 -0.00422
Cl2 -0.00112 -0.00188 -0.00266
Cl3 0.05397 -0.05724 0.02175
Cl4 0.00639 -0.00197 -0.00378
Cl5 0.00136 0.00635 0.00423
Cl6 -0.01001 0.01026 -0.00006
Cl7 -0.00049 0.00168 0.00170
Cl8 0.00055 0.00045 -0.00082
Cl9 -0.00015 0.00012 -0.00040
Cl10 -0.01321 0.00637 0.00095
Cl11 0.00107 0.00148 -0.00176
Cl12 -0.00068 0.00044 -0.00055
Cr1 -0.02095 0.03112 -0.02602
Cr2 -0.01618 0.00621 0.00685
Cu1 -0.00151 0.00025 -0.00031
Cu2 0.00088 -0.00095 0.00080
Ga1 -0.00036 0.00012 0.00196
Ga2 -0.00123 0.00068 0.00118

Cl3 moved by 0.00720 -0.01316 0.00000; energy -41031.269128
Li1 -0.00046 -0.00070 0.00121
Li2 -0.00022 0.00164 -0.00018
Cl1 -0.00132 0.00211 0.00440
Cl2 0.00163 0.00071 0.00199
Cl3 -0.05201 0.05375 -0.01929
Cl4 -0.00764 0.00292 0.00311
Cl5 -0.00035 -0.00358 -0.00347
Cl6 0.01044 -0.01212 -0.00027
Cl7 0.00020 -0.00148 -0.00281
Cl8 -0.00047 0.00070 0.00054
Cl9 0.00035 0.00062 0.00037
Cl10 0.01309 -0.00772 -0.00204
Cl11 -0.00120 -0.00162 0.00147
Cl12 -0.00050 -0.00006 -0.00023
Cr1 0.01868 -0.02805 0.02404
Cr2 0.01713 -0.00642 -0.00833
Cu1 0.00065 -0.00008 -0.00033
Cu2 0.00080 -0.00079 -0.00094
Ga1 -0.00025 -0.00026 0.00064
Ga2 0.00146 0.00041 0.00012

Cl3 moved by -0.00292 -0.00164 0.01462; energy -41031.269073
Li1 0.00278 -0.00013 0.00106
Li2 -0.00155 0.00236 0.00119
Cl1 0.00486 0.00059 -0.00084
Cl2 0.00278 0.00071 0.00425
Cl3 0.02269 0.02902 -0.07281
Cl4 -0.00412 -0.00742 0.01104
Cl5 0.00140 0.00662 0.00332
Cl6 -0.00223 -0.00127 -0.00826
Cl7 -0.00007 0.00293 0.00407
Cl8 -0.00129 0.00037 0.00237
Cl9 0.00080 0.00124 0.00140
Cl10 -0.00497 -0.00217 -0.00900
Cl11 -0.00317 -0.00549 0.00446
Cl12 -0.00003 -0.00061 0.00119
Cr1 0.00810 -0.02448 0.03201
Cr2 -0.02686 -0.00363 0.03289
Cu1 -0.00016 0.00129 -0.00128
Cu2 0.00088 -0.00074 -0.00122
Ga1 -0.00011 -0.00038 -0.00280
Ga2 0.00026 0.00119 -0.00304

Cl3 moved by 0.00292 0.00164 -0.01462; energy -41031.269060
Li1 -0.00330 0.00037 0.00007
Li2 0.00172 -0.00249 -0.00005
Cl1 -0.00499 -0.00110 0.00099
Cl2 -0.00217 -0.00189 -0.00483
Cl3 -0.02275 -0.03168 0.07492
Cl4 0.00302 0.00869 -0.01213
Cl5 -0.00032 -0.00393 -0.00237
Cl6 0.00225 -0.00056 0.00799
Cl7 -0.00024 -0.00265 -0.00511
Cl8 0.00136 0.00077 -0.00262
Cl9 -0.00059 -0.00049 -0.00141
Cl10 0.00509 0.00079 0.00787
Cl11 0.00295 0.00518 -0.00460
Cl12 -0.00114 0.00097 -0.00194
Cr1 -0.00956 0.02658 -0.03274
Cr2 0.02914 0.00339 -0.03532
Cu1 -0.00073 -0.00113 0.00059
Cu2 0.00080 -0.00100 0.00107
Ga1 -0.00052 0.00023 0.00533
Ga2 -0.00002 -0.00007 0.00430

Cl4 moved by 0.01500 0.00000 -0.00001; energy -41031.268929
Li1 -0.00023 0.00032 0.00067
Li2 0.00034 -0.00058 0.00091
Cl1 0.01545 -0.00060 -0.00149
Cl2 0.00032 -0.00088 -0.00075
Cl3 -0.00453 0.00445 -0.00410
Cl4 -0.09717 -0.00223 0.01844
Cl5 0.01749 -0.00053 0.00400
Cl6 -0.00126 -0.00471 -0.00043
Cl7 -0.00020 0.00005 -0.00065
Cl8 0.00105 0.00248 -0.00328
Cl9 -0.00003 -0.00040 -0.00071
Cl10 0.00176 -0.00044 0.00058
Cl11 0.00009 0.00018 -0.00046
Cl12 0.00028 -0.00008 0.00072
Cr1 0.03478 -0.00417 -0.02670
Cr2 0.02105 -0.01627 0.01424
Cu1 0.01089 0.02346 -0.00297
Cu2 0.00056 -0.00108 -0.00044
Ga1 -0.00066 0.00054 0.00135
Ga2 0.00002 0.00051 0.00111

Cl4 moved by -0.01500 0.00000 0.00001; energy -41031.268939
Li1 -0.00021 -0.00005 0.00032
Li2 -0.00019 0.00044 0.00015
Cl1 -0.01566 -0.00022 0.00176
Cl2 0.00019 -0.00031 0.00010
Cl3 0.00578 -0.00591 0.00413
Cl4 0.09762 0.00227 -0.02170
Cl5 -0.01634 0.00322 -0.00300
Cl6 0.00138 0.00281 0.00019
Cl7 -0.00008 0.00014 -0.00051
Cl8 -0.00101 -0.00134 0.00303
Cl9 0.00022 0.00116 0.00070
Cl10 -0.00176 -0.00081 -0.00134
Cl11 -0.00023 -0.00034 0.00021
Cl12 -0.00148 0.00045 -0.00152
Cr1 -0.03789 0.00564 0.02862
Cr2 -0.02031 0.01555 -0.01490
Cu1 -0.01143 -0.02195 0.00212
Cu2 0.00112 -0.00066 0.00030
Ga1 0.00006 -0.00068 0.00121
Ga2 0.00022 0.00059 0.00016

Cl4 moved by -0.00720 0.01316 0.00000; energy -41031.268942
Li1 -0.00086 0.00010 0.00071
Li2 0.00019 -0.00007 0.00051
Cl1 -0.01085 0.01295 0.00323
Cl2 0.00019 -0.00060 -0.00031
Cl3 0.00800 -0.00298 -0.00428
Cl4 0.04341 -0.08648 0.02228
Cl5 -0.00894 0.01358 -0.00245
Cl6 -0.00056 0.00279 0.00065
Cl7 -0.00022 0.00003 -0.00081
Cl8 0.00177 0.00192 -0.00332
Cl9 -0.00026 0.00147 0.00159
Cl10 -0.00058 -0.00231 -0.00059
Cl11 0.00002 0.00015 -0.00039
Cl12 -0.00135 0.00034 -0.00119
Cr1 -0.02280 0.01026 0.01337
Cr2 -0.02328 0.03234 -0.02949
Cu1 0.01562 0.01745 -0.00175
Cu2 0.00124 -0.00096 -0.00012
Ga1 -0.00103 -0.00043 0.00142
Ga2 0.00030 0.00046 0.00095

Cl4 moved by 0.00720 -0.01316 0.00000; energy -41031.268911
Li1 0.00042 0.00014 0.00028
Li2 -0.00002 -0.00006 0.00054
Cl1 0.01062 -0.01331 -0.00291
Cl2 0.00033 -0.00058 -0.00035
Cl3 -0.00673 0.00153 0.00427
Cl4 -0.04613 0.08888 -0.02576
Cl5 0.00969 -0.01115 0.00342
Cl6 0.00076 -0.00472 -0.00070
Cl7 -0.00006 0.00015 -0.00035
Cl8 -0.00169 -0.00079 0.00307
Cl9 0.00047 -0.00074 -0.00165
Cl10 0.00063 0.00102 -0.00034
Cl11 -0.00016 -0.00032 0.00014
Cl12 0.00017 0.00002 0.00042
Cr1 0.02129 -0.00914 -0.01290
Cr2 0.02523 -0.03447 0.03044
Cu1 -0.01562 -0.01662 0.00096
Cu2 0.00044 -0.00078 -0.00001
Ga1 0.00042 0.00029 0.00113
Ga2 -0.00007 0.00064 0.00031

Cl4 moved by -0.00292 -0.00164 0.01462; energy -41031.268900
Li1 0.00025 -0.00004 -0.00103
Li2 -0.00012 0.00044 -0.00098
Cl1 -0.00303 -0.00269 -0.00437
Cl2 -0.00010 0.00041 0.00099
Cl3 -0.00310 -0.00793 0.01189
Cl4 0.03878 0.04968 -0.09134
Cl5 -0.00225 0.00024 -0.00443
Cl6 0.00091 -0.00009 0.00099
Cl7 0.00071 0.00019 0.00058
Cl8 -0.00341 -0.00335 0.00815
Cl9 -0.00018 0.00239 0.00266
Cl10 0.00025 -0.00036 -0.00055
Cl11 -0.00067 -0.00122 0.00128
Cl12 0.00065 -0.00031 0.00108
Cr1 -0.03611 0.00053 0.04024
Cr2 0.01349 -0.02739 0.03559
Cu1 -0.00760 -0.01016 0.00058
Cu2 0.00060 -0.00046 0.00023
Ga1 0.00090 -0.00051 0.00015
Ga2 0.00003 0.00061 -0.00172

Cl4 moved by 0.00292 0.00164 -0.01462; energy -41031.268922
Li1 -0.00068 0.00029 0.00204
Li2 0.00027 -0.00057 0.00206
Cl1 0.00273 0.00219 0.00465
Cl2 0.00063 -0.00161 -0.00167
Cl3 0.00417 0.00622 -0.01147
Cl4 -0.03863 -0.04794 0.08834
Cl5 0.00340 0.00224 0.00541
Cl6 -0.00076 -0.00173 -0.00124
Cl7 -0.00100 -0.00001 -0.00176
Cl8 0.00357 0.00463 -0.00863
Cl9 0.00040 -0.00172 -0.00279
Cl10 -0.00021 -0.00088 -0.00035
Cl11 0.00053 0.00107 -0.00156
Cl12 -0.00188 0.00069 -0.00190
Cr1 0.03306 0.00076 -0.03895
Cr2 -0.01226 0.02613 -0.03612
Cu1 0.00691 0.01067 -0.00111
Cu2 0.00109 -0.00129 -0.00039
Ga1 -0.00153 0.00037 0.00243
Ga2 0.00022 0.00049 0.00303

Cl5 moved by 0.01500 0.00000 -0.00001; energy -41031.268810
Li1 -0.00030 -0.00045 -0.00019
Li2 0.00035 0.00001 -0.00004
Cl1 0.01730 0.00034 -0.00276
Cl2 0.00006 -0.00016 0.00010
Cl3 -0.00227 -0.00140 0.00035
Cl4 0.01631 -0.00108 -0.00002
Cl5 -0.11350 0.01013 -0.03021
Cl6 0.00251 0.00180 0.00501
Cl7 0.00006 0.00005 -0.00013
Cl8 0.00394 0.00010 0.00743
Cl9 -0.00003 0.00048 0.00006
Cl10 -0.00277 0.00207 -0.00261
Cl11 -0.00016 -0.00047 0.00052
Cl12 -0.00084 -0.00030 -0.00132
Cr1 0.01706 -0.01572 0.01346
Cr2 0.00210 0.00359 0.00556
Cu1 0.05882 0.00124 0.00499
Cu2 0.00054 -0.00054 0.00070
Ga1 0.00055 -0.00031 -0.00057
Ga2 0.00027 0.00061 -0.00031

Cl5 moved by -0.01500 0.00000 0.00001; energy -41031.268762
Li1 -0.00011 0.00070 0.00118
Li2 -0.00020 -0.00012 0.00110
Cl1 -0.01750 -0.00049 0.00292
Cl2 0.00046 -0.00102 -0.00076
Cl3 0.00346 -0.00020 -0.00013
Cl4 -0.01752 0.00165 -0.00069
Cl5 0.12084 -0.00722 0.03185
Cl6 -0.00239 -0.00353 -0.00524
Cl7 -0.00034 0.00013 -0.00104
Cl8 -0.00394 0.00106 -0.00787
Cl9 0.00023 0.00026 -0.00007
Cl10 0.00291 -0.00331 0.00160
Cl11 0.00002 0.00030 -0.00078
Cl12 -0.00034 0.00068 0.00055
Cr1 -0.01787 0.01641 -0.01323
Cr2 -0.00172 -0.00366 -0.00664
Cu1 -0.06591 -0.00109 -0.00666
Cu2 0.00114 -0.00120 -0.00084
Ga1 -0.00116 0.00017 0.00316
Ga2 -0.00003 0.00048 0.00159

Cl5 moved by -0.00720 0.01316 0.00000; energy -41031.269019
Li1 0.00063 0.00004 0.00102
Li2 0.00000 0.00044 0.00107
Cl1 -0.00380 0.01359 0.00159
Cl2 0.00056 -0.00091 -0.00088
Cl3 -0.00312 0.00162 0.00405
Cl4 -0.01020 0.01267 -0.00047
Cl5 0.06414 -0.06347 0.03158
Cl6 -0.00105 -0.00319 -0.00260
Cl7 -0.00048 0.00021 -0.00089
Cl8 -0.00207 0.00026 -0.00456
Cl9 0.00052 0.00103 -0.00180
Cl10 0.00437 -0.00032 -0.00437
Cl11 0.00007 0.00005 -0.00067
Cl12 -0.00086 0.00140 0.00234
Cr1 -0.02121 0.03525 -0.02941
Cr2 0.00215 0.00566 0.00329
Cu1 -0.02945 -0.00416 -0.00333
Cu2 0.00066 -0.00141 -0.00034
Ga1 -0.00085 0.00069 0.00289
Ga2 -0.00003 0.00056 0.00149

Cl5 moved by 0.00720 -0.01316 0.00000; energy -41031.268983
Li1 -0.00102 0.00023 -0.00003
Li2 0.00013 -0.00054 -0.00002
Cl1 0.00336 -0.01409 -0.00134
Cl2 -0.00003 -0.00028 0.00022
Cl3 0.00436 -0.00328 -0.00365
Cl4 0.00932 -0.01156 -0.00026
Cl5 -0.06350 0.06834 -0.03297
Cl6 0.00111 0.00137 0.00222
Cl7 0.00020 -0.00003 -0.00027
Cl8 0.00216 0.00087 0.00428
Cl9 -0.00030 -0.00028 0.00176
Cl10 -0.00424 -0.00089 0.00330
Cl11 -0.00022 -0.00022 0.00041
Cl12 -0.00032 -0.00104 -0.00316
Cr1 0.02161 -0.03626 0.03160
Cr2 -0.00154 -0.00556 -0.00427
Cu1 0.02740 0.00384 0.00251
Cu2 0.00102 -0.00033 0.00021
Ga1 0.00023 -0.00083 -0.00033
Ga2 0.00027 0.00054 -0.00021

Cl5 moved by -0.00292 -0.00164 0.01462; energy -41031.269224
Li1 -0.00043 0.00044 -0.00127
Li2 -0.00001 -0.00030 -0.00101
Cl1 -0.00013 -0.00268 -0.00456
Cl2 -0.00029 0.00015 0.00106
Cl3 -0.00164 0.00146 0.00201
Cl4 -0.00026 -0.00204 -0.00483
Cl5 -0.00863 0.02721 -0.05925
Cl6 0.00343 0.00185 0.00391
Cl7 0.00080 0.00019 0.00070
Cl8 0.00238 0.00029 0.00619
Cl9 -0.00028 -0.00101 0.00315
Cl10 -0.00242 -0.00609 0.00777
Cl11 -0.00052 -0.00092 0.00127
Cl12 -0.00117 0.00264 0.00465
Cr1 0.01061 -0.02951 0.03558
Cr2 0.00484 0.00794 0.00890
Cu1 -0.00695 0.00047 -0.00102
Cu2 0.00055 -0.00069 0.00048
Ga1 -0.00003 0.00009 -0.00183
Ga2 0.00012 0.00051 -0.00188

Cl5 moved by 0.00292 0.00164 -0.01462; energy -41031.269220
Li1 0.00002 -0.00018 0.00229
Li2 0.00015 0.00019 0.00209
Cl1 -0.00009 0.00221 0.00484
Cl2 0.00081 -0.00135 -0.00174
Cl3 0.00286 -0.00302 -0.00176
Cl4 -0.00090 0.00307 0.00409
Cl5 0.00822 -0.02334 0.05942
Cl6 -0.00327 -0.00363 -0.00417
Cl7 -0.00109 0.00000 -0.00188
Cl8 -0.00236 0.00087 -0.00651
Cl9 0.00050 0.00184 -0.00331
Cl10 0.00256 0.00463 -0.00854
Cl11 0.00038 0.00076 -0.00155
Cl12 0.00002 -0.00238 -0.00560
Cr1 -0.01072 0.02927 -0.03479
Cr2 -0.00428 -0.00794 -0.01010
Cu1 0.00653 -0.00030 0.00028
Cu2 0.00113 -0.00105 -0.00064
Ga1 -0.00058 -0.00023 0.00443
Ga2 0.00012 0.00058 0.00319

Cl6 moved by 0.01500 0.00000 -0.00001; energy -41031.269238
Li1 0.00017 0.00003 0.00139
Li2 0.00844 0.00032 -0.00391
Cl1 -0.00232 0.00227 -0.00188
Cl2 0.00029 -0.00167 -0.00173
Cl3 0.01376 -0.00506 -0.00015
Cl4 -0.00192 -0.00095 0.00002
Cl5 0.00299 0.00136 0.00438
Cl6 -0.05677 0.01227 -0.02139
Cl7 -0.00015 0.00034 -0.00065
Cl8 -0.00025 0.00061 0.00065
Cl9 0.00013 0.00044 0.00023
Cl10 0.00842 0.00652 -0.00083
Cl11 0.00272 -0.00148 0.00424
Cl12 -0.00044 0.00013 -0.00013
Cr1 0.00153 0.00491 0.00311
Cr2 0.02328 -0.02093 0.01695
Cu1 -0.00098 0.00003 -0.00004
Cu2 0.00085 -0.00082 0.00005
Ga1 -0.00014 -0.00012 0.00035
Ga2 0.00040 0.00179 -0.00067

Cl6 moved by -0.01500 0.00000 0.00001; energy -41031.269233
Li1 -0.00058 0.00029 -0.00033
Li2 -0.00885 -0.00051 0.00551
Cl1 0.00198 -0.00280 0.00209
Cl2 0.00025 0.00045 0.00104
Cl3 -0.01261 0.00383 0.00016
Cl4 0.00073 0.00200 -0.00083
Cl5 -0.00191 0.00115 -0.00349
Cl6 0.05765 -0.01458 0.02121
Cl7 -0.00014 -0.00014 -0.00054
Cl8 0.00034 0.00054 -0.00092
Cl9 0.00007 0.00031 -0.00026
Cl10 -0.00838 -0.00799 -0.00018
Cl11 -0.00281 0.00130 -0.00440
Cl12 -0.00074 0.00024 -0.00064
Cr1 -0.00237 -0.00399 -0.00318
Cr2 -0.02294 0.02139 -0.01862
Cu1 0.00009 0.00013 -0.00060
Cu2 0.00084 -0.00093 -0.00019
Ga1 -0.00048 -0.00003 0.00223
Ga2 -0.00015 -0.00066 0.00194

Cl6 moved by -0.00720 0.01316 0.00000; energy -41031.269047
Li1 0.00105 0.00415 0.00233
Li2 -0.00494 0.00099 0.00310
Cl1 0.00436 -0.00038 -0.00212
Cl2 -0.00132 0.00248 0.00354
Cl3 -0.01104 0.00965 -0.00034
Cl4 -0.00330 0.00322 -0.00038
Cl5 0.00172 0.00022 0.00142
Cl6 0.04012 -0.07146 0.02993
Cl7 0.00001 0.00158 -0.00285
Cl8 0.00029 0.00046 -0.00039
Cl9 0.00013 0.00037 -0.00003
Cl10 0.00367 0.01037 -0.00033
Cl11 -0.00198 0.00030 -0.00313
Cl12 -0.00069 0.00042 -0.00066
Cr1 -0.00120 -0.00156 -0.00024
Cr2 -0.02828 0.04093 -0.03330
Cu1 -0.00019 0.00045 -0.00060
Cu2 0.00084 -0.00082 0.00021
Ga1 -0.00048 -0.00003 0.00166
Ga2 0.00123 -0.00133 0.00219

Cl6 moved by 0.00720 -0.01316 0.00000; energy -41031.269085
Li1 -0.00137 -0.00383 -0.00125
Li2 0.00502 -0.00119 -0.00198
Cl1 -0.00476 -0.00018 0.00245
Cl2 0.00184 -0.00367 -0.00415
Cl3 0.01212 -0.01125 0.00038
Cl4 0.00202 -0.00211 -0.00058
Cl5 -0.00061 0.00232 -0.00044
Cl6 -0.03837 0.06745 -0.02777
Cl7 -0.00031 -0.00139 0.00170
Cl8 -0.00020 0.00070 0.00011
Cl9 0.00007 0.00037 0.00000
Cl10 -0.00337 -0.01143 -0.00066
Cl11 0.00184 -0.00044 0.00288
Cl12 -0.00049 -0.00005 -0.00011
Cr1 0.00030 0.00258 0.00013
Cr2 0.02729 -0.03900 0.02967
Cu1 -0.00070 -0.00030 -0.00003
Cu2 0.00084 -0.00093 -0.00035
Ga1 -0.00014 -0.00011 0.00093
Ga2 -0.00100 0.00244 -0.00090

Cl6 moved by -0.00292 -0.00164 0.01462; energy -41031.269177
Li1 -0.00081 0.00071 0.00442
Li2 -0.00379 -0.00061 0.00714
Cl1 -0.00409 -0.00364 0.00951
Cl2 -0.00311 0.00646 0.00609
Cl3 0.00188 0.00090 -0.00715
Cl4 -0.00027 0.00117 0.00058
Cl5 0.00473 0.00142 0.00438
Cl6 -0.01034 0.02427 -0.06586
Cl7 0.00017 -0.00259 0.00373
Cl8 -0.00139 0.00068 0.00255
Cl9 0.00086 0.00136 0.00163
Cl10 -0.00073 -0.00336 -0.00527
Cl11 0.00277 -0.00163 0.00485
Cl12 -0.00017 -0.00105 0.00136
Cr1 0.00031 0.00383 0.00643
Cr2 0.01375 -0.02631 0.03527
Cu1 -0.00087 -0.00018 -0.00139
Cu2 0.00075 -0.00083 -0.00237
Ga1 -0.00021 0.00024 -0.00305
Ga2 0.00055 -0.00085 -0.00283

Cl6 moved by 0.00292 0.00164 -0.01462; energy -41031.269176
Li1 0.00044 -0.00038 -0.00333
Li2 0.00342 0.00043 -0.00569
Cl1 0.00376 0.00329 -0.00949
Cl2 0.00356 -0.00750 -0.00662
Cl3 -0.00061 -0.00245 0.00726
Cl4 -0.00100 -0.00009 -0.00142
Cl5 -0.00372 0.00110 -0.00348
Cl6 0.01193 -0.02750 0.06625
Cl7 -0.00049 0.00268 -0.00478
Cl8 0.00146 0.00048 -0.00279
Cl9 -0.00065 -0.00061 -0.00165
Cl10 0.00091 0.00206 0.00426
Cl11 -0.00281 0.00146 -0.00503
Cl12 -0.00101 0.00142 -0.00213
Cr1 -0.00121 -0.00284 -0.00651
Cr2 -0.01420 0.02748 -0.03750
Cu1 0.00000 0.00034 0.00072
Cu2 0.00093 -0.00091 0.00223
Ga1 -0.00041 -0.00038 0.00561
Ga2 -0.00031 0.00192 0.00411

Cl7 moved by 0.01500 0.00000 -0.00001; energy -41031.268722
Li1 -0.00202 -0.00451 -0.00053
Li2 -0.00039 0.00292 0.00086
Cl1 -0.00067 0.00011 0.00195
Cl2 0.01605 -0.00705 -0.00222
Cl3 0.00023 -0.00133 0.00003
Cl4 -0.00065 0.00037 0.00047
Cl5 0.00075 0.00099 0.00145
Cl6 0.00005 -0.00070 0.00023
Cl7 -0.12675 0.00096 -0.04368
Cl8 -0.00160 0.00053 0.00147
Cl9 0.00138 0.00252 0.00274
Cl10 0.00320 0.00040 0.00677
Cl11 0.01598 0.00502 -0.00235
Cl12 0.00066 -0.00194 0.00262
Cr1 0.00058 0.00044 -0.00303
Cr2 0.00011 -0.00072 -0.00304
Cu1 -0.00049 0.00013 -0.00141
Cu2 0.00071 -0.00061 -0.00106
Ga1 0.00522 -0.00037 -0.00612
Ga2 0.08766 0.00285 0.04487

Cl7 moved by -0.01500 0.00000 0.00001; energy -41031.268761
Li1 0.00150 0.00469 0.00151
Li2 0.00045 -0.00293 0.00016
Cl1 0.00039 -0.00064 -0.00176
Cl2 -0.01538 0.00553 0.00153
Cl3 0.00090 -0.00017 0.00013
Cl4 -0.00053 0.00062 -0.00123
Cl5 0.00034 0.00154 -0.00051
Cl6 0.00006 -0.00107 -0.00048
Cl7 0.11955 -0.00094 0.03956
Cl8 0.00168 0.00061 -0.00174
Cl9 -0.00116 -0.00176 -0.00275
Cl10 -0.00306 -0.00166 -0.00788
Cl11 -0.01603 -0.00487 0.00204
Cl12 -0.00183 0.00229 -0.00337
Cr1 -0.00146 0.00062 0.00299
Cr2 0.00034 0.00059 0.00185
Cu1 -0.00039 0.00003 0.00076
Cu2 0.00097 -0.00113 0.00092
Ga1 -0.00577 0.00023 0.00874
Ga2 -0.08057 -0.00159 -0.04046

Cl7 moved by -0.00720 0.01316 0.00000; energy -41031.269248
Li1 0.00095 0.00456 0.00225
Li2 -0.00153 0.00448 -0.00436
Cl1 0.00023 -0.00041 -0.00094
Cl2 -0.01296 0.01035 0.00133
Cl3 -0.00068 0.00032 0.00238
Cl4 -0.00060 0.00048 -0.00071
Cl5 0.00041 0.00149 0.00008
Cl6 0.00027 0.00064 -0.00247
Cl7 0.05936 -0.03098 0.02180
Cl8 0.00079 0.00067 -0.00088
Cl9 -0.00063 -0.00072 -0.00147
Cl10 -0.00136 -0.00156 -0.00381
Cl11 -0.00340 0.00464 0.00004
Cl12 -0.00098 0.00105 -0.00145
Cr1 -0.00095 0.00099 0.00134
Cr2 0.00123 -0.00016 0.00061
Cu1 -0.00043 0.00008 0.00019
Cu2 0.00092 -0.00098 0.00035
Ga1 -0.00278 -0.00127 0.00469
Ga2 -0.03788 0.00631 -0.01894

Cl7 moved by 0.00720 -0.01316 0.00000; energy -41031.269246
Li1 -0.00150 -0.00435 -0.00133
Li2 0.00144 -0.00418 0.00497
Cl1 -0.00051 -0.00012 0.00113
Cl2 0.01379 -0.01153 -0.00200
Cl3 0.00184 -0.00184 -0.00229
Cl4 -0.00058 0.00052 -0.00005
Cl5 0.00068 0.00103 0.00085
Cl6 -0.00015 -0.00238 0.00218
Cl7 -0.06044 0.03031 -0.02274
Cl8 -0.00070 0.00047 0.00060
Cl9 0.00083 0.00145 0.00143
Cl10 0.00153 0.00030 0.00279
Cl11 0.00305 -0.00488 -0.00032
Cl12 -0.00021 -0.00066 0.00065
Cr1 0.00008 0.00007 -0.00135
Cr2 -0.00078 0.00002 -0.00178
Cu1 -0.00045 0.00008 -0.00082
Cu2 0.00076 -0.00077 -0.00047
Ga1 0.00211 0.00116 -0.00204
Ga2 0.03921 -0.00469 0.02062

Cl7 moved by -0.00292 -0.00164 0.01462; energy -41031.269461
Li1 0.00000 0.00116 0.00263
Li2 0.00148 -0.00460 0.00542
Cl1 -0.00068 -0.00002 0.00205
Cl2 -0.00093 -0.00140 -0.00374
Cl3 -0.00104 0.00070 0.00413
Cl4 -0.00064 0.00024 0.00057
Cl5 0.00095 0.00119 0.00163
Cl6 -0.00001 -0.00361 0.00397
Cl7 -0.01653 0.00608 -0.02973
Cl8 -0.00070 0.00057 0.00125
Cl9 0.00118 0.00233 0.00222
Cl10 0.00281 -0.00005 0.00388
Cl11 -0.00274 -0.00078 -0.00330
Cl12 0.00032 -0.00180 0.00194
Cr1 -0.00050 0.00057 -0.00319
Cr2 0.00022 0.00021 -0.00337
Cu1 -0.00049 0.00014 -0.00184
Cu2 0.00079 -0.00081 -0.00152
Ga1 0.00463 0.00007 -0.00245
Ga2 0.01186 -0.00020 0.01945

Cl7 moved by 0.00292 0.00164 -0.01462; energy -41031.269476
Li1 -0.00046 -0.00092 -0.00163
Li2 -0.00151 0.00471 -0.00447
Cl1 0.00040 -0.00051 -0.00186
Cl2 0.00137 0.00022 0.00308
Cl3 0.00223 -0.00228 -0.00408
Cl4 -0.00054 0.00076 -0.00133
Cl5 0.00013 0.00132 -0.00069
Cl6 0.00014 0.00196 -0.00435
Cl7 0.01686 -0.00617 0.02911
Cl8 0.00080 0.00057 -0.00152
Cl9 -0.00098 -0.00158 -0.00225
Cl10 -0.00272 -0.00120 -0.00494
Cl11 0.00257 0.00062 0.00304
Cl12 -0.00150 0.00217 -0.00271
Cr1 -0.00036 0.00049 0.00316
Cr2 0.00023 -0.00036 0.00218
Cu1 -0.00039 0.00003 0.00120
Cu2 0.00089 -0.00094 0.00139
Ga1 -0.00522 -0.00020 0.00510
Ga2 -0.01196 0.00131 -0.01842

Cl8 moved by 0.01500 0.00000 -0.00001; energy -41031.268826
Li1 -0.00027 -0.00018 0.00227
Li2 -0.00007 0.00022 0.00230
Cl1 0.00258 -0.00457 -0.00672
Cl2 0.00098 -0.00275 -0.00304
Cl3 0.00064 -0.00014 -0.00122
Cl4 0.00045 0.00303 -0.00348
Cl5 0.00448 0.00100 0.00366
Cl6 -0.00024 -0.00075 -0.00165
Cl7 -0.00178 0.00004 -0.00169
Cl8 -0.11263 0.00989 0.04302
Cl9 0.02063 0.00370 0.00143
Cl10 0.00006 -0.00116 -0.00210
Cl11 0.00088 0.00204 -0.00312
Cl12 0.01522 -0.00557 -0.00144
Cr1 -0.00061 0.00160 0.00165
Cr2 -0.00017 -0.00102 0.00134
Cu1 -0.00192 0.00076 0.00476
Cu2 0.00042 -0.00782 0.00019
Ga1 0.06581 0.00082 -0.04195
Ga2 0.00553 0.00084 0.00579

Cl8 moved by -0.01500 0.00000 0.00001; energy -41031.268849
Li1 -0.00015 0.00043 -0.00126
Li2 0.00022 -0.00034 -0.00122
Cl1 -0.00282 0.00403 0.00693
Cl2 -0.00046 0.00155 0.00236
Cl3 0.00051 -0.00137 0.00135
Cl4 -0.00161 -0.00204 0.00271
Cl5 -0.00340 0.00152 -0.00270
Cl6 0.00035 -0.00099 0.00137
Cl7 0.00150 0.00014 0.00052
Cl8 0.10783 -0.00953 -0.04027
Cl9 -0.02037 -0.00271 -0.00155
Cl10 0.00009 -0.00009 0.00110
Cl11 -0.00102 -0.00219 0.00284
Cl12 -0.01625 0.00552 0.00067
Cr1 -0.00026 -0.00055 -0.00167
Cr2 0.00062 0.00088 -0.00251
Cu1 0.00098 -0.00056 -0.00535
Cu2 0.00110 0.00689 -0.00020
Ga1 -0.06162 -0.00084 0.04143
Ga2 -0.00528 0.00026 -0.00453

Cl8 moved by -0.00720 0.01316 0.00000; energy -41031.269079
Li1 -0.00028 0.00030 -0.00041
Li2 0.00020 -0.00022 -0.00037
Cl1 -0.00447 0.00528 0.00994
Cl2 0.00002 0.00034 0.00080
Cl3 0.00071 -0.00108 0.00053
Cl4 0.00059 0.00156 -0.00191
Cl5 -0.00178 0.00085 -0.00147
Cl6 0.00023 -0.00103 0.00067
Cl7 0.00061 0.00019 -0.00005
Cl8 0.06201 -0.05628 -0.02183
Cl9 -0.00786 0.00766 -0.00081
Cl10 0.00017 -0.00016 0.00053
Cl11 -0.00067 -0.00126 0.00162
Cl12 -0.01314 0.01629 -0.00080
Cr1 -0.00088 -0.00004 -0.00087
Cr2 0.00140 0.00054 -0.00167
Cu1 0.00056 -0.00223 -0.00029
Cu2 -0.01235 0.02533 0.00027
Ga1 -0.02242 0.00460 0.01823
Ga2 -0.00267 -0.00064 -0.00209

Cl8 moved by 0.00720 -0.01316 0.00000; energy -41031.269084
Li1 -0.00014 -0.00005 0.00142
Li2 -0.00005 0.00010 0.00144
Cl1 0.00415 -0.00575 -0.00956
Cl2 0.00050 -0.00153 -0.00146
Cl3 0.00045 -0.00043 -0.00039
Cl4 -0.00177 -0.00055 0.00113
Cl5 0.00284 0.00168 0.00240
Cl6 -0.00011 -0.00071 -0.00094
Cl7 -0.00089 -0.00001 -0.00112
Cl8 -0.06077 0.05376 0.02134
Cl9 0.00776 -0.00694 0.00076
Cl10 -0.00002 -0.00108 -0.00153
Cl11 0.00053 0.00110 -0.00189
Cl12 0.01236 -0.01583 -0.00003
Cr1 0.00001 0.00110 0.00085
Cr2 -0.00095 -0.00068 0.00049
Cu1 -0.00145 0.00241 -0.00043
Cu2 0.01232 -0.02395 0.00018
Ga1 0.02235 -0.00441 -0.01601
Ga2 0.00288 0.00176 0.00336

Cl8 moved by -0.00292 -0.00164 0.01462; energy -41031.269109
Li1 -0.00019 0.00052 -0.00300
Li2 0.00021 -0.00041 -0.00298
Cl1 -0.00538 0.00757 0.01090
Cl2 -0.00110 0.00332 0.00431
Cl3 0.00012 -0.00186 0.00263
Cl4 -0.00413 -0.00562 0.00790
Cl5 0.00736 0.00054 0.00770
Cl6 0.00088 -0.00074 0.00298
Cl7 0.00174 0.00012 0.00132
Cl8 0.05951 0.00324 -0.06359
Cl9 -0.00563 -0.00145 -0.00347
Cl10 -0.00022 0.00021 0.00249
Cl11 -0.00174 -0.00391 0.00489
Cl12 -0.00493 0.00040 -0.00290
Cr1 0.00014 0.00052 -0.00361
Cr2 0.00000 0.00050 -0.00427
Cu1 0.00215 -0.00203 0.00391
Cu2 0.00080 0.00093 -0.00065
Ga1 -0.04199 -0.00234 0.04095
Ga2 -0.00759 0.00047 -0.00552

Cl8 moved by 0.00292 0.00164 -0.01462; energy -41031.269116
Li1 -0.00023 -0.00027 0.00402
Li2 -0.00006 0.00029 0.00406
Cl1 0.00500 -0.00790 -0.01049
Cl2 0.00164 -0.00458 -0.00503
Cl3 0.00103 0.00035 -0.00250
Cl4 0.00284 0.00640 -0.00843
Cl5 -0.00614 0.00197 -0.00665
Cl6 -0.00076 -0.00101 -0.00326
Cl7 -0.00204 0.00006 -0.00250
Cl8 -0.06232 -0.00189 0.06254
Cl9 0.00589 0.00217 0.00346
Cl10 0.00038 -0.00145 -0.00349
Cl11 0.00162 0.00381 -0.00522
Cl12 0.00375 -0.00012 0.00217
Cr1 -0.00099 0.00052 0.00361
Cr2 0.00044 -0.00064 0.00310
Cu1 -0.00290 0.00222 -0.00334
Cu2 0.00090 -0.00272 0.00052
Ga1 0.04396 0.00217 -0.03927
Ga2 0.00797 0.00061 0.00671

Cl9 moved by 0.01500 0.00000 -0.00001; energy -41031.268872
Li1 -0.00005 0.00009 -0.00036
Li2 -0.00007 -0.00011 -0.00029
Cl1 0.00373 0.00013 0.00672
Cl2 -0.00048 0.00095 0.00170
Cl3 0.00066 -0.00099 0.00077
Cl4 -0.00071 0.00001 -0.00076
Cl5 0.00042 0.00166 0.00009
Cl6 0.00008 -0.00082 0.00064
Cl7 0.00112 -0.00004 0.00076
Cl8 0.02047 0.00269 -0.00165
Cl9 -0.10657 -0.03653 -0.03726
Cl10 0.00002 -0.00046 0.00023
Cl11 -0.00050 -0.00094 0.00046
Cl12 0.01111 0.00029 0.00009
Cr1 -0.00046 -0.00004 -0.00106
Cr2 0.00052 0.00004 -0.00188
Cu1 -0.00095 0.00021 0.00029
Cu2 0.05056 0.00191 0.01270
Ga1 0.02069 0.02796 0.02190
Ga2 0.00040 0.00400 -0.00307

Cl9 moved by -0.01500 0.00000 0.00001; energy -41031.268894
Li1 -0.00038 0.00016 0.00137
Li2 0.00022 -0.00001 0.00137
Cl1 -0.00394 -0.00066 -0.00639
Cl2 0.00101 -0.00216 -0.00238
Cl3 0.00050 -0.00052 -0.00064
Cl4 -0.00046 0.00098 0.00000
Cl5 0.00067 0.00086 0.00085
Cl6 0.00003 -0.00092 -0.00092
Cl7 -0.00142 0.00023 -0.00193
Cl8 -0.02053 -0.00193 0.00146
Cl9 0.10190 0.03810 0.03586
Cl10 0.00014 -0.00079 -0.00124
Cl11 0.00036 0.00078 -0.00073
Cl12 -0.01224 0.00036 -0.00084
Cr1 -0.00040 0.00110 0.00104
Cr2 -0.00009 -0.00018 0.00070
Cu1 0.00007 -0.00006 -0.00095
Cu2 -0.04395 -0.00336 -0.01119
Ga1 -0.02138 -0.02908 -0.01975
Ga2 -0.00012 -0.00292 0.00434

Cl9 moved by -0.00720 0.01316 0.00000; energy -41031.269104
Li1 -0.00016 -0.00003 -0.00004
Li2 -0.00004 0.00002 -0.00003
Cl1 -0.00091 -0.00070 -0.00131
Cl2 -0.00026 0.00021 0.00074
Cl3 0.00049 -0.00092 0.00047
Cl4 -0.00122 0.00147 0.00162
Cl5 0.00070 0.00177 -0.00052
Cl6 0.00010 -0.00087 0.00039
Cl7 0.00113 0.00010 0.00090
Cl8 -0.00692 0.00834 0.00055
Cl9 0.01779 -0.07564 -0.01508
Cl10 0.00013 -0.00051 -0.00002
Cl11 -0.00056 -0.00079 0.00024
Cl12 -0.00399 0.01790 -0.00207
Cr1 0.00005 0.00049 -0.00065
Cr2 0.00022 0.00015 -0.00148
Cu1 -0.00064 -0.00007 0.00007
Cu2 -0.02835 -0.00414 -0.00695
Ga1 0.02009 0.05099 0.02548
Ga2 0.00235 0.00222 -0.00232

Cl9 moved by 0.00720 -0.01316 0.00000; energy -41031.269095
Li1 -0.00026 0.00028 0.00103
Li2 0.00019 -0.00014 0.00110
Cl1 0.00061 0.00017 0.00150
Cl2 0.00077 -0.00139 -0.00139
Cl3 0.00066 -0.00059 -0.00033
Cl4 0.00003 -0.00046 -0.00233
Cl5 0.00038 0.00075 0.00148
Cl6 0.00001 -0.00088 -0.00066
Cl7 -0.00141 0.00008 -0.00206
Cl8 0.00714 -0.00711 -0.00079
Cl9 -0.01666 0.07718 0.01550
Cl10 0.00002 -0.00074 -0.00097
Cl11 0.00042 0.00062 -0.00050
Cl12 0.00252 -0.01774 0.00131
Cr1 -0.00090 0.00057 0.00062
Cr2 0.00021 -0.00028 0.00029
Cu1 -0.00025 0.00023 -0.00073
Cu2 0.03072 0.00286 0.00707
Ga1 -0.02212 -0.05232 -0.02368
Ga2 -0.00212 -0.00108 0.00357

Cl9 moved by -0.00292 -0.00164 0.01462; energy -41031.269529
Li1 -0.00014 0.00011 -0.00119
Li2 0.00001 0.00000 -0.00118
Cl1 0.00182 0.00001 0.00509
Cl2 -0.00090 0.00122 0.00187
Cl3 0.00051 -0.00114 0.00119
Cl4 -0.00117 0.00196 0.00226
Cl5 0.00061 -0.00089 0.00378
Cl6 0.00029 -0.00077 0.00130
Cl7 0.00205 -0.00002 0.00165
Cl8 -0.00286 -0.00103 -0.00302
Cl9 -0.01097 -0.01731 -0.02260
Cl10 -0.00010 -0.00043 0.00105
Cl11 -0.00025 -0.00037 0.00086
Cl12 -0.00161 -0.00297 -0.00273
Cr1 -0.00085 0.00078 -0.00187
Cr2 0.00036 -0.00015 -0.00272
Cu1 -0.00025 0.00031 -0.00037
Cu2 0.00322 -0.00020 -0.00149
Ga1 0.00777 0.01709 0.01975
Ga2 0.00244 0.00382 -0.00162

Cl9 moved by 0.00292 0.00164 -0.01462; energy -41031.269534
Li1 -0.00028 0.00014 0.00218
Li2 0.00014 -0.00012 0.00224
Cl1 -0.00207 -0.00054 -0.00486
Cl2 0.00141 -0.00240 -0.00253
Cl3 0.00064 -0.00038 -0.00104
Cl4 -0.00002 -0.00090 -0.00293
Cl5 0.00046 0.00332 -0.00272
Cl6 -0.00017 -0.00098 -0.00157
Cl7 -0.00234 0.00021 -0.00281
Cl8 0.00292 0.00223 0.00272
Cl9 0.01159 0.01763 0.02214
Cl10 0.00025 -0.00082 -0.00203
Cl11 0.00010 0.00019 -0.00115
Cl12 0.00044 0.00341 0.00193
Cr1 -0.00002 0.00028 0.00184
Cr2 0.00009 0.00001 0.00153
Cu1 -0.00063 -0.00015 -0.00027
Cu2 -0.00195 -0.00150 0.00125
Ga1 -0.00833 -0.01692 -0.01675
Ga2 -0.00222 -0.00273 0.00283

Cl10 moved by 0.01500 0.00000 -0.00001; energy -41031.269078
Li1 0.00289 -0.00411 0.00324
Li2 0.00315 0.00265 0.00206
Cl1 -0.00373 -0.00054 0.00148
Cl2 0.00156 0.00059 -0.00280
Cl3 0.01797 -0.00630 -0.00222
Cl4 0.00125 0.00074 0.00014
Cl5 -0.00230 0.00460 -0.00223
Cl6 0.00849 0.00782 0.00164
Cl7 0.00298 0.00016 0.00290
Cl8 0.00003 0.00068 -0.00044
Cl9 0.00004 0.00040 -0.00020
Cl10 -0.07869 0.00185 0.02921
Cl11 0.00110 -0.00155 -0.00280
Cl12 -0.00058 0.00005 -0.00040
Cr1 0.04885 -0.00458 -0.03166
Cr2 -0.00153 -0.00253 -0.00109
Cu1 -0.00018 0.00035 -0.00052
Cu2 0.00086 -0.00096 0.00001
Ga1 -0.00022 0.00001 0.00169
Ga2 -0.00195 0.00068 0.00199

Cl10 moved by -0.01500 0.00000 0.00001; energy -41031.269090
Li1 -0.00333 0.00426 -0.00218
Li2 -0.00299 -0.00264 -0.00092
Cl1 0.00355 0.00007 -0.00127
Cl2 -0.00103 -0.00179 0.00215
Cl3 -0.01687 0.00462 0.00235
Cl4 -0.00226 0.00019 -0.00109
Cl5 0.00339 -0.00211 0.00327
Cl6 -0.00832 -0.00940 -0.00196
Cl7 -0.00327 0.00003 -0.00402
Cl8 0.00006 0.00047 0.00016
Cl9 0.00016 0.00034 0.00017
Cl10 0.07605 -0.00281 -0.02789
Cl11 -0.00121 0.00141 0.00253
Cl12 -0.00060 0.00033 -0.00038
Cr1 -0.04719 0.00540 0.02929
Cr2 0.00195 0.00235 -0.00017
Cu1 -0.00071 -0.00020 -0.00011
Cu2 0.00082 -0.00079 -0.00015
Ga1 -0.00040 -0.00015 0.00090
Ga2 0.00220 0.00041 -0.00069

Cl10 moved by -0.00720 0.01316 0.00000; energy -41031.269229
Li1 -0.00418 0.00824 -0.00446
Li2 -0.00034 0.00014 0.00132
Cl1 -0.00121 0.00200 0.00465
Cl2 0.00052 -0.00044 -0.00043
Cl3 -0.00938 0.00800 0.00011
Cl4 -0.00124 -0.00120 -0.00061
Cl5 0.00427 0.00120 -0.00239
Cl6 0.00232 0.00925 -0.00057
Cl7 -0.00076 -0.00038 -0.00161
Cl8 -0.00042 0.00073 0.00068
Cl9 0.00028 0.00055 0.00030
Cl10 0.03879 -0.04406 -0.01772
Cl11 -0.00259 0.00162 0.00415
Cl12 -0.00048 -0.00012 -0.00004
Cr1 -0.02954 0.01049 0.01617
Cr2 0.00260 0.00381 0.00160
Cu1 -0.00024 -0.00036 -0.00002
Cu2 0.00083 -0.00085 -0.00085
Ga1 -0.00019 -0.00008 0.00046
Ga2 0.00096 0.00145 -0.00075

Cl10 moved by 0.00720 -0.01316 0.00000; energy -41031.269243
Li1 0.00398 -0.00853 0.00601
Li2 0.00054 -0.00021 -0.00019
Cl1 0.00093 -0.00252 -0.00448
Cl2 0.00002 -0.00074 -0.00026
Cl3 0.01083 -0.00942 -0.00009
Cl4 0.00012 0.00221 -0.00019
Cl5 -0.00317 0.00128 0.00333
Cl6 -0.00235 -0.01125 0.00027
Cl7 0.00044 0.00056 0.00043
Cl8 0.00050 0.00042 -0.00095
Cl9 -0.00008 0.00019 -0.00033
Cl10 -0.03950 0.04329 0.01672
Cl11 0.00241 -0.00176 -0.00431
Cl12 -0.00070 0.00049 -0.00074
Cr1 0.02922 -0.00923 -0.01661
Cr2 -0.00229 -0.00401 -0.00282
Cu1 -0.00064 0.00052 -0.00062
Cu2 0.00085 -0.00090 0.00071
Ga1 -0.00043 -0.00006 0.00211
Ga2 -0.00069 -0.00033 0.00202

Cl10 moved by -0.00292 -0.00164 0.01462; energy -41031.269090
Li1 0.00049 -0.00226 0.00673
Li2 0.00027 -0.00084 0.00428
Cl1 -0.00191 0.00385 0.00636
Cl2 -0.00274 -0.00207 0.00478
Cl3 -0.00039 0.00245 -0.00701
Cl4 0.00008 0.00098 -0.00043
Cl5 -0.00117 -0.00493 0.00857
Cl6 -0.00272 -0.00435 -0.00539
Cl7 0.00634 0.00038 0.00457
Cl8 -0.00145 0.00082 0.00256
Cl9 0.00082 0.00127 0.00179
Cl10 0.04124 0.00044 -0.06955
Cl11 -0.00315 0.00197 0.00558
Cl12 -0.00003 -0.00085 0.00137
Cr1 -0.03873 0.00141 0.03979
Cr2 0.00325 0.00289 0.00576
Cu1 -0.00041 -0.00071 -0.00122
Cu2 0.00080 -0.00075 -0.00209
Ga1 0.00033 -0.00013 -0.00330
Ga2 -0.00090 0.00043 -0.00312

Cl10 moved by 0.00292 0.00164 -0.01462; energy -41031.269093
Li1 -0.00076 0.00220 -0.00547
Li2 -0.00007 0.00081 -0.00311
Cl1 0.00170 -0.00439 -0.00619
Cl2 0.00318 0.00079 -0.00530
Cl3 0.00146 -0.00394 0.00717
Cl4 -0.00106 -0.00005 -0.00043
Cl5 0.00241 0.00755 -0.00782
Cl6 0.00277 0.00256 0.00507
Cl7 -0.00651 -0.00019 -0.00566
Cl8 0.00153 0.00033 -0.00281
Cl9 -0.00061 -0.00051 -0.00180
Cl10 -0.04393 -0.00136 0.07004
Cl11 0.00294 -0.00202 -0.00571
Cl12 -0.00114 0.00122 -0.00213
Cr1 0.04038 -0.00045 -0.04157
Cr2 -0.00289 -0.00307 -0.00702
Cu1 -0.00048 0.00088 0.00055
Cu2 0.00088 -0.00100 0.00195
Ga1 -0.00094 -0.00001 0.00586
Ga2 0.00113 0.00066 0.00439

Cl11 moved by 0.01500 0.00000 -0.00001; energy -41031.269223
Li1 0.00484 -0.00515 0.00350
Li2 0.00472 -0.00105 -0.00360
Cl1 0.00004 -0.00059 -0.00087
Cl2 0.00615 -0.00075 0.00021
Cl3 0.00134 0.00097 -0.00274
Cl4 -0.00043 0.00069 -0.00095
Cl5 0.00045 0.00137 0.00000
Cl6 0.00281 -0.00153 0.00315
Cl7 0.01583 0.00505 0.00048
Cl8 0.00100 0.00041 -0.00171
Cl9 -0.00033 -0.00042 -0.00037
Cl10 0.00123 -0.00286 -0.00366
Cl11 -0.05879 -0.02775 0.02272
Cl12 -0.00143 0.00129 -0.00213
Cr1 -0.00071 -0.00025 0.00140
Cr2 -0.00036 0.00096 0.00064
Cu1 -0.00046 0.00007 0.00041
Cu2 0.00073 -0.00099 0.00046
Ga1 0.00030 0.00350 0.00440
Ga2 0.02307 0.02701 -0.02134

Cl11 moved by -0.01500 0.00000 0.00001; energy -41031.269227
Li1 -0.00524 0.00559 -0.00261
Li2 -0.00401 0.00090 0.00425
Cl1 -0.00032 0.00006 0.00105
Cl2 -0.00562 -0.00020 -0.00087
Cl3 -0.00020 -0.00246 0.00285
Cl4 -0.00074 0.00031 0.00018
Cl5 0.00063 0.00115 0.00094
Cl6 -0.00272 -0.00020 -0.00351
Cl7 -0.01619 -0.00512 -0.00161
Cl8 -0.00090 0.00074 0.00140
Cl9 0.00053 0.00116 0.00034
Cl10 -0.00108 0.00159 0.00264
Cl11 0.05830 0.02865 -0.02294
Cl12 0.00024 -0.00091 0.00133
Cr1 -0.00015 0.00130 -0.00141
Cr2 0.00080 -0.00111 -0.00181
Cu1 -0.00042 0.00010 -0.00105
Cu2 0.00095 -0.00076 -0.00059
Ga1 -0.00087 -0.00361 -0.00177
Ga2 -0.02301 -0.02717 0.02319

Cl11 moved by -0.00720 0.01316 0.00000; energy -41031.269215
Li1 -0.00330 0.00383 -0.00360
Li2 -0.00703 0.00191 0.00358
Cl1 0.00013 -0.00041 -0.00075
Cl2 -0.00297 0.01541 0.00092
Cl3 0.00173 0.00080 -0.00284
Cl4 -0.00043 0.00077 -0.00106
Cl5 0.00024 0.00115 -0.00014
Cl6 -0.00249 -0.00086 -0.00341
Cl7 -0.00338 0.00484 -0.00004
Cl8 0.00145 0.00049 -0.00252
Cl9 -0.00045 -0.00037 -0.00038
Cl10 -0.00176 0.00141 0.00262
Cl11 0.00386 -0.06626 0.02394
Cl12 -0.00139 0.00098 -0.00166
Cr1 0.00067 0.00066 0.00130
Cr2 -0.00042 -0.00075 0.00087
Cu1 -0.00046 0.00007 0.00051
Cu2 0.00070 -0.00090 0.00056
Ga1 0.00296 0.00223 0.00434
Ga2 0.01234 0.03502 -0.02222

Cl11 moved by 0.00720 -0.01316 0.00000; energy -41031.269217
Li1 0.00259 -0.00309 0.00418
Li2 0.00733 -0.00191 -0.00262
Cl1 -0.00041 -0.00012 0.00094
Cl2 0.00330 -0.01679 -0.00156
Cl3 -0.00055 -0.00230 0.00294
Cl4 -0.00074 0.00023 0.00029
Cl5 0.00084 0.00137 0.00107
Cl6 0.00260 -0.00090 0.00312
Cl7 0.00330 -0.00455 -0.00111
Cl8 -0.00135 0.00066 0.00223
Cl9 0.00065 0.00111 0.00034
Cl10 0.00194 -0.00267 -0.00369
Cl11 -0.00287 0.06636 -0.02420
Cl12 0.00020 -0.00059 0.00086
Cr1 -0.00152 0.00039 -0.00131
Cr2 0.00086 0.00061 -0.00204
Cu1 -0.00042 0.00010 -0.00115
Cu2 0.00098 -0.00085 -0.00068
Ga1 -0.00358 -0.00231 -0.00171
Ga2 -0.01316 -0.03474 0.02410

Cl11 moved by -0.00292 -0.00164 0.01462; energy -41031.269173
Li1 0.00025 -0.00101 0.00336
Li2 -0.00242 0.00017 0.00423
Cl1 -0.00103 0.00049 0.00296
Cl2 -0.00059 -0.00470 -0.00441
Cl3 -0.00109 -0.00387 0.00505
Cl4 -0.00097 -0.00006 0.00115
Cl5 0.00124 0.00099 0.00217
Cl6 0.00384 -0.00174 0.00505
Cl7 -0.00595 -0.00275 -0.00464
Cl8 -0.00329 0.00099 0.00509
Cl9 0.00086 0.00139 0.00133
Cl10 -0.00255 0.00292 0.00535
Cl11 0.03707 0.05529 -0.05360
Cl12 0.00165 -0.00255 0.00347
Cr1 -0.00035 0.00098 -0.00396
Cr2 0.00087 0.00016 -0.00454
Cu1 -0.00044 0.00008 -0.00262
Cu2 0.00096 -0.00070 -0.00206
Ga1 -0.00446 -0.00718 -0.00420
Ga2 -0.02360 -0.03890 0.04084

Cl11 moved by 0.00292 0.00164 -0.01462; energy -41031.269179
Li1 -0.00075 0.00145 -0.00247
Li2 0.00296 -0.00028 -0.00336
Cl1 0.00075 -0.00103 -0.00277
Cl2 0.00114 0.00355 0.00373
Cl3 0.00230 0.00246 -0.00504
Cl4 -0.00020 0.00106 -0.00191
Cl5 -0.00016 0.00152 -0.00123
Cl6 -0.00381 0.00000 -0.00539
Cl7 0.00566 0.00295 0.00344
Cl8 0.00334 0.00017 -0.00533
Cl9 -0.00066 -0.00065 -0.00135
Cl10 0.00277 -0.00426 -0.00645
Cl11 -0.03634 -0.05337 0.05313
Cl12 -0.00280 0.00289 -0.00421
Cr1 -0.00050 0.00007 0.00394
Cr2 -0.00043 -0.00029 0.00335
Cu1 -0.00044 0.00009 0.00197
Cu2 0.00072 -0.00104 0.00194
Ga1 0.00378 0.00692 0.00692
Ga2 0.02267 0.03781 -0.03890

Cl12 moved by 0.01500 0.00000 -0.00001; energy -41031.269033
Li1 -0.00041 0.00022 -0.00008
Li2 0.00026 0.00001 -0.00008
Cl1 0.00012 0.00119 -0.00219
Cl2 -0.00013 0.00028 0.00002
Cl3 0.00042 -0.00094 0.00059
Cl4 0.00030 0.00011 0.00108
Cl5 0.00030 0.00081 -0.00025
Cl6 0.00021 -0.00091 0.00032
Cl7 0.00111 0.00034 0.00063
Cl8 0.01569 -0.00518 -0.00208
Cl9 0.01180 0.00293 0.00156
Cl10 0.00009 -0.00050 0.00009
Cl11 -0.00090 -0.00144 0.00182
Cl12 -0.08344 0.02221 -0.01829
Cr1 -0.00031 0.00052 -0.00103
Cr2 0.00006 0.00030 -0.00137
Cu1 -0.00081 0.00005 -0.00008
Cu2 0.01899 0.02746 -0.00782
Ga1 0.03619 -0.04442 0.02911
Ga2 0.00047 -0.00303 -0.00192

Cl12 moved by -0.01500 0.00000 0.00001; energy -41031.269048
Li1 -0.00001 0.00004 0.00108
Li2 -0.00011 -0.00013 0.00115
Cl1 -0.00037 -0.00172 0.00238
Cl2 0.00064 -0.00146 -0.00068
Cl3 0.00073 -0.00057 -0.00044
Cl4 -0.00145 0.00087 -0.00179
Cl5 0.00079 0.00170 0.00118
Cl6 -0.00009 -0.00084 -0.00060
Cl7 -0.00138 -0.00015 -0.00178
Cl8 -0.01577 0.00669 0.00187
Cl9 -0.01155 -0.00241 -0.00160
Cl10 0.00007 -0.00075 -0.00108
Cl11 0.00077 0.00128 -0.00209
Cl12 0.08291 -0.02220 0.01785
Cr1 -0.00054 0.00054 0.00100
Cr2 0.00037 -0.00043 0.00018
Cu1 -0.00007 0.00011 -0.00058
Cu2 -0.01769 -0.03063 0.00812
Ga1 -0.03705 0.04595 -0.02733
Ga2 -0.00019 0.00412 0.00317

Cl12 moved by -0.00720 0.01316 0.00000; energy -41031.268612
Li1 0.00016 0.00012 0.00188
Li2 -0.00022 -0.00029 0.00194
Cl1 0.00232 0.00157 -0.00523
Cl2 0.00108 -0.00219 -0.00104
Cl3 0.00071 -0.00039 -0.00085
Cl4 -0.00124 0.00072 -0.00156
Cl5 0.00023 0.00245 0.00311
Cl6 -0.00006 -0.00064 -0.00145
Cl7 -0.00261 -0.00019 -0.00335
Cl8 -0.01249 0.01679 0.00159
Cl9 -0.00535 0.01705 -0.00164
Cl10 -0.00005 -0.00105 -0.00178
Cl11 0.00130 0.00189 -0.00319
Cl12 0.06112 -0.12840 0.05326
Cr1 -0.00061 0.00091 0.00196
Cr2 -0.00071 -0.00022 0.00097
Cu1 0.00023 -0.00029 -0.00093
Cu2 0.01125 0.00745 -0.00125
Ga1 -0.05243 0.07868 -0.04892
Ga2 -0.00264 0.00604 0.00649

Cl12 moved by 0.00720 -0.01316 0.00000; energy -41031.268633
Li1 -0.00058 0.00014 -0.00088
Li2 0.00037 0.00017 -0.00087
Cl1 -0.00262 -0.00207 0.00545
Cl2 -0.00055 0.00099 0.00038
Cl3 0.00044 -0.00113 0.00099
Cl4 0.00007 0.00028 0.00081
Cl5 0.00085 0.00007 -0.00213
Cl6 0.00018 -0.00110 0.00117
Cl7 0.00230 0.00037 0.00216
Cl8 0.01232 -0.01571 -0.00184
Cl9 0.00591 -0.01599 0.00165
Cl10 0.00021 -0.00019 0.00078
Cl11 -0.00143 -0.00204 0.00291
Cl12 -0.05778 0.12329 -0.05078
Cr1 -0.00024 0.00015 -0.00198
Cr2 0.00116 0.00008 -0.00215
Cu1 -0.00112 0.00045 0.00025
Cu2 -0.01036 -0.00982 0.00135
Ga1 0.04804 -0.07305 0.04797
Ga2 0.00284 -0.00490 -0.00525

Cl12 moved by -0.00292 -0.00164 0.01462; energy -41031.269313
Li1 -0.00043 0.00008 -0.00159
Li2 0.00032 0.00005 -0.00155
Cl1 -0.00268 -0.00357 0.00894
Cl2 -0.00003 0.00006 0.00086
Cl3 0.00027 -0.00111 0.00152
Cl4 0.00038 0.00027 0.00110
Cl5 -0.00028 0.00384 0.00563
Cl6 0.00029 -0.00106 0.00169
Cl7 0.00275 0.00049 0.00240
Cl8 -0.00342 -0.00095 -0.00271
Cl9 -0.00170 -0.00399 -0.00263
Cl10 0.00008 -0.00022 0.00130
Cl11 -0.00170 -0.00230 0.00298
Cl12 -0.00401 0.05833 -0.04209
Cr1 -0.00073 0.00070 -0.00252
Cr2 0.00105 -0.00066 -0.00277
Cu1 -0.00031 0.00046 -0.00020
Cu2 -0.01162 -0.01606 0.00202
Ga1 0.01852 -0.03002 0.03053
Ga2 0.00325 -0.00433 -0.00290

Cl12 moved by 0.00292 0.00164 -0.01462; energy -41031.269324
Li1 0.00001 0.00018 0.00259
Li2 -0.00017 -0.00017 0.00261
Cl1 0.00235 0.00295 -0.00857
Cl2 0.00054 -0.00124 -0.00155
Cl3 0.00088 -0.00040 -0.00137
Cl4 -0.00152 0.00072 -0.00182
Cl5 0.00133 -0.00121 -0.00454
Cl6 -0.00017 -0.00069 -0.00196
Cl7 -0.00307 -0.00031 -0.00358
Cl8 0.00356 0.00205 0.00242
Cl9 0.00193 0.00474 0.00261
Cl10 0.00008 -0.00103 -0.00229
Cl11 0.00158 0.00215 -0.00326
Cl12 0.00371 -0.05787 0.04097
Cr1 -0.00013 0.00035 0.00250
Cr2 -0.00060 0.00051 0.00158
Cu1 -0.00057 -0.00029 -0.00043
Cu2 0.01289 0.01364 -0.00227
Ga1 -0.01956 0.03045 -0.02775
Ga2 -0.00307 0.00547 0.00411

Cr1 moved by 0.01500 0.00000 -0.00001; energy -41031.268661
Li1 -0.00222 0.00416 -0.00037
Li2 -0.00113 -0.00432 0.00025
Cl1 0.00273 0.00213 0.00251
Cl2 -0.00039 -0.00143 -0.00007
Cl3 0.01569 -0.01544 0.01069
Cl4 0.03697 -0.00501 -0.03027
Cl5 0.01797 -0.01330 0.01306
Cl6 0.00201 -0.00062 0.00107
Cl7 0.00087 0.00006 -0.00046
Cl8 -0.00014 -0.00003 0.00034
Cl9 0.00007 0.00090 -0.00038
Cl10 0.04681 -0.00772 -0.03110
Cl11 -0.00035 0.00101 0.00002
Cl12 -0.00048 0.00003 -0.00068
Cr1 -0.13331 0.03973 0.03167
Cr2 0.01147 -0.00378 0.00028
Cu1 0.00254 0.00408 -0.00002
Cu2 0.00070 -0.00075 0.00136
Ga1 0.00018 -0.00018 0.00175
Ga2 0.00000 0.00047 0.00038

Cr1 moved by -0.01500 0.00000 0.00001; energy -41031.268674
Li1 0.00181 -0.00392 0.00138
Li2 0.00128 0.00423 0.00080
Cl1 -0.00302 -0.00279 -0.00240
Cl2 0.00091 0.00024 -0.00060
Cl3 -0.01430 0.01328 -0.01015
Cl4 -0.03569 0.00554 0.02743
Cl5 -0.01696 0.01635 -0.01243
Cl6 -0.00189 -0.00105 -0.00131
Cl7 -0.00116 0.00013 -0.00071
Cl8 0.00022 0.00118 -0.00062
Cl9 0.00013 -0.00015 0.00035
Cl10 -0.04922 0.00678 0.03255
Cl11 0.00021 -0.00117 -0.00028
Cl12 -0.00070 0.00034 -0.00009
Cr1 0.13243 -0.03825 -0.03199
Cr2 -0.01104 0.00352 -0.00148
Cu1 -0.00344 -0.00392 -0.00066
Cu2 0.00098 -0.00100 -0.00149
Ga1 -0.00081 0.00004 0.00083
Ga2 0.00025 0.00062 0.00090

Cr1 moved by -0.00720 0.01316 0.00000; energy -41031.268651
Li1 0.00395 -0.00042 0.00050
Li2 -0.00206 0.00412 0.00141
Cl1 -0.00032 0.00178 0.00339
Cl2 0.00150 -0.00040 -0.00051
Cl3 -0.01614 0.02906 -0.02623
Cl4 -0.02189 0.01038 0.01305
Cl5 -0.02266 0.03746 -0.03294
Cl6 0.00309 -0.00086 0.00312
Cl7 -0.00071 0.00053 -0.00058
Cl8 0.00107 0.00081 -0.00018
Cl9 -0.00038 -0.00019 0.00026
Cl10 -0.02764 0.01020 0.01579
Cl11 -0.00061 -0.00084 0.00005
Cl12 -0.00065 0.00064 -0.00004
Cr1 0.09732 -0.10147 0.02232
Cr2 -0.00832 0.01044 -0.00020
Cu1 -0.00587 -0.00104 -0.00109
Cu2 0.00080 -0.00092 0.00136
Ga1 -0.00070 -0.00007 0.00001
Ga2 0.00022 0.00081 0.00055

Cr1 moved by 0.00720 -0.01316 0.00000; energy -41031.268630
Li1 -0.00438 0.00068 0.00050
Li2 0.00220 -0.00423 -0.00035
Cl1 0.00000 -0.00233 -0.00326
Cl2 -0.00098 -0.00078 -0.00016
Cl3 0.01880 -0.03268 0.02851
Cl4 0.02155 -0.00937 -0.01433
Cl5 0.02235 -0.03284 0.03160
Cl6 -0.00285 -0.00079 -0.00332
Cl7 0.00043 -0.00035 -0.00059
Cl8 -0.00099 0.00034 -0.00010
Cl9 0.00058 0.00093 -0.00028
Cl10 0.02715 -0.01169 -0.01632
Cl11 0.00047 0.00068 -0.00031
Cl12 -0.00053 -0.00026 -0.00073
Cr1 -0.09862 0.10259 -0.02210
Cr2 0.00886 -0.01051 -0.00097
Cu1 0.00499 0.00121 0.00042
Cu2 0.00088 -0.00083 -0.00148
Ga1 0.00008 -0.00007 0.00256
Ga2 0.00002 0.00029 0.00073

Cr1 moved by -0.00292 -0.00164 0.01462; energy -41031.268507
Li1 -0.00069 -0.00257 0.00665
Li2 0.00049 0.00186 0.00641
Cl1 0.00137 0.00439 0.00516
Cl2 0.00142 -0.00261 -0.00369
Cl3 0.00721 -0.02498 0.03248
Cl4 -0.03290 0.00039 0.03877
Cl5 0.01154 -0.02538 0.03559
Cl6 0.00228 0.00058 0.00640
Cl7 -0.00328 -0.00007 -0.00439
Cl8 0.00157 0.00063 -0.00355
Cl9 -0.00086 -0.00095 -0.00216
Cl10 -0.03973 0.00188 0.04143
Cl11 0.00143 0.00193 -0.00362
Cl12 -0.00160 0.00181 -0.00287
Cr1 0.05238 0.04478 -0.14293
Cr2 -0.00190 0.00018 -0.02794
Cu1 -0.00004 -0.00126 0.00114
Cu2 0.00112 -0.00091 0.00223
Ga1 -0.00053 -0.00032 0.00763
Ga2 0.00071 0.00061 0.00732

Cr1 moved by 0.00292 0.00164 -0.01462; energy -41031.268508
Li1 0.00024 0.00278 -0.00561
Li2 -0.00036 -0.00192 -0.00534
Cl1 -0.00169 -0.00500 -0.00494
Cl2 -0.00091 0.00142 0.00304
Cl3 -0.00537 0.02230 -0.03167
Cl4 0.03403 0.00043 -0.04089
Cl5 -0.01124 0.02933 -0.03553
Cl6 -0.00214 -0.00226 -0.00669
Cl7 0.00297 0.00025 0.00321
Cl8 -0.00149 0.00052 0.00327
Cl9 0.00106 0.00170 0.00212
Cl10 0.03723 -0.00305 -0.04070
Cl11 -0.00157 -0.00209 0.00337
Cl12 0.00043 -0.00145 0.00211
Cr1 -0.05269 -0.04386 0.14274
Cr2 0.00233 -0.00033 0.02677
Cu1 -0.00083 0.00141 -0.00179
Cu2 0.00055 -0.00085 -0.00235
Ga1 -0.00010 0.00019 -0.00505
Ga2 -0.00045 0.00048 -0.00604

Cr2 moved by 0.01500 0.00000 -0.00001; energy -41031.268763
Li1 0.00465 0.00041 0.00090
Li2 -0.00255 0.00337 0.00012
Cl1 0.03196 -0.00228 -0.02146
Cl2 0.00090 -0.00074 -0.00005
Cl3 0.03018 -0.00279 -0.02187
Cl4 0.01992 -0.01543 0.01485
Cl5 0.00246 0.00434 0.00582
Cl6 0.02324 -0.02021 0.01693
Cl7 -0.00025 0.00117 -0.00049
Cl8 -0.00035 0.00170 -0.00032
Cl9 0.00041 0.00055 0.00021
Cl10 -0.00163 0.00129 0.00256
Cl11 -0.00065 -0.00113 0.00031
Cl12 -0.00074 -0.00097 0.00031
Cr1 0.01082 -0.00304 -0.00032
Cr2 -0.12030 0.03866 0.00523
Cu1 0.00146 -0.00457 -0.00018
Cu2 0.00081 -0.00116 -0.00399
Ga1 -0.00071 0.00009 0.00138
Ga2 0.00036 0.00073 0.00007

Cr2 moved by -0.01500 0.00000 0.00001; energy -41031.268754
Li1 -0.00507 -0.00017 0.00010
Li2 0.00270 -0.00350 0.00095
Cl1 -0.03038 0.00150 0.01995
Cl2 -0.00038 -0.00045 -0.00061
Cl3 -0.03125 0.00162 0.02386
Cl4 -0.02144 0.01718 -0.01614
Cl5 -0.00136 -0.00194 -0.00499
Cl6 -0.02298 0.01779 -0.01667
Cl7 -0.00003 -0.00099 -0.00068
Cl8 0.00043 -0.00056 0.00004
Cl9 -0.00021 0.00020 -0.00023
Cl10 0.00184 -0.00237 -0.00344
Cl11 0.00052 0.00097 -0.00056
Cl12 -0.00044 0.00133 -0.00107
Cr1 -0.01168 0.00423 0.00030
Cr2 0.12121 -0.03913 -0.00655
Cu1 -0.00234 0.00473 -0.00048
Cu2 0.00088 -0.00059 0.00384
Ga1 0.00009 -0.00023 0.00120
Ga2 -0.00012 0.00037 0.00121

Cr2 moved by -0.00720 0.01316 0.00000; energy -41031.268645
Li1 -0.00360 -0.00309 0.00045
Li2 0.00457 0.00006 -0.00023
Cl1 -0.01796 0.00567 0.00824
Cl2 -0.00029 0.00030 -0.00028
Cl3 -0.01686 0.00529 0.00814
Cl4 -0.02533 0.03516 -0.03297
Cl5 0.00272 0.00702 0.00642
Cl6 -0.02887 0.03701 -0.03156
Cl7 -0.00066 -0.00083 -0.00052
Cl8 -0.00060 0.00018 0.00031
Cl9 0.00005 0.00055 -0.00014
Cl10 -0.00122 0.00125 0.00063
Cl11 0.00112 0.00024 0.00002
Cl12 -0.00020 0.00076 -0.00117
Cr1 -0.00908 0.01096 0.00070
Cr2 0.09258 -0.10415 0.03836
Cu1 0.00238 0.00412 -0.00060
Cu2 0.00088 -0.00076 0.00208
Ga1 0.00024 -0.00019 0.00161
Ga2 0.00010 0.00043 0.00053

Cr2 moved by 0.00720 -0.01316 0.00000; energy -41031.268651
Li1 0.00320 0.00337 0.00052
Li2 -0.00444 -0.00017 0.00130
Cl1 0.01817 -0.00605 -0.00835
Cl2 0.00081 -0.00150 -0.00039
Cl3 0.01733 -0.00685 -0.00763
Cl4 0.02248 -0.03202 0.02993
Cl5 -0.00182 -0.00467 -0.00560
Cl6 0.03049 -0.04084 0.03377
Cl7 0.00038 0.00102 -0.00064
Cl8 0.00069 0.00096 -0.00059
Cl9 0.00016 0.00019 0.00012
Cl10 0.00140 -0.00247 -0.00161
Cl11 -0.00126 -0.00040 -0.00029
Cl12 -0.00098 -0.00039 0.00041
Cr1 0.00813 -0.00997 -0.00074
Cr2 -0.09157 0.10404 -0.03966
Cu1 -0.00326 -0.00397 -0.00007
Cu2 0.00080 -0.00098 -0.00220
Ga1 -0.00087 0.00005 0.00096
Ga2 0.00014 0.00067 0.00075

Cr2 moved by -0.00292 -0.00164 0.01462; energy -41031.268599
Li1 0.00027 0.00096 0.00623
Li2 -0.00114 -0.00211 0.00673
Cl1 -0.02506 -0.00189 0.02742
Cl2 0.00151 -0.00350 -0.00428
Cl3 -0.02880 -0.00490 0.03460
Cl4 0.01094 -0.02440 0.03506
Cl5 0.00566 0.00711 0.00988
Cl6 0.01570 -0.02708 0.03717
Cl7 -0.00243 -0.00005 -0.00386
Cl8 0.00210 0.00016 -0.00348
Cl9 -0.00122 -0.00135 -0.00261
Cl10 0.00028 0.00091 0.00515
Cl11 0.00112 0.00241 -0.00371
Cl12 -0.00136 0.00173 -0.00265
Cr1 -0.00138 0.00106 -0.02710
Cr2 0.02513 0.04951 -0.13461
Cu1 -0.00165 0.00098 0.00118
Cu2 0.00082 -0.00085 0.00401
Ga1 -0.00042 0.00030 0.00742
Ga2 -0.00010 0.00101 0.00744

Cr2 moved by 0.00292 0.00164 -0.01462; energy -41031.268619
Li1 -0.00066 -0.00071 -0.00524
Li2 0.00128 0.00193 -0.00563
Cl1 0.02664 0.00138 -0.02850
Cl2 -0.00099 0.00229 0.00360
Cl3 0.02795 0.00345 -0.03332
Cl4 -0.01292 0.02665 -0.03655
Cl5 -0.00471 -0.00475 -0.00893
Cl6 -0.01465 0.02388 -0.03639
Cl7 0.00215 0.00023 0.00271
Cl8 -0.00201 0.00099 0.00320
Cl9 0.00143 0.00212 0.00259
Cl10 -0.00005 -0.00211 -0.00614
Cl11 -0.00126 -0.00258 0.00346
Cl12 0.00018 -0.00135 0.00187
Cr1 0.00053 0.00002 0.02709
Cr2 -0.02468 -0.04937 0.13315
Cu1 0.00076 -0.00083 -0.00182
Cu2 0.00088 -0.00090 -0.00413
Ga1 -0.00021 -0.00046 -0.00485
Ga2 0.00032 0.00010 -0.00617

Cu1 moved by 0.01500 0.00000 -0.00001; energy -41031.269015
Li1 -0.00019 0.00008 0.00054
Li2 0.00010 0.00000 0.00056
Cl1 0.00682 -0.02129 -0.00277
Cl2 0.00028 -0.00054 -0.00033
Cl3 0.00132 -0.00158 0.00044
Cl4 0.01042 0.02383 -0.00286
Cl5 0.06597 0.00292 0.00678
Cl6 -0.00049 -0.00086 -0.00068
Cl7 -0.00019 0.00008 -0.00064
Cl8 -0.00143 0.00093 0.00220
Cl9 -0.00041 -0.00013 0.00002
Cl10 0.00034 -0.00026 -0.00036
Cl11 -0.00009 -0.00012 -0.00014
Cl12 -0.00096 0.00075 -0.00027
Cr1 0.00254 -0.00398 0.00047
Cr2 0.00213 0.00416 -0.00096
Cu1 -0.08714 -0.00370 -0.00488
Cu2 0.00132 -0.00090 0.00190
Ga1 -0.00046 0.00007 0.00022
Ga2 0.00011 0.00054 0.00076

Cu1 moved by -0.01500 0.00000 0.00001; energy -41031.269056
Li1 -0.00023 0.00018 0.00045
Li2 0.00005 -0.00012 0.00049
Cl1 -0.00725 0.02163 0.00300
Cl2 0.00023 -0.00064 -0.00032
Cl3 -0.00016 0.00007 -0.00027
Cl4 -0.01191 -0.02398 0.00222
Cl5 -0.05876 -0.00043 -0.00468
Cl6 0.00059 -0.00086 0.00043
Cl7 -0.00009 0.00010 -0.00052
Cl8 0.00148 0.00024 -0.00247
Cl9 0.00061 0.00088 -0.00006
Cl10 -0.00019 -0.00101 -0.00062
Cl11 -0.00005 -0.00005 -0.00012
Cl12 -0.00022 -0.00038 -0.00051
Cr1 -0.00343 0.00513 -0.00051
Cr2 -0.00167 -0.00435 -0.00020
Cu1 0.08067 0.00411 0.00286
Cu2 0.00036 -0.00086 -0.00204
Ga1 -0.00014 -0.00022 0.00237
Ga2 0.00013 0.00056 0.00051

Cu1 moved by -0.00720 0.01316 0.00000; energy -41031.269197
Li1 -0.00011 0.00017 0.00041
Li2 0.00000 -0.00001 0.00047
Cl1 -0.02146 0.03911 0.00524
Cl2 0.00024 -0.00060 -0.00029
Cl3 -0.00055 -0.00062 0.00080
Cl4 0.01364 0.01667 -0.00141
Cl5 -0.02788 -0.00281 -0.00207
Cl6 0.00027 -0.00053 -0.00006
Cl7 -0.00008 0.00012 -0.00050
Cl8 0.00137 -0.00165 -0.00332
Cl9 0.00046 0.00053 0.00019
Cl10 0.00021 -0.00111 -0.00124
Cl11 -0.00007 -0.00009 -0.00014
Cl12 -0.00043 -0.00047 -0.00016
Cr1 0.00163 0.00352 -0.00065
Cr2 -0.00473 -0.00029 -0.00022
Cu1 0.03739 -0.05171 0.00455
Cu2 0.00063 -0.00050 -0.00382
Ga1 -0.00070 -0.00030 0.00169
Ga2 0.00017 0.00057 0.00053

Cu1 moved by 0.00720 -0.01316 0.00000; energy -41031.269209
Li1 -0.00031 0.00008 0.00058
Li2 0.00015 -0.00011 0.00059
Cl1 0.01875 -0.03569 -0.00427
Cl2 0.00028 -0.00059 -0.00038
Cl3 0.00172 -0.00088 -0.00067
Cl4 -0.01548 -0.01625 0.00070
Cl5 0.02987 0.00566 0.00308
Cl6 -0.00016 -0.00123 -0.00019
Cl7 -0.00021 0.00006 -0.00067
Cl8 -0.00119 0.00269 0.00297
Cl9 -0.00026 0.00022 -0.00022
Cl10 -0.00002 -0.00013 0.00028
Cl11 -0.00007 -0.00008 -0.00013
Cl12 -0.00074 0.00084 -0.00062
Cr1 -0.00252 -0.00245 0.00065
Cr2 0.00526 0.00016 -0.00098
Cu1 -0.03627 0.04828 -0.00609
Cu2 0.00106 -0.00127 0.00373
Ga1 0.00005 0.00015 0.00089
Ga2 0.00007 0.00053 0.00076

Cu1 moved by -0.00292 -0.00164 0.01462; energy -41031.269562
Li1 -0.00015 0.00001 0.00286
Li2 0.00001 -0.00006 0.00289
Cl1 -0.00009 0.00050 0.00104
Cl2 0.00087 -0.00192 -0.00229
Cl3 0.00063 -0.00050 -0.00100
Cl4 -0.00778 -0.01063 0.00044
Cl5 -0.00627 0.00121 -0.00011
Cl6 0.00045 -0.00108 -0.00100
Cl7 -0.00120 0.00007 -0.00231
Cl8 0.00514 0.00351 0.00407
Cl9 0.00079 0.00126 0.00011
Cl10 -0.00021 -0.00043 -0.00132
Cl11 0.00065 0.00124 -0.00214
Cl12 -0.00027 -0.00040 -0.00034
Cr1 -0.00113 0.00064 0.00135
Cr2 0.00051 -0.00134 0.00091
Cu1 0.01282 0.01138 -0.00976
Cu2 0.00298 -0.00417 -0.00343
Ga1 -0.00824 0.00011 0.00586
Ga2 0.00048 0.00058 0.00416

Cu1 moved by 0.00292 0.00164 -0.01462; energy -41031.269567
Li1 -0.00027 0.00024 -0.00185
Li2 0.00014 -0.00006 -0.00182
Cl1 -0.00010 -0.00115 -0.00072
Cl2 -0.00035 0.00073 0.00162
Cl3 0.00051 -0.00103 0.00117
Cl4 0.00647 0.01134 -0.00118
Cl5 0.00691 0.00130 0.00123
Cl6 -0.00031 -0.00066 0.00077
Cl7 0.00091 0.00011 0.00114
Cl8 -0.00515 -0.00240 -0.00536
Cl9 -0.00059 -0.00051 -0.00013
Cl10 0.00036 -0.00080 0.00036
Cl11 -0.00078 -0.00140 0.00186
Cl12 -0.00091 0.00077 -0.00043
Cr1 0.00027 0.00040 -0.00146
Cr2 -0.00007 0.00120 -0.00220
Cu1 -0.01315 -0.01076 0.00986
Cu2 -0.00130 0.00243 0.00334
Ga1 0.00764 -0.00026 -0.00333
Ga2 -0.00024 0.00052 -0.00287

Cu2 moved by 0.01500 0.00000 -0.00001; energy -41031.269175
Li1 -0.00019 0.00010 0.00054
Li2 0.00004 -0.00007 0.00058
Cl1 -0.00165 -0.00034 0.00336
Cl2 0.00035 -0.00066 -0.00035
Cl3 0.00052 -0.00074 0.00010
Cl4 -0.00087 0.00079 -0.00065
Cl5 0.00024 0.00090 0.00008
Cl6 0.00006 -0.00087 -0.00023
Cl7 -0.00028 0.00011 -0.00066
Cl8 -0.00029 -0.01395 -0.00186
Cl9 0.04493 -0.00766 0.01039
Cl10 0.00010 -0.00063 -0.00054
Cl11 -0.00018 -0.00030 -0.00006
Cl12 0.01800 0.02316 -0.00696
Cr1 -0.00057 0.00041 0.00024
Cr2 0.00018 -0.00004 -0.00062
Cu1 0.00004 0.00011 0.00197
Cu2 -0.06545 -0.01441 -0.00601
Ga1 0.00509 0.01387 0.00004
Ga2 -0.00007 0.00023 0.00063

Cu2 moved by -0.01500 0.00000 0.00001; energy -41031.269128
Li1 -0.00023 0.00016 0.00048
Li2 0.00011 -0.00005 0.00050
Cl1 0.00140 -0.00018 -0.00324
Cl2 0.00018 -0.00054 -0.00034
Cl3 0.00064 -0.00077 0.00004
Cl4 -0.00030 0.00020 -0.00010
Cl5 0.00084 0.00162 0.00087
Cl6 0.00005 -0.00087 -0.00006
Cl7 -0.00002 0.00008 -0.00052
Cl8 0.00040 0.01452 0.00157
Cl9 -0.04957 0.00803 -0.01205
Cl10 0.00005 -0.00063 -0.00047
Cl11 0.00004 0.00014 -0.00022
Cl12 -0.01868 -0.02155 0.00585
Cr1 -0.00029 0.00065 -0.00026
Cr2 0.00024 -0.00010 -0.00056
Cu1 -0.00092 0.00006 -0.00263
Cu2 0.07140 0.01224 0.00792
Ga1 -0.00566 -0.01388 0.00253
Ga2 0.00031 0.00086 0.00068

Cu2 moved by -0.00720 0.01316 0.00000; energy -41031.269324
Li1 -0.00019 0.00014 0.00036
Li2 0.00009 -0.00009 0.00040
Cl1 0.00062 -0.00202 -0.00410
Cl2 0.00028 -0.00067 -0.00027
Cl3 0.00064 -0.00083 0.00017
Cl4 -0.00064 0.00017 0.00007
Cl5 0.00098 0.00106 0.00084
Cl6 0.00010 -0.00080 -0.00004
Cl7 0.00015 0.00010 -0.00044
Cl8 -0.00538 0.02702 0.00307
Cl9 -0.02054 0.00182 -0.00466
Cl10 -0.00001 -0.00064 -0.00038
Cl11 -0.00012 -0.00005 -0.00005
Cl12 0.01636 0.01224 -0.00313
Cr1 -0.00026 0.00059 -0.00014
Cr2 -0.00001 -0.00010 -0.00061
Cu1 -0.00070 0.00046 -0.00438
Cu2 0.02120 -0.03826 0.00987
Ga1 -0.01304 -0.00075 0.00291
Ga2 0.00045 0.00062 0.00049

Cu2 moved by 0.00720 -0.01316 0.00000; energy -41031.269344
Li1 -0.00024 0.00011 0.00064
Li2 0.00006 -0.00003 0.00067
Cl1 -0.00101 0.00163 0.00437
Cl2 0.00024 -0.00051 -0.00040
Cl3 0.00052 -0.00069 -0.00003
Cl4 -0.00054 0.00083 -0.00083
Cl5 0.00010 0.00147 0.00010
Cl6 0.00001 -0.00095 -0.00024
Cl7 -0.00042 0.00008 -0.00072
Cl8 0.00722 -0.02886 -0.00402
Cl9 0.02014 -0.00125 0.00450
Cl10 0.00016 -0.00060 -0.00061
Cl11 -0.00002 -0.00011 -0.00022
Cl12 -0.01698 -0.01145 0.00223
Cr1 -0.00061 0.00046 0.00011
Cr2 0.00047 -0.00003 -0.00058
Cu1 -0.00019 -0.00027 0.00369
Cu2 -0.02108 0.03911 -0.00913
Ga1 0.01237 0.00057 -0.00033
Ga2 -0.00020 0.00049 0.00080

Cu2 moved by -0.00292 -0.00164 0.01462; energy -41031.269524
Li1 -0.00014 0.00012 0.00274
Li2 -0.00002 0.00001 0.00279
Cl1 0.00157 0.00011 0.01163
Cl2 0.00073 -0.00141 -0.00204
Cl3 -0.00016 -0.00019 -0.00118
Cl4 -0.00087 0.00021 -0.00016
Cl5 0.00131 0.00148 0.00124
Cl6 0.00017 -0.00051 -0.00235
Cl7 -0.00111 0.00001 -0.00224
Cl8 0.00109 0.00092 -0.00073
Cl9 0.00245 0.00073 -0.00150
Cl10 0.00016 -0.00144 -0.00259
Cl11 0.00048 0.00094 -0.00195
Cl12 -0.01494 -0.01237 0.00151
Cr1 0.00098 0.00289 0.00277
Cr2 -0.00355 0.00021 0.00275
Cu1 0.00138 -0.00312 -0.00377
Cu2 0.00841 0.01386 -0.01606
Ga1 0.00193 -0.00314 0.00556
Ga2 0.00013 0.00068 0.00362

Cu2 moved by 0.00292 0.00164 -0.01462; energy -41031.269534
Li1 -0.00028 0.00013 -0.00175
Li2 0.00018 -0.00013 -0.00173
Cl1 -0.00175 -0.00064 -0.00975
Cl2 -0.00021 0.00022 0.00137
Cl3 0.00131 -0.00132 0.00132
Cl4 -0.00031 0.00079 -0.00061
Cl5 -0.00023 0.00104 -0.00031
Cl6 -0.00005 -0.00124 0.00210
Cl7 0.00083 0.00017 0.00108
Cl8 -0.00102 0.00034 0.00034
Cl9 -0.00183 -0.00002 0.00148
Cl10 0.00000 0.00020 0.00161
Cl11 -0.00061 -0.00110 0.00169
Cl12 0.01408 0.01334 -0.00233
Cr1 -0.00184 -0.00183 -0.00279
Cr2 0.00401 -0.00036 -0.00394
Cu1 -0.00227 0.00328 0.00311
Cu2 -0.00755 -0.01625 0.01444
Ga1 -0.00256 0.00295 -0.00298
Ga2 0.00011 0.00042 -0.00232

Ga1 moved by 0.01500 0.00000 -0.00001; energy -41031.268664
Li1 -0.00030 -0.00061 -0.00003
Li2 -0.00001 0.00071 0.00001
Cl1 -0.00093 0.00183 0.00026
Cl2 0.00050 -0.00463 -0.00348
Cl3 0.00053 -0.00084 0.00027
Cl4 -0.00095 -0.00053 0.00068
Cl5 0.00140 0.00111 0.00091
Cl6 0.00023 -0.00097 0.00000
Cl7 0.00533 0.00031 0.00557
Cl8 0.06128 0.00982 -0.02900
Cl9 0.02122 0.03647 0.01666
Cl10 0.00017 -0.00043 0.00020
Cl11 0.00051 0.00396 -0.00379
Cl12 0.03622 -0.03780 0.02269
Cr1 0.00006 0.00036 -0.00016
Cr2 -0.00018 0.00034 -0.00075
Cu1 -0.00061 -0.00043 -0.00853
Cu2 0.00618 -0.01238 0.00203
Ga1 -0.13239 0.00294 -0.01629
Ga2 0.00174 0.00078 0.01275

Ga1 moved by -0.01500 0.00000 0.00001; energy -41031.268652
Li1 -0.00012 0.00086 0.00102
Li2 0.00016 -0.00083 0.00105
Cl1 0.00066 -0.00236 -0.00005
Cl2 0.00001 0.00343 0.00281
Cl3 0.00062 -0.00067 -0.00012
Cl4 -0.00022 0.00152 -0.00144
Cl5 -0.00032 0.00140 0.00002
Cl6 -0.00011 -0.00077 -0.00026
Cl7 -0.00569 -0.00013 -0.00679
Cl8 -0.06617 -0.00880 0.03175
Cl9 -0.02084 -0.03457 -0.01618
Cl10 -0.00001 -0.00081 -0.00119
Cl11 -0.00065 -0.00411 0.00351
Cl12 -0.03701 0.03653 -0.02265
Cr1 -0.00093 0.00070 0.00013
Cr2 0.00063 -0.00048 -0.00045
Cu1 -0.00027 0.00060 0.00795
Cu2 -0.00457 0.01071 -0.00213
Ga1 0.13603 -0.00257 0.01372
Ga2 -0.00118 0.00035 -0.01068

Ga1 moved by -0.00720 0.01316 0.00000; energy -41031.268534
Li1 0.00039 0.00047 0.00077
Li2 -0.00044 -0.00048 0.00075
Cl1 -0.00139 -0.00144 0.00033
Cl2 -0.00248 0.00543 0.00615
Cl3 0.00059 -0.00053 -0.00027
Cl4 0.00012 0.00092 -0.00118
Cl5 -0.00007 0.00197 0.00043
Cl6 -0.00006 -0.00080 0.00008
Cl7 -0.00305 -0.00138 -0.00363
Cl8 -0.03013 0.00086 0.01332
Cl9 0.01571 0.04932 0.02012
Cl10 0.00011 -0.00069 -0.00086
Cl11 0.00278 0.00196 -0.00365
Cl12 -0.05591 0.06923 -0.03867
Cr1 -0.00077 0.00055 -0.00021
Cr2 0.00055 -0.00031 -0.00017
Cu1 -0.00023 0.00017 0.00378
Cu2 0.01042 0.01062 -0.00068
Ga1 0.06422 -0.13557 0.00458
Ga2 -0.00037 -0.00030 -0.00100

Ga1 moved by 0.00720 -0.01316 0.00000; energy -41031.268498
Li1 -0.00081 -0.00022 0.00021
Li2 0.00059 0.00036 0.00030
Cl1 0.00110 0.00093 -0.00012
Cl2 0.00302 -0.00666 -0.00685
Cl3 0.00056 -0.00098 0.00043
Cl4 -0.00130 0.00007 0.00043
Cl5 0.00117 0.00054 0.00051
Cl6 0.00018 -0.00094 -0.00034
Cl7 0.00275 0.00155 0.00246
Cl8 0.02951 -0.00001 -0.01311
Cl9 -0.01419 -0.04727 -0.01936
Cl10 0.00005 -0.00056 -0.00012
Cl11 -0.00290 -0.00212 0.00339
Cl12 0.05862 -0.07480 0.04133
Cr1 -0.00009 0.00051 0.00017
Cr2 -0.00011 0.00017 -0.00104
Cu1 -0.00065 -0.00001 -0.00447
Cu2 -0.00877 -0.01245 0.00060
Ga1 -0.06940 0.14045 -0.00756
Ga2 0.00066 0.00146 0.00315

Ga1 moved by -0.00292 -0.00164 0.01462; energy -41031.268128
Li1 -0.00021 0.00015 0.00593
Li2 0.00001 -0.00022 0.00599
Cl1 0.00082 -0.00110 -0.00166
Cl2 0.00342 -0.00579 -0.00468
Cl3 0.00134 0.00039 -0.00374
Cl4 -0.00051 0.00090 -0.00166
Cl5 -0.00143 0.00200 -0.00306
Cl6 -0.00089 -0.00095 -0.00473
Cl7 -0.00849 -0.00001 -0.00708
Cl8 -0.05433 -0.00501 0.03797
Cl9 0.01315 0.02350 0.01966
Cl10 0.00044 -0.00137 -0.00522
Cl11 0.00249 0.00374 -0.00327
Cl12 0.02492 -0.03827 0.02892
Cr1 -0.00005 -0.00061 0.00637
Cr2 0.00038 0.00027 0.00561
Cu1 -0.00149 0.00008 0.00564
Cu2 -0.00295 0.00179 0.00363
Ga1 0.01237 0.01564 -0.20643
Ga2 0.01103 0.00488 0.12183

Ga1 moved by 0.00292 0.00164 -0.01462; energy -41031.268063
Li1 -0.00020 0.00010 -0.00489
Li2 0.00014 0.00010 -0.00489
Cl1 -0.00110 0.00058 0.00187
Cl2 -0.00283 0.00445 0.00387
Cl3 -0.00018 -0.00189 0.00385
Cl4 -0.00066 0.00009 0.00089
Cl5 0.00249 0.00052 0.00396
Cl6 0.00100 -0.00080 0.00443
Cl7 0.00807 0.00019 0.00580
Cl8 0.05183 0.00618 -0.03745
Cl9 -0.01306 -0.02323 -0.02028
Cl10 -0.00028 0.00012 0.00420
Cl11 -0.00252 -0.00372 0.00280
Cl12 -0.02571 0.03817 -0.03007
Cr1 -0.00079 0.00164 -0.00635
Cr2 0.00008 -0.00040 -0.00675
Cu1 0.00056 0.00009 -0.00627
Cu2 0.00459 -0.00349 -0.00378
Ga1 -0.00967 -0.01453 0.21504
Ga2 -0.01175 -0.00417 -0.12596

Ga2 moved by 0.01500 0.00000 -0.00001; energy -41031.268607
Li1 0.00376 0.00880 0.00079
Li2 0.00473 -0.00932 0.00159
Cl1 0.00001 -0.00045 0.00002
Cl2 0.02150 -0.02911 -0.01438
Cl3 0.00134 -0.00186 0.00024
Cl4 -0.00068 0.00065 -0.00048
Cl5 0.00069 0.00117 0.00049
Cl6 0.00033 0.00054 0.00052
Cl7 0.08042 0.00206 0.02715
Cl8 0.00543 0.00037 -0.00705
Cl9 0.00036 0.00308 0.00274
Cl10 -0.00199 -0.00082 -0.00198
Cl11 0.02310 0.02764 -0.01657
Cl12 -0.00026 -0.00278 0.00260
Cr1 -0.00055 0.00058 0.00057
Cr2 0.00046 0.00004 -0.00074
Cu1 -0.00045 0.00013 0.00005
Cu2 0.00065 -0.00060 -0.00007
Ga1 0.00108 0.00013 0.01279
Ga2 -0.13993 -0.00023 -0.00827

Ga2 moved by -0.01500 0.00000 0.00001; energy -41031.268568
Li1 -0.00424 -0.00859 0.00020
Li2 -0.00464 0.00927 -0.00055
Cl1 -0.00029 -0.00008 0.00017
Cl2 -0.02091 0.02695 0.01324
Cl3 -0.00019 0.00037 -0.00011
Cl4 -0.00049 0.00034 -0.00028
Cl5 0.00039 0.00134 0.00044
Cl6 -0.00022 -0.00230 -0.00080
Cl7 -0.08778 -0.00203 -0.03137
Cl8 -0.00536 0.00078 0.00680
Cl9 -0.00017 -0.00230 -0.00276
Cl10 0.00216 -0.00043 0.00098
Cl11 -0.02299 -0.02666 0.01565
Cl12 -0.00092 0.00313 -0.00337
Cr1 -0.00030 0.00048 -0.00058
Cr2 -0.00002 -0.00018 -0.00043
Cu1 -0.00043 0.00003 -0.00069
Cu2 0.00103 -0.00115 -0.00006
Ga1 -0.00184 -0.00030 -0.01100
Ga2 0.14722 0.00134 0.01452

Ga2 moved by -0.00720 0.01316 0.00000; energy -41031.268630
Li1 -0.01059 -0.00024 0.00094
Li2 0.00583 0.00776 0.00033
Cl1 -0.00014 -0.00016 0.00010
Cl2 -0.03345 0.06728 0.02907
Cl3 -0.00074 -0.00061 0.00031
Cl4 -0.00058 0.00031 -0.00030
Cl5 0.00052 0.00134 0.00044
Cl6 0.00100 -0.00285 -0.00164
Cl7 -0.03906 0.00547 -0.01442
Cl8 -0.00230 -0.00039 0.00306
Cl9 0.00302 0.00240 0.00259
Cl10 0.00118 0.00042 0.00023
Cl11 0.01310 0.03519 -0.01716
Cl12 -0.00387 0.00533 -0.00642
Cr1 -0.00043 0.00073 -0.00021
Cr2 0.00026 -0.00015 -0.00008
Cu1 -0.00044 0.00007 -0.00047
Cu2 0.00065 -0.00109 -0.00001
Ga1 -0.00089 -0.00091 -0.00086
Ga2 0.06692 -0.11988 0.00450

Ga2 moved by 0.00720 -0.01316 0.00000; energy -41031.268586
Li1 0.01026 0.00047 0.00004
Li2 -0.00570 -0.00795 0.00072
Cl1 -0.00014 -0.00037 0.00008
Cl2 0.03692 -0.07439 -0.03286
Cl3 0.00191 -0.00090 -0.00018
Cl4 -0.00060 0.00068 -0.00046
Cl5 0.00056 0.00117 0.00049
Cl6 -0.00089 0.00111 0.00135
Cl7 0.03771 -0.00571 0.01275
Cl8 0.00237 0.00153 -0.00333
Cl9 -0.00280 -0.00164 -0.00262
Cl10 -0.00104 -0.00168 -0.00124
Cl11 -0.01232 -0.03452 0.01620
Cl12 0.00272 -0.00501 0.00568
Cr1 -0.00042 0.00033 0.00020
Cr2 0.00018 0.00001 -0.00110
Cu1 -0.00044 0.00009 -0.00017
Cu2 0.00103 -0.00066 -0.00011
Ga1 0.00013 0.00084 0.00258
Ga2 -0.06945 0.12658 0.00197

Ga2 moved by -0.00292 -0.00164 0.01462; energy -41031.268091
Li1 0.00017 -0.00270 0.00599
Li2 -0.00238 0.00167 0.00590
Cl1 0.00096 -0.00112 -0.00429
Cl2 -0.01965 0.03547 0.02804
Cl3 0.00086 0.00027 -0.00353
Cl4 -0.00010 0.00109 -0.00258
Cl5 -0.00042 0.00170 -0.00220
Cl6 -0.00140 0.00002 -0.00373
Cl7 0.02508 -0.00038 0.02126
Cl8 0.00391 0.00047 -0.00382
Cl9 -0.00391 -0.00577 -0.00453
Cl10 0.00176 -0.00153 -0.00379
Cl11 -0.02863 -0.04787 0.03711
Cl12 -0.00271 0.00540 -0.00376
Cr1 -0.00064 0.00026 0.00646
Cr2 -0.00039 -0.00051 0.00602
Cu1 -0.00032 0.00001 0.00312
Cu2 0.00089 -0.00110 0.00287
Ga1 0.01137 0.00416 0.12780
Ga2 0.01555 0.01044 -0.21235

Ga2 moved by 0.00292 0.00164 -0.01462; energy -41031.268102
Li1 -0.00058 0.00296 -0.00494
Li2 0.00254 -0.00178 -0.00478
Cl1 -0.00124 0.00060 0.00449
Cl2 0.02030 -0.03719 -0.02841
Cl3 0.00030 -0.00177 0.00367
Cl4 -0.00108 -0.00010 0.00182
Cl5 0.00151 0.00081 0.00314
Cl6 0.00153 -0.00179 0.00346
Cl7 -0.02484 0.00053 -0.02189
Cl8 -0.00398 0.00068 0.00374
Cl9 0.00418 0.00660 0.00459
Cl10 -0.00162 0.00029 0.00281
Cl11 0.02963 0.04981 -0.03788
Cl12 0.00160 -0.00514 0.00310
Cr1 -0.00021 0.00080 -0.00651
Cr2 0.00084 0.00037 -0.00723
Cu1 -0.00057 0.00016 -0.00379
Cu2 0.00079 -0.00065 -0.00300
Ga1 -0.01106 -0.00391 -0.11980
Ga2 -0.01805 -0.01128 0.20743
```

The force constants are Φ(iα, jβ) = −ΔF(jβ)/Δu(iα), with the forces at rest taken off. In the first cell the force on Li1 changes by -0.02052 eV/Å along its shift, so its spring that way is 0.02052/0.015 = 1.368 eV/Å² from this one sense. The two senses are averaged, and symmetry supplies the other atoms.

An exact Φ is symmetric, and each row sums to zero over the atoms, since moving the whole crystal costs nothing. The raw one is asymmetric by 0.00044 eV/Å² in root mean square and 0.0049 at most, and its sums miss zero by up to 0.00052. Both faults were taken out. That repair, weighted by the masses and applied to a mode's eigenvector, measures the mode's noise, which is taken as no less than the root-mean-square asymmetry divided by the mode's mean mass, weighted by the squared displacements. For the lowest mode its size is 1.34e-05 eV/Å²/amu, which is worth 521.47 × √1.34e-05 = 1.9 cm⁻¹. A mode whose frequency is under its own noise can't be told from zero.

Each site's own block of Φ gives the springs that hold it when all other atoms stand still, and the frequencies at which it would rattle alone:

| Site | Atoms | Principal springs (eV/Å²) | Lone frequencies (cm⁻¹) |
| --- | --- | --- | --- |
| Li1 | 1 | 1.22 1.39 2.07 | 219 234 285 |
| Li2 | 1 | 1.28 1.30 1.99 | 224 226 279 |
| Cl1 | 1 | 3.26 4.27 6.95 | 158 181 231 |
| Cl2 | 1 | 1.45 2.43 9.36 | 105 137 268 |
| Cl3 | 1 | 1.06 5.34 6.19 | 90 202 218 |
| Cl4 | 1 | 3.26 6.42 9.15 | 158 222 265 |
| Cl5 | 1 | 2.82 4.96 9.05 | 147 195 264 |
| Cl6 | 1 | 2.73 3.53 6.98 | 145 165 231 |
| Cl7 | 1 | 1.39 2.31 9.35 | 103 133 268 |
| Cl8 | 1 | 2.23 3.78 8.94 | 131 170 262 |
| Cl9 | 1 | 0.89 4.57 10.96 | 83 187 290 |
| Cl10 | 1 | 2.82 3.24 6.75 | 147 158 228 |
| Cl11 | 1 | 1.41 2.82 8.79 | 104 147 260 |
| Cl12 | 1 | 1.20 4.97 10.84 | 96 195 288 |
| Cr1 | 1 | 2.72 10.39 11.11 | 119 233 241 |
| Cr2 | 1 | 3.10 8.67 11.49 | 127 213 245 |
| Cu1 | 1 | 0.66 3.93 5.64 | 53 130 155 |
| Cu2 | 1 | 0.88 3.13 5.06 | 61 116 147 |
| Ga1 | 1 | 8.75 10.41 14.80 | 185 201 240 |
| Ga2 | 1 | 9.37 9.46 14.68 | 191 192 239 |

### The modes

Dividing Φ by the square roots of the two masses gives the dynamical matrix, whose eigenvalues are the squared frequencies. Three are the crystal's rigid translations, which leaves 57 optical modes. The matrix was first split by the point group's representations, so that each mode has a label however close two frequencies lie. By symmetry the optical modes are 57A, allowed in both Raman and infrared spectra.

For the highest mode the eigenvalue is 0.4890 eV/Å²/amu, and 521.47 × √0.4890 = 364.7 cm⁻¹. These are transverse frequencies, without the field of a long polar wave. The number of atoms that take part is the inverse of the sum of the squares of their shares of the kinetic energy.

| Mode | cm⁻¹ | THz | Symmetry | Allowed in | Atoms taking part | Kinetic energy and motion |
| --- | --- | --- | --- | --- | --- | --- |
| 1 | 28.1 | 0.84 | A | Raman and infrared | 3.1 | Cu 79%, Cl 17% |
| 2 | 31.1 | 0.93 | A | Raman and infrared | 8.8 | Cl 57%, Cu 26% |
| 3 | 36.8 | 1.10 | A | Raman and infrared | 7.7 | Cu 42%, Cl 40% |
| 4 | 42.4 | 1.27 | A | Raman and infrared | 9.1 | Cl 52%, Cu 24%, Ga 18% |
| 5 | 44.7 | 1.34 | A | Raman and infrared | 10.1 | Cl 53%, Ga 21%, Cu 18% |
| 6 | 55.3 | 1.66 | A | Raman and infrared | 5.2 | Cu 59%, Cl 32% |
| 7 | 67.9 | 2.03 | A | Raman and infrared | 5.0 | Cl 75%, Cu 17% |
| 8 | 71.7 | 2.15 | A | Raman and infrared | 6.0 | Cl 81% |
| 9 | 78.7 | 2.36 | A | Raman and infrared | 13.1 | Cl 64% |
| 10 | 82.7 | 2.48 | A | Raman and infrared | 10.4 | Cl 60%, Cu 24% |
| 11 | 86.7 | 2.60 | A | Raman and infrared | 7.2 | Cl 49%, Cu 31%, Ga 16% |
| 12 | 91.3 | 2.74 | A | Raman and infrared | 10.6 | Cl 64% |
| 13 | 97.7 | 2.93 | A | Raman and infrared | 9.5 | Cl 64% |
| 14 | 101.6 | 3.05 | A | Raman and infrared | 13.8 | Cl 52%, Cu 19% |
| 15 | 103.4 | 3.10 | A | Raman and infrared | 8.5 | Cl 71% |
| 16 | 108.2 | 3.24 | A | Raman and infrared | 8.1 | Cr 44%, Cl 37% |
| 17 | 112.6 | 3.38 | A | Raman and infrared | 10.1 | Cl 54%, Cr 19%, Ga 16% |
| 18 | 114.8 | 3.44 | A | Raman and infrared | 12.9 | Cl 52%, Cr 22%, Cu 16% |
| 19 | 119.7 | 3.59 | A | Raman and infrared | 7.2 | Cl 75% |
| 20 | 122.9 | 3.68 | A | Raman and infrared | 11.7 | Cl 68%, Ga 16% |
| 21 | 126.0 | 3.78 | A | Raman and infrared | 8.3 | Cl 84% |
| 22 | 130.5 | 3.91 | A | Raman and infrared | 7.7 | Cl 76%, Cr 15% |
| 23 | 134.3 | 4.03 | A | Raman and infrared | 11.2 | Cl 71% |
| 24 | 140.5 | 4.21 | A | Raman and infrared | 10.3 | Cl 67%, Ga 16% |
| 25 | 144.2 | 4.32 | A | Raman and infrared | 9.1 | Cl 69% |
| 26 | 148.8 | 4.46 | A | Raman and infrared | 6.5 | Cl 75%, Ga 15% |
| 27 | 154.4 | 4.63 | A | Raman and infrared | 5.4 | Cl 72%, Cr 23% |
| 28 | 161.6 | 4.84 | A | Raman and infrared | 3.7 | Cl 85% |
| 29 | 165.4 | 4.96 | A | Raman and infrared | 5.0 | Cl 65%, Cr 31% |
| 30 | 181.0 | 5.42 | A | Raman and infrared | 9.8 | Cl 82% |
| 31 | 183.0 | 5.49 | A | Raman and infrared | 8.6 | Cl 82% |
| 32 | 187.0 | 5.61 | A | Raman and infrared | 7.5 | Cl 77% |
| 33 | 189.4 | 5.68 | A | Raman and infrared | 6.2 | Cl 89% |
| 34 | 199.7 | 5.99 | A | Raman and infrared | 5.9 | Cl 89% |
| 35 | 201.9 | 6.05 | A | Raman and infrared | 4.4 | Li 62%, Cl 37% |
| 36 | 210.5 | 6.31 | A | Raman and infrared | 6.5 | Cl 68%; stretches Cu–Cl |
| 37 | 214.3 | 6.42 | A | Raman and infrared | 4.3 | Li 64%, Cl 28% |
| 38 | 231.2 | 6.93 | A | Raman and infrared | 4.6 | Li 63%, Cl 30% |
| 39 | 234.6 | 7.03 | A | Raman and infrared | 10.4 | Cl 63%, Ga 18% |
| 40 | 235.6 | 7.06 | A | Raman and infrared | 13.5 | Cl 54%, Li 22% |
| 41 | 237.5 | 7.12 | A | Raman and infrared | 5.9 | Cl 54%, Cu 21%, Ga 18%; stretches Cu–Cl |
| 42 | 245.6 | 7.36 | A | Raman and infrared | 9.1 | Cl 65%, Li 21% |
| 43 | 253.6 | 7.60 | A | Raman and infrared | 7.5 | Cl 57%, Li 34% |
| 44 | 266.7 | 8.00 | A | Raman and infrared | 9.7 | Cl 57%, Li 18%, Cr 17% |
| 45 | 270.6 | 8.11 | A | Raman and infrared | 5.5 | Cl 80% |
| 46 | 273.1 | 8.19 | A | Raman and infrared | 9.1 | Cl 54%, Cr 23% |
| 47 | 274.6 | 8.23 | A | Raman and infrared | 6.1 | Li 51%, Cl 39% |
| 48 | 292.2 | 8.76 | A | Raman and infrared | 7.3 | Cl 69% |
| 49 | 299.6 | 8.98 | A | Raman and infrared | 6.8 | Cl 66%, Ga 25%; stretches Ga–Cl |
| 50 | 303.5 | 9.10 | A | Raman and infrared | 8.2 | Cl 56%, Cr 26% |
| 51 | 309.4 | 9.27 | A | Raman and infrared | 7.7 | Cl 58%, Ga 17%; stretches Ga–Cl |
| 52 | 314.7 | 9.43 | A | Raman and infrared | 7.6 | Cl 57%, Ga 23%; stretches Ga–Cl |
| 53 | 318.4 | 9.55 | A | Raman and infrared | 6.9 | Cl 58%, Cr 34% |
| 54 | 323.7 | 9.70 | A | Raman and infrared | 5.5 | Li 56%, Cl 30% |
| 55 | 329.7 | 9.89 | A | Raman and infrared | 3.3 | Cl 71%, Ga 28%; stretches Ga–Cl |
| 56 | 340.8 | 10.22 | A | Raman and infrared | 7.5 | Cr 41%, Cl 40%, Li 17% |
| 57 | 364.7 | 10.93 | A | Raman and infrared | 6.7 | Cl 51%, Ga 44%; stretches Ga–Cl |

The eigenvectors of the lowest and highest modes follow, weighted by mass and of unit length, with one partner of any degenerate set:

| Atom | 28 cm⁻¹ (A) | 31 cm⁻¹ (A) | 37 cm⁻¹ (A) | 341 cm⁻¹ (A) | 365 cm⁻¹ (A) |
| --- | --- | --- | --- | --- | --- |
| Li1 | 0.011 -0.013 0.002 | 0.035 0.052 -0.004 | 0.040 -0.040 0.009 | -0.054 0.098 -0.274 | 0.007 -0.052 0.144 |
| Li2 | 0.012 -0.016 -0.002 | 0.015 0.061 -0.009 | 0.052 -0.017 -0.015 | 0.107 -0.004 -0.267 | -0.040 -0.003 0.139 |
| Cl1 | 0.088 -0.124 0.075 | 0.093 0.054 0.031 | 0.038 0.008 -0.087 | 0.056 -0.045 -0.117 | -0.003 0.002 -0.014 |
| Cl2 | 0.037 -0.027 0.044 | 0.057 0.144 -0.070 | 0.118 -0.079 0.108 | -0.047 0.057 0.062 | 0.113 -0.197 -0.131 |
| Cl3 | 0.047 -0.032 0.016 | 0.073 0.085 -0.003 | 0.134 -0.084 -0.018 | 0.012 0.063 -0.118 | -0.001 -0.007 0.012 |
| Cl4 | 0.049 -0.084 -0.016 | 0.087 0.086 0.023 | 0.099 -0.020 0.013 | 0.104 0.221 -0.329 | -0.007 -0.008 0.016 |
| Cl5 | 0.053 -0.045 -0.002 | 0.094 0.068 -0.038 | 0.072 -0.048 0.029 | -0.114 0.064 -0.144 | 0.013 -0.009 0.020 |
| Cl6 | 0.030 -0.051 0.028 | 0.083 0.092 0.016 | 0.138 -0.052 -0.023 | -0.121 0.130 -0.138 | 0.014 -0.008 0.003 |
| Cl7 | 0.026 -0.038 -0.020 | 0.046 0.137 -0.064 | 0.105 -0.092 -0.135 | 0.053 -0.016 0.052 | -0.243 0.008 -0.128 |
| Cl8 | -0.109 0.175 -0.071 | -0.176 -0.250 -0.058 | -0.182 0.125 0.031 | -0.088 0.003 0.076 | -0.192 0.022 0.126 |
| Cl9 | -0.089 0.122 -0.039 | -0.214 -0.235 0.259 | -0.277 0.144 0.008 | 0.086 0.110 0.061 | 0.189 0.257 0.143 |
| Cl10 | 0.043 -0.050 -0.015 | 0.070 0.116 -0.016 | 0.117 -0.077 0.014 | 0.145 -0.042 -0.110 | -0.014 0.012 0.001 |
| Cl11 | 0.036 -0.033 -0.019 | 0.062 0.140 0.106 | 0.122 -0.092 0.000 | -0.012 -0.027 0.063 | 0.092 0.160 -0.127 |
| Cl12 | -0.115 0.107 0.088 | -0.216 -0.264 -0.103 | -0.198 0.141 0.080 | 0.046 -0.109 0.056 | 0.141 -0.302 0.163 |
| Cr1 | 0.073 -0.043 0.003 | 0.101 0.126 0.003 | 0.116 -0.097 -0.001 | -0.161 -0.088 0.402 | 0.012 0.010 -0.043 |
| Cr2 | 0.050 -0.072 0.024 | 0.101 0.093 0.009 | 0.153 -0.051 -0.024 | 0.090 -0.218 0.396 | -0.008 0.013 -0.036 |
| Cu1 | 0.135 -0.239 -0.551 | 0.146 0.101 -0.160 | 0.086 0.048 0.371 | -0.003 -0.021 0.014 | -0.004 0.002 -0.011 |
| Cu2 | -0.278 0.304 0.494 | -0.227 -0.378 0.103 | -0.332 0.135 -0.374 | -0.006 0.002 0.007 | -0.009 0.007 -0.013 |
| Ga1 | -0.075 0.127 -0.008 | -0.196 -0.229 0.010 | -0.309 0.141 0.019 | -0.028 -0.010 -0.133 | -0.107 0.001 -0.489 |
| Ga2 | 0.029 -0.023 -0.011 | 0.040 0.145 -0.020 | 0.078 -0.080 -0.009 | -0.005 -0.029 0.012 | 0.054 0.039 0.432 |

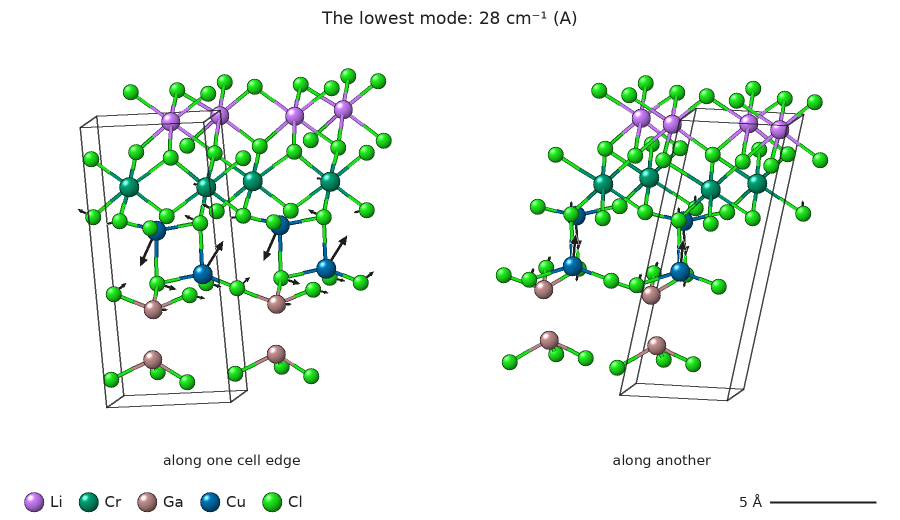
The lowest mode of polymorph F1 of LiCrGaCuCl6, at 28 cm⁻¹ (A). Its kinetic energy and motion: Cu 79%, Cl 17%. The arrows give the atoms' displacements, much enlarged and seen along two edges of the cell. Those under 15% of the largest are left out.

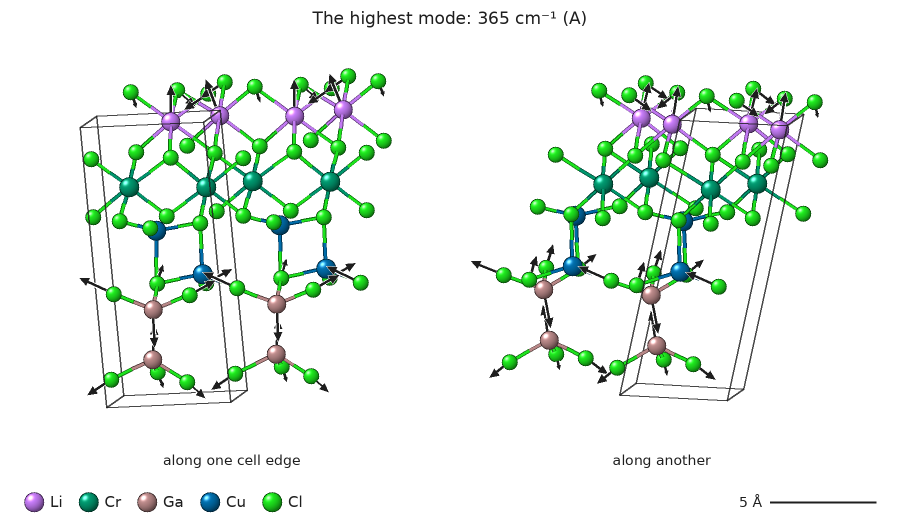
The highest mode of polymorph F1 of LiCrGaCuCl6, at 365 cm⁻¹ (A). Its kinetic energy and motion: Cl 51%, Ga 44%; stretches Ga–Cl. The arrows give the atoms' displacements, much enlarged and seen along two edges of the cell. Those under 15% of the largest are left out.

### Convergence and error bars

To test the settings, a mode was frozen in, by 0.03 Å for the atom that moves most, in both senses. The table has its normal coordinate Q in Å √amu, and the returned forces projected on it, in eV/(Å √amu). The frequency is 521.47 times the root of (F₋ − F₊)/2Q.

| Mode | k-mesh | Cutoff (eV) | Q | F₊ | F₋ | cm⁻¹ |
| --- | --- | --- | --- | --- | --- | --- |
| 55 cm⁻¹ (A) | 6×5×3 | 500 | 0.43172 | -0.004848 | 0.004883 | 55.36 |
| 55 cm⁻¹ (A) | 8×8×4 | 500 | 0.43172 | -0.004848 | 0.004883 | 55.36 |
| 55 cm⁻¹ (A) | 6×5×3 | 650 | 0.43172 | -0.004848 | 0.004886 | 55.37 |
| 365 cm⁻¹ (A) | 6×5×3 | 500 | 0.48141 | -0.230835 | 0.240849 | 364.99 |
| 365 cm⁻¹ (A) | 8×8×4 | 500 | 0.48141 | -0.230834 | 0.240849 | 364.99 |
| 365 cm⁻¹ (A) | 6×5×3 | 650 | 0.48141 | -0.231005 | 0.240700 | 365.00 |

So the mode at 55 cm⁻¹ (A) moves by 0.00 for the finer mesh, 0.01 for the higher cutoff, 0.09 for freezing the mode in place of single atoms and 0.04 for the noise in the force constants, which add in quadrature to ±0.2 cm⁻¹.

So the mode at 365 cm⁻¹ (A) moves by 0.00 for the finer mesh, 0.01 for the higher cutoff, 0.33 for freezing the mode in place of single atoms and 0.03 for the noise in the force constants, which add in quadrature to ±0.4 cm⁻¹.

The error bars are numerical, and rounded up. They leave out the functional's own error, which is usually the larger, and all effects of temperature.

### Against the learned potential

The search for structures calculated the same modes in its learned interatomic potential, which is neither PET-MAD nor PET-OMat, and returned the frequencies in the last column.

| Place | DFT (cm⁻¹) | Potential (cm⁻¹) |
| --- | --- | --- |
| 1 | 28 | 22 |
| 2 | 31 | 29 |
| 3 | 37 | 36 |
| 4 | 42 | 42 |
| 5 | 45 | 43 |
| 6 | 55 | 47 |
| 7 | 68 | 68 |
| 8 | 72 | 71 |
| 9 | 79 | 77 |
| 10 | 83 | 82 |
| 11 | 87 | 87 |
| 12 | 91 | 89 |
| 13 | 98 | 96 |
| 14 | 102 | 103 |
| 15 | 103 | 105 |
| 16 | 108 | 110 |
| 17 | 113 | 112 |
| 18 | 115 | 114 |
| 19 | 120 | 118 |
| 20 | 123 | 121 |
| 21 | 126 | 126 |
| 22 | 130 | 130 |
| 23 | 134 | 137 |
| 24 | 141 | 143 |
| 25 | 144 | 146 |
| 26 | 149 | 151 |
| 27 | 154 | 157 |
| 28 | 162 | 160 |
| 29 | 165 | 173 |
| 30 | 181 | 182 |
| 31 | 183 | 189 |
| 32 | 187 | 193 |
| 33 | 189 | 196 |
| 34 | 200 | 199 |
| 35 | 202 | 204 |
| 36 | 211 | 209 |
| 37 | 214 | 220 |
| 38 | 231 | 228 |
| 39 | 235 | 238 |
| 40 | 236 | 241 |
| 41 | 238 | 244 |
| 42 | 246 | 249 |
| 43 | 254 | 258 |
| 44 | 267 | 268 |
| 45 | 271 | 271 |
| 46 | 273 | 278 |
| 47 | 275 | 289 |
| 48 | 292 | 302 |
| 49 | 300 | 310 |
| 50 | 304 | 312 |
| 51 | 309 | 319 |
| 52 | 315 | 324 |
| 53 | 318 | 324 |
| 54 | 324 | 331 |
| 55 | 330 | 338 |
| 56 | 341 | 348 |
| 57 | 365 | 379 |

Paired in order of frequency, the learned potential's 57 optical modes differ from DFT's by 5 cm⁻¹ in root mean square, and by 14 at most. Above 100 cm⁻¹ the potential is 1.7% higher at the median. Its lowest is 22 cm⁻¹ and its highest 379. Each method is on its own relaxed cell.

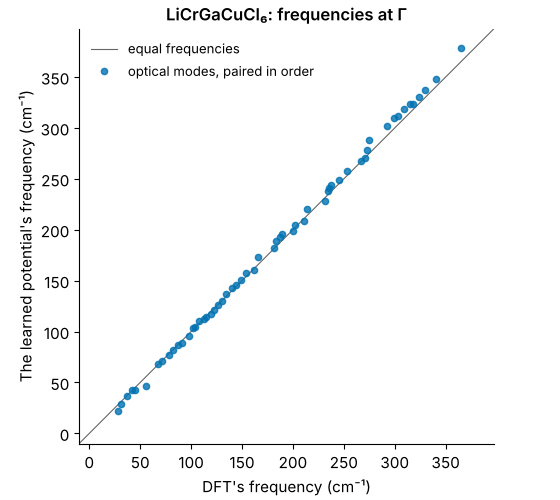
The optical frequencies at Γ of polymorph F1 of LiCrGaCuCl6, in the learned potential against DFT, paired in order of frequency and not by symmetry. An imaginary frequency is drawn as negative.


```
Our DFT code, r²SCAN+rVV10+U with spin, the search for a lower electronic state: 20 atoms (P1 at rest), 3×3×2 k-points, 500 eV, 22 s on one NVIDIA H100 GPU
Our DFT code, r²SCAN+rVV10+U with spin, a relaxation of the cell and the atoms: 20 atoms (P1 at rest), 6×5×3 k-points, 500 eV, 16 s on one NVIDIA H100 GPU
Our DFT code, r²SCAN+rVV10+U with spin, the forces and stress at rest: 20 atoms (P1 at rest), 6×5×3 k-points, 500 eV, 6 s on one NVIDIA H100 GPU
Our DFT code, r²SCAN+rVV10+U with spin, the forces of a displaced cell: 20 atoms (P1 at rest), 6×5×3 k-points, 500 eV, 6 s (median of 120 runs) on one NVIDIA H100 GPU
Our DFT code, r²SCAN+rVV10+U with spin, the forces of a frozen mode: 20 atoms (P1 at rest), 6×5×3 k-points, 500 eV, 6 s (median of 4 runs) on one NVIDIA H100 GPU
Our DFT code, r²SCAN+rVV10+U with spin, the forces of a frozen mode: 20 atoms (P1 at rest), 8×8×4 k-points, 500 eV, 9 s (median of 4 runs) on one NVIDIA H100 GPU
Our DFT code, r²SCAN+rVV10+U with spin, the forces of a frozen mode: 20 atoms (P1 at rest), 6×5×3 k-points, 650 eV, 6 s (median of 4 runs) on one NVIDIA H100 GPU
```

### Limits

Only Γ was calculated, so these modes say nothing of distortions that enlarge the cell. They are harmonic, at 0 K.

## Permittivity and Born charges: polymorph F1 of LiCrGaCuCl6

The state of this polymorph that was run is F1-1.

### The electrons' response

A steady field polarises the electrons while the nuclei stay where they are. Density-functional perturbation theory gives that response, local fields included, here in HSE06 in our DFT code, starting from a mesh of 4×4×2 k-points. The cell is the one that was relaxed for the vibrations, in r²SCAN+rVV10 with a Hubbard U of 2.81 eV on Cr, and the axes are its Cartesian ones. The gap in this run is 3.07 eV.

It printed the following, with the sites numbered from 0 in the order Li1, Li2, Cl1, Cl2, Cl3, Cl4, Cl5, Cl6, Cl7, Cl8, Cl9, Cl10, Cl11, Cl12, Cr1, Cr2, Cu1, Cu2, Ga1, Ga2.

```
  ε∞ (high-frequency dielectric tensor):
        3.262996    -0.031087    -0.006887
       -0.031088     3.237081    -0.028570
       -0.006885    -0.028567     3.225534
  Born effective charges Z* (e; rows j = field, columns β = displacement):
    site 0:
         1.25556    0.22118   -0.00731
        -0.09975    1.20331   -0.01183
         0.01191   -0.03260    1.44729
    site 1:
         1.16404   -0.14087    0.00715
         0.18086    1.30341   -0.01444
        -0.03262    0.00984    1.45086
    site 2:
        -1.11338   -0.01613    0.24235
        -0.00988   -0.93108   -0.32850
         0.29441   -0.25903   -1.22661
    site 3:
        -0.91595    0.29735    0.29630
         0.33402   -1.42159   -0.57749
         0.38754   -0.78466   -1.18455
    site 4:
        -1.25737    0.32638    0.18297
         0.32938   -0.91572    0.31487
         0.16071    0.33265   -1.01269
    site 5:
        -1.08918    0.19442    0.19244
         0.20726   -0.87547    0.29475
         0.14148    0.21819   -0.63498
    site 6:
        -0.92267    0.08456   -0.43869
         0.03122   -1.18598    0.07284
        -0.31101    0.10474   -0.76570
    site 7:
        -0.84826   -0.08694   -0.21868
        -0.04603   -1.30289   -0.03364
        -0.21173    0.00312   -1.20518
    site 8:
        -1.60948   -0.00298   -0.64432
        -0.00968   -0.74740    0.01950
        -0.82639   -0.01688   -1.14268
    site 9:
        -1.42308    0.14683    0.60714
         0.26147   -0.64993   -0.07849
         0.72533   -0.05048   -1.36374
    site 10:
        -0.97287   -0.60160   -0.35156
        -0.42318   -1.19407   -0.35827
        -0.38754   -0.46909   -0.82972
    site 11:
        -1.13360   -0.20836    0.05807
        -0.25491   -1.01162   -0.20547
         0.07859   -0.22716   -1.19709
    site 12:
        -1.01001   -0.31790    0.35110
        -0.32202   -1.37230    0.60979
         0.45231    0.79717   -1.24192
    site 13:
        -0.68082    0.22861   -0.16131
         0.38050   -1.41220    0.49282
        -0.24768    0.55150   -0.86588
    site 14:
         2.13169   -0.33559    0.02568
        -0.05697    2.07856   -0.07888
        -0.03466   -0.04070    1.74124
    site 15:
         2.20615    0.01773   -0.03215
        -0.25468    2.05247    0.00674
        -0.12028   -0.07777    1.76709
    site 16:
         0.93914   -0.05584   -0.05453
        -0.04765    0.91757   -0.04779
         0.02315   -0.03702    0.96188
    site 17:
         0.96163   -0.09229    0.03433
         0.06599    0.98892   -0.02329
         0.03055   -0.04870    0.96594
    site 18:
         2.13554    0.34096   -0.06849
        -0.29830    2.27323   -0.01301
        -0.15601    0.01725    2.17171
    site 19:
         2.18293    0.00048   -0.02048
         0.03234    2.20277   -0.04020
         0.02195    0.00964    2.16473
  Z* charge neutrality: 2.388e-5 e pre-enforcement
```

The principal values of the electronic permittivity ε∞ are 3.193, 3.247 and 3.286, with a mean of 3.242. Their square roots, 1.787, 1.802 and 1.813, are the refractive indices well below the gap and above the vibrations.

The log of the vibrations tells of the spins and the U.

With spin, this code has no perturbation theory for an electric field in r²SCAN, so that is in the hybrid HSE06, without a U, on the same structure and in the same spin order.

### Born charges

A Born charge Z*(αβ) is the dipole along α that appears for each Å that the atom moves along β, which is also the force along β in a field along α. The charges have to sum to zero over the cell. Our DFT code's raw ones missed that by 2.4e-05 e, which it took off itself. The printed tensors come to the following in e, for one atom of each site:

| Site | Atoms | Mean | Principal values of the symmetric part |
| --- | --- | --- | --- |
| Li1 | 1 | 1.302 | 1.16 1.29 1.45 |
| Li2 | 1 | 1.306 | 1.16 1.31 1.45 |
| Cl1 | 1 | -1.090 | -1.53 -1.05 -0.69 |
| Cl2 | 1 | -1.174 | -2.17 -0.76 -0.59 |
| Cl3 | 1 | -1.062 | -1.46 -1.26 -0.47 |
| Cl4 | 1 | -0.867 | -1.21 -1.01 -0.38 |
| Cl5 | 1 | -0.958 | -1.31 -1.10 -0.46 |
| Cl6 | 1 | -1.119 | -1.35 -1.27 -0.74 |
| Cl7 | 1 | -1.167 | -2.15 -0.75 -0.60 |
| Cl8 | 1 | -1.146 | -2.09 -0.78 -0.57 |
| Cl9 | 1 | -0.999 | -1.90 -0.58 -0.52 |
| Cl10 | 1 | -1.114 | -1.38 -1.23 -0.73 |
| Cl11 | 1 | -1.208 | -2.23 -0.82 -0.57 |
| Cl12 | 1 | -0.986 | -1.84 -0.58 -0.54 |
| Cr1 | 1 | 1.984 | 1.73 1.92 2.31 |
| Cr2 | 1 | 2.009 | 1.74 2.01 2.28 |
| Cu1 | 1 | 0.940 | 0.86 0.97 0.99 |
| Cu2 | 1 | 0.972 | 0.93 0.96 1.03 |
| Ga1 | 1 | 2.193 | 2.04 2.26 2.28 |
| Ga2 | 1 | 2.183 | 2.16 2.18 2.22 |

The mean Born charges are +1.30 on Li (nominally +1), -1.07 on Cl (nominally -1), +2.00 on Cr (nominally +3), +0.96 on Cu (nominally +1) and +2.19 on Ga (nominally +1). A Born charge differs from the ion's own charge because electrons shift along the bonds as their lengths change. The nominal charges are only those assumed for the formula, and needn't be the ions' own.

### The lattice's part

In a slow field the ions move too, along the modes that were calculated for the vibrations at Γ. A mode with the mass-weighted eigenvector e has the dipole p(α) = Σ Z*(αβ) e(β)/√m, summed over the atoms, and adds 4π(e²/4πε₀) p(α) p(β)/(V ω²) to the permittivity, where e²/4πε₀ = 14.400 eV Å.

For the mode that adds most, at 55 cm⁻¹ (A), |p|² is 0.04828 e²/amu, ω² is 0.01123 eV/Å²/amu and V is 451.23 Å³. So it adds 4π × 14.400 × 0.04828/(451.23 × 0.01123) = 1.724 to the trace, or 0.575 to the mean. All the real modes that carry a dipole follow.

| cm⁻¹ | Symmetry | Dipole p (e/√amu) | Δε xx | yy | zz | yz | xz | xy | Mean |
| --- | --- | --- | --- | --- | --- | --- | --- | --- | --- |
| 28.1 | A | -0.0002 0.0042 -0.0141 | 0.000 | 0.002 | 0.028 | -0.008 | 0.000 | 0.000 | 0.010 |
| 31.1 | A | 0.0122 0.0138 -0.0167 | 0.017 | 0.021 | 0.031 | -0.026 | -0.023 | 0.019 | 0.023 |
| 36.8 | A | -0.0183 0.0005 -0.0007 | 0.027 | 0.000 | 0.000 | 0.000 | 0.001 | -0.001 | 0.009 |
| 42.4 | A | 0.0205 -0.0286 -0.0995 | 0.026 | 0.049 | 0.600 | 0.172 | -0.124 | -0.036 | 0.225 |
| 44.7 | A | 0.0153 0.0103 0.0426 | 0.013 | 0.006 | 0.099 | 0.024 | 0.036 | 0.009 | 0.039 |
| 55.3 | A | 0.0142 -0.0078 -0.2191 | 0.007 | 0.002 | 1.714 | 0.061 | -0.111 | -0.004 | 0.575 |
| 67.9 | A | -0.0325 -0.0494 -0.0112 | 0.025 | 0.058 | 0.003 | 0.013 | 0.009 | 0.038 | 0.029 |
| 71.7 | A | -0.0085 0.0727 0.0543 | 0.002 | 0.112 | 0.063 | 0.084 | -0.010 | -0.013 | 0.059 |
| 78.7 | A | 0.0787 -0.0796 0.0353 | 0.109 | 0.112 | 0.022 | -0.049 | 0.049 | -0.110 | 0.081 |
| 82.7 | A | -0.0145 -0.0047 0.0582 | 0.003 | 0.000 | 0.054 | -0.004 | -0.013 | 0.001 | 0.019 |
| 86.7 | A | -0.0467 0.0153 0.0003 | 0.032 | 0.003 | 0.000 | 0.000 | 0.000 | -0.010 | 0.012 |
| 91.3 | A | -0.0412 0.0252 0.0621 | 0.022 | 0.008 | 0.050 | 0.020 | -0.033 | -0.014 | 0.027 |
| 97.7 | A | 0.0942 0.0180 -0.0338 | 0.101 | 0.004 | 0.013 | -0.007 | -0.036 | 0.019 | 0.039 |
| 101.6 | A | -0.0012 0.0421 0.0338 | 0.000 | 0.019 | 0.012 | 0.015 | 0.000 | -0.001 | 0.010 |
| 103.4 | A | 0.0859 0.0428 0.0978 | 0.075 | 0.019 | 0.098 | 0.043 | 0.086 | 0.037 | 0.064 |
| 108.2 | A | -0.0062 -0.0497 -0.0677 | 0.000 | 0.023 | 0.043 | 0.031 | 0.004 | 0.003 | 0.022 |
| 112.6 | A | -0.0554 -0.1083 -0.0372 | 0.026 | 0.101 | 0.012 | 0.035 | 0.018 | 0.052 | 0.046 |
| 114.8 | A | 0.0283 -0.0710 0.0524 | 0.007 | 0.042 | 0.023 | -0.031 | 0.012 | -0.017 | 0.024 |
| 119.7 | A | 0.0068 0.0474 0.0356 | 0.000 | 0.017 | 0.010 | 0.013 | 0.002 | 0.002 | 0.009 |
| 122.9 | A | 0.0320 0.0454 0.1845 | 0.007 | 0.015 | 0.246 | 0.060 | 0.043 | 0.010 | 0.089 |
| 126.0 | A | -0.0223 -0.0484 -0.0967 | 0.003 | 0.016 | 0.064 | 0.032 | 0.015 | 0.007 | 0.028 |
| 130.5 | A | -0.0027 -0.0161 -0.1895 | 0.000 | 0.002 | 0.230 | 0.020 | 0.003 | 0.000 | 0.077 |
| 134.3 | A | 0.0918 0.1344 0.3853 | 0.051 | 0.109 | 0.898 | 0.313 | 0.214 | 0.075 | 0.353 |
| 140.5 | A | -0.0667 -0.0443 -0.0206 | 0.025 | 0.011 | 0.002 | 0.005 | 0.008 | 0.016 | 0.013 |
| 144.2 | A | 0.0066 -0.0518 0.0163 | 0.000 | 0.014 | 0.001 | -0.004 | 0.001 | -0.002 | 0.005 |
| 148.8 | A | 0.0370 0.0682 0.0775 | 0.007 | 0.023 | 0.030 | 0.026 | 0.014 | 0.012 | 0.020 |
| 154.4 | A | -0.0981 -0.1477 -0.0410 | 0.044 | 0.100 | 0.008 | 0.028 | 0.018 | 0.066 | 0.050 |
| 161.6 | A | 0.1126 0.0996 0.0347 | 0.053 | 0.041 | 0.005 | 0.014 | 0.016 | 0.047 | 0.033 |
| 165.4 | A | 0.1218 0.2854 0.0180 | 0.059 | 0.324 | 0.001 | 0.021 | 0.009 | 0.139 | 0.128 |
| 181.0 | A | -0.0025 0.1003 0.0037 | 0.000 | 0.033 | 0.000 | 0.001 | 0.000 | -0.001 | 0.011 |
| 183.0 | A | -0.0191 0.0627 0.0015 | 0.001 | 0.013 | 0.000 | 0.000 | 0.000 | -0.004 | 0.005 |
| 187.0 | A | 0.0798 0.1379 0.0486 | 0.020 | 0.059 | 0.007 | 0.021 | 0.012 | 0.034 | 0.029 |
| 189.4 | A | -0.0768 0.0279 -0.1704 | 0.018 | 0.002 | 0.088 | -0.014 | 0.040 | -0.007 | 0.036 |
| 199.7 | A | 0.0404 0.0927 0.0800 | 0.004 | 0.023 | 0.017 | 0.020 | 0.009 | 0.010 | 0.015 |
| 201.9 | A | 0.0705 -0.1935 0.0013 | 0.013 | 0.100 | 0.000 | -0.001 | 0.000 | -0.036 | 0.038 |
| 210.5 | A | 0.0183 0.3508 0.0262 | 0.001 | 0.303 | 0.002 | 0.023 | 0.001 | 0.016 | 0.102 |
| 214.3 | A | 0.3553 0.4987 0.0877 | 0.300 | 0.591 | 0.018 | 0.104 | 0.074 | 0.421 | 0.303 |
| 231.2 | A | 0.5217 -0.1601 0.1078 | 0.555 | 0.052 | 0.024 | -0.035 | 0.115 | -0.170 | 0.211 |
| 234.6 | A | 0.0028 -0.1541 -0.0035 | 0.000 | 0.047 | 0.000 | 0.001 | 0.000 | -0.001 | 0.016 |
| 235.6 | A | 0.2713 -0.2970 -0.0958 | 0.145 | 0.173 | 0.018 | 0.056 | -0.051 | -0.158 | 0.112 |
| 237.5 | A | 0.2786 0.0533 -0.0080 | 0.150 | 0.005 | 0.000 | -0.001 | -0.004 | 0.029 | 0.052 |
| 245.6 | A | 0.1344 -0.1547 -0.1451 | 0.033 | 0.043 | 0.038 | 0.041 | -0.035 | -0.038 | 0.038 |
| 253.6 | A | -0.0853 0.0906 0.2817 | 0.012 | 0.014 | 0.135 | 0.043 | -0.041 | -0.013 | 0.054 |
| 266.7 | A | 0.1892 -0.1583 -0.2389 | 0.055 | 0.038 | 0.088 | 0.058 | -0.069 | -0.046 | 0.060 |
| 270.6 | A | -0.0095 0.0166 0.1870 | 0.000 | 0.000 | 0.052 | 0.005 | -0.003 | 0.000 | 0.018 |
| 273.1 | A | 0.4218 0.0868 -0.3603 | 0.260 | 0.011 | 0.190 | -0.046 | -0.222 | 0.054 | 0.154 |
| 274.6 | A | -0.0695 -0.0495 0.1463 | 0.007 | 0.004 | 0.031 | -0.010 | -0.015 | 0.005 | 0.014 |
| 292.2 | A | -0.0152 -0.2717 0.5281 | 0.000 | 0.094 | 0.356 | -0.183 | -0.010 | 0.005 | 0.150 |
| 299.6 | A | 0.1511 -0.2466 0.2132 | 0.028 | 0.074 | 0.055 | -0.064 | 0.039 | -0.045 | 0.052 |
| 303.5 | A | 0.1154 -0.0259 -0.0018 | 0.016 | 0.001 | 0.000 | 0.000 | 0.000 | -0.004 | 0.006 |
| 309.4 | A | -0.1382 0.1472 0.3153 | 0.022 | 0.025 | 0.113 | 0.053 | -0.050 | -0.023 | 0.053 |
| 314.7 | A | -0.5406 0.1575 -0.2420 | 0.322 | 0.027 | 0.064 | -0.042 | 0.144 | -0.094 | 0.138 |
| 318.4 | A | 0.0460 -0.0093 0.0619 | 0.002 | 0.000 | 0.004 | -0.001 | 0.003 | 0.000 | 0.002 |
| 323.7 | A | 0.0903 0.1868 -0.3857 | 0.008 | 0.036 | 0.155 | -0.075 | -0.036 | 0.018 | 0.067 |
| 329.7 | A | -0.0328 -0.4459 0.0045 | 0.001 | 0.199 | 0.000 | -0.002 | 0.000 | 0.015 | 0.067 |
| 340.8 | A | -0.0241 -0.1444 -0.0795 | 0.001 | 0.020 | 0.006 | 0.011 | 0.002 | 0.003 | 0.009 |
| 364.7 | A | -0.0556 0.0158 0.1243 | 0.003 | 0.000 | 0.013 | 0.002 | -0.006 | -0.001 | 0.005 |

With ε∞, the static permittivity is:

```
5.982  0.284  0.094
0.284  6.481  0.835
0.094  0.835  9.059
```

Its principal values are 5.83, 6.38 and 9.31, with a mean of 7.17, of which the lattice gives 55%. It is the value at fixed cell shape, harmonic and at 0 K.

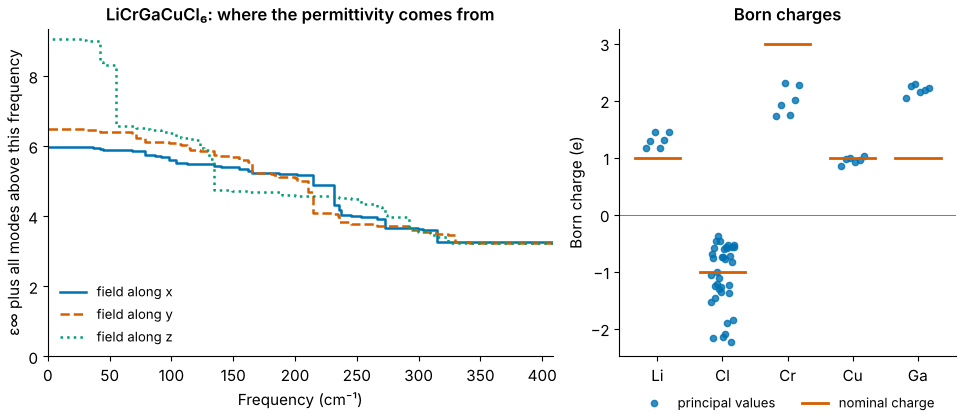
Left: the diagonal entries of the permittivity of polymorph F1 of LiCrGaCuCl6, as ε∞ plus what each real polar mode adds, summed from the highest mode down, so that they reach the static values at zero frequency. Right: the three principal values of the Born charge of each site, by element.

### Longitudinal modes

A long longitudinal wave of polarisation carries its own field, which stiffens it. For a wave along the unit vector q, the dynamical matrix gains 4π(e²/4πε₀) (q·p)(q·p)′/(V q·ε∞·q) between any two polar modes. The table has the polar modes' frequencies in cm⁻¹, in order, without that field and for waves along each axis. A row needn't be one mode throughout, since the field mixes them.

| No field | q along x | q along y | q along z |
| --- | --- | --- | --- |
| 28.1 | 28.1 | 28.1 | 28.1 |
| 31.1 | 31.1 | 31.1 | 31.1 |
| 36.8 | 36.9 | 36.8 | 36.8 |
| 42.4 | 42.5 | 42.6 | 43.4 |
| 44.7 | 44.7 | 44.7 | 45.0 |
| 55.3 | 55.3 | 55.3 | 61.8 |
| 67.9 | 68.0 | 68.1 | 67.9 |
| 71.7 | 71.7 | 72.2 | 72.1 |
| 78.7 | 79.3 | 79.4 | 78.8 |
| 82.7 | 82.7 | 82.7 | 83.1 |
| 86.7 | 86.9 | 86.7 | 86.7 |
| 91.3 | 91.5 | 91.4 | 91.7 |
| 97.7 | 98.4 | 97.7 | 97.7 |
| 101.6 | 101.6 | 101.7 | 101.7 |
| 103.4 | 104.1 | 103.5 | 104.0 |
| 108.2 | 108.2 | 108.3 | 108.4 |
| 112.6 | 112.9 | 113.3 | 112.7 |
| 114.8 | 114.9 | 115.2 | 114.9 |
| 119.7 | 119.7 | 119.8 | 119.7 |
| 122.9 | 123.0 | 123.0 | 123.9 |
| 126.0 | 126.1 | 126.2 | 126.4 |
| 130.5 | 130.5 | 130.5 | 131.2 |
| 134.3 | 134.8 | 135.3 | 140.5 |
| 140.5 | 140.8 | 140.6 | 144.2 |
| 144.2 | 144.2 | 144.3 | 147.1 |
| 148.8 | 148.9 | 149.0 | 152.0 |
| 154.4 | 154.9 | 155.3 | 155.1 |
| 161.6 | 162.2 | 161.9 | 161.8 |
| 165.4 | 166.3 | 169.4 | 165.5 |
| 181.0 | 181.0 | 181.3 | 181.0 |
| 183.0 | 183.0 | 183.2 | 183.0 |
| 187.0 | 187.2 | 187.7 | 187.1 |
| 189.4 | 189.6 | 189.5 | 191.4 |
| 199.7 | 199.8 | 199.9 | 200.2 |
| 201.9 | 202.1 | 202.7 | 201.9 |
| 210.5 | 210.5 | 211.7 | 210.6 |
| 214.3 | 217.2 | 225.9 | 214.7 |
| 231.2 | 234.2 | 232.0 | 231.6 |
| 234.6 | 234.6 | 234.9 | 234.6 |
| 235.6 | 236.7 | 237.5 | 236.0 |
| 237.5 | 244.6 | 243.6 | 237.5 |
| 245.6 | 251.1 | 251.5 | 246.1 |
| 253.6 | 254.8 | 256.3 | 255.7 |
| 266.7 | 267.7 | 268.9 | 267.6 |
| 270.6 | 270.6 | 270.7 | 271.0 |
| 273.1 | 274.5 | 273.7 | 274.3 |
| 274.6 | 285.4 | 275.0 | 278.6 |
| 292.2 | 292.2 | 294.9 | 298.0 |
| 299.6 | 300.5 | 303.2 | 303.5 |
| 303.5 | 304.0 | 303.9 | 303.8 |
| 309.4 | 309.7 | 310.6 | 312.6 |
| 314.7 | 318.4 | 316.1 | 318.0 |
| 318.4 | 323.4 | 318.4 | 319.2 |
| 323.7 | 329.7 | 324.6 | 329.7 |
| 329.7 | 340.7 | 339.5 | 340.2 |
| 340.8 | 348.0 | 356.3 | 354.6 |
| 364.7 | 365.2 | 364.7 | 368.8 |

The Lyddane–Sachs–Teller relation checks the bookkeeping: the product of the squared frequencies with the field, over that without it, has to equal ε(0)/ε∞ along q. Along x the product is 1.833, and 5.982/3.263 = 1.833. Along y the product is 2.002, and 6.481/3.237 = 2.002. Along z the product is 2.809, and 9.059/3.226 = 2.809.

Over all directions the highest polar vibration reaches 370 cm⁻¹, against 365 without the field.

### Error bars

The response was calculated again on the same structure on a mesh of 3×3×1, to see how much rests on the k-points. That run printed:

```
  ε∞ (high-frequency dielectric tensor):
        3.244849    -0.034385     0.002404
       -0.034386     3.225719    -0.024907
        0.002405    -0.024904     3.187703
  Born effective charges Z* (e; rows j = field, columns β = displacement):
    site 0:
         1.25589    0.22072   -0.00598
        -0.09963    1.20313   -0.01142
         0.01158   -0.03198    1.44404
    site 1:
         1.16372   -0.14035    0.00822
         0.18054    1.30344   -0.01385
        -0.03229    0.00931    1.44763
    site 2:
        -1.11196   -0.01655    0.24358
        -0.00830   -0.93231   -0.32759
         0.29059   -0.25739   -1.22941
    site 3:
        -0.91510    0.29605    0.29474
         0.33449   -1.42272   -0.57760
         0.38572   -0.77937   -1.18132
    site 4:
        -1.25760    0.32664    0.18192
         0.32855   -0.91564    0.31418
         0.16030    0.33098   -1.01037
    site 5:
        -1.09002    0.19315    0.19291
         0.20702   -0.87598    0.29490
         0.14087    0.21986   -0.63418
    site 6:
        -0.92255    0.08418   -0.43768
         0.03134   -1.18552    0.07305
        -0.31219    0.10430   -0.76682
    site 7:
        -0.84898   -0.08753   -0.21940
        -0.04599   -1.30225   -0.03407
        -0.21126    0.00350   -1.20165
    site 8:
        -1.61073   -0.00303   -0.64507
        -0.00975   -0.74743    0.01902
        -0.82394   -0.01652   -1.14140
    site 9:
        -1.42312    0.14714    0.61030
         0.26156   -0.64956   -0.07624
         0.72383   -0.05013   -1.37752
    site 10:
        -0.97368   -0.60157   -0.35135
        -0.42447   -1.19449   -0.35795
        -0.38915   -0.46947   -0.83111
    site 11:
        -1.13334   -0.20990    0.05801
        -0.25496   -1.01181   -0.20517
         0.07925   -0.22499   -1.19396
    site 12:
        -1.00946   -0.31656    0.35011
        -0.32203   -1.37238    0.60878
         0.45045    0.79229   -1.23811
    site 13:
        -0.68135    0.22920   -0.16090
         0.37958   -1.41258    0.49190
        -0.24684    0.55197   -0.86711
    site 14:
         2.13276   -0.33422    0.02440
        -0.05648    2.07957   -0.07901
        -0.03443   -0.04204    1.74011
    site 15:
         2.20626    0.01813   -0.03269
        -0.25514    2.05323    0.00633
        -0.11935   -0.07840    1.76685
    site 16:
         0.93762   -0.05473   -0.05603
        -0.04839    0.91750   -0.04873
         0.02822   -0.03786    0.96809
    site 17:
         0.96117   -0.09289    0.03335
         0.06649    0.98838   -0.02390
         0.03211   -0.04939    0.96819
    site 18:
         2.13655    0.34036   -0.07017
        -0.29729    2.27367   -0.01332
        -0.15509    0.01732    2.17666
    site 19:
         2.18391    0.00177   -0.01829
         0.03285    2.20376   -0.03933
         0.02163    0.00801    2.16139
  Z* charge neutrality: 2.931e-5 e pre-enforcement
```

Its mean ε∞ is 3.2194, and its Born charges differ from the first run's by at most 0.014 e. Our DFT code warns that this run's mesh is coarse for a field.

The mean of ε∞ is 3.24 ± 0.03. Worked out again, it changes by 0.022 with the field's response from the other k-mesh.

The mean static permittivity is 7.17 ± 0.03. Worked out again, it changes by 0.016 with every frequency raised by 0.17%, as the tests moved the first frozen mode, with its noise added in quadrature; by 0.020 with the field's response from the other k-mesh. In quadrature those give 0.025.

The error bars are numerical, and rounded up. They leave out the functional's own error, which is usually the larger, and all effects of temperature.


```
Our DFT code, HSE06 with spin, ε∞ and the Born charges: 20 atoms (P1 at rest), 3×3×1 k-points, 500 eV, 66 s on one NVIDIA H100 GPU
Our DFT code, HSE06 with spin, ε∞ and the Born charges on the finer mesh: 20 atoms (P1 at rest), 4×4×2 k-points, 500 eV, 3.6 min on one NVIDIA H100 GPU
```

### Limits

The static value is harmonic, at 0 K and fixed cell shape, and leaves out any conduction by ions or electrons.

## Raman spectrum: polymorph F1 of LiCrGaCuCl6

The state of this polymorph that was run is F1-1.

### The Raman tensors

A vibration scatters light if it changes the polarisability. The modes are from r²SCAN+rVV10 with a Hubbard U of 2.81 eV on Cr. Each allowed mode was frozen in, by 0.03 Å for the atom that moves most and in both senses, and ε∞ was calculated for both in HSE06, in our DFT code, on a mesh of 3×3×1 k-points. The slope of the polarisability is V/4π times that of ε∞, and was averaged over the symmetry. This took the place of third-order perturbation theory, which was used only without spin.

The log of the vibrations tells of the spins and the U.

Our DFT code returned these values of ε∞, as xx, yy, zz, yz, xz and xy, with the normal coordinate Q in Å √amu:

| cm⁻¹ | Symmetry | Q | At +Q | At −Q |
| --- | --- | --- | --- | --- |
| 28.1 | A | 0.3720 | 3.243671 3.224639 3.191533 -0.024669 0.002408 -0.033824 | 3.246014 3.226806 3.183798 -0.025127 0.002379 -0.034947 |
| 31.1 | A | 0.4353 | 3.244082 3.225399 3.188445 -0.025658 0.001882 -0.035207 | 3.245707 3.226162 3.187122 -0.024177 0.002947 -0.033528 |
| 36.8 | A | 0.4618 | 3.245533 3.226452 3.183207 -0.024139 0.001930 -0.034777 | 3.244234 3.225001 3.192354 -0.025644 0.002855 -0.034040 |
| 42.4 | A | 0.5187 | 3.244953 3.225401 3.188152 -0.023945 -0.000074 -0.035322 | 3.244842 3.226095 3.187474 -0.025851 0.004924 -0.033487 |
| 44.7 | A | 0.5207 | 3.244467 3.224991 3.189058 -0.023141 0.003158 -0.034132 | 3.245251 3.226563 3.186504 -0.026661 0.001596 -0.034655 |
| 55.3 | A | 0.4317 | 3.245656 3.225545 3.185893 -0.025408 0.003066 -0.034389 | 3.243960 3.225837 3.189759 -0.024383 0.001654 -0.034466 |
| 67.9 | A | 0.2885 | 3.245477 3.224803 3.187747 -0.024776 0.002543 -0.035373 | 3.244265 3.226729 3.187773 -0.025030 0.002321 -0.033375 |
| 71.7 | A | 0.3252 | 3.244504 3.225594 3.188325 -0.024686 0.001994 -0.035608 | 3.245259 3.225979 3.187565 -0.025108 0.002839 -0.033180 |
| 78.7 | A | 0.4983 | 3.246294 3.226263 3.185128 -0.024231 0.001823 -0.034496 | 3.243613 3.225308 3.190968 -0.025497 0.002999 -0.034293 |
| 82.7 | A | 0.4745 | 3.245949 3.223524 3.187535 -0.023337 0.000246 -0.036013 | 3.243948 3.228156 3.188299 -0.026445 0.004568 -0.032775 |
| 86.7 | A | 0.4543 | 3.247112 3.224791 3.187224 -0.024109 0.003312 -0.034086 | 3.242627 3.227015 3.188628 -0.025818 0.001392 -0.034804 |
| 91.3 | A | 0.4249 | 3.243867 3.227098 3.186457 -0.024692 0.004643 -0.033259 | 3.246040 3.224533 3.189389 -0.025080 0.000296 -0.035496 |
| 97.7 | A | 0.3990 | 3.245739 3.226150 3.190896 -0.022682 0.003879 -0.032078 | 3.244145 3.225569 3.185044 -0.027046 0.000925 -0.036723 |
| 101.6 | A | 0.6027 | 3.244294 3.227074 3.188300 -0.027608 0.004315 -0.036853 | 3.246199 3.225197 3.188048 -0.022137 0.000594 -0.031838 |
| 103.4 | A | 0.3779 | 3.245525 3.227472 3.185520 -0.024182 0.000290 -0.033854 | 3.244405 3.224302 3.190372 -0.025648 0.004541 -0.034918 |
| 108.2 | A | 0.4380 | 3.243180 3.228702 3.187568 -0.023372 0.001927 -0.036172 | 3.246900 3.223137 3.188358 -0.026500 0.002865 -0.032648 |
| 112.6 | A | 0.4320 | 3.243424 3.227635 3.188573 -0.023226 0.004471 -0.034688 | 3.246705 3.224244 3.187525 -0.026644 0.000353 -0.034035 |
| 114.8 | A | 0.5194 | 3.246516 3.223626 3.186448 -0.023520 0.000910 -0.031773 | 3.243856 3.228356 3.189816 -0.026338 0.003939 -0.037051 |
| 119.7 | A | 0.3124 | 3.245665 3.227049 3.185758 -0.024970 0.001693 -0.034933 | 3.244370 3.224743 3.189792 -0.024839 0.003112 -0.033816 |
| 122.9 | A | 0.4070 | 3.244282 3.229328 3.189782 -0.024486 0.003357 -0.032664 | 3.245653 3.222609 3.185929 -0.025422 0.001640 -0.036011 |
| 126.0 | A | 0.3890 | 3.244857 3.222680 3.193314 -0.025136 0.000505 -0.036513 | 3.245131 3.229000 3.182492 -0.024754 0.004274 -0.032295 |
| 130.5 | A | 0.3421 | 3.241096 3.223105 3.190633 -0.024777 0.001202 -0.033795 | 3.248926 3.228522 3.185388 -0.025055 0.003449 -0.034979 |
| 134.3 | A | 0.4749 | 3.243834 3.222419 3.189103 -0.025057 0.003330 -0.035872 | 3.246616 3.229704 3.187234 -0.024776 0.001534 -0.032838 |
| 140.5 | A | 0.4172 | 3.243942 3.226031 3.190025 -0.024740 0.001668 -0.030880 | 3.246332 3.225961 3.186010 -0.025067 0.003258 -0.037928 |
| 144.2 | A | 0.3687 | 3.242478 3.229419 3.188107 -0.024829 0.003724 -0.033073 | 3.247603 3.222385 3.187808 -0.024973 0.001084 -0.035688 |
| 148.8 | A | 0.3234 | 3.248930 3.224746 3.186712 -0.025558 0.003100 -0.032492 | 3.241233 3.227054 3.189117 -0.024340 0.001767 -0.036286 |
| 154.4 | A | 0.2963 | 3.243911 3.222463 3.188480 -0.024543 0.003170 -0.033917 | 3.246092 3.229233 3.187174 -0.025217 0.001536 -0.034926 |
| 161.6 | A | 0.2533 | 3.244010 3.223587 3.190982 -0.025949 0.001580 -0.035226 | 3.245878 3.227995 3.184708 -0.023837 0.003202 -0.033504 |
| 165.4 | A | 0.3268 | 3.248388 3.225491 3.189295 -0.024341 0.001372 -0.037477 | 3.241520 3.226219 3.186299 -0.025441 0.003452 -0.031277 |
| 181.0 | A | 0.4203 | 3.241838 3.228328 3.197005 -0.027373 0.002523 -0.030062 | 3.248612 3.223711 3.178836 -0.022389 0.002193 -0.038720 |
| 183.0 | A | 0.3601 | 3.243678 3.228693 3.190002 -0.023653 0.002958 -0.035733 | 3.246413 3.223181 3.185629 -0.026098 0.001822 -0.032973 |
| 187.0 | A | 0.2410 | 3.245063 3.225881 3.189592 -0.024700 0.004331 -0.034938 | 3.244737 3.225699 3.185898 -0.025119 0.000452 -0.033824 |
| 189.4 | A | 0.3188 | 3.250249 3.229595 3.189422 -0.024106 0.003597 -0.032809 | 3.239957 3.222322 3.186309 -0.025563 0.001119 -0.036012 |
| 199.7 | A | 0.3372 | 3.244250 3.224525 3.196037 -0.023806 0.002352 -0.032992 | 3.245660 3.227266 3.179559 -0.026037 0.002346 -0.035790 |
| 201.9 | A | 0.1376 | 3.244609 3.224939 3.187935 -0.024859 0.002460 -0.034454 | 3.244996 3.226388 3.187323 -0.025015 0.002281 -0.034344 |
| 210.5 | A | 0.3705 | 3.239343 3.224112 3.180858 -0.026263 0.004493 -0.026344 | 3.251276 3.228030 3.195048 -0.023407 0.000164 -0.042625 |
| 214.3 | A | 0.1247 | 3.245703 3.227227 3.189121 -0.024505 0.002234 -0.034570 | 3.243950 3.224110 3.186190 -0.025392 0.002550 -0.034224 |
| 231.2 | A | 0.1318 | 3.245489 3.225844 3.188131 -0.024719 0.003446 -0.033610 | 3.244134 3.225524 3.187198 -0.025091 0.001331 -0.035151 |
| 234.6 | A | 0.2966 | 3.240783 3.218084 3.176712 -0.023349 0.001124 -0.037288 | 3.249290 3.233995 3.199276 -0.026645 0.003742 -0.031439 |
| 235.6 | A | 0.2361 | 3.246228 3.232464 3.196059 -0.026248 0.001158 -0.035278 | 3.243556 3.219230 3.179559 -0.023675 0.003694 -0.033485 |
| 237.5 | A | 0.3409 | 3.232905 3.227683 3.177519 -0.027919 -0.000587 -0.035792 | 3.257481 3.224282 3.198623 -0.021810 0.005677 -0.032909 |
| 245.6 | A | 0.2178 | 3.244350 3.224774 3.186033 -0.025375 0.002856 -0.035628 | 3.245483 3.226751 3.189443 -0.024425 0.001983 -0.033160 |
| 253.6 | A | 0.1667 | 3.246055 3.227723 3.191780 -0.024381 0.002944 -0.035261 | 3.243682 3.223779 3.183669 -0.025421 0.001900 -0.033527 |
| 266.7 | A | 0.2495 | 3.244048 3.226700 3.187237 -0.025143 -0.000102 -0.033679 | 3.245826 3.224872 3.188218 -0.024635 0.005012 -0.035225 |
| 270.6 | A | 0.2727 | 3.240426 3.223004 3.180220 -0.022163 0.003089 -0.034980 | 3.249741 3.228833 3.195485 -0.027752 0.001735 -0.033793 |
| 273.1 | A | 0.2452 | 3.246648 3.222660 3.186278 -0.023189 0.003034 -0.033876 | 3.243201 3.228806 3.189153 -0.026558 0.001754 -0.034816 |
| 274.6 | A | 0.1517 | 3.244360 3.224603 3.186101 -0.024722 0.002367 -0.033962 | 3.245299 3.226792 3.189221 -0.025040 0.002496 -0.034820 |
| 292.2 | A | 0.3238 | 3.241247 3.223678 3.186844 -0.025927 0.003405 -0.032764 | 3.248718 3.228009 3.188994 -0.023829 0.001480 -0.036032 |
| 299.6 | A | 0.3383 | 3.246861 3.225627 3.189707 -0.027277 -0.001777 -0.033791 | 3.243020 3.225838 3.185699 -0.022478 0.006618 -0.034895 |
| 303.5 | A | 0.3943 | 3.245511 3.226126 3.188783 -0.020628 0.000603 -0.035478 | 3.244331 3.225595 3.186587 -0.029326 0.004261 -0.033308 |
| 309.4 | A | 0.2542 | 3.243271 3.225670 3.188513 -0.022942 0.001077 -0.034722 | 3.246577 3.225972 3.187070 -0.026833 0.003772 -0.034090 |
| 314.7 | A | 0.2705 | 3.241276 3.229812 3.187521 -0.025297 0.001217 -0.034037 | 3.248729 3.221762 3.187919 -0.024535 0.003640 -0.034729 |
| 318.4 | A | 0.3518 | 3.240735 3.223783 3.187692 -0.027021 0.000034 -0.032252 | 3.249694 3.228390 3.188130 -0.022829 0.004851 -0.036612 |
| 323.7 | A | 0.1419 | 3.245208 3.225373 3.187451 -0.025163 0.002134 -0.035091 | 3.244586 3.226155 3.188134 -0.024638 0.002681 -0.033679 |
| 329.7 | A | 0.2940 | 3.245335 3.225441 3.187639 -0.021098 0.003192 -0.029580 | 3.244297 3.226347 3.187710 -0.028647 0.001476 -0.039233 |
| 340.8 | A | 0.2673 | 3.248317 3.229958 3.190044 -0.026430 0.001923 -0.032874 | 3.242175 3.222265 3.186306 -0.023524 0.002802 -0.035974 |
| 364.7 | A | 0.4814 | 3.269633 3.252660 3.200142 -0.024284 0.004757 -0.033314 | 3.223970 3.203094 3.180985 -0.025247 0.000436 -0.035143 |

The mean of a mode's two senses misses the relaxed cell's ε∞ by up to 0.038, mostly because these runs sample the k-points differently. What the two senses share cancels in their difference.

So the Raman tensors, in Å²/√amu, are as follows, with one for each partner of a degenerate mode.

| cm⁻¹ | Symmetry | xx | yy | zz | yz | xz | xy |
| --- | --- | --- | --- | --- | --- | --- | --- |
| 28.1 | A | -0.113 | -0.105 | 0.373 | 0.022 | 0.001 | 0.054 |
| 31.1 | A | -0.067 | -0.031 | 0.055 | -0.061 | -0.044 | -0.069 |
| 36.8 | A | 0.050 | 0.056 | -0.356 | 0.058 | -0.036 | -0.029 |
| 42.4 | A | 0.004 | -0.024 | 0.023 | 0.066 | -0.173 | -0.064 |
| 44.7 | A | -0.027 | -0.054 | 0.088 | 0.121 | 0.054 | 0.018 |
| 55.3 | A | 0.071 | -0.012 | -0.161 | -0.043 | 0.059 | 0.003 |
| 67.9 | A | 0.075 | -0.120 | -0.002 | 0.016 | 0.014 | -0.124 |
| 71.7 | A | -0.042 | -0.021 | 0.042 | 0.023 | -0.047 | -0.134 |
| 78.7 | A | 0.097 | 0.034 | -0.210 | 0.046 | -0.042 | -0.007 |
| 82.7 | A | 0.076 | -0.175 | -0.029 | 0.118 | -0.164 | -0.123 |
| 86.7 | A | 0.177 | -0.088 | -0.055 | 0.068 | 0.076 | 0.028 |
| 91.3 | A | -0.092 | 0.108 | -0.124 | 0.016 | 0.184 | 0.095 |
| 97.7 | A | 0.072 | 0.026 | 0.263 | 0.196 | 0.133 | 0.209 |
| 101.6 | A | -0.057 | 0.056 | 0.008 | -0.163 | 0.111 | -0.149 |
| 103.4 | A | 0.053 | 0.151 | -0.231 | 0.070 | -0.202 | 0.051 |
| 108.2 | A | -0.152 | 0.228 | -0.032 | 0.128 | -0.038 | -0.144 |
| 112.6 | A | -0.136 | 0.141 | 0.044 | 0.142 | 0.171 | -0.027 |
| 114.8 | A | 0.092 | -0.164 | -0.116 | 0.097 | -0.105 | 0.182 |
| 119.7 | A | 0.074 | 0.133 | -0.232 | -0.008 | -0.082 | -0.064 |
| 122.9 | A | -0.060 | 0.296 | 0.170 | 0.041 | 0.076 | 0.148 |
| 126.0 | A | -0.013 | -0.292 | 0.499 | -0.018 | -0.174 | -0.195 |
| 130.5 | A | -0.411 | -0.284 | 0.275 | 0.015 | -0.118 | 0.062 |
| 134.3 | A | -0.105 | -0.275 | 0.071 | -0.011 | 0.068 | -0.115 |
| 140.5 | A | -0.103 | 0.003 | 0.173 | 0.014 | -0.068 | 0.303 |
| 144.2 | A | -0.250 | 0.343 | 0.015 | 0.007 | 0.129 | 0.127 |
| 148.8 | A | 0.427 | -0.128 | -0.134 | -0.068 | 0.074 | 0.211 |
| 154.4 | A | -0.132 | -0.410 | 0.079 | 0.041 | 0.099 | 0.061 |
| 161.6 | A | -0.132 | -0.312 | 0.445 | -0.150 | -0.115 | -0.122 |
| 165.4 | A | 0.377 | -0.040 | 0.165 | 0.060 | -0.114 | -0.341 |
| 181.0 | A | -0.289 | 0.197 | 0.776 | -0.213 | 0.014 | 0.370 |
| 183.0 | A | -0.136 | 0.275 | 0.218 | 0.122 | 0.057 | -0.138 |
| 187.0 | A | 0.024 | 0.014 | 0.275 | 0.031 | 0.289 | -0.083 |
| 189.4 | A | 0.580 | 0.410 | 0.175 | 0.082 | 0.140 | 0.180 |
| 199.7 | A | -0.075 | -0.146 | 0.877 | 0.119 | 0.000 | 0.149 |
| 201.9 | A | -0.050 | -0.189 | 0.080 | 0.020 | 0.023 | -0.014 |
| 210.5 | A | -0.578 | -0.190 | -0.688 | -0.138 | 0.210 | 0.789 |
| 214.3 | A | 0.252 | 0.449 | 0.422 | 0.128 | -0.045 | -0.050 |
| 231.2 | A | 0.185 | 0.044 | 0.127 | 0.051 | 0.288 | 0.210 |
| 234.6 | A | -0.515 | -0.963 | -1.366 | 0.199 | -0.158 | -0.354 |
| 235.6 | A | 0.203 | 1.006 | 1.255 | -0.196 | -0.193 | -0.136 |
| 237.5 | A | -1.294 | 0.179 | -1.111 | -0.322 | -0.330 | -0.152 |
| 245.6 | A | -0.093 | -0.163 | -0.281 | -0.078 | 0.072 | -0.203 |
| 253.6 | A | 0.256 | 0.425 | 0.874 | 0.112 | 0.113 | -0.187 |
| 266.7 | A | -0.128 | 0.132 | -0.071 | -0.037 | -0.368 | 0.111 |
| 270.6 | A | -0.613 | -0.384 | -1.005 | 0.368 | 0.089 | -0.078 |
| 273.1 | A | 0.252 | -0.450 | -0.211 | 0.247 | 0.094 | 0.069 |
| 274.6 | A | -0.111 | -0.259 | -0.369 | 0.038 | -0.015 | 0.102 |
| 292.2 | A | -0.414 | -0.240 | -0.119 | -0.116 | 0.107 | 0.181 |
| 299.6 | A | 0.204 | -0.011 | 0.213 | -0.255 | -0.446 | 0.059 |
| 303.5 | A | 0.054 | 0.024 | 0.100 | 0.396 | -0.167 | -0.099 |
| 309.4 | A | -0.233 | -0.021 | 0.102 | 0.275 | -0.190 | -0.045 |
| 314.7 | A | -0.495 | 0.534 | -0.026 | -0.051 | -0.161 | 0.046 |
| 318.4 | A | -0.457 | -0.235 | -0.022 | -0.214 | -0.246 | 0.223 |
| 323.7 | A | 0.079 | -0.099 | -0.086 | -0.066 | -0.069 | -0.179 |
| 329.7 | A | 0.063 | -0.055 | -0.004 | 0.461 | 0.105 | 0.589 |
| 340.8 | A | 0.413 | 0.517 | 0.251 | -0.195 | -0.059 | 0.208 |
| 364.7 | A | 1.703 | 1.849 | 0.714 | 0.036 | 0.161 | 0.068 |

### The lines of a powder

A powder sees only a tensor's mean a and its anisotropy γ, summed in squares over any partners. The activity, here for each primitive cell, is 45a² + 7γ², and the depolarisation ratio is 3γ²/(45a² + 4γ²), which is 0.75 unless the mode keeps the whole symmetry. For the strongest line, at 28 cm⁻¹ (A), a² = 0.0027 and γ² = 0.2428 Å⁴/amu, so 45a² + 7γ² = 1.82. A line's area is the activity times (ν₀ − ν)⁴ (n + 1)/ν, where ν₀ is the laser's 18,797 cm⁻¹ and n is the mode's occupation, here 6.942 at 300 K. These modes include polar ones. Light that is sent straight back makes a wave along its own path, whose field mixes those modes and moves some of their scattering to other frequencies. So the waves were found for 300 directions, and each one's scattering was shared among the modes that it is made of, with a weight of 1/(1 + (Δ/15 cm⁻¹)⁴) for its distance Δ from each. That usually lowers a polar line's activity, and mixing can raise it. The depolarisation ratios are those of the plain tensors. For this line the activity that is seen becomes 1.83. As the share of the light that is sent straight back, this line's is 82.9 × 10⁻⁹ per cm and steradian.

| cm⁻¹ | Symmetry | a² | γ² | Activity (Å⁴/amu) | Activity seen | Depolarisation | Area (strongest = 100) | Kinetic energy and motion |
| --- | --- | --- | --- | --- | --- | --- | --- | --- |
| 28.1 | A | 0.0027 | 0.243 | 1.82 | 1.83 | 0.67 | 100.0 | Cu 79%, Cl 17% |
| 31.1 | A | 0.0002 | 0.0431 | 0.311 | 0.306 | 0.71 | 13.8 | Cl 57%, Cu 26% |
| 36.8 | A | 0.0069 | 0.184 | 1.60 | 1.60 | 0.53 | 52.0 | Cu 42%, Cl 40% |
| 42.4 | A | 0 | 0.117 | 0.816 | 0.804 | 0.75 | 19.9 | Cl 52%, Cu 24%, Ga 18% |
| 44.7 | A | 0 | 0.0710 | 0.497 | 0.514 | 0.75 | 11.5 | Cl 53%, Ga 21%, Cu 18% |
| 55.3 | A | 0.0012 | 0.0570 | 0.452 | 0.441 | 0.61 | 6.6 | Cu 59%, Cl 32% |
| 67.9 | A | 0.0002 | 0.0767 | 0.548 | 0.569 | 0.72 | 5.8 | Cl 75%, Cu 17% |
| 71.7 | A | 0 | 0.0678 | 0.477 | 0.438 | 0.74 | 4.0 | Cl 81% |
| 78.7 | A | 0.0007 | 0.0908 | 0.667 | 0.719 | 0.69 | 5.6 | Cl 64% |
| 82.7 | A | 0.0018 | 0.214 | 1.58 | 1.59 | 0.68 | 11.3 | Cl 60%, Cu 24% |
| 86.7 | A | 0.0001 | 0.0962 | 0.679 | 0.665 | 0.74 | 4.3 | Cl 49%, Cu 31%, Ga 16% |
| 91.3 | A | 0.0013 | 0.176 | 1.29 | 1.33 | 0.69 | 7.8 | Cl 64% |
| 97.7 | A | 0.0145 | 0.347 | 3.08 | 3.08 | 0.51 | 16.1 | Cl 64% |
| 101.6 | A | 0 | 0.193 | 1.35 | 1.51 | 0.75 | 7.3 | Cl 52%, Cu 19% |
| 103.4 | A | 0.0001 | 0.262 | 1.84 | 1.74 | 0.75 | 8.2 | Cl 71% |
| 108.2 | A | 0.0002 | 0.230 | 1.62 | 1.50 | 0.74 | 6.5 | Cr 44%, Cl 37% |
| 112.6 | A | 0.0003 | 0.210 | 1.48 | 1.58 | 0.74 | 6.4 | Cl 54%, Cr 19%, Ga 16% |
| 114.8 | A | 0.0039 | 0.217 | 1.69 | 1.68 | 0.62 | 6.6 | Cl 52%, Cr 22%, Cu 16% |
| 119.7 | A | 0.0001 | 0.147 | 1.04 | 1.02 | 0.75 | 3.7 | Cl 75% |
| 122.9 | A | 0.0183 | 0.186 | 2.13 | 1.96 | 0.36 | 6.8 | Cl 68%, Ga 16% |
| 126.0 | A | 0.0042 | 0.688 | 5.01 | 5.14 | 0.70 | 17.0 | Cl 84% |
| 130.5 | A | 0.0196 | 0.454 | 4.06 | 4.48 | 0.50 | 14.0 | Cl 76%, Cr 15% |
| 134.3 | A | 0.0107 | 0.143 | 1.48 | 1.52 | 0.41 | 4.5 | Cl 71% |
| 140.5 | A | 0.0006 | 0.349 | 2.47 | 2.19 | 0.74 | 6.0 | Cl 67%, Ga 16% |
| 144.2 | A | 0.0013 | 0.362 | 2.59 | 2.45 | 0.72 | 6.4 | Cl 69% |
| 148.8 | A | 0.0030 | 0.475 | 3.46 | 3.24 | 0.70 | 8.1 | Cl 75%, Ga 15% |
| 154.4 | A | 0.0238 | 0.226 | 2.66 | 2.61 | 0.34 | 6.1 | Cl 72%, Cr 23% |
| 161.6 | A | 0 | 0.621 | 4.35 | 4.00 | 0.75 | 8.6 | Cl 85% |
| 165.4 | A | 0.0280 | 0.529 | 4.96 | 5.38 | 0.47 | 11.2 | Cl 65%, Cr 31% |
| 181.0 | A | 0.0520 | 1.40 | 12.1 | 11.2 | 0.53 | 20.0 | Cl 82% |
| 183.0 | A | 0.0141 | 0.260 | 2.46 | 2.69 | 0.47 | 4.7 | Cl 82% |
| 187.0 | A | 0.0109 | 0.340 | 2.87 | 3.16 | 0.55 | 5.3 | Cl 77% |
| 189.4 | A | 0.151 | 0.300 | 8.88 | 8.62 | 0.11 | 14.3 | Cl 89% |
| 199.7 | A | 0.0479 | 1.09 | 9.77 | 9.79 | 0.50 | 14.8 | Cl 89% |
| 201.9 | A | 0.0028 | 0.0577 | 0.532 | 0.917 | 0.48 | 1.4 | Li 62%, Cl 37% |
| 210.5 | A | 0.235 | 2.26 | 26.4 | 25.3 | 0.35 | 35.2 | Cl 68%; stretches Cu–Cl |
| 214.3 | A | 0.140 | 0.0966 | 6.98 | 6.91 | 0.04 | 9.3 | Li 64%, Cl 28% |
| 231.2 | A | 0.0140 | 0.404 | 3.46 | 8.19 | 0.54 | 9.8 | Li 63%, Cl 30% |
| 234.6 | A | 0.899 | 1.11 | 48.2 | 52.8 | 0.07 | 61.6 | Cl 63%, Ga 18% |
| 235.6 | A | 0.675 | 1.19 | 38.7 | 30.0 | 0.10 | 34.9 | Cl 54%, Li 22% |
| 237.5 | A | 0.551 | 2.64 | 43.3 | 39.2 | 0.22 | 44.9 | Cl 54%, Cu 21%, Ga 18%; stretches Cu–Cl |
| 245.6 | A | 0.0321 | 0.185 | 2.74 | 5.87 | 0.25 | 6.4 | Cl 65%, Li 21% |
| 253.6 | A | 0.268 | 0.486 | 15.5 | 12.7 | 0.10 | 13.1 | Cl 57%, Li 34% |
| 266.7 | A | 0.0005 | 0.503 | 3.54 | 5.89 | 0.74 | 5.6 | Cl 57%, Li 18%, Cr 17% |
| 270.6 | A | 0.445 | 0.744 | 25.2 | 20.5 | 0.10 | 19.1 | Cl 80% |
| 273.1 | A | 0.0185 | 0.606 | 5.07 | 4.92 | 0.56 | 4.5 | Cl 54%, Cr 23% |
| 274.6 | A | 0.0608 | 0.0863 | 3.34 | 4.26 | 0.08 | 3.9 | Li 51%, Cl 39% |
| 292.2 | A | 0.0665 | 0.239 | 4.67 | 4.23 | 0.18 | 3.5 | Cl 69% |
| 299.6 | A | 0.0183 | 0.849 | 6.76 | 6.13 | 0.60 | 4.9 | Cl 66%, Ga 25%; stretches Ga–Cl |
| 303.5 | A | 0.0035 | 0.588 | 4.27 | 4.39 | 0.70 | 3.4 | Cl 56%, Cr 26% |
| 309.4 | A | 0.0026 | 0.427 | 3.11 | 3.63 | 0.70 | 2.8 | Cl 58%, Ga 17%; stretches Ga–Cl |
| 314.7 | A | 0 | 0.888 | 6.21 | 4.18 | 0.75 | 3.1 | Cl 57%, Ga 23%; stretches Ga–Cl |
| 318.4 | A | 0.0568 | 0.609 | 6.82 | 6.45 | 0.37 | 4.7 | Cl 58%, Cr 34% |
| 323.7 | A | 0.0013 | 0.153 | 1.13 | 3.11 | 0.69 | 2.2 | Li 56%, Cl 30% |
| 329.7 | A | 0 | 1.72 | 12.1 | 8.02 | 0.75 | 5.6 | Cl 71%, Ga 28%; stretches Ga–Cl |
| 340.8 | A | 0.155 | 0.309 | 9.13 | 8.29 | 0.11 | 5.5 | Cr 41%, Cl 40%, Li 17% |
| 364.7 | A | 2.02 | 1.24 | 99.7 | 78.6 | 0.04 | 47.0 | Cl 51%, Ga 44%; stretches Ga–Cl |

The Raman tensors are static ones, which hold for a laser well below the crystal's electronic transitions. On its k-mesh, r²SCAN+rVV10+U gives a gap of 1.65 eV and a smallest direct gap of 1.72 eV. The HSE06 run for the field gives a gap of 3.07 eV on its own mesh. The laser's 2.33 eV lies within the range of these gaps, so the light may be absorbed, and the scattering may be resonant or nearly so.

These gaps are only a guide to where absorption starts, since semilocal functionals tend to make gaps too small, a k-mesh can miss the band edges, and excitons are left out. The modes' frequencies and symmetries don't depend on the laser, but the strengths are those of scattering far from resonance, and a spectrum measured with this laser may have different ones.

A band gap doesn't give the energies of any transitions within the d shell of Cr, which can lie below it. One near the laser's energy could change the lines' strengths.

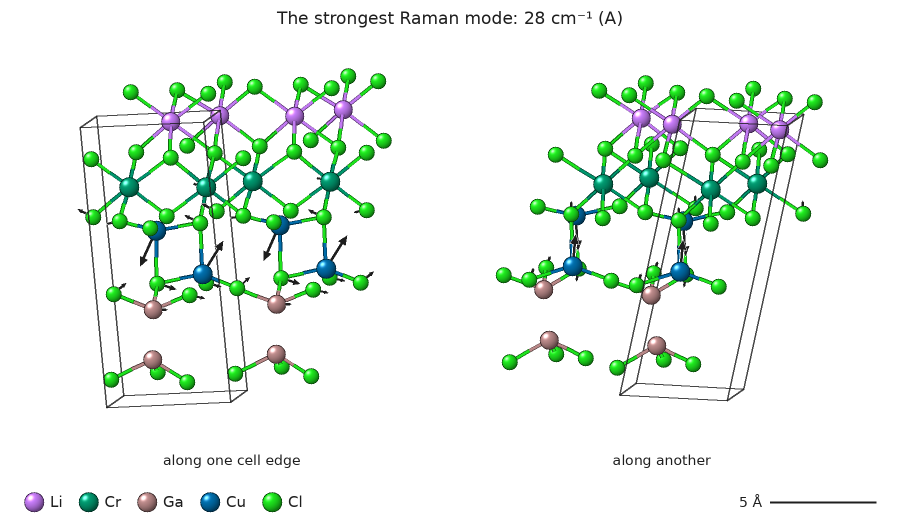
The strongest Raman mode of polymorph F1 of LiCrGaCuCl6, at 28 cm⁻¹ (A). Its kinetic energy and motion: Cu 79%, Cl 17%. The arrows give the atoms' displacements, much enlarged and seen along two edges of the cell. Those under 15% of the largest are left out.

With each line a Lorentzian of 6 cm⁻¹, an assumed width, the spectrum's peaks are as follows, in % of the tallest.

| cm⁻¹ | Height |
| --- | --- |
| 28 | 89.3 |
| 37 | 56.3 |
| 55 | 9.8 |
| 68 | 8.7 |
| 83 | 14.5 |
| 92 | 12.9 |
| 98 | 19.8 |
| 102 | 18.7 |
| 108 | 13.4 |
| 114 | 14.6 |
| 126 | 22.5 |
| 130 | 20.0 |
| 144 | 11.7 |
| 148 | 11.7 |
| 154 | 9.8 |
| 165 | 14.1 |
| 181 | 22.4 |
| 189 | 19.1 |
| 200 | 17.5 |
| 211 | 33.9 |
| 236 | 100.0 |
| 253 | 15.4 |
| 271 | 21.6 |
| 292 | 4.8 |
| 300 | 6.5 |
| 310 | 4.9 |
| 318 | 6.4 |
| 323 | 4.6 |
| 330 | 6.0 |
| 341 | 5.6 |
| 365 | 37.0 |

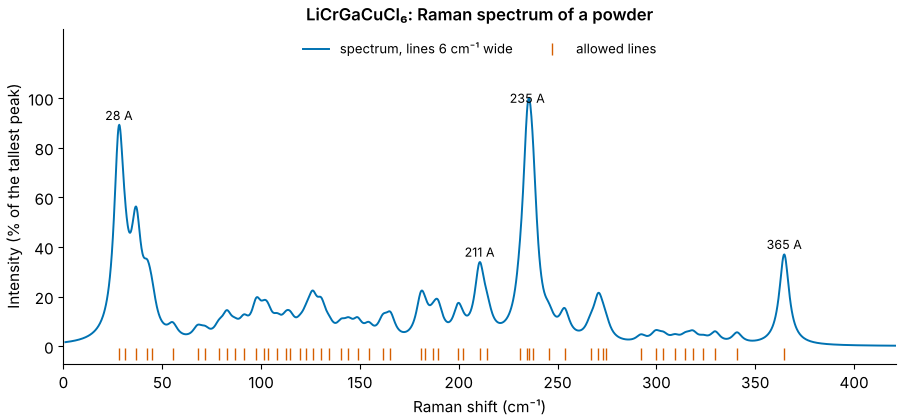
The Stokes Raman spectrum of a powder of polymorph F1 of LiCrGaCuCl6, for a laser at 532 nm and 300 K, with resonance left out, with an assumed width of 6 cm⁻¹. The ticks mark every real line that symmetry allows.

### Error bars

Strong modes were repeated from a mesh of 4×4×2, which returned:

| cm⁻¹ | Symmetry | Q | At +Q | At −Q |
| --- | --- | --- | --- | --- |
| 364.7 | A | 0.4814 | 3.289009 3.264971 3.241120 -0.027873 -0.004958 -0.029850 | 3.241294 3.213726 3.217198 -0.029029 -0.008702 -0.031939 |
| 126.0 | A | 0.3890 | 3.263075 3.233974 3.231859 -0.028861 -0.009031 -0.033247 | 3.263219 3.240436 3.219684 -0.028358 -0.004789 -0.028960 |

For the mode at 365 cm⁻¹ (A), the tensor above, which is averaged over the symmetry, has a summed square of 6.891 Å⁴/amu. Times (8πQ/V)², with V = 451.23 Å³, that is 0.004955 for the change in ε∞. The repeat gives 0.005514, which differs by 12%, rounded up. For the mode at 126 cm⁻¹ (A), the tensor above, which is averaged over the symmetry, has a summed square of 0.4717 Å⁴/amu. Times (8πQ/V)², with V = 451.23 Å³, that is 0.0002214 for the change in ε∞. The repeat gives 0.0002633, which differs by 19%, rounded up. So the strengths aren't converged with the k-points, and may be off by more than this. The order of the strongest lines isn't certain.

The error bars are numerical, and rounded up. They leave out the functional's own error, which is usually the larger, and all effects of temperature.


```
Our DFT code, HSE06 with spin, ε∞ of a frozen mode: 20 atoms (P1 at rest), 3×3×1 k-points, 500 eV, 65 s (median of 114 runs) on one NVIDIA H100 GPU
Our DFT code, HSE06 with spin, ε∞ of a frozen mode, from a finer mesh: 20 atoms (P1 at rest), 4×4×2 k-points, 500 eV, 3.6 min (median of 4 runs) on one NVIDIA H100 GPU
```

### Limits

The polarisability is the static one. Widths are assumed, and overtones and longitudinal lines are left out.

Further known sources of error: the mesh of k-points or wave vectors.

## The vibrations under pressure: polymorph F1 of LiCrGaCuCl6

The state of this polymorph that was run is F1-1.

The modes are from r²SCAN+rVV10 with a Hubbard U of 2.81 eV on Cr, in our DFT code. The log of the vibrations tells of the spins and the U.

Pressure shortens bonds and usually raises their frequencies, and a mode that falls instead may point to a coming distortion. The elastic constants and the atoms' shifts under strain, from strained cells, gave the cell and the atoms for a small pressure of each sign. Each of those cells then had its force constants calculated as the relaxed one had, by displacements of 0.015 Å in r²SCAN+rVV10 with a Hubbard U of 2.81 eV on Cr, in our DFT code.

### The squeezed cell

Its vectors, as rows in Å, are:

```
 6.2531  -0.0027  -0.0069
-3.0036   5.4873   0.0021
-2.6016  -1.4532  12.9995
```

It returned this stress in GPa, positive in tension:

```
-0.3203  -0.0006  -0.0008
-0.0006  -0.3212   0.0005
-0.0008   0.0005  -0.3210
```

So its pressure is +0.3213 GPa from the relaxed cell's -0.0004, at a volume -1.20% from it. The largest force left on an atom is 2.5 meV/Å. Its displaced cells returned these forces in eV/Å, with the shifts in Å:

```
at rest
Li1 -0.00086 0.00006 0.00033
Li2 0.00028 -0.00062 0.00040
Cl1 -0.00038 -0.00077 -0.00023
Cl2 0.00036 -0.00002 0.00017
Cl3 0.00082 -0.00012 -0.00083
Cl4 -0.00039 0.00053 0.00045
Cl5 0.00042 0.00113 0.00068
Cl6 -0.00034 -0.00053 -0.00018
Cl7 0.00048 0.00046 0.00001
Cl8 0.00095 0.00167 -0.00072
Cl9 0.00082 -0.00095 -0.00049
Cl10 0.00058 -0.00080 -0.00049
Cl11 -0.00036 -0.00062 0.00053
Cl12 -0.00233 0.00041 -0.00095
Cr1 -0.00031 0.00073 0.00023
Cr2 -0.00004 -0.00027 -0.00055
Cu1 -0.00038 0.00016 -0.00022
Cu2 0.00090 -0.00092 -0.00028
Ga1 -0.00016 0.00000 0.00250
Ga2 -0.00009 0.00047 -0.00037

Li1 moved by 0.01500 -0.00001 -0.00002
Li1 -0.02244 0.00218 -0.00078
Li2 0.00327 -0.00009 0.00019
Cl1 0.00043 -0.00081 -0.00094
Cl2 0.00594 0.00560 -0.00386
Cl3 -0.00066 -0.00094 0.00145
Cl4 -0.00041 -0.00020 0.00086
Cl5 0.00035 0.00207 0.00055
Cl6 -0.00001 0.00111 -0.00053
Cl7 -0.00108 0.00115 0.00020
Cl8 0.00089 0.00155 -0.00072
Cl9 0.00099 -0.00080 -0.00036
Cl10 0.00373 -0.00383 0.00043
Cl11 0.00480 -0.00157 0.00228
Cl12 -0.00253 0.00072 -0.00117
Cr1 -0.00236 0.00438 -0.00027
Cr2 0.00487 -0.00146 0.00076
Cu1 -0.00036 0.00028 -0.00014
Cu2 0.00092 -0.00088 -0.00020
Ga1 -0.00024 0.00063 0.00253
Ga2 0.00389 -0.00913 -0.00028

Li1 moved by -0.01500 0.00001 0.00002
Li1 0.02113 -0.00191 0.00105
Li2 -0.00270 -0.00123 0.00062
Cl1 -0.00118 -0.00073 0.00048
Cl2 -0.00585 -0.00567 0.00470
Cl3 0.00254 0.00068 -0.00326
Cl4 -0.00038 0.00126 0.00003
Cl5 0.00050 0.00019 0.00081
Cl6 -0.00072 -0.00223 0.00010
Cl7 0.00211 -0.00017 -0.00012
Cl8 0.00101 0.00178 -0.00072
Cl9 0.00065 -0.00110 -0.00061
Cl10 -0.00257 0.00226 -0.00145
Cl11 -0.00550 0.00019 -0.00114
Cl12 -0.00213 0.00009 -0.00072
Cr1 0.00170 -0.00291 0.00074
Cr2 -0.00491 0.00091 -0.00187
Cu1 -0.00040 0.00003 -0.00029
Cu2 0.00088 -0.00096 -0.00036
Ga1 -0.00008 -0.00064 0.00246
Ga2 -0.00410 0.01013 -0.00044

Li1 moved by -0.00720 0.01316 0.00001
Li1 0.01137 -0.02222 0.00564
Li2 -0.00095 0.00222 0.00057
Cl1 -0.00068 -0.00047 0.00012
Cl2 -0.00168 -0.00131 0.00180
Cl3 0.00107 0.00075 -0.00225
Cl4 -0.00021 0.00095 0.00012
Cl5 -0.00004 0.00031 0.00088
Cl6 -0.00058 0.00269 0.00100
Cl7 -0.00258 0.00278 0.00068
Cl8 0.00070 0.00175 -0.00041
Cl9 0.00070 -0.00120 -0.00059
Cl10 -0.00477 0.00735 -0.00323
Cl11 -0.00759 0.00074 -0.00236
Cl12 -0.00215 0.00030 -0.00087
Cr1 0.00422 0.00039 -0.00107
Cr2 -0.00213 -0.00279 -0.00073
Cu1 -0.00043 0.00012 -0.00036
Cu2 0.00086 -0.00093 -0.00033
Ga1 -0.00077 -0.00030 0.00238
Ga2 0.00563 0.00882 -0.00098

Li1 moved by 0.00720 -0.01316 -0.00001
Li1 -0.01315 0.02238 -0.00501
Li2 0.00157 -0.00344 0.00023
Cl1 -0.00008 -0.00107 -0.00057
Cl2 0.00233 0.00128 -0.00138
Cl3 0.00062 -0.00099 0.00056
Cl4 -0.00056 0.00011 0.00077
Cl5 0.00089 0.00194 0.00048
Cl6 -0.00018 -0.00380 -0.00142
Cl7 0.00358 -0.00180 -0.00062
Cl8 0.00120 0.00158 -0.00102
Cl9 0.00093 -0.00070 -0.00039
Cl10 0.00567 -0.00840 0.00178
Cl11 0.00722 -0.00255 0.00387
Cl12 -0.00250 0.00052 -0.00102
Cr1 -0.00482 0.00106 0.00155
Cr2 0.00205 0.00224 -0.00035
Cu1 -0.00033 0.00020 -0.00007
Cu2 0.00094 -0.00090 -0.00023
Ga1 0.00045 0.00031 0.00262
Ga2 -0.00585 -0.00798 0.00027

Li1 moved by -0.00293 -0.00163 0.01462
Li1 0.00247 0.00765 -0.02664
Li2 -0.00013 -0.00139 -0.00887
Cl1 0.00005 -0.00135 -0.00267
Cl2 -0.00654 -0.00320 0.00583
Cl3 0.00154 -0.00054 -0.00053
Cl4 -0.00025 0.00099 -0.00110
Cl5 -0.00017 0.00120 -0.00122
Cl6 0.00048 0.00121 0.00411
Cl7 0.00045 0.00187 0.00228
Cl8 0.00272 0.00161 -0.00392
Cl9 -0.00005 -0.00202 -0.00248
Cl10 0.00305 -0.00524 0.00561
Cl11 0.00251 -0.00370 0.00394
Cl12 -0.00287 0.00156 -0.00297
Cr1 -0.00120 -0.00064 0.00649
Cr2 -0.00060 0.00053 0.00502
Cu1 -0.00033 0.00007 0.00214
Cu2 0.00093 -0.00106 0.00193
Ga1 -0.00057 -0.00009 0.00783
Ga2 -0.00149 0.00250 0.00524

Li1 moved by 0.00293 0.00163 -0.01462
Li1 -0.00373 -0.00767 0.02738
Li2 0.00070 0.00014 0.00968
Cl1 -0.00080 -0.00020 0.00221
Cl2 0.00673 0.00316 -0.00522
Cl3 0.00028 0.00030 -0.00123
Cl4 -0.00053 0.00006 0.00199
Cl5 0.00101 0.00105 0.00258
Cl6 -0.00124 -0.00235 -0.00453
Cl7 0.00057 -0.00090 -0.00225
Cl8 -0.00083 0.00172 0.00250
Cl9 0.00169 0.00012 0.00151
Cl10 -0.00204 0.00395 -0.00681
Cl11 -0.00314 0.00226 -0.00281
Cl12 -0.00178 -0.00076 0.00109
Cr1 0.00059 0.00215 -0.00607
Cr2 0.00051 -0.00108 -0.00613
Cu1 -0.00043 0.00025 -0.00258
Cu2 0.00087 -0.00078 -0.00249
Ga1 0.00025 0.00009 -0.00285
Ga2 0.00130 -0.00155 -0.00596

Li2 moved by 0.01500 -0.00001 -0.00002
Li1 0.00212 0.00029 0.00054
Li2 -0.02415 -0.00139 0.00538
Cl1 -0.00077 -0.00126 0.00011
Cl2 0.00402 -0.00105 0.00108
Cl3 0.00144 0.00044 -0.00219
Cl4 -0.00012 0.00079 0.00033
Cl5 0.00069 0.00119 0.00066
Cl6 0.00877 -0.00144 -0.00260
Cl7 0.00015 -0.00156 0.00137
Cl8 0.00081 0.00173 -0.00061
Cl9 0.00067 -0.00117 -0.00061
Cl10 0.00368 0.00048 0.00053
Cl11 0.00422 -0.00641 -0.00226
Cl12 -0.00214 0.00017 -0.00069
Cr1 -0.00152 -0.00239 0.00007
Cr2 -0.00266 0.00347 -0.00190
Cu1 -0.00035 0.00009 -0.00028
Cu2 0.00086 -0.00092 -0.00039
Ga1 -0.00023 -0.00063 0.00235
Ga2 0.00451 0.00956 -0.00090

Li2 moved by -0.01500 0.00001 0.00002
Li1 -0.00385 -0.00010 0.00012
Li2 0.02482 0.00010 -0.00463
Cl1 0.00001 -0.00029 -0.00057
Cl2 -0.00327 0.00108 -0.00069
Cl3 0.00019 -0.00064 0.00050
Cl4 -0.00065 0.00027 0.00056
Cl5 0.00016 0.00107 0.00071
Cl6 -0.00887 0.00044 0.00179
Cl7 0.00087 0.00243 -0.00129
Cl8 0.00109 0.00160 -0.00083
Cl9 0.00097 -0.00073 -0.00037
Cl10 -0.00254 -0.00217 -0.00157
Cl11 -0.00559 0.00521 0.00376
Cl12 -0.00252 0.00064 -0.00121
Cr1 0.00089 0.00383 0.00040
Cr2 0.00256 -0.00398 0.00081
Cu1 -0.00041 0.00023 -0.00015
Cu2 0.00094 -0.00091 -0.00018
Ga1 -0.00008 0.00063 0.00265
Ga2 -0.00474 -0.00870 0.00019

Li2 moved by -0.00720 0.01316 0.00001
Li1 -0.00182 0.00305 -0.00001
Li2 0.01136 -0.01796 -0.00164
Cl1 0.00050 -0.00075 -0.00091
Cl2 0.00207 -0.00058 0.00082
Cl3 0.00040 -0.00180 0.00159
Cl4 -0.00098 0.00015 0.00086
Cl5 0.00035 0.00165 0.00054
Cl6 -0.00424 0.00123 0.00060
Cl7 0.00324 0.00709 -0.00367
Cl8 0.00127 0.00161 -0.00104
Cl9 0.00084 -0.00079 -0.00038
Cl10 0.00150 0.00008 -0.00100
Cl11 -0.00367 0.00355 0.00226
Cl12 -0.00235 0.00032 -0.00098
Cr1 -0.00347 0.00439 0.00147
Cr2 0.00426 -0.00031 -0.00094
Cu1 -0.00034 0.00027 -0.00017
Cu2 0.00091 -0.00095 -0.00018
Ga1 0.00054 0.00026 0.00255
Ga2 -0.01039 -0.00052 0.00021

Li2 moved by 0.00720 -0.01316 -0.00001
Li1 0.00004 -0.00297 0.00067
Li2 -0.01083 0.01709 0.00206
Cl1 -0.00125 -0.00079 0.00044
Cl2 -0.00131 0.00064 -0.00039
Cl3 0.00113 0.00173 -0.00337
Cl4 0.00021 0.00090 0.00004
Cl5 0.00050 0.00061 0.00082
Cl6 0.00357 -0.00226 -0.00100
Cl7 -0.00204 -0.00666 0.00414
Cl8 0.00063 0.00172 -0.00039
Cl9 0.00079 -0.00111 -0.00059
Cl10 -0.00040 -0.00176 -0.00006
Cl11 0.00283 -0.00485 -0.00111
Cl12 -0.00230 0.00049 -0.00092
Cr1 0.00283 -0.00291 -0.00103
Cr2 -0.00430 -0.00025 -0.00014
Cu1 -0.00042 0.00005 -0.00027
Cu2 0.00089 -0.00089 -0.00039
Ga1 -0.00087 -0.00025 0.00244
Ga2 0.01030 0.00144 -0.00093

Li2 moved by -0.00293 -0.00163 0.01462
Li1 -0.00172 -0.00028 -0.00899
Li2 0.00987 0.00243 -0.02671
Cl1 0.00050 -0.00123 -0.00319
Cl2 0.00136 0.00120 0.00249
Cl3 -0.00006 0.00016 -0.00012
Cl4 -0.00001 0.00069 -0.00101
Cl5 -0.00018 0.00135 -0.00092
Cl6 -0.00653 -0.00014 0.00567
Cl7 0.00075 -0.00523 0.00487
Cl8 0.00266 0.00159 -0.00389
Cl9 0.00005 -0.00199 -0.00246
Cl10 0.00122 0.00052 0.00356
Cl11 -0.00561 0.00177 0.00458
Cl12 -0.00298 0.00171 -0.00308
Cr1 0.00012 0.00190 0.00608
Cr2 -0.00032 -0.00227 0.00588
Cu1 -0.00036 0.00012 0.00215
Cu2 0.00094 -0.00103 0.00198
Ga1 -0.00072 0.00010 0.00788
Ga2 0.00102 -0.00139 0.00524

Li2 moved by 0.00293 0.00163 -0.01462
Li1 0.00000 0.00042 0.00965
Li2 -0.00953 -0.00350 0.02771
Cl1 -0.00126 -0.00032 0.00272
Cl2 -0.00062 -0.00117 -0.00214
Cl3 0.00167 -0.00032 -0.00158
Cl4 -0.00077 0.00037 0.00190
Cl5 0.00103 0.00091 0.00229
Cl6 0.00637 -0.00087 -0.00639
Cl7 0.00038 0.00589 -0.00472
Cl8 -0.00077 0.00175 0.00247
Cl9 0.00159 0.00009 0.00149
Cl10 -0.00011 -0.00223 -0.00459
Cl11 0.00448 -0.00301 -0.00334
Cl12 -0.00167 -0.00090 0.00119
Cr1 -0.00074 -0.00049 -0.00564
Cr2 0.00027 0.00179 -0.00702
Cu1 -0.00040 0.00020 -0.00259
Cu2 0.00086 -0.00080 -0.00254
Ga1 0.00040 -0.00010 -0.00289
Ga2 -0.00119 0.00230 -0.00596

Cl1 moved by 0.01500 -0.00001 -0.00002
Li1 -0.00005 0.00015 0.00093
Li2 -0.00010 0.00018 0.00131
Cl1 -0.07208 0.01800 0.01853
Cl2 0.00067 -0.00044 -0.00029
Cl3 -0.00171 0.00017 0.00418
Cl4 0.01575 -0.00284 0.00018
Cl5 0.01845 0.00691 0.00502
Cl6 -0.00250 0.00349 -0.00419
Cl7 -0.00006 0.00060 -0.00063
Cl8 0.00361 -0.00180 -0.00588
Cl9 0.00470 0.00024 0.00246
Cl10 -0.00326 -0.00429 -0.00368
Cl11 -0.00018 -0.00024 -0.00030
Cl12 -0.00205 0.00344 -0.00321
Cr1 0.00283 0.00255 0.00303
Cr2 0.03081 -0.00384 -0.02131
Cu1 0.00680 -0.02020 -0.00114
Cu2 -0.00079 -0.00080 0.00114
Ga1 -0.00091 -0.00184 0.00309
Ga2 0.00006 0.00054 0.00079

Cl1 moved by -0.01500 0.00001 0.00002
Li1 -0.00166 -0.00004 -0.00029
Li2 0.00068 -0.00140 -0.00052
Cl1 0.07292 -0.01878 -0.02070
Cl2 0.00006 0.00041 0.00066
Cl3 0.00322 -0.00039 -0.00565
Cl4 -0.01656 0.00431 0.00067
Cl5 -0.01752 -0.00476 -0.00353
Cl6 0.00191 -0.00465 0.00387
Cl7 0.00103 0.00032 0.00067
Cl8 -0.00177 0.00516 0.00447
Cl9 -0.00307 -0.00214 -0.00344
Cl10 0.00433 0.00258 0.00260
Cl11 -0.00054 -0.00103 0.00138
Cl12 -0.00262 -0.00265 0.00136
Cr1 -0.00336 -0.00095 -0.00242
Cr2 -0.03266 0.00343 0.02169
Cu1 -0.00739 0.01939 0.00056
Cu2 0.00263 -0.00106 -0.00169
Ga1 0.00059 0.00185 0.00189
Ga2 -0.00023 0.00039 -0.00156

Cl1 moved by -0.00720 0.01316 0.00001
Li1 -0.00128 0.00030 -0.00046
Li2 0.00005 -0.00121 -0.00055
Cl1 0.04939 -0.07692 -0.01860
Cl2 0.00009 0.00043 0.00086
Cl3 0.00308 -0.00200 -0.00234
Cl4 -0.00841 0.01532 -0.00012
Cl5 -0.00764 0.01291 -0.00194
Cl6 0.00297 -0.00133 -0.00084
Cl7 0.00107 0.00043 0.00061
Cl8 -0.00409 0.00683 0.00835
Cl9 -0.00071 -0.00179 -0.00163
Cl10 0.00212 0.00299 0.00495
Cl11 -0.00073 -0.00112 0.00153
Cl12 -0.00114 0.00146 -0.00227
Cr1 0.00081 0.00357 0.00451
Cr2 -0.01712 0.00621 0.00857
Cu1 -0.02186 0.03572 0.00013
Cu2 0.00169 -0.00302 -0.00082
Ga1 0.00201 0.00072 0.00180
Ga2 -0.00031 0.00045 -0.00174

Cl1 moved by 0.00720 -0.01316 -0.00001
Li1 -0.00044 -0.00018 0.00111
Li2 0.00052 -0.00003 0.00136
Cl1 -0.05243 0.07976 0.01838
Cl2 0.00064 -0.00047 -0.00051
Cl3 -0.00151 0.00174 0.00073
Cl4 0.00727 -0.01448 0.00108
Cl5 0.00881 -0.01044 0.00333
Cl6 -0.00363 0.00025 0.00049
Cl7 -0.00010 0.00049 -0.00058
Cl8 0.00603 -0.00357 -0.00996
Cl9 0.00237 -0.00012 0.00067
Cl10 -0.00098 -0.00460 -0.00592
Cl11 0.00001 -0.00014 -0.00047
Cl12 -0.00352 -0.00068 0.00041
Cr1 -0.00131 -0.00213 -0.00398
Cr2 0.01674 -0.00682 -0.00950
Cu1 0.02357 -0.03952 -0.00120
Cu2 0.00014 0.00115 0.00038
Ga1 -0.00234 -0.00073 0.00318
Ga2 0.00014 0.00048 0.00099

Cl1 moved by -0.00293 -0.00163 0.01462
Li1 -0.00170 0.00001 -0.00231
Li2 0.00075 -0.00131 -0.00266
Cl1 0.03183 -0.00599 -0.07168
Cl2 -0.00048 0.00171 0.00254
Cl3 0.00755 -0.00147 -0.00172
Cl4 -0.00522 0.00223 -0.00411
Cl5 -0.00603 -0.00173 -0.00555
Cl6 -0.00214 -0.00523 0.00989
Cl7 0.00235 0.00026 0.00239
Cl8 -0.00569 0.00914 0.00964
Cl9 0.00652 0.00078 0.00546
Cl10 0.00277 0.00564 0.00699
Cl11 -0.00129 -0.00211 0.00314
Cl12 -0.00481 -0.00767 0.00732
Cr1 0.00154 0.00561 0.00550
Cr2 -0.02763 -0.00201 0.02865
Cu1 -0.00239 0.00472 0.00044
Cu2 0.00435 -0.00369 0.01022
Ga1 -0.00010 0.00068 0.00074
Ga2 -0.00017 0.00043 -0.00492

Cl1 moved by 0.00293 0.00163 -0.01462
Li1 -0.00002 0.00010 0.00295
Li2 -0.00016 0.00008 0.00347
Cl1 -0.03052 0.00410 0.07198
Cl2 0.00121 -0.00175 -0.00219
Cl3 -0.00604 0.00126 0.00017
Cl4 0.00439 -0.00101 0.00490
Cl5 0.00691 0.00417 0.00696
Cl6 0.00135 0.00397 -0.00994
Cl7 -0.00138 0.00066 -0.00236
Cl8 0.00772 -0.00601 -0.01128
Cl9 -0.00502 -0.00269 -0.00654
Cl10 -0.00169 -0.00724 -0.00798
Cl11 0.00057 0.00085 -0.00207
Cl12 0.00027 0.00873 -0.00944
Cr1 -0.00202 -0.00406 -0.00496
Cr2 0.02588 0.00139 -0.02847
Cu1 0.00149 -0.00428 -0.00082
Cu2 -0.00274 0.00189 -0.01274
Ga1 -0.00022 -0.00071 0.00421
Ga2 0.00000 0.00051 0.00416

Cl2 moved by 0.01500 -0.00001 -0.00002
Li1 0.00532 0.00100 -0.00545
Li2 0.00395 0.00323 0.00255
Cl1 -0.00007 -0.00092 -0.00106
Cl2 -0.05635 0.03452 0.02348
Cl3 0.00268 -0.00076 0.00211
Cl4 -0.00032 0.00049 0.00008
Cl5 0.00022 0.00136 0.00010
Cl6 -0.00032 -0.00237 -0.00391
Cl7 0.01625 -0.00589 0.00117
Cl8 0.00168 0.00179 -0.00199
Cl9 0.00006 -0.00197 -0.00195
Cl10 0.00186 0.00021 -0.00319
Cl11 0.00605 -0.00107 0.00075
Cl12 -0.00272 0.00114 -0.00122
Cr1 -0.00095 0.00180 0.00142
Cr2 0.00061 -0.00055 0.00084
Cu1 -0.00035 0.00015 0.00042
Cu2 0.00098 -0.00085 0.00022
Ga1 0.00013 -0.00306 0.00543
Ga2 0.02128 -0.02827 -0.01979

Cl2 moved by -0.01500 0.00001 0.00002
Li1 -0.00647 -0.00087 0.00561
Li2 -0.00335 -0.00462 -0.00182
Cl1 -0.00068 -0.00063 0.00059
Cl2 0.05657 -0.03551 -0.02281
Cl3 -0.00105 0.00051 -0.00384
Cl4 -0.00045 0.00057 0.00081
Cl5 0.00062 0.00090 0.00125
Cl6 -0.00039 0.00132 0.00351
Cl7 -0.01542 0.00708 -0.00114
Cl8 0.00023 0.00155 0.00053
Cl9 0.00156 0.00006 0.00096
Cl10 -0.00072 -0.00181 0.00219
Cl11 -0.00674 -0.00042 0.00030
Cl12 -0.00194 -0.00032 -0.00067
Cr1 0.00033 -0.00034 -0.00094
Cr2 -0.00069 0.00001 -0.00193
Cu1 -0.00041 0.00017 -0.00084
Cu2 0.00082 -0.00098 -0.00077
Ga1 -0.00039 0.00302 -0.00039
Ga2 -0.02146 0.03029 0.01942

Cl2 moved by -0.00720 0.01316 0.00001
Li1 0.00132 0.00101 0.00124
Li2 -0.00242 -0.00370 0.00009
Cl1 -0.00089 -0.00045 0.00168
Cl2 0.05959 -0.10990 -0.04741
Cl3 0.00038 -0.00090 -0.00112
Cl4 -0.00067 0.00040 0.00148
Cl5 0.00089 0.00091 0.00169
Cl6 -0.00131 0.00298 0.00801
Cl7 -0.01260 0.01177 -0.00144
Cl8 -0.00133 0.00152 0.00311
Cl9 0.00257 0.00112 0.00232
Cl10 0.00103 -0.00053 -0.00024
Cl11 -0.00358 0.01564 -0.00149
Cl12 -0.00138 -0.00112 -0.00022
Cr1 -0.00074 0.00001 -0.00233
Cr2 -0.00048 0.00069 -0.00376
Cu1 -0.00036 0.00018 -0.00171
Cu2 0.00081 -0.00106 -0.00126
Ga1 -0.00388 0.00566 -0.00369
Ga2 -0.03697 0.07576 0.04508

Cl2 moved by 0.00720 -0.01316 -0.00001
Li1 -0.00290 -0.00091 -0.00063
Li2 0.00295 0.00232 0.00068
Cl1 0.00014 -0.00109 -0.00213
Cl2 -0.05595 0.10402 0.04471
Cl3 0.00129 0.00063 -0.00052
Cl4 -0.00011 0.00065 -0.00058
Cl5 -0.00005 0.00134 -0.00033
Cl6 0.00063 -0.00405 -0.00850
Cl7 0.01319 -0.01089 0.00146
Cl8 0.00321 0.00182 -0.00451
Cl9 -0.00091 -0.00301 -0.00328
Cl10 0.00010 -0.00110 -0.00072
Cl11 0.00310 -0.01666 0.00252
Cl12 -0.00327 0.00193 -0.00168
Cr1 0.00013 0.00146 0.00279
Cr2 0.00042 -0.00124 0.00265
Cu1 -0.00041 0.00014 0.00126
Cu2 0.00098 -0.00078 0.00070
Ga1 0.00354 -0.00561 0.00873
Ga2 0.03389 -0.06900 -0.04261

Cl2 moved by -0.00293 -0.00163 0.01462
Li1 -0.00654 -0.00083 0.00612
Li2 0.00056 -0.00013 0.00249
Cl1 -0.00085 -0.00027 0.00207
Cl2 0.02984 -0.03473 -0.04234
Cl3 0.00321 -0.00100 0.00354
Cl4 -0.00078 0.00035 0.00164
Cl5 0.00083 0.00072 0.00215
Cl6 -0.00161 0.00310 0.00628
Cl7 -0.00369 0.00152 -0.00377
Cl8 -0.00163 0.00146 0.00328
Cl9 0.00281 0.00138 0.00242
Cl10 -0.00219 -0.00251 0.00457
Cl11 -0.00105 -0.00095 -0.00306
Cl12 -0.00202 -0.00016 0.00028
Cr1 0.00016 0.00049 -0.00308
Cr2 0.00012 -0.00012 -0.00437
Cu1 -0.00040 0.00020 -0.00214
Cu2 0.00089 -0.00085 -0.00197
Ga1 -0.00286 0.00573 -0.00162
Ga2 -0.01480 0.02656 0.02753

Cl2 moved by 0.00293 0.00163 -0.01462
Li1 0.00532 0.00092 -0.00573
Li2 0.00002 -0.00117 -0.00170
Cl1 0.00009 -0.00128 -0.00254
Cl2 -0.02954 0.03412 0.04329
Cl3 -0.00163 0.00076 -0.00527
Cl4 0.00001 0.00070 -0.00075
Cl5 0.00002 0.00154 -0.00080
Cl6 0.00097 -0.00426 -0.00678
Cl7 0.00470 -0.00063 0.00378
Cl8 0.00351 0.00187 -0.00470
Cl9 -0.00115 -0.00326 -0.00338
Cl10 0.00343 0.00099 -0.00569
Cl11 0.00036 -0.00035 0.00412
Cl12 -0.00264 0.00099 -0.00215
Cr1 -0.00079 0.00097 0.00354
Cr2 -0.00019 -0.00042 0.00327
Cu1 -0.00036 0.00012 0.00171
Cu2 0.00091 -0.00099 0.00142
Ga1 0.00253 -0.00566 0.00671
Ga2 0.01443 -0.02500 -0.02837

Cl3 moved by 0.01500 -0.00001 -0.00002
Li1 -0.00257 -0.00056 0.00067
Li2 0.00092 -0.00071 -0.00036
Cl1 -0.00275 0.00051 0.00630
Cl2 0.00224 0.00048 0.00311
Cl3 -0.06899 0.02266 0.01258
Cl4 -0.00579 0.00615 -0.00362
Cl5 -0.00258 -0.00463 -0.00316
Cl6 0.01317 -0.00657 0.00308
Cl7 0.00018 -0.00122 -0.00199
Cl8 0.00100 0.00186 -0.00116
Cl9 0.00090 -0.00100 -0.00055
Cl10 0.01826 -0.00237 0.00183
Cl11 0.00045 0.00119 -0.00095
Cl12 -0.00249 0.00047 -0.00129
Cr1 0.01447 -0.01082 0.00830
Cr2 0.03186 -0.00320 -0.02487
Cu1 0.00038 -0.00072 -0.00009
Cu2 0.00084 -0.00089 -0.00105
Ga1 -0.00020 -0.00001 0.00328
Ga2 0.00069 -0.00065 -0.00007

Cl3 moved by -0.01500 0.00001 0.00002
Li1 0.00063 0.00068 0.00016
Li2 -0.00033 -0.00056 0.00118
Cl1 0.00218 -0.00203 -0.00695
Cl2 -0.00149 -0.00052 -0.00270
Cl3 0.06896 -0.02323 -0.01225
Cl4 0.00488 -0.00506 0.00456
Cl5 0.00345 0.00719 0.00457
Cl6 -0.01380 0.00516 -0.00340
Cl7 0.00079 0.00213 0.00200
Cl8 0.00091 0.00147 -0.00028
Cl9 0.00073 -0.00090 -0.00043
Cl10 -0.01740 0.00095 -0.00295
Cl11 -0.00114 -0.00241 0.00199
Cl12 -0.00217 0.00036 -0.00061
Cr1 -0.01526 0.01274 -0.00818
Cr2 -0.02978 0.00233 0.02207
Cu1 -0.00114 0.00105 -0.00035
Cu2 0.00095 -0.00095 0.00051
Ga1 -0.00012 0.00001 0.00172
Ga2 -0.00086 0.00157 -0.00065

Cl3 moved by -0.00720 0.01316 0.00001
Li1 -0.00082 0.00084 -0.00025
Li2 0.00051 -0.00217 0.00099
Cl1 0.00113 -0.00307 -0.00479
Cl2 -0.00110 -0.00132 -0.00225
Cl3 0.05447 -0.05720 0.02125
Cl4 0.00676 -0.00205 -0.00295
Cl5 0.00142 0.00612 0.00470
Cl6 -0.01037 0.01085 -0.00010
Cl7 0.00009 0.00213 0.00241
Cl8 0.00148 0.00153 -0.00140
Cl9 0.00057 -0.00121 -0.00088
Cl10 -0.01297 0.00639 0.00096
Cl11 0.00084 0.00101 -0.00119
Cl12 -0.00242 0.00067 -0.00111
Cr1 -0.02090 0.03145 -0.02609
Cr2 -0.01651 0.00588 0.00695
Cu1 -0.00146 0.00033 -0.00020
Cu2 0.00093 -0.00100 0.00061
Ga1 -0.00021 0.00019 0.00316
Ga2 -0.00146 0.00060 0.00016

Cl3 moved by 0.00720 -0.01316 -0.00001
Li1 -0.00094 -0.00072 0.00093
Li2 0.00016 0.00077 -0.00003
Cl1 -0.00173 0.00161 0.00433
Cl2 0.00181 0.00130 0.00259
Cl3 -0.05202 0.05499 -0.02061
Cl4 -0.00761 0.00307 0.00393
Cl5 -0.00065 -0.00360 -0.00353
Cl6 0.00999 -0.01201 -0.00032
Cl7 0.00087 -0.00119 -0.00234
Cl8 0.00042 0.00180 -0.00004
Cl9 0.00107 -0.00069 -0.00010
Cl10 0.01383 -0.00810 -0.00204
Cl11 -0.00155 -0.00223 0.00223
Cl12 -0.00223 0.00015 -0.00079
Cr1 0.01888 -0.02799 0.02458
Cr2 0.01693 -0.00647 -0.00834
Cu1 0.00071 -0.00001 -0.00024
Cu2 0.00086 -0.00084 -0.00117
Ga1 -0.00010 -0.00019 0.00185
Ga2 0.00128 0.00033 -0.00088

Cl3 moved by -0.00293 -0.00163 0.01462
Li1 0.00177 -0.00019 0.00119
Li2 -0.00119 0.00162 0.00128
Cl1 0.00494 0.00013 -0.00126
Cl2 0.00302 0.00128 0.00491
Cl3 0.02321 0.03027 -0.07476
Cl4 -0.00389 -0.00725 0.01191
Cl5 0.00133 0.00676 0.00366
Cl6 -0.00285 -0.00099 -0.00835
Cl7 0.00048 0.00340 0.00482
Cl8 -0.00040 0.00146 0.00181
Cl9 0.00153 -0.00007 0.00093
Cl10 -0.00453 -0.00268 -0.00920
Cl11 -0.00360 -0.00629 0.00537
Cl12 -0.00176 -0.00039 0.00065
Cr1 0.00842 -0.02462 0.03240
Cr2 -0.02740 -0.00381 0.03293
Cu1 -0.00012 0.00135 -0.00120
Cu2 0.00094 -0.00079 -0.00143
Ga1 0.00004 -0.00032 -0.00163
Ga2 0.00007 0.00112 -0.00401

Cl3 moved by 0.00293 0.00163 -0.01462
Li1 -0.00362 0.00030 -0.00038
Li2 0.00178 -0.00287 -0.00038
Cl1 -0.00554 -0.00165 0.00075
Cl2 -0.00220 -0.00130 -0.00446
Cl3 -0.02275 -0.03166 0.07505
Cl4 0.00319 0.00859 -0.01135
Cl5 -0.00049 -0.00432 -0.00229
Cl6 0.00206 -0.00015 0.00799
Cl7 0.00046 -0.00238 -0.00466
Cl8 0.00228 0.00188 -0.00321
Cl9 0.00012 -0.00182 -0.00189
Cl10 0.00565 0.00094 0.00808
Cl11 0.00280 0.00489 -0.00416
Cl12 -0.00289 0.00119 -0.00252
Cr1 -0.00964 0.02712 -0.03266
Cr2 0.02916 0.00319 -0.03529
Cu1 -0.00065 -0.00104 0.00072
Cu2 0.00086 -0.00105 0.00085
Ga1 -0.00036 0.00031 0.00657
Ga2 -0.00023 -0.00017 0.00325

Cl4 moved by 0.01500 -0.00001 -0.00002
Li1 -0.00089 0.00027 0.00049
Li2 0.00055 -0.00117 0.00078
Cl1 0.01581 -0.00102 -0.00190
Cl2 0.00042 -0.00031 -0.00025
Cl3 -0.00447 0.00518 -0.00501
Cl4 -0.09909 -0.00235 0.01934
Cl5 0.01760 -0.00079 0.00434
Cl6 -0.00168 -0.00439 -0.00048
Cl7 0.00043 0.00042 -0.00004
Cl8 0.00197 0.00365 -0.00397
Cl9 0.00069 -0.00179 -0.00127
Cl10 0.00209 -0.00066 0.00070
Cl11 -0.00021 -0.00036 0.00021
Cl12 -0.00136 0.00011 0.00033
Cr1 0.03559 -0.00430 -0.02710
Cr2 0.02115 -0.01689 0.01487
Cu1 0.01143 0.02447 -0.00299
Cu2 0.00061 -0.00113 -0.00066
Ga1 -0.00051 0.00062 0.00253
Ga2 -0.00019 0.00042 0.00008

Cl4 moved by -0.01500 0.00001 0.00002
Li1 -0.00086 -0.00012 0.00016
Li2 0.00002 -0.00010 0.00001
Cl1 -0.01650 -0.00083 0.00152
Cl2 0.00030 0.00027 0.00061
Cl3 0.00621 -0.00538 0.00323
Cl4 0.09996 0.00242 -0.02099
Cl5 -0.01669 0.00322 -0.00292
Cl6 0.00100 0.00318 0.00014
Cl7 0.00054 0.00050 0.00008
Cl8 -0.00012 -0.00031 0.00256
Cl9 0.00094 -0.00010 0.00031
Cl10 -0.00111 -0.00095 -0.00144
Cl11 -0.00052 -0.00089 0.00087
Cl12 -0.00332 0.00070 -0.00225
Cr1 -0.03848 0.00618 0.02952
Cr2 -0.02094 0.01578 -0.01542
Cu1 -0.01185 -0.02278 0.00234
Cu2 0.00119 -0.00070 0.00010
Ga1 0.00021 -0.00063 0.00244
Ga2 0.00001 0.00051 -0.00085

Cl4 moved by -0.00720 0.01316 0.00001
Li1 -0.00151 0.00004 0.00055
Li2 0.00039 -0.00062 0.00038
Cl1 -0.01124 0.01254 0.00296
Cl2 0.00029 -0.00002 0.00020
Cl3 0.00836 -0.00250 -0.00506
Cl4 0.04453 -0.08846 0.02357
Cl5 -0.00942 0.01394 -0.00242
Cl6 -0.00098 0.00320 0.00056
Cl7 0.00040 0.00040 -0.00022
Cl8 0.00271 0.00306 -0.00401
Cl9 0.00041 0.00022 0.00128
Cl10 0.00008 -0.00244 -0.00063
Cl11 -0.00027 -0.00039 0.00027
Cl12 -0.00317 0.00057 -0.00187
Cr1 -0.02330 0.01053 0.01416
Cr2 -0.02414 0.03266 -0.03014
Cu1 0.01631 0.01826 -0.00180
Cu2 0.00130 -0.00100 -0.00034
Ga1 -0.00087 -0.00038 0.00262
Ga2 0.00010 0.00037 -0.00006

Cl4 moved by 0.00720 -0.01316 -0.00001
Li1 -0.00024 0.00008 0.00011
Li2 0.00019 -0.00063 0.00042
Cl1 0.01054 -0.01392 -0.00329
Cl2 0.00043 -0.00001 0.00016
Cl3 -0.00659 0.00231 0.00324
Cl4 -0.04686 0.09092 -0.02545
Cl5 0.00992 -0.01178 0.00381
Cl6 0.00037 -0.00444 -0.00071
Cl7 0.00057 0.00052 0.00025
Cl8 -0.00082 0.00026 0.00260
Cl9 0.00122 -0.00214 -0.00230
Cl10 0.00096 0.00080 -0.00029
Cl11 -0.00045 -0.00086 0.00081
Cl12 -0.00149 0.00024 -0.00003
Cr1 0.02202 -0.00901 -0.01319
Cr2 0.02558 -0.03517 0.03121
Cu1 -0.01617 -0.01728 0.00121
Cu2 0.00050 -0.00084 -0.00022
Ga1 0.00057 0.00038 0.00235
Ga2 -0.00027 0.00056 -0.00070

Cl4 moved by -0.00293 -0.00163 0.01462
Li1 -0.00038 -0.00012 -0.00121
Li2 0.00009 -0.00010 -0.00112
Cl1 -0.00340 -0.00318 -0.00478
Cl2 0.00001 0.00100 0.00150
Cl3 -0.00277 -0.00726 0.01103
Cl4 0.03952 0.05060 -0.09252
Cl5 -0.00234 0.00022 -0.00435
Cl6 0.00053 0.00029 0.00103
Cl7 0.00133 0.00057 0.00118
Cl8 -0.00259 -0.00242 0.00786
Cl9 0.00046 0.00121 0.00244
Cl10 0.00088 -0.00056 -0.00061
Cl11 -0.00096 -0.00178 0.00195
Cl12 -0.00093 -0.00013 0.00071
Cr1 -0.03684 0.00103 0.04123
Cr2 0.01382 -0.02821 0.03637
Cu1 -0.00797 -0.01077 0.00059
Cu2 0.00066 -0.00050 0.00003
Ga1 0.00106 -0.00043 0.00142
Ga2 -0.00018 0.00052 -0.00274

Cl4 moved by 0.00293 0.00163 -0.01462
Li1 -0.00135 0.00025 0.00189
Li2 0.00048 -0.00116 0.00194
Cl1 0.00262 0.00167 0.00441
Cl2 0.00073 -0.00105 -0.00117
Cl3 0.00433 0.00683 -0.01242
Cl4 -0.03896 -0.04881 0.09113
Cl5 0.00326 0.00200 0.00575
Cl6 -0.00118 -0.00141 -0.00136
Cl7 -0.00038 0.00035 -0.00117
Cl8 0.00457 0.00589 -0.00951
Cl9 0.00120 -0.00320 -0.00352
Cl10 0.00014 -0.00103 -0.00028
Cl11 0.00025 0.00055 -0.00090
Cl12 -0.00378 0.00095 -0.00265
Cr1 0.03400 0.00068 -0.03943
Cr2 -0.01309 0.02654 -0.03678
Cu1 0.00740 0.01144 -0.00090
Cu2 0.00115 -0.00134 -0.00062
Ga1 -0.00139 0.00043 0.00357
Ga2 0.00001 0.00041 0.00202

Cl5 moved by 0.01500 -0.00001 -0.00002
Li1 -0.00094 -0.00051 -0.00035
Li2 0.00055 -0.00056 -0.00016
Cl1 0.01764 -0.00012 -0.00323
Cl2 0.00017 0.00041 0.00060
Cl3 -0.00217 -0.00064 -0.00052
Cl4 0.01675 -0.00133 0.00085
Cl5 -0.11567 0.00980 -0.03045
Cl6 0.00207 0.00217 0.00491
Cl7 0.00068 0.00042 0.00047
Cl8 0.00497 0.00120 0.00699
Cl9 0.00068 -0.00084 -0.00043
Cl10 -0.00237 0.00188 -0.00262
Cl11 -0.00045 -0.00101 0.00118
Cl12 -0.00258 -0.00013 -0.00199
Cr1 0.01716 -0.01579 0.01388
Cr2 0.00180 0.00362 0.00585
Cu1 0.06032 0.00169 0.00522
Cu2 0.00061 -0.00058 0.00049
Ga1 0.00070 -0.00024 0.00062
Ga2 0.00007 0.00054 -0.00132

Cl5 moved by -0.01500 0.00001 0.00002
Li1 -0.00078 0.00063 0.00101
Li2 0.00001 -0.00068 0.00096
Cl1 -0.01831 -0.00104 0.00273
Cl2 0.00056 -0.00044 -0.00024
Cl3 0.00385 0.00031 -0.00106
Cl4 -0.01754 0.00195 0.00009
Cl5 0.12287 -0.00713 0.03253
Cl6 -0.00276 -0.00321 -0.00523
Cl7 0.00029 0.00050 -0.00044
Cl8 -0.00317 0.00215 -0.00859
Cl9 0.00095 -0.00106 -0.00054
Cl10 0.00350 -0.00348 0.00162
Cl11 -0.00027 -0.00025 -0.00011
Cl12 -0.00208 0.00095 0.00010
Cr1 -0.01774 0.01689 -0.01318
Cr2 -0.00195 -0.00409 -0.00684
Cu1 -0.06739 -0.00142 -0.00669
Cu2 0.00119 -0.00125 -0.00106
Ga1 -0.00100 0.00024 0.00438
Ga2 -0.00024 0.00040 0.00057

Cl5 moved by -0.00720 0.01316 0.00001
Li1 0.00001 -0.00002 0.00085
Li2 0.00020 -0.00009 0.00094
Cl1 -0.00397 0.01350 0.00122
Cl2 0.00066 -0.00033 -0.00036
Cl3 -0.00286 0.00205 0.00335
Cl4 -0.01021 0.01327 0.00046
Cl5 0.06486 -0.06478 0.03191
Cl6 -0.00151 -0.00284 -0.00275
Cl7 0.00014 0.00059 -0.00029
Cl8 -0.00122 0.00133 -0.00518
Cl9 0.00126 -0.00024 -0.00235
Cl10 0.00501 -0.00058 -0.00445
Cl11 -0.00023 -0.00051 -0.00001
Cl12 -0.00265 0.00172 0.00198
Cr1 -0.02135 0.03581 -0.02983
Cr2 0.00205 0.00575 0.00373
Cu1 -0.03000 -0.00443 -0.00328
Cu2 0.00071 -0.00145 -0.00055
Ga1 -0.00069 0.00076 0.00412
Ga2 -0.00024 0.00048 0.00047

Cl5 moved by 0.00720 -0.01316 -0.00001
Li1 -0.00171 0.00016 -0.00019
Li2 0.00035 -0.00113 -0.00015
Cl1 0.00305 -0.01502 -0.00162
Cl2 0.00007 0.00029 0.00072
Cl3 0.00460 -0.00245 -0.00474
Cl4 0.00975 -0.01210 0.00047
Cl5 -0.06446 0.06941 -0.03291
Cl6 0.00076 0.00170 0.00227
Cl7 0.00082 0.00034 0.00032
Cl8 0.00312 0.00199 0.00375
Cl9 0.00039 -0.00166 0.00136
Cl10 -0.00387 -0.00098 0.00339
Cl11 -0.00050 -0.00075 0.00108
Cl12 -0.00200 -0.00092 -0.00393
Cr1 0.02197 -0.03643 0.03251
Cr2 -0.00196 -0.00604 -0.00461
Cu1 0.02808 0.00425 0.00267
Cu2 0.00108 -0.00038 -0.00001
Ga1 0.00038 -0.00076 0.00085
Ga2 0.00007 0.00046 -0.00123

Cl5 moved by -0.00293 -0.00163 0.01462
Li1 -0.00107 0.00038 -0.00146
Li2 0.00020 -0.00086 -0.00114
Cl1 -0.00033 -0.00328 -0.00510
Cl2 -0.00018 0.00072 0.00158
Cl3 -0.00167 0.00221 0.00116
Cl4 0.00002 -0.00215 -0.00415
Cl5 -0.00875 0.02720 -0.06011
Cl6 0.00302 0.00226 0.00387
Cl7 0.00142 0.00056 0.00130
Cl8 0.00339 0.00138 0.00573
Cl9 0.00040 -0.00243 0.00280
Cl10 -0.00213 -0.00626 0.00783
Cl11 -0.00081 -0.00147 0.00194
Cl12 -0.00299 0.00306 0.00439
Cr1 0.01099 -0.02992 0.03650
Cr2 0.00484 0.00815 0.00924
Cu1 -0.00702 0.00057 -0.00112
Cu2 0.00060 -0.00074 0.00029
Ga1 0.00012 0.00016 -0.00064
Ga2 -0.00008 0.00043 -0.00291

Cl5 moved by 0.00293 0.00163 -0.01462
Li1 -0.00065 -0.00025 0.00214
Li2 0.00037 -0.00037 0.00197
Cl1 -0.00036 0.00180 0.00472
Cl2 0.00091 -0.00077 -0.00124
Cl3 0.00339 -0.00250 -0.00271
Cl4 -0.00079 0.00323 0.00506
Cl5 0.00808 -0.02356 0.06068
Cl6 -0.00367 -0.00335 -0.00423
Cl7 -0.00047 0.00036 -0.00130
Cl8 -0.00156 0.00196 -0.00722
Cl9 0.00126 0.00061 -0.00391
Cl10 0.00327 0.00446 -0.00859
Cl11 0.00010 0.00022 -0.00089
Cl12 -0.00163 -0.00237 -0.00647
Cr1 -0.01086 0.03004 -0.03520
Cr2 -0.00481 -0.00853 -0.01034
Cu1 0.00673 -0.00025 0.00058
Cu2 0.00120 -0.00109 -0.00088
Ga1 -0.00043 -0.00017 0.00564
Ga2 -0.00009 0.00050 0.00219

Cl6 moved by 0.01500 -0.00001 -0.00002
Li1 -0.00050 0.00006 0.00131
Li2 0.00881 -0.00028 -0.00415
Cl1 -0.00261 0.00179 -0.00217
Cl2 0.00041 -0.00113 -0.00129
Cl3 0.01431 -0.00421 -0.00118
Cl4 -0.00173 -0.00095 0.00086
Cl5 0.00283 0.00115 0.00457
Cl6 -0.05841 0.01260 -0.02199
Cl7 0.00049 0.00073 -0.00008
Cl8 0.00065 0.00171 0.00008
Cl9 0.00084 -0.00089 -0.00024
Cl10 0.00926 0.00621 -0.00081
Cl11 0.00255 -0.00200 0.00506
Cl12 -0.00217 0.00035 -0.00069
Cr1 0.00176 0.00542 0.00363
Cr2 0.02330 -0.02149 0.01735
Cu1 -0.00090 0.00010 0.00005
Cu2 0.00090 -0.00086 -0.00017
Ga1 0.00001 -0.00004 0.00155
Ga2 0.00018 0.00172 -0.00171

Cl6 moved by -0.01500 0.00001 0.00002
Li1 -0.00122 0.00013 -0.00058
Li2 -0.00882 -0.00103 0.00549
Cl1 0.00180 -0.00333 0.00173
Cl2 0.00034 0.00106 0.00161
Cl3 -0.01266 0.00426 -0.00061
Cl4 0.00094 0.00206 -0.00001
Cl5 -0.00199 0.00110 -0.00326
Cl6 0.05848 -0.01423 0.02173
Cl7 0.00047 0.00021 0.00008
Cl8 0.00125 0.00163 -0.00150
Cl9 0.00079 -0.00102 -0.00074
Cl10 -0.00822 -0.00805 -0.00019
Cl11 -0.00322 0.00073 -0.00388
Cl12 -0.00248 0.00046 -0.00120
Cr1 -0.00235 -0.00411 -0.00322
Cr2 -0.02348 0.02157 -0.01895
Cu1 0.00013 0.00022 -0.00048
Cu2 0.00090 -0.00097 -0.00040
Ga1 -0.00033 0.00004 0.00344
Ga2 -0.00034 -0.00075 0.00095

Cl6 moved by -0.00720 0.01316 0.00001
Li1 0.00048 0.00416 0.00226
Li2 -0.00481 0.00045 0.00305
Cl1 0.00419 -0.00085 -0.00252
Cl2 -0.00127 0.00313 0.00419
Cl3 -0.01083 0.01047 -0.00119
Cl4 -0.00312 0.00331 0.00046
Cl5 0.00164 0.00014 0.00170
Cl6 0.04032 -0.07239 0.02994
Cl7 0.00067 0.00196 -0.00228
Cl8 0.00120 0.00155 -0.00096
Cl9 0.00085 -0.00095 -0.00049
Cl10 0.00384 0.01024 -0.00037
Cl11 -0.00233 -0.00028 -0.00255
Cl12 -0.00244 0.00065 -0.00122
Cr1 -0.00084 -0.00115 0.00017
Cr2 -0.02902 0.04126 -0.03374
Cu1 -0.00014 0.00052 -0.00049
Cu2 0.00090 -0.00087 0.00000
Ga1 -0.00033 0.00004 0.00286
Ga2 0.00103 -0.00143 0.00120

Cl6 moved by 0.00720 -0.01316 -0.00001
Li1 -0.00211 -0.00396 -0.00152
Li2 0.00530 -0.00178 -0.00219
Cl1 -0.00507 -0.00072 0.00221
Cl2 0.00200 -0.00317 -0.00377
Cl3 0.01241 -0.01082 -0.00058
Cl4 0.00223 -0.00214 0.00023
Cl5 -0.00077 0.00213 -0.00031
Cl6 -0.03934 0.06905 -0.02785
Cl7 0.00028 -0.00104 0.00232
Cl8 0.00070 0.00179 -0.00048
Cl9 0.00078 -0.00096 -0.00049
Cl10 -0.00253 -0.01166 -0.00061
Cl11 0.00161 -0.00094 0.00362
Cl12 -0.00222 0.00016 -0.00067
Cr1 0.00017 0.00257 0.00020
Cr2 0.02748 -0.03968 0.03018
Cu1 -0.00064 -0.00022 0.00007
Cu2 0.00090 -0.00097 -0.00057
Ga1 0.00001 -0.00004 0.00215
Ga2 -0.00121 0.00237 -0.00193

Cl6 moved by -0.00293 -0.00163 0.01462
Li1 -0.00139 0.00079 0.00430
Li2 -0.00373 -0.00116 0.00707
Cl1 -0.00434 -0.00422 0.00928
Cl2 -0.00308 0.00714 0.00673
Cl3 0.00205 0.00146 -0.00807
Cl4 -0.00007 0.00115 0.00147
Cl5 0.00457 0.00116 0.00456
Cl6 -0.01103 0.02452 -0.06695
Cl7 0.00074 -0.00227 0.00440
Cl8 -0.00048 0.00177 0.00196
Cl9 0.00157 0.00004 0.00116
Cl10 -0.00022 -0.00346 -0.00522
Cl11 0.00261 -0.00214 0.00567
Cl12 -0.00190 -0.00083 0.00080
Cr1 0.00060 0.00434 0.00678
Cr2 0.01378 -0.02674 0.03552
Cu1 -0.00081 -0.00010 -0.00126
Cu2 0.00082 -0.00088 -0.00257
Ga1 -0.00006 0.00032 -0.00184
Ga2 0.00035 -0.00093 -0.00378

Cl6 moved by 0.00293 0.00163 -0.01462
Li1 -0.00028 -0.00058 -0.00354
Li2 0.00377 -0.00014 -0.00588
Cl1 0.00353 0.00285 -0.00992
Cl2 0.00374 -0.00703 -0.00624
Cl3 -0.00028 -0.00175 0.00637
Cl4 -0.00081 -0.00001 -0.00066
Cl5 -0.00380 0.00109 -0.00325
Cl6 0.01184 -0.02706 0.06722
Cl7 0.00019 0.00310 -0.00426
Cl8 0.00236 0.00157 -0.00336
Cl9 0.00007 -0.00194 -0.00212
Cl10 0.00139 0.00181 0.00421
Cl11 -0.00323 0.00089 -0.00451
Cl12 -0.00275 0.00164 -0.00268
Cr1 -0.00126 -0.00296 -0.00637
Cr2 -0.01476 0.02753 -0.03765
Cu1 0.00006 0.00041 0.00080
Cu2 0.00098 -0.00096 0.00201
Ga1 -0.00026 -0.00032 0.00680
Ga2 -0.00052 0.00184 0.00304

Cl7 moved by 0.01500 -0.00001 -0.00002
Li1 -0.00251 -0.00436 -0.00056
Li2 -0.00012 0.00225 0.00081
Cl1 -0.00092 -0.00041 0.00161
Cl2 0.01627 -0.00623 -0.00165
Cl3 0.00051 -0.00073 -0.00094
Cl4 -0.00044 0.00040 0.00130
Cl5 0.00062 0.00085 0.00166
Cl6 -0.00034 -0.00031 0.00014
Cl7 -0.12831 0.00124 -0.04351
Cl8 -0.00071 0.00163 0.00086
Cl9 0.00210 0.00123 0.00228
Cl10 0.00375 0.00023 0.00685
Cl11 0.01583 0.00423 -0.00160
Cl12 -0.00105 -0.00175 0.00211
Cr1 0.00069 0.00063 -0.00278
Cr2 -0.00016 -0.00092 -0.00300
Cu1 -0.00043 0.00020 -0.00129
Cu2 0.00078 -0.00066 -0.00126
Ga1 0.00547 -0.00032 -0.00490
Ga2 0.08896 0.00276 0.04388

Cl7 moved by -0.01500 0.00001 0.00002
Li1 0.00068 0.00441 0.00119
Li2 0.00060 -0.00338 -0.00005
Cl1 0.00016 -0.00115 -0.00207
Cl2 -0.01539 0.00585 0.00197
Cl3 0.00111 0.00050 -0.00069
Cl4 -0.00033 0.00065 -0.00040
Cl5 0.00023 0.00141 -0.00030
Cl6 -0.00036 -0.00077 -0.00048
Cl7 0.12227 -0.00048 0.04059
Cl8 0.00259 0.00171 -0.00229
Cl9 -0.00045 -0.00312 -0.00324
Cl10 -0.00261 -0.00184 -0.00795
Cl11 -0.01646 -0.00516 0.00262
Cl12 -0.00360 0.00254 -0.00398
Cr1 -0.00133 0.00082 0.00323
Cr2 0.00009 0.00040 0.00189
Cu1 -0.00033 0.00011 0.00085
Cu2 0.00102 -0.00117 0.00070
Ga1 -0.00572 0.00032 0.00993
Ga2 -0.08218 -0.00168 -0.04150

Cl7 moved by -0.00720 0.01316 0.00001
Li1 0.00042 0.00475 0.00236
Li2 -0.00142 0.00417 -0.00473
Cl1 0.00000 -0.00091 -0.00127
Cl2 -0.01277 0.01110 0.00178
Cl3 -0.00050 0.00102 0.00160
Cl4 -0.00040 0.00050 0.00011
Cl5 0.00029 0.00137 0.00030
Cl6 -0.00012 0.00099 -0.00252
Cl7 0.06096 -0.03163 0.02242
Cl8 0.00170 0.00177 -0.00144
Cl9 0.00008 -0.00206 -0.00195
Cl10 -0.00090 -0.00174 -0.00385
Cl11 -0.00391 0.00456 0.00068
Cl12 -0.00273 0.00127 -0.00203
Cr1 -0.00083 0.00119 0.00158
Cr2 0.00097 -0.00035 0.00064
Cu1 -0.00037 0.00016 0.00028
Cu2 0.00097 -0.00102 0.00012
Ga1 -0.00266 -0.00120 0.00588
Ga2 -0.03884 0.00603 -0.01997

Cl7 moved by 0.00720 -0.01316 -0.00001
Li1 -0.00227 -0.00467 -0.00178
Li2 0.00175 -0.00497 0.00507
Cl1 -0.00076 -0.00064 0.00080
Cl2 0.01380 -0.01112 -0.00144
Cl3 0.00215 -0.00127 -0.00332
Cl4 -0.00037 0.00055 0.00077
Cl5 0.00055 0.00089 0.00105
Cl6 -0.00056 -0.00204 0.00215
Cl7 -0.06079 0.03168 -0.02216
Cl8 0.00020 0.00157 0.00000
Cl9 0.00155 0.00014 0.00096
Cl10 0.00206 0.00012 0.00285
Cl11 0.00297 -0.00588 0.00037
Cl12 -0.00194 -0.00045 0.00011
Cr1 0.00020 0.00026 -0.00110
Cr2 -0.00105 -0.00019 -0.00172
Cu1 -0.00039 0.00015 -0.00071
Cu2 0.00083 -0.00081 -0.00068
Ga1 0.00229 0.00123 -0.00083
Ga2 0.03978 -0.00457 0.01962

Cl7 moved by -0.00293 -0.00163 0.01462
Li1 -0.00049 0.00139 0.00269
Li2 0.00179 -0.00541 0.00550
Cl1 -0.00092 -0.00054 0.00171
Cl2 -0.00093 -0.00085 -0.00322
Cl3 -0.00085 0.00143 0.00337
Cl4 -0.00043 0.00027 0.00140
Cl5 0.00083 0.00107 0.00185
Cl6 -0.00044 -0.00332 0.00400
Cl7 -0.01584 0.00638 -0.02962
Cl8 0.00024 0.00167 0.00069
Cl9 0.00190 0.00103 0.00174
Cl10 0.00338 -0.00023 0.00395
Cl11 -0.00308 -0.00134 -0.00265
Cl12 -0.00140 -0.00159 0.00139
Cr1 -0.00039 0.00076 -0.00295
Cr2 -0.00005 0.00002 -0.00332
Cu1 -0.00043 0.00021 -0.00174
Cu2 0.00086 -0.00086 -0.00173
Ga1 0.00481 0.00013 -0.00118
Ga2 0.01143 -0.00025 0.01812

Cl7 moved by 0.00293 0.00163 -0.01462
Li1 -0.00128 -0.00129 -0.00202
Li2 -0.00140 0.00441 -0.00480
Cl1 0.00016 -0.00101 -0.00218
Cl2 0.00158 0.00082 0.00358
Cl3 0.00254 -0.00175 -0.00513
Cl4 -0.00035 0.00079 -0.00051
Cl5 0.00001 0.00119 -0.00050
Cl6 -0.00023 0.00236 -0.00448
Cl7 0.01745 -0.00574 0.03020
Cl8 0.00168 0.00167 -0.00211
Cl9 -0.00026 -0.00292 -0.00272
Cl10 -0.00229 -0.00137 -0.00500
Cl11 0.00233 0.00010 0.00372
Cl12 -0.00326 0.00240 -0.00329
Cr1 -0.00023 0.00069 0.00341
Cr2 -0.00002 -0.00056 0.00223
Cu1 -0.00033 0.00011 0.00130
Cu2 0.00094 -0.00098 0.00117
Ga1 -0.00510 -0.00012 0.00625
Ga2 -0.01196 0.00120 -0.01911

Cl8 moved by 0.01500 -0.00001 -0.00002
Li1 -0.00092 -0.00025 0.00211
Li2 0.00014 -0.00034 0.00218
Cl1 0.00233 -0.00509 -0.00706
Cl2 0.00109 -0.00222 -0.00257
Cl3 0.00087 0.00051 -0.00213
Cl4 0.00067 0.00312 -0.00275
Cl5 0.00449 0.00089 0.00401
Cl6 -0.00065 -0.00041 -0.00170
Cl7 -0.00117 0.00041 -0.00107
Cl8 -0.11393 0.01060 0.04296
Cl9 0.02131 0.00225 0.00093
Cl10 0.00055 -0.00135 -0.00209
Cl11 0.00062 0.00156 -0.00252
Cl12 0.01397 -0.00487 -0.00199
Cr1 -0.00047 0.00181 0.00191
Cr2 -0.00041 -0.00121 0.00140
Cu1 -0.00201 0.00084 0.00489
Cu2 0.00055 -0.00837 -0.00003
Ga1 0.06748 0.00131 -0.04117
Ga2 0.00548 0.00079 0.00470

Cl8 moved by -0.01500 0.00001 0.00002
Li1 -0.00080 0.00038 -0.00144
Li2 0.00042 -0.00091 -0.00136
Cl1 -0.00304 0.00353 0.00662
Cl2 -0.00036 0.00217 0.00291
Cl3 0.00078 -0.00075 0.00046
Cl4 -0.00142 -0.00206 0.00362
Cl5 -0.00364 0.00137 -0.00262
Cl6 -0.00004 -0.00064 0.00133
Cl7 0.00213 0.00051 0.00108
Cl8 0.11085 -0.00807 -0.04133
Cl9 -0.01961 -0.00390 -0.00199
Cl10 0.00061 -0.00026 0.00111
Cl11 -0.00133 -0.00280 0.00357
Cl12 -0.01851 0.00524 0.00009
Cr1 -0.00015 -0.00037 -0.00144
Cr2 0.00034 0.00068 -0.00248
Cu1 0.00119 -0.00049 -0.00528
Cu2 0.00110 0.00736 -0.00041
Ga1 -0.06289 -0.00116 0.04304
Ga2 -0.00563 0.00015 -0.00547

Cl8 moved by -0.00720 0.01316 0.00001
Li1 -0.00094 0.00024 -0.00058
Li2 0.00041 -0.00079 -0.00051
Cl1 -0.00473 0.00485 0.00975
Cl2 0.00012 0.00094 0.00132
Cl3 0.00098 -0.00046 -0.00037
Cl4 0.00084 0.00165 -0.00117
Cl5 -0.00196 0.00070 -0.00132
Cl6 -0.00017 -0.00069 0.00062
Cl7 0.00124 0.00057 0.00053
Cl8 0.06366 -0.05655 -0.02279
Cl9 -0.00722 0.00697 -0.00125
Cl10 0.00068 -0.00033 0.00055
Cl11 -0.00097 -0.00184 0.00232
Cl12 -0.01471 0.01644 -0.00134
Cr1 -0.00077 0.00016 -0.00064
Cr2 0.00113 0.00035 -0.00163
Cu1 0.00070 -0.00234 -0.00014
Cu2 -0.01271 0.02655 0.00018
Ga1 -0.02268 0.00432 0.01953
Ga2 -0.00293 -0.00077 -0.00306

Cl8 moved by 0.00720 -0.01316 -0.00001
Li1 -0.00079 -0.00012 0.00125
Li2 0.00016 -0.00046 0.00132
Cl1 0.00393 -0.00634 -0.01002
Cl2 0.00061 -0.00098 -0.00097
Cl3 0.00067 0.00022 -0.00129
Cl4 -0.00162 -0.00057 0.00204
Cl5 0.00279 0.00157 0.00267
Cl6 -0.00052 -0.00036 -0.00099
Cl7 -0.00028 0.00035 -0.00051
Cl8 -0.06057 0.05613 0.02112
Cl9 0.00854 -0.00891 0.00024
Cl10 0.00047 -0.00127 -0.00153
Cl11 0.00026 0.00060 -0.00127
Cl12 0.01046 -0.01553 -0.00060
Cr1 0.00015 0.00130 0.00110
Cr2 -0.00121 -0.00089 0.00054
Cu1 -0.00147 0.00267 -0.00038
Cu2 0.01278 -0.02517 -0.00014
Ga1 0.02290 -0.00399 -0.01489
Ga2 0.00273 0.00172 0.00230

Cl8 moved by -0.00293 -0.00163 0.01462
Li1 -0.00084 0.00045 -0.00317
Li2 0.00041 -0.00097 -0.00311
Cl1 -0.00561 0.00714 0.01067
Cl2 -0.00100 0.00395 0.00484
Cl3 0.00037 -0.00124 0.00175
Cl4 -0.00404 -0.00580 0.00902
Cl5 0.00735 0.00044 0.00805
Cl6 0.00048 -0.00038 0.00293
Cl7 0.00234 0.00050 0.00192
Cl8 0.06138 0.00446 -0.06579
Cl9 -0.00482 -0.00273 -0.00394
Cl10 0.00028 0.00004 0.00249
Cl11 -0.00205 -0.00452 0.00561
Cl12 -0.00675 0.00049 -0.00354
Cr1 0.00026 0.00069 -0.00338
Cr2 -0.00030 0.00028 -0.00422
Cu1 0.00235 -0.00192 0.00515
Cu2 0.00073 0.00123 -0.00102
Ga1 -0.04262 -0.00250 0.04209
Ga2 -0.00794 0.00037 -0.00636

Cl8 moved by 0.00293 0.00163 -0.01462
Li1 -0.00088 -0.00034 0.00385
Li2 0.00016 -0.00027 0.00394
Cl1 0.00474 -0.00849 -0.01092
Cl2 0.00175 -0.00406 -0.00455
Cl3 0.00128 0.00099 -0.00342
Cl4 0.00314 0.00663 -0.00789
Cl5 -0.00636 0.00181 -0.00657
Cl6 -0.00117 -0.00067 -0.00330
Cl7 -0.00138 0.00042 -0.00192
Cl8 -0.06239 -0.00092 0.06348
Cl9 0.00650 0.00081 0.00299
Cl10 0.00087 -0.00164 -0.00348
Cl11 0.00135 0.00334 -0.00461
Cl12 0.00209 0.00023 0.00169
Cr1 -0.00087 0.00074 0.00386
Cr2 0.00021 -0.00080 0.00314
Cu1 -0.00297 0.00227 -0.00429
Cu2 0.00109 -0.00312 0.00046
Ga1 0.04489 0.00248 -0.03796
Ga2 0.00791 0.00055 0.00551

Cl9 moved by 0.01500 -0.00001 -0.00002
Li1 -0.00070 0.00002 -0.00052
Li2 0.00013 -0.00067 -0.00042
Cl1 0.00354 -0.00040 0.00657
Cl2 -0.00037 0.00154 0.00222
Cl3 0.00091 -0.00036 -0.00012
Cl4 -0.00050 -0.00001 -0.00002
Cl5 0.00029 0.00156 0.00026
Cl6 -0.00032 -0.00047 0.00059
Cl7 0.00175 0.00033 0.00135
Cl8 0.02133 0.00368 -0.00214
Cl9 -0.10809 -0.03754 -0.03806
Cl10 0.00052 -0.00063 0.00023
Cl11 -0.00079 -0.00149 0.00111
Cl12 0.01010 0.00002 -0.00042
Cr1 -0.00034 0.00014 -0.00082
Cr2 0.00027 -0.00016 -0.00183
Cu1 -0.00089 0.00029 0.00038
Cu2 0.05235 0.00168 0.01269
Ga1 0.02064 0.02852 0.02300
Ga2 0.00016 0.00394 -0.00405

Cl9 moved by -0.01500 0.00001 0.00002
Li1 -0.00103 0.00010 0.00120
Li2 0.00043 -0.00057 0.00124
Cl1 -0.00423 -0.00114 -0.00689
Cl2 0.00112 -0.00160 -0.00189
Cl3 0.00074 0.00012 -0.00154
Cl4 -0.00026 0.00105 0.00091
Cl5 0.00056 0.00071 0.00110
Cl6 -0.00037 -0.00058 -0.00097
Cl7 -0.00080 0.00060 -0.00133
Cl8 -0.01958 -0.00074 0.00078
Cl9 0.10473 0.03645 0.03567
Cl10 0.00063 -0.00097 -0.00122
Cl11 0.00007 0.00025 -0.00005
Cl12 -0.01472 0.00109 -0.00145
Cr1 -0.00027 0.00131 0.00128
Cr2 -0.00036 -0.00037 0.00074
Cu1 0.00014 0.00002 -0.00084
Cu2 -0.04551 -0.00325 -0.01159
Ga1 -0.02101 -0.02947 -0.01843
Ga2 -0.00029 -0.00302 0.00329

Cl9 moved by -0.00720 0.01316 0.00001
Li1 -0.00081 -0.00010 -0.00021
Li2 0.00016 -0.00054 -0.00017
Cl1 -0.00121 -0.00121 -0.00173
Cl2 -0.00017 0.00081 0.00128
Cl3 0.00074 -0.00029 -0.00042
Cl4 -0.00107 0.00157 0.00262
Cl5 0.00058 0.00168 -0.00038
Cl6 -0.00030 -0.00052 0.00035
Cl7 0.00178 0.00047 0.00152
Cl8 -0.00611 0.01007 0.00000
Cl9 0.01983 -0.07946 -0.01591
Cl10 0.00064 -0.00069 -0.00001
Cl11 -0.00085 -0.00135 0.00089
Cl12 -0.00647 0.01857 -0.00261
Cr1 0.00019 0.00069 -0.00041
Cr2 -0.00004 -0.00004 -0.00144
Cu1 -0.00058 -0.00001 0.00018
Cu2 -0.02919 -0.00420 -0.00734
Ga1 0.02069 0.05229 0.02713
Ga2 0.00216 0.00221 -0.00335

Cl9 moved by 0.00720 -0.01316 -0.00001
Li1 -0.00091 0.00022 0.00087
Li2 0.00040 -0.00071 0.00097
Cl1 0.00043 -0.00033 0.00126
Cl2 0.00089 -0.00084 -0.00092
Cl3 0.00091 0.00004 -0.00123
Cl4 0.00029 -0.00050 -0.00167
Cl5 0.00026 0.00057 0.00175
Cl6 -0.00039 -0.00053 -0.00071
Cl7 -0.00081 0.00045 -0.00149
Cl8 0.00814 -0.00664 -0.00140
Cl9 -0.01726 0.07838 0.01538
Cl10 0.00052 -0.00091 -0.00096
Cl11 0.00013 0.00009 0.00018
Cl12 0.00150 -0.01796 0.00073
Cr1 -0.00079 0.00076 0.00086
Cr2 -0.00004 -0.00048 0.00034
Cu1 -0.00018 0.00031 -0.00062
Cu2 0.03171 0.00284 0.00704
Ga1 -0.02245 -0.05354 -0.02294
Ga2 -0.00235 -0.00124 0.00257

Cl9 moved by -0.00293 -0.00163 0.01462
Li1 -0.00079 0.00005 -0.00136
Li2 0.00022 -0.00057 -0.00131
Cl1 0.00163 -0.00052 0.00487
Cl2 -0.00079 0.00181 0.00239
Cl3 0.00076 -0.00050 0.00029
Cl4 -0.00105 0.00214 0.00335
Cl5 0.00049 -0.00112 0.00412
Cl6 -0.00011 -0.00041 0.00126
Cl7 0.00269 0.00035 0.00224
Cl8 -0.00198 0.00004 -0.00362
Cl9 -0.01013 -0.01898 -0.02334
Cl10 0.00040 -0.00061 0.00106
Cl11 -0.00052 -0.00088 0.00158
Cl12 -0.00346 -0.00277 -0.00336
Cr1 -0.00073 0.00099 -0.00163
Cr2 0.00010 -0.00035 -0.00267
Cu1 -0.00019 0.00039 -0.00026
Cu2 0.00333 -0.00024 -0.00182
Ga1 0.00789 0.01738 0.02079
Ga2 0.00223 0.00378 -0.00256

Cl9 moved by 0.00293 0.00163 -0.01462
Li1 -0.00093 0.00008 0.00202
Li2 0.00035 -0.00068 0.00211
Cl1 -0.00236 -0.00103 -0.00529
Cl2 0.00152 -0.00185 -0.00203
Cl3 0.00089 0.00026 -0.00195
Cl4 0.00025 -0.00101 -0.00236
Cl5 0.00035 0.00329 -0.00264
Cl6 -0.00058 -0.00064 -0.00161
Cl7 -0.00173 0.00057 -0.00221
Cl8 0.00384 0.00335 0.00217
Cl9 0.01220 0.01663 0.02192
Cl10 0.00076 -0.00099 -0.00203
Cl11 -0.00021 -0.00039 -0.00054
Cl12 -0.00119 0.00365 0.00143
Cr1 0.00010 0.00047 0.00208
Cr2 -0.00018 -0.00018 0.00157
Cu1 -0.00057 -0.00007 -0.00016
Cu2 -0.00196 -0.00155 0.00114
Ga1 -0.00815 -0.01706 -0.01537
Ga2 -0.00242 -0.00285 0.00176

Cl10 moved by 0.01500 -0.00001 -0.00002
Li1 0.00228 -0.00422 0.00313
Li2 0.00340 0.00223 0.00205
Cl1 -0.00412 -0.00106 0.00127
Cl2 0.00166 0.00120 -0.00231
Cl3 0.01861 -0.00573 -0.00310
Cl4 0.00130 0.00086 0.00109
Cl5 -0.00251 0.00458 -0.00224
Cl6 0.00842 0.00797 0.00166
Cl7 0.00365 0.00052 0.00358
Cl8 0.00092 0.00178 -0.00102
Cl9 0.00076 -0.00092 -0.00068
Cl10 -0.07903 0.00159 0.02887
Cl11 0.00080 -0.00216 -0.00219
Cl12 -0.00232 0.00025 -0.00095
Cr1 0.04925 -0.00457 -0.03158
Cr2 -0.00168 -0.00244 -0.00083
Cu1 -0.00011 0.00041 -0.00041
Cu2 0.00092 -0.00100 -0.00021
Ga1 -0.00007 0.00008 0.00290
Ga2 -0.00216 0.00060 0.00098

Cl10 moved by -0.01500 0.00001 0.00002
Li1 -0.00402 0.00424 -0.00240
Li2 -0.00282 -0.00334 -0.00116
Cl1 0.00346 -0.00043 -0.00170
Cl2 -0.00092 -0.00126 0.00267
Cl3 -0.01704 0.00532 0.00143
Cl4 -0.00189 0.00012 -0.00040
Cl5 0.00337 -0.00234 0.00371
Cl6 -0.00907 -0.00885 -0.00208
Cl7 -0.00269 0.00041 -0.00351
Cl8 0.00098 0.00156 -0.00042
Cl9 0.00088 -0.00099 -0.00029
Cl10 0.07736 -0.00289 -0.02752
Cl11 -0.00150 0.00092 0.00325
Cl12 -0.00234 0.00056 -0.00094
Cr1 -0.04732 0.00577 0.02969
Cr2 0.00158 0.00187 -0.00035
Cu1 -0.00066 -0.00011 -0.00001
Cu2 0.00088 -0.00083 -0.00035
Ga1 -0.00025 -0.00008 0.00210
Ga2 0.00200 0.00033 -0.00171

Cl10 moved by -0.00720 0.01316 0.00001
Li1 -0.00493 0.00823 -0.00467
Li2 -0.00002 -0.00039 0.00130
Cl1 -0.00156 0.00153 0.00448
Cl2 0.00064 0.00016 0.00005
Cl3 -0.00904 0.00903 -0.00100
Cl4 -0.00100 -0.00119 0.00013
Cl5 0.00419 0.00093 -0.00208
Cl6 0.00164 0.00968 -0.00060
Cl7 -0.00016 0.00000 -0.00106
Cl8 0.00048 0.00183 0.00011
Cl9 0.00100 -0.00077 -0.00017
Cl10 0.03961 -0.04527 -0.01826
Cl11 -0.00290 0.00117 0.00494
Cl12 -0.00222 0.00010 -0.00060
Cr1 -0.02973 0.01077 0.01663
Cr2 0.00257 0.00398 0.00191
Cu1 -0.00019 -0.00028 0.00007
Cu2 0.00089 -0.00090 -0.00107
Ga1 -0.00004 -0.00001 0.00166
Ga2 0.00076 0.00137 -0.00178

Cl10 moved by 0.00720 -0.01316 -0.00001
Li1 0.00344 -0.00866 0.00590
Li2 0.00064 -0.00082 -0.00043
Cl1 0.00081 -0.00307 -0.00496
Cl2 0.00011 -0.00020 0.00027
Cl3 0.01099 -0.00917 -0.00078
Cl4 0.00028 0.00226 0.00072
Cl5 -0.00332 0.00129 0.00344
Cl6 -0.00249 -0.01099 0.00021
Cl7 0.00108 0.00092 0.00106
Cl8 0.00141 0.00151 -0.00154
Cl9 0.00064 -0.00113 -0.00080
Cl10 -0.03934 0.04414 0.01728
Cl11 0.00214 -0.00239 -0.00376
Cl12 -0.00243 0.00071 -0.00130
Cr1 0.02967 -0.00912 -0.01660
Cr2 -0.00279 -0.00458 -0.00304
Cu1 -0.00057 0.00059 -0.00050
Cu2 0.00091 -0.00094 0.00050
Ga1 -0.00028 0.00000 0.00332
Ga2 -0.00091 -0.00041 0.00102

Cl10 moved by -0.00293 -0.00163 0.01462
Li1 -0.00014 -0.00234 0.00655
Li2 0.00059 -0.00128 0.00422
Cl1 -0.00228 0.00338 0.00616
Cl2 -0.00265 -0.00158 0.00537
Cl3 -0.00019 0.00311 -0.00808
Cl4 0.00043 0.00100 0.00033
Cl5 -0.00127 -0.00517 0.00887
Cl6 -0.00317 -0.00401 -0.00541
Cl7 0.00702 0.00073 0.00522
Cl8 -0.00055 0.00192 0.00197
Cl9 0.00153 -0.00006 0.00131
Cl10 0.04156 -0.00037 -0.07014
Cl11 -0.00348 0.00155 0.00640
Cl12 -0.00176 -0.00063 0.00081
Cr1 -0.03880 0.00183 0.04003
Cr2 0.00323 0.00307 0.00594
Cu1 -0.00033 -0.00067 -0.00108
Cu2 0.00087 -0.00080 -0.00229
Ga1 0.00048 -0.00006 -0.00210
Ga2 -0.00109 0.00034 -0.00409

Cl10 moved by 0.00293 0.00163 -0.01462
Li1 -0.00143 0.00215 -0.00563
Li2 0.00003 0.00012 -0.00331
Cl1 0.00160 -0.00494 -0.00664
Cl2 0.00330 0.00144 -0.00487
Cl3 0.00176 -0.00333 0.00644
Cl4 -0.00100 -0.00001 0.00046
Cl5 0.00229 0.00752 -0.00770
Cl6 0.00241 0.00291 0.00500
Cl7 -0.00595 0.00020 -0.00512
Cl8 0.00244 0.00141 -0.00339
Cl9 0.00012 -0.00183 -0.00228
Cl10 -0.04326 -0.00088 0.07062
Cl11 0.00268 -0.00269 -0.00519
Cl12 -0.00289 0.00143 -0.00269
Cr1 0.04068 -0.00048 -0.04131
Cr2 -0.00340 -0.00364 -0.00711
Cu1 -0.00044 0.00099 0.00061
Cu2 0.00093 -0.00104 0.00172
Ga1 -0.00079 0.00006 0.00707
Ga2 0.00091 0.00058 0.00334

Cl11 moved by 0.01500 -0.00001 -0.00002
Li1 0.00430 -0.00546 0.00357
Li2 0.00548 -0.00166 -0.00413
Cl1 -0.00020 -0.00110 -0.00120
Cl2 0.00676 -0.00021 0.00071
Cl3 0.00161 0.00169 -0.00378
Cl4 -0.00023 0.00072 -0.00013
Cl5 0.00033 0.00123 0.00020
Cl6 0.00252 -0.00118 0.00327
Cl7 0.01659 0.00524 0.00104
Cl8 0.00193 0.00150 -0.00230
Cl9 0.00038 -0.00175 -0.00082
Cl10 0.00172 -0.00305 -0.00369
Cl11 -0.06074 -0.02873 0.02386
Cl12 -0.00319 0.00153 -0.00271
Cr1 -0.00058 -0.00006 0.00164
Cr2 -0.00063 0.00079 0.00069
Cu1 -0.00040 0.00015 0.00052
Cu2 0.00078 -0.00103 0.00024
Ga1 0.00046 0.00365 0.00557
Ga2 0.02306 0.02771 -0.02252

Cl11 moved by -0.01500 0.00001 0.00002
Li1 -0.00600 0.00578 -0.00302
Li2 -0.00433 0.00039 0.00450
Cl1 -0.00055 -0.00045 0.00072
Cl2 -0.00603 0.00042 -0.00035
Cl3 0.00003 -0.00191 0.00208
Cl4 -0.00054 0.00034 0.00101
Cl5 0.00051 0.00102 0.00115
Cl6 -0.00324 0.00015 -0.00372
Cl7 -0.01570 -0.00458 -0.00099
Cl8 -0.00001 0.00184 0.00084
Cl9 0.00124 -0.00016 -0.00016
Cl10 -0.00058 0.00144 0.00269
Cl11 0.05963 0.02854 -0.02271
Cl12 -0.00147 -0.00071 0.00080
Cr1 -0.00004 0.00150 -0.00116
Cr2 0.00054 -0.00132 -0.00177
Cu1 -0.00036 0.00017 -0.00094
Cu2 0.00101 -0.00080 -0.00080
Ga1 -0.00072 -0.00362 -0.00053
Ga2 -0.02341 -0.02806 0.02235

Cl11 moved by -0.00720 0.01316 0.00001
Li1 -0.00426 0.00424 -0.00418
Li2 -0.00708 0.00134 0.00370
Cl1 -0.00012 -0.00092 -0.00107
Cl2 -0.00308 0.01603 0.00140
Cl3 0.00203 0.00150 -0.00388
Cl4 -0.00023 0.00080 -0.00025
Cl5 0.00013 0.00101 0.00007
Cl6 -0.00293 -0.00054 -0.00351
Cl7 -0.00304 0.00564 0.00055
Cl8 0.00240 0.00157 -0.00315
Cl9 0.00026 -0.00170 -0.00083
Cl10 -0.00131 0.00132 0.00275
Cl11 0.00400 -0.06857 0.02516
Cl12 -0.00314 0.00120 -0.00224
Cr1 0.00081 0.00086 0.00155
Cr2 -0.00069 -0.00094 0.00090
Cu1 -0.00040 0.00014 0.00062
Cu2 0.00075 -0.00094 0.00034
Ga1 0.00317 0.00237 0.00550
Ga2 0.01271 0.03557 -0.02343

Cl11 moved by 0.00720 -0.01316 -0.00001
Li1 0.00223 -0.00361 0.00440
Li2 0.00781 -0.00246 -0.00301
Cl1 -0.00064 -0.00063 0.00060
Cl2 0.00362 -0.01626 -0.00102
Cl3 -0.00036 -0.00174 0.00218
Cl4 -0.00054 0.00026 0.00113
Cl5 0.00071 0.00124 0.00128
Cl6 0.00223 -0.00053 0.00313
Cl7 0.00422 -0.00460 -0.00051
Cl8 -0.00049 0.00176 0.00169
Cl9 0.00137 -0.00020 -0.00015
Cl10 0.00249 -0.00293 -0.00382
Cl11 -0.00357 0.06756 -0.02405
Cl12 -0.00153 -0.00038 0.00032
Cr1 -0.00143 0.00058 -0.00108
Cr2 0.00060 0.00041 -0.00199
Cu1 -0.00036 0.00017 -0.00105
Cu2 0.00105 -0.00089 -0.00089
Ga1 -0.00349 -0.00231 -0.00045
Ga2 -0.01396 -0.03548 0.02329

Cl11 moved by -0.00293 -0.00163 0.01462
Li1 -0.00014 -0.00144 0.00339
Li2 -0.00276 -0.00033 0.00439
Cl1 -0.00127 -0.00001 0.00263
Cl2 -0.00062 -0.00404 -0.00390
Cl3 -0.00093 -0.00341 0.00440
Cl4 -0.00077 -0.00003 0.00198
Cl5 0.00111 0.00086 0.00239
Cl6 0.00356 -0.00140 0.00515
Cl7 -0.00525 -0.00238 -0.00403
Cl8 -0.00246 0.00210 0.00456
Cl9 0.00156 0.00004 0.00090
Cl10 -0.00209 0.00284 0.00550
Cl11 0.03758 0.05592 -0.05418
Cl12 -0.00005 -0.00236 0.00294
Cr1 -0.00024 0.00116 -0.00372
Cr2 0.00059 -0.00005 -0.00448
Cu1 -0.00039 0.00015 -0.00251
Cu2 0.00102 -0.00075 -0.00227
Ga1 -0.00435 -0.00725 -0.00284
Ga2 -0.02415 -0.03967 0.03970

Cl11 moved by 0.00293 0.00163 -0.01462
Li1 -0.00167 0.00176 -0.00284
Li2 0.00374 -0.00091 -0.00378
Cl1 0.00051 -0.00154 -0.00310
Cl2 0.00138 0.00403 0.00423
Cl3 0.00263 0.00327 -0.00620
Cl4 -0.00001 0.00109 -0.00110
Cl5 -0.00027 0.00140 -0.00103
Cl6 -0.00434 0.00035 -0.00558
Cl7 0.00620 0.00331 0.00403
Cl8 0.00432 0.00125 -0.00596
Cl9 0.00007 -0.00195 -0.00186
Cl10 0.00331 -0.00454 -0.00660
Cl11 -0.03746 -0.05510 0.05509
Cl12 -0.00458 0.00313 -0.00480
Cr1 -0.00037 0.00027 0.00418
Cr2 -0.00068 -0.00048 0.00339
Cu1 -0.00038 0.00017 0.00207
Cu2 0.00078 -0.00109 0.00172
Ga1 0.00398 0.00712 0.00797
Ga2 0.02281 0.03843 -0.03982

Cl12 moved by 0.01500 -0.00001 -0.00002
Li1 -0.00106 0.00015 -0.00026
Li2 0.00047 -0.00054 -0.00022
Cl1 -0.00008 0.00074 -0.00262
Cl2 -0.00002 0.00085 0.00052
Cl3 0.00067 -0.00032 -0.00030
Cl4 0.00061 0.00010 0.00208
Cl5 0.00018 0.00062 -0.00014
Cl6 -0.00019 -0.00056 0.00028
Cl7 0.00176 0.00071 0.00125
Cl8 0.01711 -0.00361 -0.00258
Cl9 0.01326 0.00117 0.00108
Cl10 0.00059 -0.00067 0.00010
Cl11 -0.00121 -0.00201 0.00253
Cl12 -0.08816 0.02264 -0.01948
Cr1 -0.00019 0.00072 -0.00080
Cr2 -0.00021 0.00013 -0.00134
Cu1 -0.00076 0.00012 0.00001
Cu2 0.01971 0.02827 -0.00811
Ga1 0.03720 -0.04533 0.03094
Ga2 0.00032 -0.00318 -0.00293

Cl12 moved by -0.01500 0.00001 0.00002
Li1 -0.00066 -0.00003 0.00092
Li2 0.00009 -0.00070 0.00103
Cl1 -0.00065 -0.00229 0.00215
Cl2 0.00075 -0.00089 -0.00016
Cl3 0.00098 0.00007 -0.00135
Cl4 -0.00136 0.00094 -0.00114
Cl5 0.00068 0.00163 0.00149
Cl6 -0.00050 -0.00049 -0.00064
Cl7 -0.00079 0.00021 -0.00122
Cl8 -0.01537 0.00732 0.00121
Cl9 -0.01156 -0.00332 -0.00207
Cl10 0.00057 -0.00093 -0.00108
Cl11 0.00050 0.00076 -0.00146
Cl12 0.08418 -0.02220 0.01794
Cr1 -0.00042 0.00074 0.00126
Cr2 0.00012 -0.00065 0.00024
Cu1 0.00000 0.00019 -0.00046
Cu2 -0.01832 -0.03157 0.00798
Ga1 -0.03779 0.04705 -0.02677
Ga2 -0.00045 0.00411 0.00215

Cl12 moved by -0.00720 0.01316 0.00001
Li1 -0.00049 0.00006 0.00172
Li2 -0.00001 -0.00085 0.00182
Cl1 0.00214 0.00105 -0.00564
Cl2 0.00119 -0.00161 -0.00051
Cl3 0.00095 0.00026 -0.00175
Cl4 -0.00112 0.00076 -0.00085
Cl5 0.00007 0.00243 0.00356
Cl6 -0.00047 -0.00029 -0.00150
Cl7 -0.00202 0.00017 -0.00279
Cl8 -0.01141 0.01781 0.00095
Cl9 -0.00541 0.01614 -0.00219
Cl10 0.00044 -0.00124 -0.00178
Cl11 0.00104 0.00137 -0.00256
Cl12 0.06105 -0.13008 0.05349
Cr1 -0.00050 0.00112 0.00222
Cr2 -0.00098 -0.00044 0.00101
Cu1 0.00030 -0.00020 -0.00082
Cu2 0.01183 0.00780 -0.00148
Ga1 -0.05371 0.07974 -0.04834
Ga2 -0.00292 0.00600 0.00544

Cl12 moved by 0.00720 -0.01316 -0.00001
Li1 -0.00124 0.00006 -0.00105
Li2 0.00058 -0.00039 -0.00100
Cl1 -0.00292 -0.00257 0.00520
Cl2 -0.00046 0.00157 0.00087
Cl3 0.00070 -0.00050 0.00009
Cl4 0.00035 0.00031 0.00176
Cl5 0.00078 -0.00017 -0.00216
Cl6 -0.00022 -0.00076 0.00113
Cl7 0.00296 0.00075 0.00279
Cl8 0.01304 -0.01455 -0.00236
Cl9 0.00743 -0.01773 0.00125
Cl10 0.00072 -0.00036 0.00079
Cl11 -0.00174 -0.00261 0.00361
Cl12 -0.06111 0.12536 -0.05209
Cr1 -0.00012 0.00033 -0.00175
Cr2 0.00090 -0.00008 -0.00210
Cu1 -0.00107 0.00052 0.00035
Cu2 -0.01083 -0.01024 0.00114
Ga1 0.04953 -0.07393 0.04978
Ga2 0.00271 -0.00502 -0.00623

Cl12 moved by -0.00293 -0.00163 0.01462
Li1 -0.00108 0.00000 -0.00177
Li2 0.00052 -0.00051 -0.00168
Cl1 -0.00301 -0.00414 0.00877
Cl2 0.00009 0.00062 0.00139
Cl3 0.00052 -0.00048 0.00063
Cl4 0.00073 0.00027 0.00212
Cl5 -0.00050 0.00388 0.00614
Cl6 -0.00011 -0.00071 0.00164
Cl7 0.00342 0.00087 0.00302
Cl8 -0.00266 0.00006 -0.00337
Cl9 -0.00104 -0.00521 -0.00314
Cl10 0.00059 -0.00039 0.00131
Cl11 -0.00202 -0.00287 0.00367
Cl12 -0.00578 0.05923 -0.04326
Cr1 -0.00062 0.00091 -0.00228
Cr2 0.00079 -0.00086 -0.00272
Cu1 -0.00024 0.00053 -0.00008
Cu2 -0.01198 -0.01657 0.00174
Ga1 0.01924 -0.03023 0.03174
Ga2 0.00312 -0.00443 -0.00386

Cl12 moved by 0.00293 0.00163 -0.01462
Li1 -0.00065 0.00012 0.00243
Li2 0.00005 -0.00073 0.00249
Cl1 0.00221 0.00250 -0.00906
Cl2 0.00063 -0.00065 -0.00107
Cl3 0.00113 0.00024 -0.00229
Cl4 -0.00146 0.00078 -0.00118
Cl5 0.00131 -0.00151 -0.00462
Cl6 -0.00058 -0.00034 -0.00200
Cl7 -0.00249 0.00005 -0.00302
Cl8 0.00461 0.00323 0.00192
Cl9 0.00270 0.00330 0.00218
Cl10 0.00057 -0.00121 -0.00229
Cl11 0.00131 0.00163 -0.00261
Cl12 0.00200 -0.05833 0.04101
Cr1 0.00000 0.00054 0.00274
Cr2 -0.00086 0.00032 0.00163
Cu1 -0.00052 -0.00021 -0.00034
Cu2 0.01336 0.01406 -0.00243
Ga1 -0.01997 0.03077 -0.02653
Ga2 -0.00335 0.00541 0.00303

Cr1 moved by 0.01500 -0.00001 -0.00002
Li1 -0.00289 0.00410 -0.00055
Li2 -0.00092 -0.00486 0.00011
Cl1 0.00272 0.00205 0.00249
Cl2 -0.00027 -0.00086 0.00044
Cl3 0.01580 -0.01496 0.00996
Cl4 0.03787 -0.00530 -0.03022
Cl5 0.01784 -0.01372 0.01350
Cl6 0.00171 0.00006 0.00125
Cl7 0.00149 0.00043 0.00013
Cl8 0.00078 0.00106 -0.00024
Cl9 0.00078 -0.00041 -0.00085
Cl10 0.04756 -0.00810 -0.03125
Cl11 -0.00063 0.00050 0.00067
Cl12 -0.00221 0.00025 -0.00125
Cr1 -0.13432 0.04003 0.03183
Cr2 0.01119 -0.00384 0.00035
Cu1 0.00257 0.00409 0.00011
Cu2 0.00075 -0.00079 0.00116
Ga1 0.00033 -0.00011 0.00299
Ga2 -0.00020 0.00038 -0.00063

Cr1 moved by -0.01500 0.00001 0.00002
Li1 0.00117 -0.00399 0.00121
Li2 0.00149 0.00365 0.00068
Cl1 -0.00348 -0.00374 -0.00304
Cl2 0.00101 0.00083 -0.00009
Cl3 -0.01393 0.01407 -0.01122
Cl4 -0.03619 0.00587 0.02899
Cl5 -0.01706 0.01651 -0.01246
Cl6 -0.00239 -0.00103 -0.00158
Cl7 -0.00054 0.00049 -0.00011
Cl8 0.00111 0.00228 -0.00120
Cl9 0.00085 -0.00149 -0.00012
Cl10 -0.04900 0.00681 0.03272
Cl11 -0.00009 -0.00175 0.00039
Cl12 -0.00244 0.00056 -0.00064
Cr1 0.13368 -0.03811 -0.03166
Cr2 -0.01128 0.00319 -0.00146
Cu1 -0.00335 -0.00377 -0.00058
Cu2 0.00105 -0.00105 -0.00172
Ga1 -0.00065 0.00011 0.00200
Ga2 0.00003 0.00055 -0.00012

Cr1 moved by -0.00720 0.01316 0.00001
Li1 0.00330 -0.00046 0.00030
Li2 -0.00187 0.00358 0.00130
Cl1 -0.00035 0.00152 0.00347
Cl2 0.00161 0.00017 0.00000
Cl3 -0.01592 0.02985 -0.02752
Cl4 -0.02232 0.01047 0.01443
Cl5 -0.02301 0.03771 -0.03342
Cl6 0.00291 -0.00031 0.00334
Cl7 -0.00009 0.00090 0.00002
Cl8 0.00198 0.00191 -0.00078
Cl9 0.00032 -0.00153 -0.00021
Cl10 -0.02746 0.01011 0.01605
Cl11 -0.00091 -0.00139 0.00071
Cl12 -0.00239 0.00087 -0.00059
Cr1 0.09806 -0.10251 0.02226
Cr2 -0.00850 0.01026 -0.00022
Cu1 -0.00571 -0.00091 -0.00099
Cu2 0.00086 -0.00097 0.00114
Ga1 -0.00055 -0.00001 0.00118
Ga2 0.00001 0.00072 -0.00045

Cr1 moved by 0.00720 -0.01316 -0.00001
Li1 -0.00503 0.00059 0.00037
Li2 0.00242 -0.00482 -0.00050
Cl1 -0.00045 -0.00308 -0.00401
Cl2 -0.00088 -0.00021 0.00035
Cl3 0.01907 -0.03221 0.02801
Cl4 0.02240 -0.00940 -0.01407
Cl5 0.02247 -0.03334 0.03247
Cl6 -0.00348 -0.00064 -0.00363
Cl7 0.00105 0.00002 0.00000
Cl8 -0.00009 0.00142 -0.00065
Cl9 0.00132 -0.00037 -0.00076
Cl10 0.02794 -0.01196 -0.01656
Cl11 0.00019 0.00015 0.00036
Cl12 -0.00226 -0.00005 -0.00130
Cr1 -0.09913 0.10405 -0.02154
Cr2 0.00852 -0.01072 -0.00086
Cu1 0.00495 0.00123 0.00053
Cu2 0.00093 -0.00087 -0.00169
Ga1 0.00023 0.00001 0.00380
Ga2 -0.00018 0.00021 -0.00030

Cr1 moved by -0.00293 -0.00163 0.01462
Li1 -0.00137 -0.00265 0.00657
Li2 0.00069 0.00127 0.00634
Cl1 0.00147 0.00433 0.00506
Cl2 0.00152 -0.00204 -0.00319
Cl3 0.00762 -0.02460 0.03174
Cl4 -0.03341 0.00073 0.04033
Cl5 0.01162 -0.02609 0.03644
Cl6 0.00210 0.00116 0.00646
Cl7 -0.00265 0.00030 -0.00381
Cl8 0.00248 0.00172 -0.00413
Cl9 -0.00014 -0.00228 -0.00263
Cl10 -0.03941 0.00190 0.04141
Cl11 0.00113 0.00139 -0.00295
Cl12 -0.00335 0.00204 -0.00343
Cr1 0.05262 0.04474 -0.14461
Cr2 -0.00223 -0.00008 -0.02806
Cu1 -0.00002 -0.00118 0.00124
Cu2 0.00118 -0.00094 0.00203
Ga1 -0.00037 -0.00025 0.00886
Ga2 0.00050 0.00053 0.00633

Cr1 moved by 0.00293 0.00163 -0.01462
Li1 -0.00039 0.00272 -0.00586
Li2 -0.00015 -0.00246 -0.00553
Cl1 -0.00227 -0.00597 -0.00550
Cl2 -0.00079 0.00200 0.00355
Cl3 -0.00527 0.02317 -0.03272
Cl4 0.03498 0.00014 -0.04084
Cl5 -0.01158 0.02982 -0.03599
Cl6 -0.00276 -0.00215 -0.00684
Cl7 0.00359 0.00062 0.00381
Cl8 -0.00059 0.00162 0.00269
Cl9 0.00177 0.00038 0.00165
Cl10 0.03792 -0.00342 -0.04069
Cl11 -0.00186 -0.00264 0.00402
Cl12 -0.00129 -0.00123 0.00155
Cr1 -0.05272 -0.04340 0.14492
Cr2 0.00212 -0.00047 0.02699
Cu1 -0.00073 0.00148 -0.00168
Cu2 0.00061 -0.00090 -0.00258
Ga1 0.00005 0.00027 -0.00387
Ga2 -0.00065 0.00039 -0.00708

Cr2 moved by 0.01500 -0.00001 -0.00002
Li1 0.00402 0.00035 0.00076
Li2 -0.00232 0.00283 -0.00004
Cl1 0.03229 -0.00285 -0.02245
Cl2 0.00101 -0.00017 0.00045
Cl3 0.03053 -0.00216 -0.02304
Cl4 0.02049 -0.01587 0.01628
Cl5 0.00230 0.00437 0.00630
Cl6 0.02311 -0.02025 0.01721
Cl7 0.00036 0.00155 0.00010
Cl8 0.00057 0.00280 -0.00093
Cl9 0.00114 -0.00077 -0.00026
Cl10 -0.00102 0.00145 0.00288
Cl11 -0.00094 -0.00168 0.00096
Cl12 -0.00249 -0.00076 -0.00026
Cr1 0.01093 -0.00276 -0.00012
Cr2 -0.12200 0.03874 0.00475
Cu1 0.00152 -0.00439 -0.00011
Cu2 0.00088 -0.00120 -0.00419
Ga1 -0.00057 0.00014 0.00260
Ga2 0.00016 0.00064 -0.00092

Cr2 moved by -0.01500 0.00001 0.00002
Li1 -0.00576 -0.00023 -0.00010
Li2 0.00290 -0.00408 0.00085
Cl1 -0.03117 0.00105 0.02025
Cl2 -0.00029 0.00014 -0.00010
Cl3 -0.03111 0.00225 0.02323
Cl4 -0.02160 0.01770 -0.01594
Cl5 -0.00144 -0.00223 -0.00506
Cl6 -0.02366 0.01850 -0.01703
Cl7 0.00060 -0.00063 -0.00007
Cl8 0.00132 0.00053 -0.00051
Cl9 0.00050 -0.00112 -0.00071
Cl10 0.00223 -0.00287 -0.00374
Cl11 0.00023 0.00043 0.00012
Cl12 -0.00217 0.00156 -0.00163
Cr1 -0.01155 0.00435 0.00058
Cr2 0.12238 -0.03961 -0.00597
Cu1 -0.00228 0.00471 -0.00034
Cu2 0.00092 -0.00063 0.00361
Ga1 0.00025 -0.00015 0.00239
Ga2 -0.00033 0.00030 0.00017

Cr2 moved by -0.00720 0.01316 0.00001
Li1 -0.00424 -0.00315 0.00028
Li2 0.00480 -0.00052 -0.00036
Cl1 -0.01855 0.00501 0.00822
Cl2 -0.00019 0.00088 0.00022
Cl3 -0.01672 0.00575 0.00735
Cl4 -0.02569 0.03573 -0.03306
Cl5 0.00282 0.00720 0.00694
Cl6 -0.02971 0.03784 -0.03200
Cl7 -0.00004 -0.00046 0.00007
Cl8 0.00030 0.00128 -0.00028
Cl9 0.00076 -0.00077 -0.00062
Cl10 -0.00051 0.00143 0.00093
Cl11 0.00085 -0.00029 0.00070
Cl12 -0.00191 0.00097 -0.00174
Cr1 -0.00883 0.01120 0.00094
Cr2 0.09328 -0.10572 0.03870
Cu1 0.00238 0.00413 -0.00050
Cu2 0.00093 -0.00081 0.00185
Ga1 0.00038 -0.00011 0.00284
Ga2 -0.00012 0.00036 -0.00050

Cr2 moved by 0.00720 -0.01316 -0.00001
Li1 0.00254 0.00329 0.00036
Li2 -0.00425 -0.00072 0.00117
Cl1 0.01828 -0.00639 -0.00899
Cl2 0.00092 -0.00093 0.00013
Cl3 0.01770 -0.00605 -0.00864
Cl4 0.02323 -0.03253 0.03164
Cl5 -0.00217 -0.00511 -0.00571
Cl6 0.03056 -0.04102 0.03415
Cl7 0.00101 0.00138 -0.00005
Cl8 0.00160 0.00204 -0.00116
Cl9 0.00088 -0.00114 -0.00035
Cl10 0.00170 -0.00299 -0.00189
Cl11 -0.00157 -0.00096 0.00037
Cl12 -0.00275 -0.00016 -0.00015
Cr1 0.00812 -0.00981 -0.00049
Cr2 -0.09280 0.10526 -0.03990
Cu1 -0.00314 -0.00384 0.00003
Cu2 0.00087 -0.00102 -0.00240
Ga1 -0.00070 0.00010 0.00214
Ga2 -0.00006 0.00058 -0.00025

Cr2 moved by -0.00293 -0.00163 0.01462
Li1 -0.00038 0.00088 0.00611
Li2 -0.00093 -0.00271 0.00668
Cl1 -0.02615 -0.00240 0.02770
Cl2 0.00161 -0.00292 -0.00378
Cl3 -0.02872 -0.00428 0.03372
Cl4 0.01167 -0.02478 0.03661
Cl5 0.00576 0.00746 0.01038
Cl6 0.01563 -0.02702 0.03732
Cl7 -0.00181 0.00030 -0.00326
Cl8 0.00301 0.00125 -0.00404
Cl9 -0.00050 -0.00268 -0.00308
Cl10 0.00095 0.00103 0.00526
Cl11 0.00084 0.00186 -0.00303
Cl12 -0.00311 0.00195 -0.00321
Cr1 -0.00126 0.00117 -0.02701
Cr2 0.02461 0.04946 -0.13655
Cu1 -0.00154 0.00099 0.00132
Cu2 0.00088 -0.00088 0.00378
Ga1 -0.00027 0.00037 0.00865
Ga2 -0.00031 0.00094 0.00643

Cr2 moved by 0.00293 0.00163 -0.01462
Li1 -0.00131 -0.00076 -0.00545
Li2 0.00149 0.00140 -0.00584
Cl1 0.02728 0.00087 -0.02945
Cl2 -0.00088 0.00286 0.00411
Cl3 0.02837 0.00410 -0.03424
Cl4 -0.01327 0.02711 -0.03646
Cl5 -0.00506 -0.00537 -0.00901
Cl6 -0.01538 0.02452 -0.03665
Cl7 0.00277 0.00061 0.00330
Cl8 -0.00111 0.00208 0.00261
Cl9 0.00215 0.00080 0.00212
Cl10 0.00029 -0.00257 -0.00624
Cl11 -0.00155 -0.00312 0.00411
Cl12 -0.00154 -0.00113 0.00131
Cr1 0.00065 0.00030 0.02749
Cr2 -0.02468 -0.04970 0.13523
Cu1 0.00078 -0.00069 -0.00175
Cu2 0.00094 -0.00096 -0.00433
Ga1 -0.00005 -0.00039 -0.00366
Ga2 0.00012 0.00002 -0.00719

Cu1 moved by 0.01500 -0.00001 -0.00002
Li1 -0.00084 0.00002 0.00037
Li2 0.00031 -0.00056 0.00043
Cl1 0.00664 -0.02234 -0.00325
Cl2 0.00039 0.00003 0.00017
Cl3 0.00159 -0.00094 -0.00048
Cl4 0.01109 0.02482 -0.00226
Cl5 0.06738 0.00294 0.00719
Cl6 -0.00086 -0.00051 -0.00072
Cl7 0.00044 0.00045 -0.00004
Cl8 -0.00068 0.00203 0.00174
Cl9 0.00030 -0.00146 -0.00045
Cl10 0.00084 -0.00045 -0.00033
Cl11 -0.00038 -0.00066 0.00053
Cl12 -0.00270 0.00098 -0.00082
Cr1 0.00263 -0.00369 0.00068
Cr2 0.00187 0.00389 -0.00088
Cu1 -0.08903 -0.00421 -0.00466
Cu2 0.00139 -0.00096 0.00168
Ga1 -0.00031 0.00014 0.00136
Ga2 -0.00009 0.00046 -0.00026

Cu1 moved by -0.01500 0.00001 0.00002
Li1 -0.00088 0.00011 0.00028
Li2 0.00026 -0.00068 0.00037
Cl1 -0.00754 0.02167 0.00282
Cl2 0.00033 -0.00006 0.00019
Cl3 0.00007 0.00070 -0.00115
Cl4 -0.01219 -0.02494 0.00328
Cl5 -0.06032 -0.00068 -0.00466
Cl6 0.00017 -0.00051 0.00038
Cl7 0.00053 0.00048 0.00007
Cl8 0.00253 0.00132 -0.00315
Cl9 0.00133 -0.00044 -0.00053
Cl10 0.00030 -0.00117 -0.00063
Cl11 -0.00034 -0.00060 0.00055
Cl12 -0.00195 -0.00017 -0.00108
Cr1 -0.00328 0.00523 -0.00024
Cr2 -0.00193 -0.00448 -0.00019
Cu1 0.08259 0.00477 0.00282
Cu2 0.00040 -0.00088 -0.00224
Ga1 0.00001 -0.00014 0.00364
Ga2 -0.00009 0.00047 -0.00050

Cu1 moved by -0.00720 0.01316 0.00001
Li1 -0.00077 0.00011 0.00025
Li2 0.00021 -0.00057 0.00035
Cl1 -0.02238 0.03992 0.00535
Cl2 0.00034 -0.00002 0.00022
Cl3 -0.00031 0.00002 -0.00010
Cl4 0.01441 0.01740 -0.00079
Cl5 -0.02839 -0.00317 -0.00189
Cl6 -0.00015 -0.00019 -0.00011
Cl7 0.00054 0.00049 0.00009
Cl8 0.00234 -0.00074 -0.00394
Cl9 0.00119 -0.00080 -0.00029
Cl10 0.00069 -0.00128 -0.00128
Cl11 -0.00036 -0.00063 0.00053
Cl12 -0.00217 -0.00025 -0.00073
Cr1 0.00170 0.00369 -0.00039
Cr2 -0.00490 -0.00047 -0.00023
Cu1 0.03788 -0.05325 0.00452
Cu2 0.00070 -0.00052 -0.00401
Ga1 -0.00055 -0.00024 0.00293
Ga2 -0.00004 0.00048 -0.00047

Cu1 moved by 0.00720 -0.01316 -0.00001
Li1 -0.00097 0.00002 0.00041
Li2 0.00036 -0.00067 0.00046
Cl1 0.01917 -0.03744 -0.00501
Cl2 0.00039 -0.00002 0.00013
Cl3 0.00198 -0.00025 -0.00157
Cl4 -0.01587 -0.01693 0.00173
Cl5 0.03014 0.00576 0.00331
Cl6 -0.00055 -0.00087 -0.00023
Cl7 0.00042 0.00043 -0.00007
Cl8 -0.00035 0.00398 0.00244
Cl9 0.00045 -0.00110 -0.00069
Cl10 0.00049 -0.00031 0.00033
Cl11 -0.00036 -0.00062 0.00054
Cl12 -0.00247 0.00106 -0.00117
Cr1 -0.00235 -0.00223 0.00088
Cr2 0.00490 -0.00005 -0.00088
Cu1 -0.03660 0.04990 -0.00589
Cu2 0.00111 -0.00133 0.00350
Ga1 0.00021 0.00023 0.00205
Ga2 -0.00013 0.00045 -0.00026

Cu1 moved by -0.00293 -0.00163 0.01462
Li1 -0.00080 -0.00005 0.00269
Li2 0.00023 -0.00062 0.00277
Cl1 -0.00039 0.00023 0.00046
Cl2 0.00097 -0.00135 -0.00178
Cl3 0.00090 0.00016 -0.00191
Cl4 -0.00790 -0.01118 0.00120
Cl5 -0.00662 0.00108 -0.00012
Cl6 0.00003 -0.00073 -0.00102
Cl7 -0.00057 0.00044 -0.00172
Cl8 0.00610 0.00470 0.00455
Cl9 0.00150 -0.00007 -0.00037
Cl10 0.00030 -0.00061 -0.00127
Cl11 0.00036 0.00070 -0.00147
Cl12 -0.00202 -0.00018 -0.00089
Cr1 -0.00097 0.00082 0.00161
Cr2 0.00019 -0.00154 0.00098
Cu1 0.01347 0.01176 -0.01028
Cu2 0.00302 -0.00423 -0.00362
Ga1 -0.00808 0.00015 0.00706
Ga2 0.00027 0.00050 0.00314

Cu1 moved by 0.00293 0.00163 -0.01462
Li1 -0.00092 0.00017 -0.00202
Li2 0.00034 -0.00062 -0.00195
Cl1 -0.00027 -0.00191 -0.00080
Cl2 -0.00024 0.00130 0.00212
Cl3 0.00074 -0.00041 0.00028
Cl4 0.00698 0.01195 -0.00028
Cl5 0.00701 0.00117 0.00166
Cl6 -0.00070 -0.00032 0.00070
Cl7 0.00152 0.00048 0.00174
Cl8 -0.00432 -0.00141 -0.00706
Cl9 0.00014 -0.00183 -0.00060
Cl10 0.00085 -0.00097 0.00032
Cl11 -0.00107 -0.00194 0.00253
Cl12 -0.00263 0.00100 -0.00100
Cr1 0.00036 0.00061 -0.00123
Cr2 -0.00028 0.00100 -0.00217
Cu1 -0.01367 -0.01096 0.01066
Cu2 -0.00122 0.00240 0.00310
Ga1 0.00778 -0.00016 -0.00212
Ga2 -0.00043 0.00044 -0.00387

Cu2 moved by 0.01500 -0.00001 -0.00002
Li1 -0.00085 0.00003 0.00037
Li2 0.00025 -0.00063 0.00045
Cl1 -0.00207 -0.00082 0.00301
Cl2 0.00045 -0.00008 0.00017
Cl3 0.00077 -0.00011 -0.00080
Cl4 -0.00067 0.00082 0.00018
Cl5 0.00013 0.00076 0.00028
Cl6 -0.00034 -0.00052 -0.00027
Cl7 0.00035 0.00048 -0.00006
Cl8 0.00068 -0.01329 -0.00260
Cl9 0.04727 -0.00908 0.01031
Cl10 0.00060 -0.00080 -0.00053
Cl11 -0.00047 -0.00086 0.00061
Cl12 0.01695 0.02438 -0.00770
Cr1 -0.00046 0.00060 0.00048
Cr2 -0.00007 -0.00024 -0.00058
Cu1 0.00012 0.00020 0.00205
Cu2 -0.06752 -0.01484 -0.00626
Ga1 0.00515 0.01380 0.00129
Ga2 -0.00027 0.00016 -0.00039

Cu2 moved by -0.01500 0.00001 0.00002
Li1 -0.00088 0.00009 0.00031
Li2 0.00032 -0.00061 0.00038
Cl1 0.00135 -0.00072 -0.00354
Cl2 0.00029 0.00002 0.00016
Cl3 0.00088 -0.00013 -0.00087
Cl4 -0.00010 0.00023 0.00073
Cl5 0.00072 0.00150 0.00109
Cl6 -0.00035 -0.00052 -0.00011
Cl7 0.00060 0.00045 0.00007
Cl8 0.00123 0.01605 0.00116
Cl9 -0.05059 0.00683 -0.01294
Cl10 0.00055 -0.00081 -0.00047
Cl11 -0.00024 -0.00039 0.00045
Cl12 -0.02108 -0.02229 0.00547
Cr1 -0.00016 0.00085 -0.00001
Cr2 -0.00004 -0.00029 -0.00051
Cu1 -0.00087 0.00012 -0.00250
Cu2 0.07369 0.01250 0.00777
Ga1 -0.00542 -0.01368 0.00370
Ga2 0.00009 0.00076 -0.00032

Cu2 moved by -0.00720 0.01316 0.00001
Li1 -0.00084 0.00008 0.00020
Li2 0.00030 -0.00065 0.00028
Cl1 0.00050 -0.00270 -0.00448
Cl2 0.00038 -0.00010 0.00023
Cl3 0.00088 -0.00019 -0.00073
Cl4 -0.00044 0.00021 0.00090
Cl5 0.00086 0.00093 0.00106
Cl6 -0.00030 -0.00045 -0.00009
Cl7 0.00077 0.00047 0.00014
Cl8 -0.00494 0.02926 0.00290
Cl9 -0.02081 0.00045 -0.00537
Cl10 0.00049 -0.00082 -0.00038
Cl11 -0.00041 -0.00059 0.00062
Cl12 0.01506 0.01279 -0.00376
Cr1 -0.00013 0.00079 0.00011
Cr2 -0.00028 -0.00031 -0.00055
Cu1 -0.00066 0.00054 -0.00428
Cu2 0.02203 -0.03952 0.00971
Ga1 -0.01274 -0.00074 0.00401
Ga2 0.00024 0.00053 -0.00051

Cu2 moved by 0.00720 -0.01316 -0.00001
Li1 -0.00089 0.00004 0.00047
Li2 0.00027 -0.00059 0.00053
Cl1 -0.00137 0.00129 0.00409
Cl2 0.00034 0.00006 0.00012
Cl3 0.00077 -0.00006 -0.00093
Cl4 -0.00034 0.00085 0.00000
Cl5 -0.00002 0.00133 0.00031
Cl6 -0.00039 -0.00060 -0.00028
Cl7 0.00020 0.00045 -0.00012
Cl8 0.00861 -0.02899 -0.00502
Cl9 0.02180 -0.00254 0.00425
Cl10 0.00066 -0.00078 -0.00059
Cl11 -0.00031 -0.00066 0.00044
Cl12 -0.01916 -0.01158 0.00175
Cr1 -0.00050 0.00065 0.00035
Cr2 0.00021 -0.00022 -0.00055
Cu1 -0.00011 -0.00020 0.00379
Cu2 -0.02177 0.04039 -0.00938
Ga1 0.01236 0.00070 0.00098
Ga2 -0.00040 0.00042 -0.00022

Cu2 moved by -0.00293 -0.00163 0.01462
Li1 -0.00079 0.00006 0.00256
Li2 0.00019 -0.00056 0.00265
Cl1 0.00139 -0.00042 0.01210
Cl2 0.00082 -0.00082 -0.00152
Cl3 0.00007 0.00045 -0.00208
Cl4 -0.00068 0.00023 0.00068
Cl5 0.00119 0.00136 0.00148
Cl6 -0.00024 -0.00017 -0.00239
Cl7 -0.00048 0.00038 -0.00164
Cl8 0.00203 0.00211 -0.00146
Cl9 0.00304 -0.00065 -0.00213
Cl10 0.00065 -0.00163 -0.00258
Cl11 0.00018 0.00039 -0.00128
Cl12 -0.01698 -0.01251 0.00092
Cr1 0.00111 0.00309 0.00303
Cr2 -0.00379 0.00001 0.00278
Cu1 0.00143 -0.00303 -0.00363
Cu2 0.00891 0.01409 -0.01673
Ga1 0.00202 -0.00301 0.00668
Ga2 -0.00008 0.00059 0.00258

Cu2 moved by 0.00293 0.00163 -0.01462
Li1 -0.00094 0.00006 -0.00191
Li2 0.00038 -0.00069 -0.00185
Cl1 -0.00205 -0.00113 -0.01083
Cl2 -0.00010 0.00078 0.00187
Cl3 0.00158 -0.00070 0.00042
Cl4 -0.00010 0.00084 0.00021
Cl5 -0.00036 0.00089 -0.00013
Cl6 -0.00044 -0.00089 0.00204
Cl7 0.00144 0.00054 0.00166
Cl8 -0.00016 0.00134 -0.00009
Cl9 -0.00097 -0.00129 0.00115
Cl10 0.00051 0.00004 0.00161
Cl11 -0.00090 -0.00164 0.00235
Cl12 0.01264 0.01391 -0.00286
Cr1 -0.00173 -0.00164 -0.00257
Cr2 0.00373 -0.00055 -0.00388
Cu1 -0.00220 0.00334 0.00318
Cu2 -0.00794 -0.01656 0.01464
Ga1 -0.00234 0.00297 -0.00169
Ga2 -0.00009 0.00034 -0.00331

Ga1 moved by 0.01500 -0.00001 -0.00002
Li1 -0.00095 -0.00068 -0.00020
Li2 0.00021 0.00014 -0.00011
Cl1 -0.00112 0.00130 -0.00008
Cl2 0.00061 -0.00411 -0.00300
Cl3 0.00079 -0.00020 -0.00064
Cl4 -0.00074 -0.00049 0.00151
Cl5 0.00127 0.00098 0.00111
Cl6 -0.00017 -0.00063 -0.00005
Cl7 0.00605 0.00070 0.00623
Cl8 0.06360 0.01126 -0.03003
Cl9 0.02171 0.03554 0.01614
Cl10 0.00067 -0.00061 0.00021
Cl11 0.00022 0.00349 -0.00316
Cl12 0.03538 -0.03871 0.02280
Cr1 0.00018 0.00055 0.00008
Cr2 -0.00045 0.00013 -0.00071
Cu1 -0.00055 -0.00036 -0.00842
Cu2 0.00614 -0.01230 0.00175
Ga1 -0.13400 0.00326 -0.01571
Ga2 0.00113 0.00072 0.01228

Ga1 moved by -0.01500 0.00001 0.00002
Li1 -0.00078 0.00080 0.00086
Li2 0.00036 -0.00138 0.00092
Cl1 0.00037 -0.00285 -0.00037
Cl2 0.00011 0.00405 0.00335
Cl3 0.00086 -0.00004 -0.00102
Cl4 -0.00003 0.00155 -0.00063
Cl5 -0.00043 0.00127 0.00023
Cl6 -0.00052 -0.00043 -0.00031
Cl7 -0.00516 0.00022 -0.00625
Cl8 -0.06680 -0.00808 0.03164
Cl9 -0.01993 -0.03631 -0.01663
Cl10 0.00049 -0.00099 -0.00119
Cl11 -0.00094 -0.00473 0.00422
Cl12 -0.03961 0.03782 -0.02384
Cr1 -0.00080 0.00091 0.00037
Cr2 0.00037 -0.00066 -0.00040
Cu1 -0.00021 0.00068 0.00805
Cu2 -0.00441 0.01054 -0.00227
Ga1 0.13803 -0.00264 0.01550
Ga2 -0.00098 0.00025 -0.01222

Ga1 moved by -0.00720 0.01316 0.00001
Li1 -0.00027 0.00042 0.00060
Li2 -0.00023 -0.00104 0.00062
Cl1 -0.00164 -0.00192 -0.00001
Cl2 -0.00241 0.00609 0.00674
Cl3 0.00084 0.00010 -0.00118
Cl4 0.00033 0.00094 -0.00035
Cl5 -0.00019 0.00183 0.00065
Cl6 -0.00046 -0.00046 0.00005
Cl7 -0.00249 -0.00103 -0.00308
Cl8 -0.02959 0.00162 0.01281
Cl9 0.01699 0.04932 0.02012
Cl10 0.00060 -0.00086 -0.00085
Cl11 0.00256 0.00148 -0.00306
Cl12 -0.05890 0.07044 -0.03991
Cr1 -0.00064 0.00075 0.00003
Cr2 0.00028 -0.00049 -0.00012
Cu1 -0.00018 0.00023 0.00386
Cu2 0.01041 0.01040 -0.00084
Ga1 0.06534 -0.13711 0.00588
Ga2 -0.00036 -0.00076 -0.00195

Ga1 moved by 0.00720 -0.01316 -0.00001
Li1 -0.00146 -0.00029 0.00004
Li2 0.00080 -0.00021 0.00017
Cl1 0.00087 0.00039 -0.00043
Cl2 0.00316 -0.00618 -0.00642
Cl3 0.00081 -0.00035 -0.00047
Cl4 -0.00111 0.00012 0.00125
Cl5 0.00105 0.00041 0.00071
Cl6 -0.00023 -0.00059 -0.00040
Cl7 0.00344 0.00194 0.00310
Cl8 0.03079 0.00141 -0.01376
Cl9 -0.01399 -0.04986 -0.02028
Cl10 0.00055 -0.00074 -0.00012
Cl11 -0.00326 -0.00273 0.00413
Cl12 0.05823 -0.07561 0.04148
Cr1 0.00002 0.00070 0.00041
Cr2 -0.00036 -0.00004 -0.00100
Cu1 -0.00059 0.00008 -0.00434
Cu2 -0.00863 -0.01232 0.00033
Ga1 -0.07035 0.14211 -0.00652
Ga2 0.00024 0.00176 0.00211

Ga1 moved by -0.00293 -0.00163 0.01462
Li1 -0.00088 0.00009 0.00578
Li2 0.00023 -0.00078 0.00588
Cl1 0.00055 -0.00160 -0.00196
Cl2 0.00351 -0.00517 -0.00411
Cl3 0.00160 0.00102 -0.00466
Cl4 -0.00034 0.00091 -0.00078
Cl5 -0.00157 0.00189 -0.00287
Cl6 -0.00130 -0.00062 -0.00477
Cl7 -0.00788 0.00035 -0.00644
Cl8 -0.05416 -0.00412 0.03731
Cl9 0.01376 0.02235 0.01900
Cl10 0.00094 -0.00155 -0.00522
Cl11 0.00215 0.00309 -0.00244
Cl12 0.02373 -0.03821 0.02836
Cr1 0.00010 -0.00043 0.00664
Cr2 0.00014 0.00011 0.00568
Cu1 -0.00149 0.00016 0.00573
Cu2 -0.00282 0.00164 0.00334
Ga1 0.01225 0.01569 -0.20788
Ga2 0.01147 0.00514 0.12341

Ga1 moved by 0.00293 0.00163 -0.01462
Li1 -0.00085 0.00003 -0.00508
Li2 0.00034 -0.00046 -0.00503
Cl1 -0.00131 0.00006 0.00151
Cl2 -0.00272 0.00497 0.00431
Cl3 0.00006 -0.00126 0.00298
Cl4 -0.00044 0.00014 0.00166
Cl5 0.00239 0.00038 0.00418
Cl6 0.00061 -0.00044 0.00438
Cl7 0.00870 0.00056 0.00634
Cl8 0.05348 0.00746 -0.03798
Cl9 -0.01224 -0.02475 -0.02057
Cl10 0.00022 -0.00005 0.00421
Cl11 -0.00276 -0.00415 0.00330
Cl12 -0.02799 0.03856 -0.03064
Cr1 -0.00071 0.00186 -0.00614
Cr2 -0.00021 -0.00063 -0.00674
Cu1 0.00068 0.00015 -0.00616
Cu2 0.00458 -0.00344 -0.00392
Ga1 -0.00921 -0.01440 0.21907
Ga2 -0.01264 -0.00462 -0.12968

Ga2 moved by 0.01500 -0.00001 -0.00002
Li1 0.00311 0.00877 0.00066
Li2 0.00487 -0.00986 0.00141
Cl1 -0.00024 -0.00095 -0.00031
Cl2 0.02177 -0.02926 -0.01403
Cl3 0.00159 -0.00125 -0.00065
Cl4 -0.00049 0.00069 0.00035
Cl5 0.00058 0.00104 0.00071
Cl6 -0.00008 0.00089 0.00047
Cl7 0.08244 0.00237 0.02783
Cl8 0.00648 0.00149 -0.00774
Cl9 0.00105 0.00176 0.00225
Cl10 -0.00150 -0.00099 -0.00196
Cl11 0.02301 0.02790 -0.01613
Cl12 -0.00194 -0.00261 0.00213
Cr1 -0.00042 0.00078 0.00080
Cr2 0.00020 -0.00017 -0.00071
Cu1 -0.00038 0.00021 0.00015
Cu2 0.00072 -0.00066 -0.00028
Ga1 0.00082 0.00022 0.01453
Ga2 -0.14162 -0.00038 -0.00948

Ga2 moved by -0.01500 0.00001 0.00002
Li1 -0.00490 -0.00870 -0.00001
Li2 -0.00437 0.00868 -0.00062
Cl1 -0.00052 -0.00060 -0.00016
Cl2 -0.02097 0.02822 0.01391
Cl3 0.00005 0.00102 -0.00102
Cl4 -0.00029 0.00037 0.00054
Cl5 0.00026 0.00122 0.00064
Cl6 -0.00061 -0.00196 -0.00085
Cl7 -0.08867 -0.00161 -0.03086
Cl8 -0.00461 0.00185 0.00634
Cl9 0.00059 -0.00364 -0.00322
Cl10 0.00266 -0.00061 0.00097
Cl11 -0.02348 -0.02799 0.01654
Cl12 -0.00272 0.00340 -0.00401
Cr1 -0.00020 0.00067 -0.00033
Cr2 -0.00028 -0.00037 -0.00037
Cu1 -0.00038 0.00011 -0.00057
Cu2 0.00108 -0.00118 -0.00027
Ga1 -0.00129 -0.00025 -0.01035
Ga2 0.14861 0.00132 0.01373

Ga2 moved by -0.00720 0.01316 0.00001
Li1 -0.01118 -0.00037 0.00071
Li2 0.00607 0.00719 0.00023
Cl1 -0.00038 -0.00067 -0.00022
Cl2 -0.03406 0.06909 0.02993
Cl3 -0.00051 0.00003 -0.00058
Cl4 -0.00038 0.00034 0.00052
Cl5 0.00041 0.00121 0.00065
Cl6 0.00061 -0.00251 -0.00168
Cl7 -0.03916 0.00565 -0.01387
Cl8 -0.00144 0.00066 0.00252
Cl9 0.00378 0.00115 0.00218
Cl10 0.00168 0.00024 0.00023
Cl11 0.01340 0.03530 -0.01675
Cl12 -0.00570 0.00558 -0.00705
Cr1 -0.00033 0.00092 0.00004
Cr2 -0.00001 -0.00034 -0.00002
Cu1 -0.00039 0.00015 -0.00036
Cu2 0.00073 -0.00113 -0.00023
Ga1 -0.00053 -0.00123 0.00035
Ga2 0.06737 -0.12128 0.00341

Ga2 moved by 0.00720 -0.01316 -0.00001
Li1 0.00955 0.00047 -0.00007
Li2 -0.00551 -0.00851 0.00057
Cl1 -0.00037 -0.00088 -0.00025
Cl2 0.03778 -0.07514 -0.03271
Cl3 0.00218 -0.00027 -0.00109
Cl4 -0.00040 0.00072 0.00037
Cl5 0.00044 0.00104 0.00070
Cl6 -0.00130 0.00147 0.00131
Cl7 0.03904 -0.00516 0.01338
Cl8 0.00332 0.00266 -0.00395
Cl9 -0.00212 -0.00305 -0.00315
Cl10 -0.00055 -0.00185 -0.00122
Cl11 -0.01318 -0.03570 0.01711
Cl12 0.00108 -0.00482 0.00519
Cr1 -0.00029 0.00053 0.00044
Cr2 -0.00008 -0.00019 -0.00107
Cu1 -0.00038 0.00017 -0.00007
Cu2 0.00107 -0.00070 -0.00033
Ga1 0.00006 0.00129 0.00376
Ga2 -0.07036 0.12790 0.00107

Ga2 moved by -0.00293 -0.00163 0.01462
Li1 -0.00051 -0.00276 0.00576
Li2 -0.00213 0.00111 0.00573
Cl1 0.00072 -0.00163 -0.00462
Cl2 -0.01961 0.03630 0.02840
Cl3 0.00108 0.00089 -0.00440
Cl4 0.00009 0.00112 -0.00176
Cl5 -0.00054 0.00158 -0.00201
Cl6 -0.00182 0.00038 -0.00372
Cl7 0.02543 0.00004 0.02153
Cl8 0.00470 0.00157 -0.00420
Cl9 -0.00315 -0.00710 -0.00493
Cl10 0.00226 -0.00172 -0.00375
Cl11 -0.02921 -0.04903 0.03770
Cl12 -0.00445 0.00559 -0.00428
Cr1 -0.00052 0.00047 0.00673
Cr2 -0.00063 -0.00071 0.00608
Cu1 -0.00026 0.00010 0.00322
Cu2 0.00094 -0.00114 0.00264
Ga1 0.01220 0.00462 0.13172
Ga2 0.01540 0.01031 -0.21582

Ga2 moved by 0.00293 0.00163 -0.01462
Li1 -0.00121 0.00289 -0.00505
Li2 0.00271 -0.00234 -0.00487
Cl1 -0.00149 0.00009 0.00417
Cl2 0.02047 -0.03686 -0.02774
Cl3 0.00058 -0.00112 0.00274
Cl4 -0.00086 -0.00006 0.00265
Cl5 0.00138 0.00067 0.00337
Cl6 0.00114 -0.00145 0.00335
Cl7 -0.02392 0.00085 -0.02096
Cl8 -0.00297 0.00177 0.00297
Cl9 0.00486 0.00529 0.00405
Cl10 -0.00113 0.00013 0.00278
Cl11 0.02963 0.04988 -0.03711
Cl12 -0.00014 -0.00489 0.00250
Cr1 -0.00009 0.00098 -0.00629
Cr2 0.00055 0.00017 -0.00720
Cu1 -0.00051 0.00022 -0.00368
Cu2 0.00086 -0.00070 -0.00319
Ga1 -0.01153 -0.00421 -0.12120
Ga2 -0.01835 -0.01134 0.20872
```

### The stretched cell

Its vectors, as rows in Å, are:

```
 6.3002   0.0005  -0.0020
-3.0234   5.5318  -0.0007
-2.6117  -1.4679  13.1039
```

It returned this stress in GPa, positive in tension:

```
 0.3053  -0.0006  -0.0009
-0.0006   0.3043   0.0006
-0.0009   0.0006   0.3045
```

So its pressure is -0.3042 GPa from the relaxed cell's -0.0004, at a volume +1.20% from it. The largest force left on an atom is 2.5 meV/Å. Its displaced cells returned these forces in eV/Å, with the shifts in Å:

```
at rest
Li1 -0.00082 0.00007 0.00032
Li2 0.00027 -0.00057 0.00040
Cl1 -0.00040 -0.00080 -0.00014
Cl2 0.00038 0.00000 0.00019
Cl3 0.00088 -0.00015 -0.00080
Cl4 -0.00042 0.00053 0.00032
Cl5 0.00045 0.00110 0.00067
Cl6 -0.00032 -0.00061 -0.00020
Cl7 0.00041 0.00047 -0.00002
Cl8 0.00086 0.00163 -0.00074
Cl9 0.00072 -0.00078 -0.00047
Cl10 0.00053 -0.00078 -0.00050
Cl11 -0.00032 -0.00056 0.00051
Cl12 -0.00212 0.00040 -0.00090
Cr1 -0.00033 0.00074 0.00024
Cr2 -0.00002 -0.00023 -0.00053
Cu1 -0.00042 0.00022 -0.00019
Cu2 0.00097 -0.00097 -0.00030
Ga1 -0.00022 -0.00007 0.00252
Ga2 -0.00008 0.00039 -0.00040

Li1 moved by 0.01500 0.00000 0.00000
Li1 -0.02032 0.00235 -0.00078
Li2 0.00322 0.00001 0.00013
Cl1 0.00032 -0.00085 -0.00080
Cl2 0.00538 0.00561 -0.00327
Cl3 -0.00134 -0.00098 0.00201
Cl4 -0.00043 -0.00021 0.00071
Cl5 0.00034 0.00195 0.00050
Cl6 0.00004 0.00084 -0.00072
Cl7 -0.00147 0.00071 -0.00028
Cl8 0.00079 0.00153 -0.00073
Cl9 0.00088 -0.00064 -0.00035
Cl10 0.00362 -0.00361 0.00040
Cl11 0.00462 -0.00094 0.00174
Cl12 -0.00232 0.00071 -0.00113
Cr1 -0.00235 0.00439 -0.00020
Cr2 0.00483 -0.00148 0.00077
Cu1 -0.00039 0.00034 -0.00011
Cu2 0.00098 -0.00094 -0.00022
Ga1 -0.00031 0.00056 0.00258
Ga2 0.00389 -0.00933 -0.00027

Li1 moved by -0.01500 0.00000 0.00000
Li1 0.01907 -0.00206 0.00106
Li2 -0.00269 -0.00121 0.00067
Cl1 -0.00112 -0.00075 0.00051
Cl2 -0.00522 -0.00564 0.00412
Cl3 0.00326 0.00066 -0.00372
Cl4 -0.00042 0.00126 -0.00006
Cl5 0.00056 0.00026 0.00084
Cl6 -0.00073 -0.00214 0.00024
Cl7 0.00236 0.00027 0.00028
Cl8 0.00092 0.00174 -0.00074
Cl9 0.00056 -0.00092 -0.00059
Cl10 -0.00254 0.00208 -0.00143
Cl11 -0.00524 -0.00030 -0.00065
Cl12 -0.00193 0.00008 -0.00067
Cr1 0.00165 -0.00290 0.00069
Cr2 -0.00483 0.00102 -0.00184
Cu1 -0.00044 0.00009 -0.00026
Cu2 0.00095 -0.00101 -0.00038
Ga1 -0.00012 -0.00071 0.00246
Ga2 -0.00410 0.01017 -0.00051

Li1 moved by -0.00719 0.01316 0.00000
Li1 0.01053 -0.02061 0.00580
Li2 -0.00091 0.00223 0.00061
Cl1 -0.00065 -0.00048 0.00018
Cl2 -0.00145 -0.00130 0.00160
Cl3 0.00146 0.00082 -0.00246
Cl4 -0.00027 0.00094 0.00004
Cl5 -0.00001 0.00031 0.00089
Cl6 -0.00074 0.00245 0.00075
Cl7 -0.00286 0.00230 0.00019
Cl8 0.00063 0.00171 -0.00043
Cl9 0.00061 -0.00101 -0.00057
Cl10 -0.00470 0.00720 -0.00318
Cl11 -0.00703 -0.00011 -0.00149
Cl12 -0.00195 0.00028 -0.00081
Cr1 0.00418 0.00036 -0.00109
Cr2 -0.00208 -0.00273 -0.00068
Cu1 -0.00047 0.00018 -0.00033
Cu2 0.00093 -0.00099 -0.00035
Ga1 -0.00081 -0.00039 0.00238
Ga2 0.00557 0.00887 -0.00105

Li1 moved by 0.00719 -0.01316 0.00000
Li1 -0.01223 0.02079 -0.00514
Li2 0.00151 -0.00333 0.00019
Cl1 -0.00016 -0.00111 -0.00046
Cl2 0.00212 0.00131 -0.00115
Cl3 0.00033 -0.00112 0.00083
Cl4 -0.00057 0.00011 0.00060
Cl5 0.00090 0.00188 0.00045
Cl6 0.00003 -0.00374 -0.00121
Cl7 0.00371 -0.00132 -0.00021
Cl8 0.00109 0.00155 -0.00104
Cl9 0.00083 -0.00055 -0.00037
Cl10 0.00553 -0.00822 0.00171
Cl11 0.00672 -0.00150 0.00291
Cl12 -0.00230 0.00052 -0.00099
Cr1 -0.00482 0.00111 0.00158
Cr2 0.00204 0.00226 -0.00037
Cu1 -0.00036 0.00025 -0.00004
Cu2 0.00100 -0.00096 -0.00024
Ga1 0.00038 0.00025 0.00267
Ga2 -0.00578 -0.00818 0.00027

Li1 moved by -0.00291 -0.00164 0.01462
Li1 0.00208 0.00757 -0.02468
Li2 -0.00009 -0.00138 -0.00876
Cl1 0.00006 -0.00137 -0.00261
Cl2 -0.00588 -0.00309 0.00535
Cl3 0.00226 -0.00051 -0.00101
Cl4 -0.00027 0.00099 -0.00119
Cl5 -0.00014 0.00121 -0.00119
Cl6 0.00033 0.00086 0.00400
Cl7 0.00021 0.00129 0.00185
Cl8 0.00261 0.00157 -0.00394
Cl9 -0.00015 -0.00183 -0.00246
Cl10 0.00290 -0.00519 0.00560
Cl11 0.00207 -0.00304 0.00351
Cl12 -0.00265 0.00154 -0.00290
Cr1 -0.00123 -0.00054 0.00633
Cr2 -0.00062 0.00056 0.00493
Cu1 -0.00037 0.00012 0.00216
Cu2 0.00100 -0.00112 0.00193
Ga1 -0.00063 -0.00016 0.00781
Ga2 -0.00157 0.00252 0.00531

Li1 moved by 0.00291 0.00164 -0.01462
Li1 -0.00328 -0.00759 0.02545
Li2 0.00063 0.00024 0.00957
Cl1 -0.00086 -0.00023 0.00232
Cl2 0.00613 0.00310 -0.00472
Cl3 -0.00039 0.00022 -0.00067
Cl4 -0.00058 0.00006 0.00184
Cl5 0.00103 0.00100 0.00252
Cl6 -0.00106 -0.00218 -0.00446
Cl7 0.00067 -0.00032 -0.00189
Cl8 -0.00090 0.00170 0.00248
Cl9 0.00159 0.00027 0.00152
Cl10 -0.00198 0.00394 -0.00682
Cl11 -0.00263 0.00175 -0.00243
Cl12 -0.00160 -0.00076 0.00112
Cr1 0.00058 0.00207 -0.00589
Cr2 0.00058 -0.00103 -0.00601
Cu1 -0.00046 0.00032 -0.00254
Cu2 0.00093 -0.00083 -0.00253
Ga1 0.00019 0.00001 -0.00278
Ga2 0.00138 -0.00172 -0.00609

Li2 moved by 0.01500 0.00000 0.00000
Li1 0.00213 0.00034 0.00057
Li2 -0.02231 -0.00116 0.00542
Cl1 -0.00080 -0.00127 0.00022
Cl2 0.00370 -0.00153 0.00061
Cl3 0.00144 0.00074 -0.00241
Cl4 -0.00016 0.00080 0.00021
Cl5 0.00074 0.00120 0.00067
Cl6 0.00843 -0.00154 -0.00237
Cl7 -0.00005 -0.00140 0.00114
Cl8 0.00071 0.00170 -0.00061
Cl9 0.00058 -0.00098 -0.00058
Cl10 0.00356 0.00022 0.00025
Cl11 0.00323 -0.00632 -0.00138
Cl12 -0.00194 0.00017 -0.00063
Cr1 -0.00155 -0.00235 0.00010
Cr2 -0.00267 0.00346 -0.00189
Cu1 -0.00039 0.00014 -0.00026
Cu2 0.00093 -0.00098 -0.00041
Ga1 -0.00031 -0.00070 0.00235
Ga2 0.00464 0.00948 -0.00098

Li2 moved by -0.01500 0.00000 0.00000
Li1 -0.00378 -0.00013 0.00008
Li2 0.02295 -0.00006 -0.00467
Cl1 0.00000 -0.00033 -0.00050
Cl2 -0.00293 0.00158 -0.00020
Cl3 0.00030 -0.00101 0.00078
Cl4 -0.00069 0.00025 0.00044
Cl5 0.00017 0.00101 0.00068
Cl6 -0.00850 0.00037 0.00152
Cl7 0.00093 0.00226 -0.00111
Cl8 0.00100 0.00157 -0.00087
Cl9 0.00086 -0.00058 -0.00036
Cl10 -0.00250 -0.00186 -0.00131
Cl11 -0.00446 0.00526 0.00280
Cl12 -0.00231 0.00062 -0.00116
Cr1 0.00087 0.00381 0.00039
Cr2 0.00261 -0.00389 0.00084
Cu1 -0.00044 0.00029 -0.00011
Cu2 0.00100 -0.00097 -0.00018
Ga1 -0.00012 0.00056 0.00269
Ga2 -0.00487 -0.00879 0.00021

Li2 moved by -0.00719 0.01316 0.00000
Li1 -0.00173 0.00301 -0.00007
Li2 0.01062 -0.01614 -0.00137
Cl1 0.00041 -0.00081 -0.00080
Cl2 0.00179 -0.00113 0.00034
Cl3 0.00079 -0.00241 0.00207
Cl4 -0.00099 0.00014 0.00070
Cl5 0.00037 0.00155 0.00053
Cl6 -0.00397 0.00114 0.00046
Cl7 0.00343 0.00665 -0.00314
Cl8 0.00116 0.00158 -0.00106
Cl9 0.00074 -0.00063 -0.00036
Cl10 0.00127 0.00002 -0.00118
Cl11 -0.00303 0.00367 0.00170
Cl12 -0.00215 0.00031 -0.00093
Cr1 -0.00354 0.00432 0.00150
Cr2 0.00425 -0.00023 -0.00086
Cu1 -0.00037 0.00033 -0.00013
Cu2 0.00098 -0.00100 -0.00019
Ga1 0.00050 0.00017 0.00259
Ga2 -0.01050 -0.00061 0.00019

Li2 moved by 0.00719 -0.01316 0.00000
Li1 0.00003 -0.00291 0.00071
Li2 -0.01011 0.01533 0.00179
Cl1 -0.00120 -0.00079 0.00050
Cl2 -0.00102 0.00121 0.00011
Cl3 0.00087 0.00224 -0.00377
Cl4 0.00014 0.00091 -0.00005
Cl5 0.00052 0.00066 0.00081
Cl6 0.00334 -0.00235 -0.00090
Cl7 -0.00237 -0.00621 0.00355
Cl8 0.00055 0.00169 -0.00041
Cl9 0.00070 -0.00094 -0.00057
Cl10 -0.00024 -0.00166 0.00010
Cl11 0.00228 -0.00483 -0.00060
Cl12 -0.00210 0.00048 -0.00087
Cr1 0.00284 -0.00281 -0.00104
Cr2 -0.00426 -0.00024 -0.00019
Cu1 -0.00046 0.00010 -0.00024
Cu2 0.00096 -0.00095 -0.00041
Ga1 -0.00094 -0.00031 0.00245
Ga2 0.01041 0.00139 -0.00098

Li2 moved by -0.00291 -0.00164 0.01462
Li1 -0.00173 -0.00026 -0.00890
Li2 0.00951 0.00254 -0.02476
Cl1 0.00047 -0.00125 -0.00309
Cl2 0.00096 0.00073 0.00214
Cl3 -0.00019 0.00057 -0.00047
Cl4 -0.00006 0.00070 -0.00111
Cl5 -0.00018 0.00133 -0.00093
Cl6 -0.00620 -0.00026 0.00550
Cl7 0.00051 -0.00475 0.00442
Cl8 0.00255 0.00155 -0.00391
Cl9 -0.00005 -0.00181 -0.00244
Cl10 0.00099 0.00025 0.00341
Cl11 -0.00460 0.00167 0.00395
Cl12 -0.00276 0.00169 -0.00301
Cr1 0.00011 0.00188 0.00595
Cr2 -0.00024 -0.00219 0.00575
Cu1 -0.00040 0.00017 0.00218
Cu2 0.00102 -0.00110 0.00199
Ga1 -0.00079 0.00004 0.00787
Ga2 0.00110 -0.00146 0.00532

Li2 moved by 0.00291 0.00164 -0.01462
Li1 0.00009 0.00041 0.00955
Li2 -0.00921 -0.00353 0.02572
Cl1 -0.00127 -0.00035 0.00279
Cl2 -0.00021 -0.00068 -0.00176
Cl3 0.00192 -0.00081 -0.00118
Cl4 -0.00079 0.00036 0.00175
Cl5 0.00108 0.00088 0.00227
Cl6 0.00611 -0.00091 -0.00628
Cl7 0.00047 0.00544 -0.00433
Cl8 -0.00084 0.00172 0.00245
Cl9 0.00150 0.00025 0.00151
Cl10 0.00003 -0.00191 -0.00447
Cl11 0.00359 -0.00278 -0.00277
Cl12 -0.00149 -0.00090 0.00122
Cr1 -0.00078 -0.00044 -0.00550
Cr2 0.00023 0.00179 -0.00685
Cu1 -0.00044 0.00026 -0.00255
Cu2 0.00091 -0.00085 -0.00258
Ga1 0.00035 -0.00019 -0.00283
Ga2 -0.00127 0.00222 -0.00611

Cl1 moved by 0.01500 0.00000 0.00000
Li1 -0.00010 0.00018 0.00094
Li2 -0.00013 0.00015 0.00129
Cl1 -0.06915 0.01798 0.01815
Cl2 0.00067 -0.00042 -0.00028
Cl3 -0.00107 0.00007 0.00368
Cl4 0.01454 -0.00315 0.00004
Cl5 0.01734 0.00611 0.00461
Cl6 -0.00238 0.00331 -0.00417
Cl7 -0.00012 0.00059 -0.00067
Cl8 0.00354 -0.00176 -0.00591
Cl9 0.00451 0.00049 0.00237
Cl10 -0.00300 -0.00384 -0.00331
Cl11 -0.00014 -0.00015 -0.00031
Cl12 -0.00192 0.00326 -0.00300
Cr1 0.00237 0.00185 0.00220
Cr2 0.02971 -0.00364 -0.01975
Cu1 0.00665 -0.01864 -0.00085
Cu2 -0.00036 -0.00093 0.00108
Ga1 -0.00106 -0.00192 0.00314
Ga2 0.00007 0.00048 0.00075

Cl1 moved by -0.01500 0.00000 0.00000
Li1 -0.00153 -0.00005 -0.00032
Li2 0.00068 -0.00126 -0.00049
Cl1 0.06991 -0.01882 -0.02011
Cl2 0.00008 0.00043 0.00068
Cl3 0.00269 -0.00035 -0.00510
Cl4 -0.01543 0.00457 0.00058
Cl5 -0.01635 -0.00400 -0.00316
Cl6 0.00182 -0.00463 0.00381
Cl7 0.00094 0.00034 0.00064
Cl8 -0.00189 0.00505 0.00446
Cl9 -0.00307 -0.00205 -0.00331
Cl10 0.00399 0.00218 0.00221
Cl11 -0.00050 -0.00098 0.00135
Cl12 -0.00234 -0.00249 0.00125
Cr1 -0.00295 -0.00025 -0.00159
Cr2 -0.03150 0.00332 0.02013
Cu1 -0.00728 0.01796 0.00034
Cu2 0.00233 -0.00105 -0.00168
Ga1 0.00062 0.00179 0.00188
Ga2 -0.00024 0.00030 -0.00159

Cl1 moved by -0.00719 0.01316 0.00000
Li1 -0.00120 0.00031 -0.00047
Li2 0.00005 -0.00113 -0.00054
Cl1 0.04800 -0.07329 -0.01678
Cl2 0.00010 0.00045 0.00088
Cl3 0.00284 -0.00197 -0.00214
Cl4 -0.00802 0.01517 -0.00032
Cl5 -0.00714 0.01240 -0.00171
Cl6 0.00290 -0.00147 -0.00078
Cl7 0.00099 0.00044 0.00058
Cl8 -0.00419 0.00661 0.00819
Cl9 -0.00073 -0.00163 -0.00152
Cl10 0.00195 0.00274 0.00468
Cl11 -0.00068 -0.00106 0.00150
Cl12 -0.00100 0.00150 -0.00222
Cr1 0.00024 0.00303 0.00388
Cr2 -0.01644 0.00654 0.00788
Cu1 -0.02093 0.03313 -0.00038
Cu2 0.00153 -0.00273 -0.00077
Ga1 0.00203 0.00061 0.00179
Ga2 -0.00032 0.00037 -0.00177

Cl1 moved by 0.00719 -0.01316 0.00000
Li1 -0.00043 -0.00017 0.00111
Li2 0.00049 0.00001 0.00134
Cl1 -0.05101 0.07592 0.01668
Cl2 0.00066 -0.00046 -0.00050
Cl3 -0.00116 0.00166 0.00058
Cl4 0.00684 -0.01433 0.00104
Cl5 0.00835 -0.00999 0.00308
Cl6 -0.00352 0.00021 0.00039
Cl7 -0.00017 0.00049 -0.00063
Cl8 0.00595 -0.00341 -0.00983
Cl9 0.00219 0.00006 0.00060
Cl10 -0.00089 -0.00430 -0.00567
Cl11 0.00005 -0.00006 -0.00047
Cl12 -0.00325 -0.00075 0.00046
Cr1 -0.00080 -0.00157 -0.00334
Cr2 0.01609 -0.00706 -0.00877
Cu1 0.02252 -0.03665 -0.00056
Cu2 0.00043 0.00075 0.00028
Ga1 -0.00248 -0.00076 0.00324
Ga2 0.00016 0.00041 0.00096

Cl1 moved by -0.00291 -0.00164 0.01462
Li1 -0.00159 0.00002 -0.00234
Li2 0.00076 -0.00120 -0.00264
Cl1 0.03074 -0.00476 -0.06844
Cl2 -0.00048 0.00173 0.00256
Cl3 0.00683 -0.00131 -0.00152
Cl4 -0.00484 0.00227 -0.00401
Cl5 -0.00549 -0.00127 -0.00501
Cl6 -0.00221 -0.00514 0.00965
Cl7 0.00229 0.00028 0.00238
Cl8 -0.00577 0.00885 0.00943
Cl9 0.00610 0.00094 0.00522
Cl10 0.00246 0.00514 0.00658
Cl11 -0.00125 -0.00206 0.00312
Cl12 -0.00440 -0.00737 0.00709
Cr1 0.00110 0.00464 0.00509
Cr2 -0.02613 -0.00203 0.02738
Cu1 -0.00222 0.00394 0.00095
Cu2 0.00438 -0.00363 0.00874
Ga1 -0.00012 0.00066 0.00071
Ga2 -0.00017 0.00033 -0.00495

Cl1 moved by 0.00291 0.00164 -0.01462
Li1 -0.00005 0.00011 0.00297
Li2 -0.00020 0.00008 0.00344
Cl1 -0.02951 0.00285 0.06886
Cl2 0.00124 -0.00173 -0.00217
Cl3 -0.00522 0.00105 0.00001
Cl4 0.00394 -0.00107 0.00457
Cl5 0.00642 0.00364 0.00639
Cl6 0.00145 0.00372 -0.00976
Cl7 -0.00147 0.00065 -0.00241
Cl8 0.00761 -0.00578 -0.01110
Cl9 -0.00478 -0.00251 -0.00626
Cl10 -0.00146 -0.00669 -0.00758
Cl11 0.00062 0.00095 -0.00209
Cl12 0.00025 0.00839 -0.00909
Cr1 -0.00164 -0.00309 -0.00454
Cr2 0.02446 0.00150 -0.02720
Cu1 0.00126 -0.00339 -0.00129
Cu2 -0.00264 0.00171 -0.01118
Ga1 -0.00032 -0.00084 0.00429
Ga2 0.00001 0.00045 0.00413

Cl2 moved by 0.01500 0.00000 0.00000
Li1 0.00475 0.00092 -0.00493
Li2 0.00360 0.00278 0.00201
Cl1 -0.00010 -0.00096 -0.00099
Cl2 -0.05356 0.03382 0.02313
Cl3 0.00252 -0.00073 0.00183
Cl4 -0.00035 0.00048 -0.00005
Cl5 0.00024 0.00132 0.00009
Cl6 -0.00034 -0.00236 -0.00376
Cl7 0.01594 -0.00622 0.00125
Cl8 0.00158 0.00175 -0.00200
Cl9 -0.00002 -0.00177 -0.00192
Cl10 0.00184 0.00021 -0.00316
Cl11 0.00511 -0.00104 0.00079
Cl12 -0.00251 0.00111 -0.00120
Cr1 -0.00099 0.00178 0.00144
Cr2 0.00061 -0.00051 0.00086
Cu1 -0.00039 0.00021 0.00046
Cu2 0.00105 -0.00091 0.00022
Ga1 0.00006 -0.00306 0.00548
Ga2 0.02094 -0.02683 -0.01955

Cl2 moved by -0.01500 0.00000 0.00000
Li1 -0.00585 -0.00079 0.00509
Li2 -0.00303 -0.00405 -0.00128
Cl1 -0.00069 -0.00065 0.00069
Cl2 0.05385 -0.03476 -0.02247
Cl3 -0.00078 0.00043 -0.00350
Cl4 -0.00050 0.00057 0.00069
Cl5 0.00065 0.00088 0.00125
Cl6 -0.00033 0.00113 0.00332
Cl7 -0.01527 0.00741 -0.00129
Cl8 0.00015 0.00152 0.00050
Cl9 0.00145 0.00019 0.00096
Cl10 -0.00077 -0.00176 0.00214
Cl11 -0.00571 -0.00028 0.00023
Cl12 -0.00175 -0.00031 -0.00060
Cr1 0.00033 -0.00030 -0.00095
Cr2 -0.00065 0.00005 -0.00191
Cu1 -0.00044 0.00023 -0.00082
Cu2 0.00088 -0.00104 -0.00081
Ga1 -0.00044 0.00288 -0.00038
Ga2 -0.02112 0.02866 0.01911

Cl2 moved by -0.00719 0.01316 0.00000
Li1 0.00165 0.00104 0.00104
Li2 -0.00270 -0.00419 -0.00026
Cl1 -0.00091 -0.00047 0.00177
Cl2 0.05766 -0.10583 -0.04581
Cl3 0.00054 -0.00092 -0.00092
Cl4 -0.00071 0.00040 0.00133
Cl5 0.00093 0.00089 0.00169
Cl6 -0.00122 0.00272 0.00772
Cl7 -0.01298 0.01137 -0.00163
Cl8 -0.00133 0.00149 0.00301
Cl9 0.00243 0.00121 0.00228
Cl10 0.00090 -0.00059 -0.00016
Cl11 -0.00301 0.01569 -0.00169
Cl12 -0.00117 -0.00112 -0.00014
Cr1 -0.00073 0.00003 -0.00230
Cr2 -0.00044 0.00073 -0.00374
Cu1 -0.00039 0.00024 -0.00167
Cu2 0.00087 -0.00111 -0.00131
Ga1 -0.00384 0.00543 -0.00375
Ga2 -0.03558 0.07298 0.04450

Cl2 moved by 0.00719 -0.01316 0.00000
Li1 -0.00315 -0.00093 -0.00046
Li2 0.00321 0.00292 0.00103
Cl1 0.00012 -0.00112 -0.00206
Cl2 -0.05408 0.10011 0.04316
Cl3 0.00124 0.00060 -0.00067
Cl4 -0.00014 0.00065 -0.00069
Cl5 -0.00004 0.00132 -0.00035
Cl6 0.00057 -0.00397 -0.00826
Cl7 0.01344 -0.01045 0.00158
Cl8 0.00303 0.00178 -0.00445
Cl9 -0.00097 -0.00276 -0.00320
Cl10 0.00014 -0.00099 -0.00082
Cl11 0.00259 -0.01656 0.00268
Cl12 -0.00307 0.00190 -0.00166
Cr1 0.00008 0.00145 0.00277
Cr2 0.00041 -0.00120 0.00266
Cu1 -0.00045 0.00019 0.00129
Cu2 0.00106 -0.00084 0.00071
Ga1 0.00338 -0.00552 0.00884
Ga2 0.03259 -0.06654 -0.04213

Cl2 moved by -0.00291 -0.00164 0.01462
Li1 -0.00582 -0.00072 0.00564
Li2 0.00020 -0.00067 0.00212
Cl1 -0.00088 -0.00029 0.00216
Cl2 0.02909 -0.03345 -0.04078
Cl3 0.00300 -0.00100 0.00328
Cl4 -0.00082 0.00034 0.00150
Cl5 0.00088 0.00070 0.00213
Cl6 -0.00147 0.00278 0.00600
Cl7 -0.00377 0.00169 -0.00385
Cl8 -0.00165 0.00145 0.00323
Cl9 0.00268 0.00146 0.00239
Cl10 -0.00219 -0.00238 0.00439
Cl11 -0.00080 -0.00080 -0.00306
Cl12 -0.00180 -0.00021 0.00027
Cr1 0.00014 0.00050 -0.00306
Cr2 0.00015 -0.00006 -0.00434
Cu1 -0.00043 0.00027 -0.00211
Cu2 0.00094 -0.00091 -0.00201
Ga1 -0.00288 0.00550 -0.00173
Ga2 -0.01459 0.02578 0.02780

Cl2 moved by 0.00291 0.00164 -0.01462
Li1 0.00466 0.00083 -0.00525
Li2 0.00035 -0.00051 -0.00134
Cl1 0.00008 -0.00131 -0.00245
Cl2 -0.02872 0.03284 0.04171
Cl3 -0.00131 0.00070 -0.00496
Cl4 -0.00003 0.00071 -0.00086
Cl5 0.00002 0.00151 -0.00079
Cl6 0.00087 -0.00411 -0.00654
Cl7 0.00464 -0.00080 0.00379
Cl8 0.00335 0.00182 -0.00469
Cl9 -0.00122 -0.00301 -0.00332
Cl10 0.00334 0.00090 -0.00552
Cl11 0.00019 -0.00037 0.00409
Cl12 -0.00246 0.00102 -0.00204
Cr1 -0.00081 0.00098 0.00353
Cr2 -0.00019 -0.00040 0.00328
Cu1 -0.00040 0.00017 0.00174
Cu2 0.00099 -0.00104 0.00142
Ga1 0.00243 -0.00558 0.00686
Ga2 0.01420 -0.02434 -0.02868

Cl3 moved by 0.01500 0.00000 0.00000
Li1 -0.00320 -0.00054 0.00121
Li2 0.00085 -0.00030 -0.00053
Cl1 -0.00219 0.00046 0.00570
Cl2 0.00204 0.00051 0.00282
Cl3 -0.06773 0.02275 0.01243
Cl4 -0.00547 0.00609 -0.00383
Cl5 -0.00227 -0.00452 -0.00254
Cl6 0.01262 -0.00687 0.00305
Cl7 0.00005 -0.00110 -0.00189
Cl8 0.00094 0.00180 -0.00117
Cl9 0.00080 -0.00085 -0.00054
Cl10 0.01743 -0.00299 0.00166
Cl11 0.00045 0.00111 -0.00082
Cl12 -0.00228 0.00049 -0.00123
Cr1 0.01469 -0.01061 0.00806
Cr2 0.03167 -0.00305 -0.02452
Cu1 0.00030 -0.00067 -0.00009
Cu2 0.00090 -0.00094 -0.00104
Ga1 -0.00026 -0.00007 0.00329
Ga2 0.00067 -0.00070 -0.00005

Cl3 moved by -0.01500 0.00000 0.00000
Li1 0.00138 0.00068 -0.00043
Li2 -0.00029 -0.00084 0.00134
Cl1 0.00157 -0.00204 -0.00619
Cl2 -0.00126 -0.00051 -0.00238
Cl3 0.06773 -0.02339 -0.01199
Cl4 0.00449 -0.00501 0.00453
Cl5 0.00319 0.00701 0.00393
Cl6 -0.01319 0.00532 -0.00343
Cl7 0.00078 0.00203 0.00183
Cl8 0.00078 0.00146 -0.00031
Cl9 0.00065 -0.00072 -0.00041
Cl10 -0.01665 0.00161 -0.00279
Cl11 -0.00105 -0.00220 0.00183
Cl12 -0.00197 0.00032 -0.00057
Cr1 -0.01554 0.01256 -0.00792
Cr2 -0.02954 0.00225 0.02176
Cu1 -0.00115 0.00111 -0.00028
Cu2 0.00103 -0.00101 0.00046
Ga1 -0.00017 -0.00007 0.00177
Ga2 -0.00083 0.00146 -0.00073

Cl3 moved by -0.00719 0.01316 0.00000
Li1 -0.00046 0.00093 -0.00047
Li2 0.00080 -0.00266 0.00146
Cl1 0.00076 -0.00308 -0.00423
Cl2 -0.00093 -0.00128 -0.00204
Cl3 0.05402 -0.05607 0.02048
Cl4 0.00639 -0.00183 -0.00310
Cl5 0.00110 0.00628 0.00419
Cl6 -0.01043 0.01030 -0.00013
Cl7 0.00011 0.00198 0.00214
Cl8 0.00134 0.00152 -0.00142
Cl9 0.00048 -0.00102 -0.00085
Cl10 -0.01252 0.00604 0.00095
Cl11 0.00077 0.00094 -0.00102
Cl12 -0.00221 0.00063 -0.00106
Cr1 -0.02078 0.03120 -0.02547
Cr2 -0.01635 0.00620 0.00685
Cu1 -0.00148 0.00037 -0.00018
Cu2 0.00102 -0.00106 0.00056
Ga1 -0.00027 0.00011 0.00320
Ga2 -0.00141 0.00052 0.00014

Cl3 moved by 0.00719 -0.01316 0.00000
Li1 -0.00122 -0.00079 0.00113
Li2 -0.00019 0.00141 -0.00055
Cl1 -0.00141 0.00156 0.00392
Cl2 0.00168 0.00129 0.00242
Cl3 -0.05146 0.05378 -0.01975
Cl4 -0.00731 0.00284 0.00384
Cl5 -0.00027 -0.00383 -0.00303
Cl6 0.01009 -0.01163 -0.00033
Cl7 0.00071 -0.00104 -0.00214
Cl8 0.00037 0.00175 -0.00006
Cl9 0.00096 -0.00054 -0.00009
Cl10 0.01331 -0.00768 -0.00204
Cl11 -0.00139 -0.00203 0.00202
Cl12 -0.00204 0.00016 -0.00074
Cr1 0.01870 -0.02771 0.02399
Cr2 0.01682 -0.00671 -0.00821
Cu1 0.00067 0.00007 -0.00018
Cu2 0.00092 -0.00089 -0.00115
Ga1 -0.00016 -0.00025 0.00186
Ga2 0.00123 0.00025 -0.00093

Cl3 moved by -0.00291 -0.00164 0.01462
Li1 0.00246 -0.00019 0.00063
Li2 -0.00149 0.00202 0.00087
Cl1 0.00430 0.00001 -0.00100
Cl2 0.00276 0.00132 0.00464
Cl3 0.02276 0.02905 -0.07269
Cl4 -0.00399 -0.00753 0.01170
Cl5 0.00126 0.00621 0.00339
Cl6 -0.00240 -0.00095 -0.00828
Cl7 0.00055 0.00320 0.00449
Cl8 -0.00047 0.00144 0.00176
Cl9 0.00142 0.00008 0.00094
Cl10 -0.00445 -0.00201 -0.00881
Cl11 -0.00327 -0.00571 0.00489
Cl12 -0.00158 -0.00041 0.00066
Cr1 0.00800 -0.02396 0.03211
Cr2 -0.02683 -0.00379 0.03294
Cu1 -0.00012 0.00144 -0.00111
Cu2 0.00101 -0.00084 -0.00145
Ga1 -0.00001 -0.00038 -0.00154
Ga2 0.00005 0.00101 -0.00412

Cl3 moved by 0.00291 0.00164 -0.01462
Li1 -0.00419 0.00032 0.00014
Li2 0.00204 -0.00315 0.00001
Cl1 -0.00495 -0.00159 0.00065
Cl2 -0.00192 -0.00130 -0.00416
Cl3 -0.02225 -0.03050 0.07306
Cl4 0.00322 0.00885 -0.01138
Cl5 -0.00036 -0.00384 -0.00204
Cl6 0.00165 -0.00036 0.00787
Cl7 0.00025 -0.00217 -0.00441
Cl8 0.00217 0.00183 -0.00320
Cl9 0.00003 -0.00163 -0.00186
Cl10 0.00549 0.00032 0.00767
Cl11 0.00257 0.00446 -0.00374
Cl12 -0.00266 0.00119 -0.00243
Cr1 -0.00927 0.02646 -0.03233
Cr2 0.02862 0.00324 -0.03525
Cu1 -0.00073 -0.00101 0.00070
Cu2 0.00093 -0.00110 0.00084
Ga1 -0.00043 0.00023 0.00653
Ga2 -0.00021 -0.00021 0.00329

Cl4 moved by 0.01500 0.00000 0.00000
Li1 -0.00084 0.00025 0.00050
Li2 0.00053 -0.00107 0.00077
Cl1 0.01463 -0.00122 -0.00166
Cl2 0.00045 -0.00029 -0.00023
Cl3 -0.00405 0.00496 -0.00498
Cl4 -0.09492 -0.00208 0.01905
Cl5 0.01718 -0.00057 0.00409
Cl6 -0.00162 -0.00442 -0.00050
Cl7 0.00035 0.00042 -0.00010
Cl8 0.00185 0.00348 -0.00378
Cl9 0.00059 -0.00150 -0.00109
Cl10 0.00237 -0.00056 0.00046
Cl11 -0.00016 -0.00030 0.00018
Cl12 -0.00135 0.00016 0.00006
Cr1 0.03417 -0.00364 -0.02580
Cr2 0.02045 -0.01598 0.01372
Cu1 0.01044 0.02268 -0.00272
Cu2 0.00069 -0.00118 -0.00065
Ga1 -0.00058 0.00052 0.00261
Ga2 -0.00018 0.00035 0.00008

Cl4 moved by -0.01500 0.00000 0.00000
Li1 -0.00083 -0.00009 0.00014
Li2 0.00000 -0.00008 0.00002
Cl1 -0.01535 -0.00067 0.00144
Cl2 0.00030 0.00028 0.00062
Cl3 0.00591 -0.00522 0.00326
Cl4 0.09567 0.00220 -0.02086
Cl5 -0.01621 0.00295 -0.00269
Cl6 0.00098 0.00305 0.00012
Cl7 0.00048 0.00051 0.00006
Cl8 -0.00018 -0.00021 0.00233
Cl9 0.00084 -0.00006 0.00016
Cl10 -0.00144 -0.00100 -0.00124
Cl11 -0.00048 -0.00082 0.00086
Cl12 -0.00292 0.00064 -0.00188
Cr1 -0.03708 0.00551 0.02820
Cr2 -0.02020 0.01496 -0.01428
Cu1 -0.01093 -0.02093 0.00214
Cu2 0.00125 -0.00077 0.00005
Ga1 0.00016 -0.00067 0.00241
Ga2 0.00001 0.00043 -0.00090

Cl4 moved by -0.00719 0.01316 0.00000
Li1 -0.00148 0.00005 0.00053
Li2 0.00039 -0.00059 0.00039
Cl1 -0.01095 0.01231 0.00293
Cl2 0.00030 -0.00001 0.00021
Cl3 0.00819 -0.00223 -0.00527
Cl4 0.04265 -0.08449 0.02253
Cl5 -0.00869 0.01297 -0.00209
Cl6 -0.00093 0.00300 0.00062
Cl7 0.00033 0.00040 -0.00025
Cl8 0.00254 0.00293 -0.00381
Cl9 0.00039 0.00024 0.00098
Cl10 -0.00027 -0.00250 -0.00056
Cl11 -0.00022 -0.00033 0.00026
Cl12 -0.00281 0.00054 -0.00160
Cr1 -0.02209 0.01040 0.01308
Cr2 -0.02293 0.03165 -0.02874
Cu1 0.01503 0.01686 -0.00146
Cu2 0.00136 -0.00107 -0.00034
Ga1 -0.00094 -0.00041 0.00266
Ga2 0.00010 0.00030 -0.00010

Cl4 moved by 0.00719 -0.01316 0.00000
Li1 -0.00019 0.00008 0.00011
Li2 0.00017 -0.00055 0.00041
Cl1 0.01020 -0.01375 -0.00310
Cl2 0.00045 0.00001 0.00018
Cl3 -0.00633 0.00199 0.00351
Cl4 -0.04503 0.08694 -0.02455
Cl5 0.00926 -0.01084 0.00346
Cl6 0.00036 -0.00440 -0.00081
Cl7 0.00050 0.00052 0.00021
Cl8 -0.00084 0.00031 0.00237
Cl9 0.00105 -0.00182 -0.00196
Cl10 0.00124 0.00091 -0.00039
Cl11 -0.00040 -0.00079 0.00078
Cl12 -0.00144 0.00024 -0.00019
Cr1 0.02078 -0.00887 -0.01213
Cr2 0.02437 -0.03409 0.02977
Cu1 -0.01499 -0.01577 0.00095
Cu2 0.00057 -0.00088 -0.00024
Ga1 0.00052 0.00027 0.00236
Ga2 -0.00027 0.00048 -0.00073

Cl4 moved by -0.00291 -0.00164 0.01462
Li1 -0.00037 -0.00008 -0.00119
Li2 0.00007 -0.00009 -0.00110
Cl1 -0.00317 -0.00324 -0.00452
Cl2 0.00001 0.00099 0.00150
Cl3 -0.00288 -0.00736 0.01097
Cl4 0.03840 0.04884 -0.08868
Cl5 -0.00237 -0.00001 -0.00410
Cl6 0.00051 0.00015 0.00085
Cl7 0.00126 0.00056 0.00113
Cl8 -0.00251 -0.00214 0.00727
Cl9 0.00051 0.00109 0.00198
Cl10 0.00057 -0.00049 -0.00050
Cl11 -0.00091 -0.00168 0.00192
Cl12 -0.00102 -0.00008 0.00041
Cr1 -0.03515 0.00045 0.03974
Cr2 0.01266 -0.02692 0.03494
Cu1 -0.00716 -0.00936 0.00082
Cu2 0.00073 -0.00056 -0.00001
Ga1 0.00099 -0.00052 0.00132
Ga2 -0.00018 0.00045 -0.00276

Cl4 moved by 0.00291 0.00164 -0.01462
Li1 -0.00128 0.00022 0.00186
Li2 0.00046 -0.00105 0.00192
Cl1 0.00234 0.00166 0.00432
Cl2 0.00075 -0.00101 -0.00113
Cl3 0.00454 0.00686 -0.01230
Cl4 -0.03792 -0.04703 0.08714
Cl5 0.00333 0.00219 0.00548
Cl6 -0.00112 -0.00144 -0.00123
Cl7 -0.00045 0.00037 -0.00119
Cl8 0.00429 0.00553 -0.00895
Cl9 0.00095 -0.00273 -0.00301
Cl10 0.00038 -0.00106 -0.00042
Cl11 0.00028 0.00058 -0.00091
Cl12 -0.00327 0.00087 -0.00225
Cr1 0.03234 0.00123 -0.03799
Cr2 -0.01194 0.02536 -0.03536
Cu1 0.00651 0.01013 -0.00108
Cu2 0.00121 -0.00139 -0.00061
Ga1 -0.00143 0.00038 0.00372
Ga2 0.00001 0.00033 0.00198

Cl5 moved by 0.01500 0.00000 0.00000
Li1 -0.00093 -0.00051 -0.00037
Li2 0.00055 -0.00049 -0.00018
Cl1 0.01648 -0.00024 -0.00287
Cl2 0.00017 0.00044 0.00064
Cl3 -0.00184 -0.00090 -0.00056
Cl4 0.01626 -0.00078 0.00063
Cl5 -0.11155 0.01017 -0.02953
Cl6 0.00216 0.00204 0.00499
Cl7 0.00062 0.00042 0.00044
Cl8 0.00462 0.00116 0.00669
Cl9 0.00060 -0.00068 -0.00039
Cl10 -0.00223 0.00192 -0.00260
Cl11 -0.00041 -0.00095 0.00117
Cl12 -0.00238 -0.00005 -0.00172
Cr1 0.01717 -0.01524 0.01352
Cr2 0.00189 0.00319 0.00538
Cu1 0.05741 0.00101 0.00499
Cu2 0.00066 -0.00065 0.00046
Ga1 0.00066 -0.00031 0.00068
Ga2 0.00006 0.00045 -0.00137

Cl5 moved by -0.01500 0.00000 0.00000
Li1 -0.00071 0.00065 0.00101
Li2 -0.00002 -0.00063 0.00098
Cl1 -0.01721 -0.00100 0.00254
Cl2 0.00058 -0.00044 -0.00025
Cl3 0.00362 0.00052 -0.00097
Cl4 -0.01714 0.00142 0.00007
Cl5 0.11860 -0.00758 0.03156
Cl6 -0.00281 -0.00325 -0.00535
Cl7 0.00020 0.00051 -0.00048
Cl8 -0.00300 0.00212 -0.00833
Cl9 0.00084 -0.00089 -0.00054
Cl10 0.00328 -0.00347 0.00158
Cl11 -0.00022 -0.00017 -0.00014
Cl12 -0.00188 0.00084 -0.00006
Cr1 -0.01777 0.01633 -0.01278
Cr2 -0.00199 -0.00358 -0.00634
Cu1 -0.06437 -0.00057 -0.00638
Cu2 0.00127 -0.00130 -0.00106
Ga1 -0.00108 0.00016 0.00438
Ga2 -0.00023 0.00033 0.00055

Cl5 moved by -0.00719 0.01316 0.00000
Li1 -0.00002 -0.00003 0.00085
Li2 0.00021 -0.00010 0.00095
Cl1 -0.00412 0.01265 0.00139
Cl2 0.00067 -0.00032 -0.00036
Cl3 -0.00283 0.00241 0.00300
Cl4 -0.00984 0.01216 0.00014
Cl5 0.06321 -0.06247 0.03162
Cl6 -0.00138 -0.00294 -0.00257
Cl7 0.00007 0.00058 -0.00034
Cl8 -0.00121 0.00134 -0.00511
Cl9 0.00111 -0.00018 -0.00219
Cl10 0.00471 -0.00039 -0.00431
Cl11 -0.00017 -0.00042 -0.00002
Cl12 -0.00234 0.00151 0.00164
Cr1 -0.02084 0.03507 -0.02851
Cr2 0.00174 0.00523 0.00297
Cu1 -0.02881 -0.00367 -0.00314
Cu2 0.00080 -0.00152 -0.00057
Ga1 -0.00076 0.00069 0.00410
Ga2 -0.00023 0.00040 0.00044

Cl5 moved by 0.00719 -0.01316 0.00000
Li1 -0.00161 0.00018 -0.00021
Li2 0.00031 -0.00101 -0.00016
Cl1 0.00316 -0.01423 -0.00162
Cl2 0.00009 0.00032 0.00075
Cl3 0.00467 -0.00286 -0.00435
Cl4 0.00928 -0.01100 0.00054
Cl5 -0.06274 0.06700 -0.03258
Cl6 0.00067 0.00164 0.00206
Cl7 0.00075 0.00035 0.00030
Cl8 0.00292 0.00191 0.00364
Cl9 0.00034 -0.00138 0.00123
Cl10 -0.00366 -0.00112 0.00323
Cl11 -0.00047 -0.00071 0.00105
Cl12 -0.00190 -0.00073 -0.00348
Cr1 0.02144 -0.03566 0.03118
Cr2 -0.00161 -0.00544 -0.00382
Cu1 0.02681 0.00364 0.00258
Cu2 0.00113 -0.00043 -0.00001
Ga1 0.00033 -0.00083 0.00092
Ga2 0.00006 0.00037 -0.00126

Cl5 moved by -0.00291 -0.00164 0.01462
Li1 -0.00106 0.00039 -0.00143
Li2 0.00019 -0.00080 -0.00113
Cl1 -0.00041 -0.00313 -0.00462
Cl2 -0.00017 0.00074 0.00158
Cl3 -0.00109 0.00197 0.00108
Cl4 -0.00016 -0.00190 -0.00399
Cl5 -0.00869 0.02692 -0.05799
Cl6 0.00305 0.00205 0.00384
Cl7 0.00135 0.00055 0.00125
Cl8 0.00310 0.00134 0.00546
Cl9 0.00038 -0.00208 0.00258
Cl10 -0.00177 -0.00624 0.00771
Cl11 -0.00077 -0.00139 0.00190
Cl12 -0.00262 0.00266 0.00386
Cr1 0.01044 -0.02869 0.03516
Cr2 0.00434 0.00740 0.00869
Cu1 -0.00680 0.00057 -0.00068
Cu2 0.00069 -0.00078 0.00023
Ga1 0.00007 0.00007 -0.00059
Ga2 -0.00009 0.00035 -0.00291

Cl5 moved by 0.00291 0.00164 -0.01462
Li1 -0.00058 -0.00024 0.00210
Li2 0.00034 -0.00033 0.00195
Cl1 -0.00033 0.00159 0.00440
Cl2 0.00093 -0.00076 -0.00121
Cl3 0.00290 -0.00231 -0.00260
Cl4 -0.00067 0.00298 0.00465
Cl5 0.00813 -0.02339 0.05858
Cl6 -0.00365 -0.00331 -0.00423
Cl7 -0.00054 0.00038 -0.00131
Cl8 -0.00144 0.00193 -0.00699
Cl9 0.00109 0.00059 -0.00364
Cl10 0.00283 0.00449 -0.00849
Cl11 0.00014 0.00029 -0.00089
Cl12 -0.00160 -0.00197 -0.00582
Cr1 -0.01036 0.02889 -0.03390
Cr2 -0.00427 -0.00771 -0.00977
Cu1 0.00642 -0.00014 0.00022
Cu2 0.00125 -0.00116 -0.00085
Ga1 -0.00050 -0.00022 0.00565
Ga2 -0.00008 0.00043 0.00212

Cl6 moved by 0.01500 0.00000 0.00000
Li1 -0.00043 -0.00013 0.00112
Li2 0.00845 -0.00015 -0.00392
Cl1 -0.00253 0.00171 -0.00215
Cl2 0.00038 -0.00104 -0.00114
Cl3 0.01378 -0.00465 -0.00089
Cl4 -0.00173 -0.00090 0.00072
Cl5 0.00293 0.00129 0.00460
Cl6 -0.05598 0.01254 -0.02090
Cl7 0.00039 0.00069 -0.00006
Cl8 0.00056 0.00167 0.00005
Cl9 0.00075 -0.00072 -0.00022
Cl10 0.00855 0.00648 -0.00085
Cl11 0.00235 -0.00198 0.00474
Cl12 -0.00198 0.00034 -0.00064
Cr1 0.00153 0.00482 0.00310
Cr2 0.02277 -0.02072 0.01665
Cu1 -0.00098 0.00017 0.00011
Cu2 0.00097 -0.00092 -0.00017
Ga1 -0.00005 -0.00012 0.00158
Ga2 0.00020 0.00162 -0.00171

Cl6 moved by -0.01500 0.00000 0.00000
Li1 -0.00120 0.00033 -0.00041
Li2 -0.00845 -0.00105 0.00522
Cl1 0.00167 -0.00331 0.00188
Cl2 0.00039 0.00101 0.00150
Cl3 -0.01204 0.00463 -0.00085
Cl4 0.00087 0.00200 -0.00011
Cl5 -0.00204 0.00091 -0.00331
Cl6 0.05611 -0.01431 0.02059
Cl7 0.00043 0.00026 -0.00001
Cl8 0.00114 0.00160 -0.00151
Cl9 0.00069 -0.00085 -0.00072
Cl10 -0.00761 -0.00825 -0.00017
Cl11 -0.00294 0.00084 -0.00361
Cl12 -0.00227 0.00045 -0.00115
Cr1 -0.00217 -0.00348 -0.00266
Cr2 -0.02291 0.02085 -0.01819
Cu1 0.00014 0.00026 -0.00047
Cu2 0.00096 -0.00103 -0.00043
Ga1 -0.00038 -0.00003 0.00346
Ga2 -0.00036 -0.00082 0.00088

Cl6 moved by -0.00719 0.01316 0.00000
Li1 0.00035 0.00402 0.00205
Li2 -0.00466 0.00047 0.00288
Cl1 0.00404 -0.00095 -0.00229
Cl2 -0.00115 0.00300 0.00393
Cl3 -0.01070 0.01008 -0.00127
Cl4 -0.00313 0.00318 0.00031
Cl5 0.00159 0.00000 0.00155
Cl6 0.03916 -0.06996 0.02979
Cl7 0.00054 0.00194 -0.00226
Cl8 0.00111 0.00152 -0.00099
Cl9 0.00075 -0.00079 -0.00050
Cl10 0.00443 0.01016 -0.00029
Cl11 -0.00216 -0.00014 -0.00241
Cl12 -0.00223 0.00063 -0.00117
Cr1 -0.00132 -0.00156 -0.00015
Cr2 -0.02805 0.04026 -0.03275
Cu1 -0.00016 0.00058 -0.00047
Cu2 0.00097 -0.00093 -0.00002
Ga1 -0.00039 -0.00003 0.00291
Ga2 0.00102 -0.00147 0.00113

Cl6 moved by 0.00719 -0.01316 0.00000
Li1 -0.00190 -0.00381 -0.00133
Li2 0.00513 -0.00168 -0.00203
Cl1 -0.00494 -0.00067 0.00213
Cl2 0.00190 -0.00301 -0.00349
Cl3 0.01238 -0.01046 -0.00044
Cl4 0.00217 -0.00202 0.00015
Cl5 -0.00067 0.00223 -0.00017
Cl6 -0.03821 0.06650 -0.02779
Cl7 0.00027 -0.00101 0.00223
Cl8 0.00061 0.00176 -0.00048
Cl9 0.00069 -0.00078 -0.00045
Cl10 -0.00323 -0.01154 -0.00072
Cl11 0.00154 -0.00095 0.00344
Cl12 -0.00203 0.00016 -0.00062
Cr1 0.00062 0.00300 0.00055
Cr2 0.02659 -0.03867 0.02927
Cu1 -0.00069 -0.00017 0.00012
Cu2 0.00097 -0.00103 -0.00058
Ga1 -0.00005 -0.00011 0.00215
Ga2 -0.00120 0.00226 -0.00193

Cl6 moved by -0.00291 -0.00164 0.01462
Li1 -0.00150 0.00052 0.00420
Li2 -0.00341 -0.00111 0.00692
Cl1 -0.00434 -0.00411 0.00917
Cl2 -0.00292 0.00694 0.00649
Cl3 0.00225 0.00156 -0.00801
Cl4 -0.00011 0.00124 0.00122
Cl5 0.00468 0.00138 0.00460
Cl6 -0.01042 0.02462 -0.06491
Cl7 0.00078 -0.00217 0.00421
Cl8 -0.00057 0.00174 0.00196
Cl9 0.00148 0.00020 0.00118
Cl10 -0.00030 -0.00359 -0.00533
Cl11 0.00239 -0.00212 0.00535
Cl12 -0.00170 -0.00084 0.00085
Cr1 0.00025 0.00374 0.00657
Cr2 0.01321 -0.02622 0.03511
Cu1 -0.00085 -0.00005 -0.00128
Cu2 0.00087 -0.00093 -0.00261
Ga1 -0.00011 0.00024 -0.00183
Ga2 0.00035 -0.00101 -0.00393

Cl6 moved by 0.00291 0.00164 -0.01462
Li1 -0.00009 -0.00029 -0.00345
Li2 0.00344 -0.00008 -0.00573
Cl1 0.00349 0.00268 -0.00964
Cl2 0.00361 -0.00681 -0.00598
Cl3 -0.00038 -0.00191 0.00636
Cl4 -0.00083 -0.00011 -0.00065
Cl5 -0.00386 0.00083 -0.00330
Cl6 0.01124 -0.02732 0.06518
Cl7 0.00001 0.00301 -0.00415
Cl8 0.00227 0.00153 -0.00340
Cl9 -0.00003 -0.00176 -0.00210
Cl10 0.00138 0.00198 0.00430
Cl11 -0.00293 0.00101 -0.00424
Cl12 -0.00254 0.00162 -0.00264
Cr1 -0.00095 -0.00233 -0.00616
Cr2 -0.01414 0.02708 -0.03724
Cu1 0.00002 0.00048 0.00088
Cu2 0.00106 -0.00101 0.00202
Ga1 -0.00032 -0.00038 0.00685
Ga2 -0.00052 0.00177 0.00312

Cl7 moved by 0.01500 0.00000 0.00000
Li1 -0.00279 -0.00475 -0.00084
Li2 -0.00028 0.00254 0.00063
Cl1 -0.00093 -0.00043 0.00172
Cl2 0.01606 -0.00669 -0.00176
Cl3 0.00050 -0.00069 -0.00077
Cl4 -0.00049 0.00039 0.00117
Cl5 0.00066 0.00083 0.00165
Cl6 -0.00035 -0.00049 0.00021
Cl7 -0.12404 0.00141 -0.04269
Cl8 -0.00078 0.00159 0.00090
Cl9 0.00199 0.00133 0.00226
Cl10 0.00361 0.00024 0.00670
Cl11 0.01561 0.00478 -0.00179
Cl12 -0.00091 -0.00170 0.00206
Cr1 0.00068 0.00065 -0.00278
Cr2 -0.00013 -0.00086 -0.00298
Cu1 -0.00046 0.00027 -0.00128
Cu2 0.00083 -0.00072 -0.00130
Ga1 0.00522 -0.00035 -0.00490
Ga2 0.08594 0.00268 0.04376

Cl7 moved by -0.01500 0.00000 0.00000
Li1 0.00104 0.00483 0.00147
Li2 0.00071 -0.00356 0.00012
Cl1 0.00013 -0.00118 -0.00201
Cl2 -0.01514 0.00636 0.00211
Cl3 0.00123 0.00040 -0.00081
Cl4 -0.00036 0.00066 -0.00052
Cl5 0.00024 0.00138 -0.00031
Cl6 -0.00031 -0.00077 -0.00060
Cl7 0.11803 -0.00064 0.03968
Cl8 0.00248 0.00168 -0.00237
Cl9 -0.00054 -0.00288 -0.00319
Cl10 -0.00255 -0.00180 -0.00781
Cl11 -0.01614 -0.00558 0.00277
Cl12 -0.00334 0.00247 -0.00383
Cr1 -0.00136 0.00083 0.00324
Cr2 0.00009 0.00042 0.00191
Cu1 -0.00037 0.00016 0.00091
Cu2 0.00110 -0.00123 0.00071
Ga1 -0.00559 0.00021 0.00998
Ga2 -0.07935 -0.00175 -0.04145

Cl7 moved by -0.00719 0.01316 0.00000
Li1 0.00023 0.00426 0.00182
Li2 -0.00122 0.00372 -0.00423
Cl1 -0.00003 -0.00094 -0.00119
Cl2 -0.01293 0.01077 0.00190
Cl3 -0.00032 0.00086 0.00139
Cl4 -0.00043 0.00051 -0.00001
Cl5 0.00031 0.00133 0.00028
Cl6 -0.00012 0.00089 -0.00253
Cl7 0.05894 -0.02966 0.02229
Cl8 0.00160 0.00173 -0.00150
Cl9 -0.00001 -0.00185 -0.00192
Cl10 -0.00087 -0.00172 -0.00376
Cl11 -0.00344 0.00374 0.00072
Cl12 -0.00250 0.00125 -0.00194
Cr1 -0.00085 0.00120 0.00160
Cr2 0.00098 -0.00033 0.00068
Cu1 -0.00040 0.00022 0.00033
Cu2 0.00105 -0.00108 0.00013
Ga1 -0.00265 -0.00127 0.00593
Ga2 -0.03732 0.00635 -0.01996

Cl7 moved by 0.00719 -0.01316 0.00000
Li1 -0.00199 -0.00416 -0.00125
Li2 0.00153 -0.00445 0.00460
Cl1 -0.00076 -0.00066 0.00089
Cl2 0.01400 -0.01078 -0.00153
Cl3 0.00208 -0.00117 -0.00305
Cl4 -0.00042 0.00054 0.00066
Cl5 0.00059 0.00088 0.00106
Cl6 -0.00052 -0.00212 0.00210
Cl7 -0.05891 0.02976 -0.02214
Cl8 0.00012 0.00154 0.00002
Cl9 0.00145 0.00028 0.00097
Cl10 0.00195 0.00014 0.00273
Cl11 0.00260 -0.00492 0.00030
Cl12 -0.00176 -0.00044 0.00013
Cr1 0.00018 0.00028 -0.00111
Cr2 -0.00101 -0.00013 -0.00173
Cu1 -0.00043 0.00022 -0.00069
Cu2 0.00089 -0.00087 -0.00072
Ga1 0.00217 0.00115 -0.00082
Ga2 0.03822 -0.00506 0.01954

Cl7 moved by -0.00291 -0.00164 0.01462
Li1 -0.00077 0.00083 0.00225
Li2 0.00158 -0.00485 0.00508
Cl1 -0.00095 -0.00055 0.00181
Cl2 -0.00071 -0.00078 -0.00322
Cl3 -0.00067 0.00122 0.00311
Cl4 -0.00048 0.00027 0.00126
Cl5 0.00086 0.00103 0.00182
Cl6 -0.00036 -0.00330 0.00382
Cl7 -0.01603 0.00651 -0.02871
Cl8 0.00008 0.00163 0.00064
Cl9 0.00181 0.00116 0.00178
Cl10 0.00320 -0.00021 0.00382
Cl11 -0.00295 -0.00123 -0.00264
Cl12 -0.00124 -0.00159 0.00141
Cr1 -0.00039 0.00077 -0.00293
Cr2 -0.00001 0.00006 -0.00331
Cu1 -0.00046 0.00027 -0.00170
Cu2 0.00091 -0.00090 -0.00176
Ga1 0.00469 0.00007 -0.00128
Ga2 0.01187 -0.00040 0.01872

Cl7 moved by 0.00291 0.00164 -0.01462
Li1 -0.00092 -0.00070 -0.00160
Li2 -0.00120 0.00393 -0.00438
Cl1 0.00015 -0.00105 -0.00211
Cl2 0.00139 0.00079 0.00361
Cl3 0.00247 -0.00158 -0.00481
Cl4 -0.00037 0.00078 -0.00062
Cl5 0.00004 0.00117 -0.00048
Cl6 -0.00027 0.00216 -0.00434
Cl7 0.01743 -0.00585 0.02920
Cl8 0.00165 0.00164 -0.00210
Cl9 -0.00036 -0.00271 -0.00272
Cl10 -0.00219 -0.00135 -0.00488
Cl11 0.00227 0.00013 0.00368
Cl12 -0.00301 0.00237 -0.00320
Cr1 -0.00027 0.00070 0.00340
Cr2 -0.00002 -0.00052 0.00225
Cu1 -0.00037 0.00016 0.00133
Cu2 0.00102 -0.00105 0.00117
Ga1 -0.00509 -0.00021 0.00639
Ga2 -0.01235 0.00119 -0.01978

Cl8 moved by 0.01500 0.00000 0.00000
Li1 -0.00088 -0.00023 0.00208
Li2 0.00012 -0.00029 0.00215
Cl1 0.00234 -0.00510 -0.00694
Cl2 0.00109 -0.00210 -0.00247
Cl3 0.00096 0.00045 -0.00208
Cl4 0.00060 0.00300 -0.00269
Cl5 0.00426 0.00083 0.00374
Cl6 -0.00062 -0.00049 -0.00171
Cl7 -0.00122 0.00042 -0.00116
Cl8 -0.10962 0.01127 0.04187
Cl9 0.02129 0.00267 0.00101
Cl10 0.00053 -0.00130 -0.00210
Cl11 0.00061 0.00150 -0.00241
Cl12 0.01324 -0.00579 -0.00197
Cr1 -0.00053 0.00179 0.00189
Cr2 -0.00043 -0.00118 0.00138
Cu1 -0.00176 0.00090 0.00487
Cu2 0.00045 -0.00741 -0.00004
Ga1 0.06435 0.00041 -0.04026
Ga2 0.00518 0.00065 0.00482

Cl8 moved by -0.01500 0.00000 0.00000
Li1 -0.00076 0.00037 -0.00143
Li2 0.00041 -0.00084 -0.00134
Cl1 -0.00309 0.00349 0.00667
Cl2 -0.00033 0.00209 0.00284
Cl3 0.00080 -0.00075 0.00046
Cl4 -0.00143 -0.00195 0.00332
Cl5 -0.00336 0.00137 -0.00238
Cl6 -0.00003 -0.00074 0.00130
Cl7 0.00204 0.00051 0.00111
Cl8 0.10655 -0.00876 -0.04034
Cl9 -0.01978 -0.00399 -0.00203
Cl10 0.00054 -0.00025 0.00109
Cl11 -0.00124 -0.00260 0.00342
Cl12 -0.01733 0.00616 0.00018
Cr1 -0.00014 -0.00033 -0.00140
Cr2 0.00039 0.00072 -0.00244
Cu1 0.00087 -0.00043 -0.00518
Cu2 0.00131 0.00628 -0.00044
Ga1 -0.06009 -0.00047 0.04222
Ga2 -0.00533 0.00013 -0.00565

Cl8 moved by -0.00719 0.01316 0.00000
Li1 -0.00089 0.00024 -0.00059
Li2 0.00039 -0.00072 -0.00050
Cl1 -0.00471 0.00466 0.00957
Cl2 0.00014 0.00091 0.00131
Cl3 0.00099 -0.00047 -0.00034
Cl4 0.00071 0.00154 -0.00113
Cl5 -0.00181 0.00072 -0.00121
Cl6 -0.00016 -0.00078 0.00060
Cl7 0.00115 0.00056 0.00052
Cl8 0.06203 -0.05390 -0.02203
Cl9 -0.00715 0.00593 -0.00130
Cl10 0.00062 -0.00033 0.00052
Cl11 -0.00090 -0.00169 0.00222
Cl12 -0.01484 0.01656 -0.00132
Cr1 -0.00076 0.00016 -0.00061
Cr2 0.00116 0.00037 -0.00161
Cu1 0.00050 -0.00192 -0.00019
Cu2 -0.01180 0.02399 -0.00009
Ga1 -0.02189 0.00493 0.01935
Ga2 -0.00282 -0.00076 -0.00318

Cl8 moved by 0.00719 -0.01316 0.00000
Li1 -0.00076 -0.00010 0.00124
Li2 0.00014 -0.00041 0.00131
Cl1 0.00387 -0.00621 -0.00968
Cl2 0.00062 -0.00092 -0.00092
Cl3 0.00077 0.00017 -0.00127
Cl4 -0.00156 -0.00047 0.00176
Cl5 0.00269 0.00150 0.00254
Cl6 -0.00049 -0.00045 -0.00101
Cl7 -0.00033 0.00037 -0.00057
Cl8 -0.05920 0.05359 0.02037
Cl9 0.00830 -0.00750 0.00034
Cl10 0.00045 -0.00122 -0.00152
Cl11 0.00027 0.00059 -0.00121
Cl12 0.01099 -0.01568 -0.00052
Cr1 0.00009 0.00131 0.00109
Cr2 -0.00120 -0.00082 0.00055
Cu1 -0.00134 0.00237 -0.00024
Cu2 0.01204 -0.02289 0.00006
Ga1 0.02201 -0.00475 -0.01468
Ga2 0.00262 0.00155 0.00236

Cl8 moved by -0.00291 -0.00164 0.01462
Li1 -0.00080 0.00046 -0.00317
Li2 0.00041 -0.00091 -0.00310
Cl1 -0.00566 0.00696 0.01056
Cl2 -0.00098 0.00386 0.00481
Cl3 0.00042 -0.00125 0.00174
Cl4 -0.00386 -0.00540 0.00833
Cl5 0.00715 0.00036 0.00777
Cl6 0.00049 -0.00049 0.00292
Cl7 0.00232 0.00049 0.00188
Cl8 0.05934 0.00420 -0.06260
Cl9 -0.00511 -0.00264 -0.00392
Cl10 0.00022 0.00004 0.00249
Cl11 -0.00196 -0.00431 0.00548
Cl12 -0.00641 0.00073 -0.00334
Cr1 0.00024 0.00076 -0.00335
Cr2 -0.00021 0.00037 -0.00420
Cu1 0.00204 -0.00192 0.00296
Cu2 0.00106 0.00048 -0.00073
Ga1 -0.04108 -0.00212 0.04221
Ga2 -0.00766 0.00033 -0.00674

Cl8 moved by 0.00291 0.00164 -0.01462
Li1 -0.00085 -0.00032 0.00384
Li2 0.00012 -0.00022 0.00393
Cl1 0.00476 -0.00837 -0.01064
Cl2 0.00176 -0.00394 -0.00448
Cl3 0.00134 0.00095 -0.00335
Cl4 0.00290 0.00623 -0.00745
Cl5 -0.00612 0.00184 -0.00632
Cl6 -0.00114 -0.00074 -0.00334
Cl7 -0.00151 0.00044 -0.00194
Cl8 -0.06051 -0.00072 0.06046
Cl9 0.00661 0.00105 0.00301
Cl10 0.00085 -0.00159 -0.00350
Cl11 0.00135 0.00326 -0.00452
Cl12 0.00216 -0.00003 0.00160
Cr1 -0.00089 0.00070 0.00385
Cr2 0.00016 -0.00082 0.00316
Cu1 -0.00275 0.00237 -0.00220
Cu2 0.00089 -0.00247 0.00014
Ga1 0.04324 0.00194 -0.03810
Ga2 0.00763 0.00043 0.00583

Cl9 moved by 0.01500 0.00000 0.00000
Li1 -0.00066 0.00003 -0.00053
Li2 0.00013 -0.00062 -0.00042
Cl1 0.00342 -0.00039 0.00631
Cl2 -0.00035 0.00152 0.00221
Cl3 0.00095 -0.00038 -0.00011
Cl4 -0.00055 0.00008 0.00002
Cl5 0.00033 0.00148 0.00032
Cl6 -0.00030 -0.00056 0.00057
Cl7 0.00167 0.00033 0.00132
Cl8 0.02131 0.00385 -0.00234
Cl9 -0.10373 -0.03790 -0.03735
Cl10 0.00047 -0.00061 0.00024
Cl11 -0.00074 -0.00141 0.00112
Cl12 0.00891 0.00094 -0.00048
Cr1 -0.00036 0.00019 -0.00081
Cr2 0.00027 -0.00012 -0.00182
Cu1 -0.00092 0.00034 0.00043
Cu2 0.04895 0.00197 0.01224
Ga1 0.02096 0.02744 0.02321
Ga2 0.00023 0.00382 -0.00416

Cl9 moved by -0.01500 0.00000 0.00000
Li1 -0.00099 0.00011 0.00119
Li2 0.00041 -0.00051 0.00123
Cl1 -0.00416 -0.00121 -0.00646
Cl2 0.00112 -0.00155 -0.00184
Cl3 0.00080 0.00008 -0.00151
Cl4 -0.00029 0.00096 0.00062
Cl5 0.00057 0.00073 0.00102
Cl6 -0.00035 -0.00066 -0.00099
Cl7 -0.00086 0.00061 -0.00137
Cl8 -0.01975 -0.00097 0.00095
Cl9 0.10044 0.03716 0.03507
Cl10 0.00060 -0.00094 -0.00125
Cl11 0.00011 0.00031 -0.00010
Cl12 -0.01309 0.00011 -0.00130
Cr1 -0.00030 0.00128 0.00129
Cr2 -0.00033 -0.00033 0.00076
Cu1 0.00009 0.00008 -0.00083
Cu2 -0.04220 -0.00359 -0.01122
Ga1 -0.02149 -0.02858 -0.01862
Ga2 -0.00036 -0.00306 0.00333

Cl9 moved by -0.00719 0.01316 0.00000
Li1 -0.00078 -0.00008 -0.00021
Li2 0.00016 -0.00048 -0.00016
Cl1 -0.00111 -0.00123 -0.00147
Cl2 -0.00013 0.00078 0.00124
Cl3 0.00079 -0.00031 -0.00041
Cl4 -0.00100 0.00143 0.00216
Cl5 0.00060 0.00158 -0.00026
Cl6 -0.00028 -0.00061 0.00032
Cl7 0.00165 0.00048 0.00144
Cl8 -0.00601 0.00882 -0.00008
Cl9 0.01718 -0.07442 -0.01519
Cl10 0.00058 -0.00067 -0.00003
Cl11 -0.00080 -0.00126 0.00090
Cl12 -0.00486 0.01769 -0.00260
Cr1 0.00013 0.00070 -0.00039
Cr2 -0.00001 -0.00001 -0.00141
Cu1 -0.00061 0.00007 0.00021
Cu2 -0.02735 -0.00421 -0.00700
Ga1 0.01972 0.04976 0.02626
Ga2 0.00212 0.00198 -0.00334

Cl9 moved by 0.00719 -0.01316 0.00000
Li1 -0.00086 0.00022 0.00085
Li2 0.00038 -0.00065 0.00096
Cl1 0.00029 -0.00037 0.00116
Cl2 0.00088 -0.00077 -0.00084
Cl3 0.00097 0.00001 -0.00120
Cl4 0.00014 -0.00037 -0.00146
Cl5 0.00030 0.00063 0.00162
Cl6 -0.00037 -0.00062 -0.00072
Cl7 -0.00083 0.00045 -0.00148
Cl8 0.00785 -0.00548 -0.00136
Cl9 -0.01483 0.07361 0.01469
Cl10 0.00049 -0.00089 -0.00097
Cl11 0.00017 0.00014 0.00013
Cl12 0.00034 -0.01712 0.00082
Cr1 -0.00078 0.00078 0.00086
Cr2 -0.00003 -0.00043 0.00034
Cu1 -0.00023 0.00035 -0.00059
Cu2 0.02993 0.00273 0.00665
Ga1 -0.02153 -0.05103 -0.02198
Ga2 -0.00229 -0.00117 0.00250

Cl9 moved by -0.00291 -0.00164 0.01462
Li1 -0.00076 0.00005 -0.00137
Li2 0.00020 -0.00051 -0.00131
Cl1 0.00151 -0.00052 0.00474
Cl2 -0.00077 0.00179 0.00239
Cl3 0.00081 -0.00053 0.00031
Cl4 -0.00094 0.00185 0.00273
Cl5 0.00053 -0.00095 0.00385
Cl6 -0.00009 -0.00052 0.00124
Cl7 0.00259 0.00035 0.00221
Cl8 -0.00203 0.00005 -0.00359
Cl9 -0.01042 -0.01813 -0.02280
Cl10 0.00036 -0.00059 0.00104
Cl11 -0.00051 -0.00088 0.00146
Cl12 -0.00304 -0.00274 -0.00319
Cr1 -0.00074 0.00098 -0.00162
Cr2 0.00012 -0.00031 -0.00266
Cu1 -0.00023 0.00045 -0.00024
Cu2 0.00327 -0.00031 -0.00162
Ga1 0.00788 0.01685 0.02114
Ga2 0.00225 0.00361 -0.00272

Cl9 moved by 0.00291 0.00164 -0.01462
Li1 -0.00089 0.00009 0.00201
Li2 0.00033 -0.00063 0.00211
Cl1 -0.00228 -0.00108 -0.00500
Cl2 0.00153 -0.00179 -0.00199
Cl3 0.00095 0.00022 -0.00191
Cl4 0.00008 -0.00074 -0.00201
Cl5 0.00036 0.00308 -0.00240
Cl6 -0.00055 -0.00071 -0.00164
Cl7 -0.00177 0.00059 -0.00226
Cl8 0.00371 0.00327 0.00210
Cl9 0.01228 0.01615 0.02145
Cl10 0.00070 -0.00097 -0.00204
Cl11 -0.00013 -0.00025 -0.00046
Cl12 -0.00120 0.00360 0.00136
Cr1 0.00007 0.00050 0.00209
Cr2 -0.00016 -0.00015 0.00159
Cu1 -0.00060 -0.00002 -0.00013
Cu2 -0.00174 -0.00159 0.00091
Ga1 -0.00826 -0.01670 -0.01568
Ga2 -0.00243 -0.00285 0.00185

Cl10 moved by 0.01500 0.00000 0.00000
Li1 0.00225 -0.00412 0.00300
Li2 0.00330 0.00201 0.00182
Cl1 -0.00385 -0.00107 0.00114
Cl2 0.00169 0.00114 -0.00225
Cl3 0.01790 -0.00564 -0.00312
Cl4 0.00156 0.00067 0.00073
Cl5 -0.00231 0.00435 -0.00182
Cl6 0.00779 0.00825 0.00151
Cl7 0.00349 0.00055 0.00339
Cl8 0.00086 0.00173 -0.00105
Cl9 0.00066 -0.00077 -0.00066
Cl10 -0.07739 0.00177 0.02953
Cl11 0.00085 -0.00197 -0.00210
Cl12 -0.00212 0.00027 -0.00092
Cr1 0.04865 -0.00418 -0.03124
Cr2 -0.00188 -0.00295 -0.00124
Cu1 -0.00016 0.00049 -0.00039
Cu2 0.00099 -0.00106 -0.00021
Ga1 -0.00013 0.00001 0.00292
Ga2 -0.00214 0.00052 0.00093

Cl10 moved by -0.01500 0.00000 0.00000
Li1 -0.00392 0.00416 -0.00230
Li2 -0.00276 -0.00302 -0.00094
Cl1 0.00314 -0.00047 -0.00142
Cl2 -0.00092 -0.00116 0.00265
Cl3 -0.01618 0.00517 0.00150
Cl4 -0.00225 0.00032 -0.00026
Cl5 0.00320 -0.00217 0.00327
Cl6 -0.00838 -0.00931 -0.00196
Cl7 -0.00267 0.00039 -0.00339
Cl8 0.00086 0.00154 -0.00043
Cl9 0.00079 -0.00080 -0.00029
Cl10 0.07570 -0.00305 -0.02823
Cl11 -0.00146 0.00088 0.00313
Cl12 -0.00213 0.00053 -0.00088
Cr1 -0.04682 0.00542 0.02938
Cr2 0.00182 0.00247 0.00010
Cu1 -0.00068 -0.00007 0.00003
Cu2 0.00094 -0.00089 -0.00039
Ga1 -0.00031 -0.00015 0.00213
Ga2 0.00199 0.00025 -0.00173

Cl10 moved by -0.00719 0.01316 0.00000
Li1 -0.00469 0.00813 -0.00457
Li2 -0.00025 -0.00041 0.00108
Cl1 -0.00136 0.00142 0.00426
Cl2 0.00063 0.00013 0.00013
Cl3 -0.00917 0.00823 -0.00057
Cl4 -0.00112 -0.00115 0.00018
Cl5 0.00414 0.00118 -0.00228
Cl6 0.00219 0.00943 -0.00065
Cl7 -0.00019 -0.00001 -0.00101
Cl8 0.00040 0.00178 0.00008
Cl9 0.00090 -0.00060 -0.00016
Cl10 0.03892 -0.04323 -0.01719
Cl11 -0.00282 0.00105 0.00468
Cl12 -0.00202 0.00010 -0.00055
Cr1 -0.02912 0.01062 0.01620
Cr2 0.00214 0.00332 0.00141
Cu1 -0.00020 -0.00023 0.00012
Cu2 0.00096 -0.00095 -0.00107
Ga1 -0.00010 -0.00009 0.00170
Ga2 0.00074 0.00129 -0.00177

Cl10 moved by 0.00719 -0.01316 0.00000
Li1 0.00326 -0.00853 0.00577
Li2 0.00083 -0.00068 -0.00021
Cl1 0.00056 -0.00301 -0.00457
Cl2 0.00015 -0.00012 0.00023
Cl3 0.01122 -0.00846 -0.00116
Cl4 0.00032 0.00221 0.00043
Cl5 -0.00323 0.00099 0.00362
Cl6 -0.00298 -0.01091 0.00022
Cl7 0.00097 0.00094 0.00095
Cl8 0.00131 0.00149 -0.00154
Cl9 0.00054 -0.00096 -0.00078
Cl10 -0.03871 0.04215 0.01618
Cl11 0.00214 -0.00214 -0.00355
Cl12 -0.00223 0.00069 -0.00124
Cr1 0.02899 -0.00895 -0.01614
Cr2 -0.00231 -0.00383 -0.00250
Cu1 -0.00063 0.00066 -0.00049
Cu2 0.00098 -0.00100 0.00048
Ga1 -0.00034 -0.00006 0.00334
Ga2 -0.00089 -0.00049 0.00095

Cl10 moved by -0.00291 -0.00164 0.01462
Li1 -0.00014 -0.00230 0.00657
Li2 0.00035 -0.00147 0.00408
Cl1 -0.00205 0.00327 0.00600
Cl2 -0.00261 -0.00140 0.00521
Cl3 -0.00005 0.00304 -0.00773
Cl4 0.00010 0.00102 0.00033
Cl5 -0.00127 -0.00499 0.00868
Cl6 -0.00306 -0.00408 -0.00549
Cl7 0.00682 0.00077 0.00506
Cl8 -0.00064 0.00188 0.00197
Cl9 0.00144 0.00011 0.00133
Cl10 0.04185 0.00090 -0.06896
Cl11 -0.00337 0.00137 0.00607
Cl12 -0.00158 -0.00064 0.00086
Cr1 -0.03842 0.00141 0.04003
Cr2 0.00277 0.00239 0.00570
Cu1 -0.00041 -0.00055 -0.00113
Cu2 0.00093 -0.00084 -0.00233
Ga1 0.00042 -0.00014 -0.00207
Ga2 -0.00113 0.00027 -0.00420

Cl10 moved by 0.00291 0.00164 -0.01462
Li1 -0.00136 0.00212 -0.00565
Li2 0.00023 0.00043 -0.00317
Cl1 0.00131 -0.00489 -0.00631
Cl2 0.00328 0.00130 -0.00469
Cl3 0.00173 -0.00332 0.00615
Cl4 -0.00077 -0.00003 0.00023
Cl5 0.00232 0.00730 -0.00754
Cl6 0.00235 0.00280 0.00504
Cl7 -0.00590 0.00017 -0.00503
Cl8 0.00235 0.00139 -0.00342
Cl9 0.00001 -0.00167 -0.00226
Cl10 -0.04362 -0.00213 0.06945
Cl11 0.00266 -0.00237 -0.00492
Cl12 -0.00267 0.00143 -0.00264
Cr1 0.04028 -0.00002 -0.04133
Cr2 -0.00289 -0.00287 -0.00683
Cu1 -0.00044 0.00098 0.00072
Cu2 0.00101 -0.00111 0.00173
Ga1 -0.00085 0.00000 0.00708
Ga2 0.00095 0.00050 0.00339

Cl11 moved by 0.01500 0.00000 0.00000
Li1 0.00412 -0.00497 0.00308
Li2 0.00438 -0.00151 -0.00334
Cl1 -0.00022 -0.00112 -0.00112
Cl2 0.00579 -0.00012 0.00075
Cl3 0.00162 0.00150 -0.00349
Cl4 -0.00026 0.00072 -0.00024
Cl5 0.00035 0.00122 0.00020
Cl6 0.00231 -0.00127 0.00294
Cl7 0.01624 0.00558 0.00107
Cl8 0.00179 0.00148 -0.00229
Cl9 0.00029 -0.00157 -0.00084
Cl10 0.00169 -0.00298 -0.00362
Cl11 -0.05744 -0.02778 0.02290
Cl12 -0.00295 0.00148 -0.00261
Cr1 -0.00062 -0.00003 0.00165
Cr2 -0.00060 0.00079 0.00069
Cu1 -0.00044 0.00020 0.00055
Cu2 0.00086 -0.00109 0.00024
Ga1 0.00040 0.00342 0.00567
Ga2 0.02266 0.02607 -0.02221

Cl11 moved by -0.01500 0.00000 0.00000
Li1 -0.00574 0.00530 -0.00254
Li2 -0.00331 0.00035 0.00375
Cl1 -0.00058 -0.00048 0.00081
Cl2 -0.00503 0.00034 -0.00035
Cl3 0.00013 -0.00178 0.00184
Cl4 -0.00058 0.00034 0.00088
Cl5 0.00054 0.00098 0.00114
Cl6 -0.00298 0.00005 -0.00342
Cl7 -0.01551 -0.00490 -0.00108
Cl8 -0.00006 0.00179 0.00078
Cl9 0.00115 0.00000 -0.00010
Cl10 -0.00063 0.00141 0.00260
Cl11 0.05649 0.02772 -0.02186
Cl12 -0.00132 -0.00068 0.00080
Cr1 -0.00004 0.00149 -0.00116
Cr2 0.00056 -0.00124 -0.00174
Cu1 -0.00040 0.00023 -0.00091
Cu2 0.00107 -0.00086 -0.00082
Ga1 -0.00077 -0.00353 -0.00058
Ga2 -0.02300 -0.02653 0.02196

Cl11 moved by -0.00719 0.01316 0.00000
Li1 -0.00361 0.00330 -0.00338
Li2 -0.00658 0.00140 0.00320
Cl1 -0.00012 -0.00095 -0.00100
Cl2 -0.00264 0.01595 0.00147
Cl3 0.00198 0.00134 -0.00358
Cl4 -0.00027 0.00079 -0.00034
Cl5 0.00015 0.00100 0.00006
Cl6 -0.00284 -0.00058 -0.00343
Cl7 -0.00256 0.00482 0.00053
Cl8 0.00222 0.00155 -0.00308
Cl9 0.00017 -0.00152 -0.00085
Cl10 -0.00126 0.00118 0.00249
Cl11 0.00321 -0.06503 0.02405
Cl12 -0.00291 0.00118 -0.00216
Cr1 0.00074 0.00087 0.00154
Cr2 -0.00066 -0.00091 0.00094
Cu1 -0.00044 0.00020 0.00064
Cu2 0.00083 -0.00100 0.00033
Ga1 0.00299 0.00217 0.00562
Ga2 0.01157 0.03422 -0.02305

Cl11 moved by 0.00719 -0.01316 0.00000
Li1 0.00169 -0.00270 0.00362
Li2 0.00726 -0.00243 -0.00250
Cl1 -0.00068 -0.00066 0.00070
Cl2 0.00322 -0.01615 -0.00106
Cl3 -0.00020 -0.00164 0.00193
Cl4 -0.00057 0.00026 0.00098
Cl5 0.00075 0.00120 0.00127
Cl6 0.00218 -0.00067 0.00300
Cl7 0.00358 -0.00378 -0.00056
Cl8 -0.00049 0.00172 0.00159
Cl9 0.00127 -0.00006 -0.00009
Cl10 0.00235 -0.00275 -0.00357
Cl11 -0.00274 0.06420 -0.02304
Cl12 -0.00135 -0.00037 0.00034
Cr1 -0.00140 0.00060 -0.00105
Cr2 0.00061 0.00045 -0.00199
Cu1 -0.00040 0.00023 -0.00100
Cu2 0.00110 -0.00095 -0.00092
Ga1 -0.00342 -0.00225 -0.00052
Ga2 -0.01277 -0.03426 0.02285

Cl11 moved by -0.00291 -0.00164 0.01462
Li1 -0.00061 -0.00071 0.00299
Li2 -0.00170 -0.00040 0.00383
Cl1 -0.00129 -0.00005 0.00272
Cl2 -0.00035 -0.00420 -0.00389
Cl3 -0.00071 -0.00310 0.00394
Cl4 -0.00081 -0.00003 0.00184
Cl5 0.00115 0.00084 0.00236
Cl6 0.00335 -0.00147 0.00485
Cl7 -0.00547 -0.00238 -0.00409
Cl8 -0.00240 0.00204 0.00444
Cl9 0.00149 0.00026 0.00084
Cl10 -0.00205 0.00266 0.00521
Cl11 0.03603 0.05365 -0.05176
Cl12 0.00007 -0.00231 0.00292
Cr1 -0.00024 0.00119 -0.00372
Cr2 0.00064 0.00001 -0.00449
Cu1 -0.00042 0.00022 -0.00248
Cu2 0.00109 -0.00080 -0.00230
Ga1 -0.00431 -0.00705 -0.00312
Ga2 -0.02346 -0.03835 0.03990

Cl11 moved by 0.00291 0.00164 -0.01462
Li1 -0.00110 0.00103 -0.00245
Li2 0.00260 -0.00072 -0.00321
Cl1 0.00049 -0.00156 -0.00301
Cl2 0.00113 0.00424 0.00425
Cl3 0.00252 0.00289 -0.00568
Cl4 -0.00003 0.00108 -0.00120
Cl5 -0.00025 0.00136 -0.00102
Cl6 -0.00407 0.00025 -0.00532
Cl7 0.00629 0.00333 0.00402
Cl8 0.00408 0.00124 -0.00587
Cl9 -0.00005 -0.00183 -0.00177
Cl10 0.00318 -0.00431 -0.00631
Cl11 -0.03577 -0.05266 0.05254
Cl12 -0.00429 0.00307 -0.00469
Cr1 -0.00042 0.00026 0.00419
Cr2 -0.00069 -0.00046 0.00343
Cu1 -0.00042 0.00021 0.00210
Cu2 0.00085 -0.00115 0.00172
Ga1 0.00382 0.00678 0.00829
Ga2 0.02211 0.03694 -0.04003

Cl12 moved by 0.01500 0.00000 0.00000
Li1 -0.00102 0.00016 -0.00024
Li2 0.00045 -0.00049 -0.00020
Cl1 -0.00018 0.00060 -0.00234
Cl2 -0.00001 0.00087 0.00055
Cl3 0.00073 -0.00033 -0.00030
Cl4 0.00037 0.00017 0.00162
Cl5 0.00021 0.00071 0.00005
Cl6 -0.00018 -0.00065 0.00025
Cl7 0.00163 0.00071 0.00116
Cl8 0.01605 -0.00455 -0.00277
Cl9 0.01174 0.00216 0.00111
Cl10 0.00054 -0.00066 0.00008
Cl11 -0.00113 -0.00189 0.00243
Cl12 -0.08217 0.02221 -0.01819
Cr1 -0.00022 0.00073 -0.00077
Cr2 -0.00017 0.00012 -0.00130
Cu1 -0.00077 0.00019 0.00007
Cu2 0.01847 0.02651 -0.00798
Ga1 0.03543 -0.04345 0.02972
Ga2 0.00021 -0.00312 -0.00297

Cl12 moved by -0.01500 0.00000 0.00000
Li1 -0.00063 -0.00002 0.00089
Li2 0.00008 -0.00064 0.00101
Cl1 -0.00060 -0.00220 0.00204
Cl2 0.00076 -0.00087 -0.00017
Cl3 0.00103 0.00003 -0.00131
Cl4 -0.00120 0.00087 -0.00093
Cl5 0.00070 0.00149 0.00129
Cl6 -0.00047 -0.00058 -0.00066
Cl7 -0.00080 0.00022 -0.00119
Cl8 -0.01452 0.00817 0.00136
Cl9 -0.01027 -0.00394 -0.00207
Cl10 0.00053 -0.00090 -0.00108
Cl11 0.00050 0.00078 -0.00141
Cl12 0.07855 -0.02177 0.01671
Cr1 -0.00043 0.00074 0.00124
Cr2 0.00011 -0.00056 0.00023
Cu1 -0.00006 0.00023 -0.00046
Cu2 -0.01689 -0.02984 0.00781
Ga1 -0.03607 0.04492 -0.02545
Ga2 -0.00034 0.00389 0.00212

Cl12 moved by -0.00719 0.01316 0.00000
Li1 -0.00045 0.00006 0.00169
Li2 -0.00002 -0.00079 0.00180
Cl1 0.00201 0.00104 -0.00540
Cl2 0.00119 -0.00159 -0.00054
Cl3 0.00103 0.00021 -0.00172
Cl4 -0.00101 0.00073 -0.00074
Cl5 0.00018 0.00220 0.00309
Cl6 -0.00044 -0.00039 -0.00152
Cl7 -0.00202 0.00019 -0.00276
Cl8 -0.01185 0.01791 0.00105
Cl9 -0.00402 0.01552 -0.00202
Cl10 0.00042 -0.00119 -0.00177
Cl11 0.00103 0.00138 -0.00251
Cl12 0.05800 -0.12627 0.05193
Cr1 -0.00051 0.00110 0.00220
Cr2 -0.00095 -0.00035 0.00103
Cu1 0.00024 -0.00016 -0.00080
Cu2 0.01085 0.00693 -0.00146
Ga1 -0.05091 0.07765 -0.04705
Ga2 -0.00278 0.00584 0.00548

Cl12 moved by 0.00719 -0.01316 0.00000
Li1 -0.00119 0.00009 -0.00104
Li2 0.00056 -0.00034 -0.00099
Cl1 -0.00283 -0.00262 0.00513
Cl2 -0.00043 0.00158 0.00093
Cl3 0.00073 -0.00051 0.00010
Cl4 0.00016 0.00032 0.00141
Cl5 0.00072 0.00001 -0.00171
Cl6 -0.00021 -0.00084 0.00111
Cl7 0.00282 0.00074 0.00270
Cl8 0.01330 -0.01470 -0.00249
Cl9 0.00580 -0.01676 0.00112
Cl10 0.00065 -0.00036 0.00077
Cl11 -0.00165 -0.00248 0.00352
Cl12 -0.05781 0.12162 -0.05051
Cr1 -0.00015 0.00037 -0.00171
Cr2 0.00091 -0.00010 -0.00208
Cu1 -0.00108 0.00059 0.00039
Cu2 -0.00970 -0.00951 0.00110
Ga1 0.04679 -0.07206 0.04860
Ga2 0.00257 -0.00501 -0.00633

Cl12 moved by -0.00291 -0.00164 0.01462
Li1 -0.00104 0.00003 -0.00176
Li2 0.00051 -0.00045 -0.00167
Cl1 -0.00284 -0.00405 0.00853
Cl2 0.00008 0.00066 0.00135
Cl3 0.00058 -0.00050 0.00062
Cl4 0.00041 0.00032 0.00164
Cl5 -0.00028 0.00352 0.00555
Cl6 -0.00009 -0.00080 0.00163
Cl7 0.00326 0.00086 0.00293
Cl8 -0.00248 0.00018 -0.00323
Cl9 -0.00105 -0.00525 -0.00305
Cl10 0.00053 -0.00038 0.00130
Cl11 -0.00193 -0.00274 0.00361
Cl12 -0.00550 0.05780 -0.04199
Cr1 -0.00062 0.00091 -0.00227
Cr2 0.00081 -0.00081 -0.00270
Cu1 -0.00030 0.00060 -0.00008
Cu2 -0.01107 -0.01569 0.00185
Ga1 0.01803 -0.02973 0.03174
Ga2 0.00298 -0.00447 -0.00401

Cl12 moved by 0.00291 0.00164 -0.01462
Li1 -0.00060 0.00011 0.00241
Li2 0.00002 -0.00068 0.00248
Cl1 0.00200 0.00236 -0.00866
Cl2 0.00067 -0.00066 -0.00099
Cl3 0.00118 0.00021 -0.00223
Cl4 -0.00122 0.00073 -0.00096
Cl5 0.00114 -0.00121 -0.00406
Cl6 -0.00055 -0.00043 -0.00203
Cl7 -0.00247 0.00007 -0.00300
Cl8 0.00424 0.00304 0.00175
Cl9 0.00252 0.00368 0.00213
Cl10 0.00054 -0.00117 -0.00230
Cl11 0.00131 0.00164 -0.00260
Cl12 0.00213 -0.05693 0.03987
Cr1 -0.00005 0.00057 0.00275
Cr2 -0.00084 0.00035 0.00164
Cu1 -0.00054 -0.00016 -0.00028
Cu2 0.01259 0.01306 -0.00255
Ga1 -0.01889 0.03016 -0.02651
Ga2 -0.00321 0.00529 0.00313

Cr1 moved by 0.01500 0.00000 0.00000
Li1 -0.00281 0.00410 -0.00055
Li2 -0.00094 -0.00485 0.00013
Cl1 0.00225 0.00118 0.00197
Cl2 -0.00028 -0.00082 0.00046
Cl3 0.01611 -0.01468 0.00965
Cl4 0.03642 -0.00468 -0.02879
Cl5 0.01787 -0.01315 0.01302
Cl6 0.00154 -0.00068 0.00078
Cl7 0.00143 0.00043 0.00011
Cl8 0.00066 0.00104 -0.00026
Cl9 0.00069 -0.00028 -0.00083
Cl10 0.04700 -0.00767 -0.03094
Cl11 -0.00061 0.00051 0.00067
Cl12 -0.00202 0.00024 -0.00118
Cr1 -0.13207 0.03982 0.03196
Cr2 0.01125 -0.00408 0.00032
Cu1 0.00259 0.00429 0.00009
Cu2 0.00083 -0.00086 0.00112
Ga1 0.00028 -0.00019 0.00294
Ga2 -0.00022 0.00032 -0.00067

Cr1 moved by -0.01500 0.00000 0.00000
Li1 0.00118 -0.00397 0.00120
Li2 0.00148 0.00374 0.00066
Cl1 -0.00306 -0.00291 -0.00234
Cl2 0.00104 0.00082 -0.00007
Cl3 -0.01412 0.01373 -0.01087
Cl4 -0.03482 0.00528 0.02739
Cl5 -0.01707 0.01589 -0.01199
Cl6 -0.00217 -0.00049 -0.00116
Cl7 -0.00062 0.00050 -0.00016
Cl8 0.00104 0.00223 -0.00121
Cl9 0.00075 -0.00129 -0.00010
Cl10 -0.04847 0.00641 0.03237
Cl11 -0.00003 -0.00162 0.00036
Cl12 -0.00223 0.00055 -0.00061
Cr1 0.13137 -0.03791 -0.03181
Cr2 -0.01129 0.00351 -0.00139
Cu1 -0.00344 -0.00385 -0.00050
Cu2 0.00110 -0.00109 -0.00172
Ga1 -0.00072 0.00005 0.00210
Ga2 0.00005 0.00046 -0.00015

Cr1 moved by -0.00719 0.01316 0.00000
Li1 0.00333 -0.00049 0.00036
Li2 -0.00186 0.00358 0.00127
Cl1 -0.00077 0.00101 0.00276
Cl2 0.00161 0.00018 0.00001
Cl3 -0.01580 0.02950 -0.02674
Cl4 -0.02109 0.01036 0.01321
Cl5 -0.02251 0.03691 -0.03205
Cl6 0.00249 -0.00080 0.00279
Cl7 -0.00016 0.00090 -0.00002
Cl8 0.00187 0.00185 -0.00075
Cl9 0.00025 -0.00133 -0.00020
Cl10 -0.02687 0.00996 0.01552
Cl11 -0.00085 -0.00129 0.00070
Cl12 -0.00218 0.00084 -0.00056
Cr1 0.09672 -0.09999 0.02281
Cr2 -0.00863 0.01027 -0.00007
Cu1 -0.00595 -0.00097 -0.00095
Cu2 0.00093 -0.00102 0.00113
Ga1 -0.00060 -0.00007 0.00128
Ga2 0.00002 0.00065 -0.00050

Cr1 moved by 0.00719 -0.01316 0.00000
Li1 -0.00498 0.00064 0.00029
Li2 0.00238 -0.00471 -0.00046
Cl1 -0.00006 -0.00263 -0.00312
Cl2 -0.00085 -0.00019 0.00037
Cl3 0.01907 -0.03191 0.02724
Cl4 0.02107 -0.00930 -0.01306
Cl5 0.02200 -0.03260 0.03113
Cl6 -0.00302 -0.00032 -0.00312
Cl7 0.00098 0.00003 -0.00003
Cl8 -0.00017 0.00141 -0.00072
Cl9 0.00119 -0.00024 -0.00073
Cl10 0.02731 -0.01176 -0.01608
Cl11 0.00021 0.00019 0.00033
Cl12 -0.00207 -0.00004 -0.00123
Cr1 -0.09784 0.10157 -0.02212
Cr2 0.00869 -0.01065 -0.00098
Cu1 0.00512 0.00140 0.00055
Cu2 0.00100 -0.00093 -0.00172
Ga1 0.00017 -0.00007 0.00375
Ga2 -0.00019 0.00012 -0.00030

Cr1 moved by -0.00291 -0.00164 0.01462
Li1 -0.00128 -0.00262 0.00639
Li2 0.00069 0.00138 0.00621
Cl1 0.00079 0.00344 0.00469
Cl2 0.00155 -0.00200 -0.00315
Cl3 0.00735 -0.02413 0.03144
Cl4 -0.03202 0.00013 0.03873
Cl5 0.01123 -0.02495 0.03516
Cl6 0.00168 0.00061 0.00623
Cl7 -0.00273 0.00031 -0.00383
Cl8 0.00238 0.00169 -0.00415
Cl9 -0.00024 -0.00210 -0.00262
Cl10 -0.03908 0.00153 0.04144
Cl11 0.00119 0.00145 -0.00298
Cl12 -0.00312 0.00201 -0.00338
Cr1 0.05233 0.04519 -0.14081
Cr2 -0.00209 0.00008 -0.02771
Cu1 0.00002 -0.00113 0.00127
Cu2 0.00126 -0.00101 0.00199
Ga1 -0.00044 -0.00031 0.00883
Ga2 0.00052 0.00045 0.00625

Cr1 moved by 0.00291 0.00164 -0.01462
Li1 -0.00040 0.00272 -0.00570
Li2 -0.00018 -0.00245 -0.00541
Cl1 -0.00163 -0.00511 -0.00497
Cl2 -0.00080 0.00200 0.00355
Cl3 -0.00491 0.02267 -0.03240
Cl4 0.03344 0.00077 -0.03942
Cl5 -0.01111 0.02856 -0.03466
Cl6 -0.00231 -0.00178 -0.00665
Cl7 0.00353 0.00061 0.00376
Cl8 -0.00067 0.00158 0.00267
Cl9 0.00168 0.00053 0.00167
Cl10 0.03749 -0.00302 -0.04070
Cl11 -0.00182 -0.00256 0.00402
Cl12 -0.00112 -0.00123 0.00160
Cr1 -0.05240 -0.04383 0.14106
Cr2 0.00203 -0.00054 0.02667
Cu1 -0.00084 0.00155 -0.00165
Cu2 0.00067 -0.00094 -0.00257
Ga1 -0.00001 0.00019 -0.00379
Ga2 -0.00066 0.00032 -0.00707

Cr2 moved by 0.01500 0.00000 0.00000
Li1 0.00400 0.00036 0.00070
Li2 -0.00237 0.00284 0.00001
Cl1 0.03113 -0.00275 -0.02105
Cl2 0.00101 -0.00014 0.00048
Cl3 0.03036 -0.00217 -0.02248
Cl4 0.01974 -0.01491 0.01495
Cl5 0.00239 0.00401 0.00575
Cl6 0.02258 -0.01957 0.01653
Cl7 0.00030 0.00154 0.00008
Cl8 0.00044 0.00275 -0.00088
Cl9 0.00102 -0.00061 -0.00025
Cl10 -0.00129 0.00083 0.00226
Cl11 -0.00089 -0.00159 0.00097
Cl12 -0.00227 -0.00075 -0.00020
Cr1 0.01094 -0.00291 -0.00003
Cr2 -0.11908 0.03819 0.00582
Cu1 0.00149 -0.00454 0.00000
Cu2 0.00092 -0.00126 -0.00425
Ga1 -0.00062 0.00010 0.00259
Ga2 0.00016 0.00057 -0.00100

Cr2 moved by -0.01500 0.00000 0.00000
Li1 -0.00565 -0.00022 -0.00005
Li2 0.00291 -0.00398 0.00079
Cl1 -0.03008 0.00089 0.01907
Cl2 -0.00026 0.00013 -0.00009
Cl3 -0.03084 0.00221 0.02272
Cl4 -0.02091 0.01672 -0.01482
Cl5 -0.00149 -0.00192 -0.00452
Cl6 -0.02309 0.01767 -0.01641
Cl7 0.00052 -0.00061 -0.00012
Cl8 0.00126 0.00051 -0.00059
Cl9 0.00042 -0.00095 -0.00069
Cl10 0.00241 -0.00222 -0.00315
Cl11 0.00027 0.00048 0.00007
Cl12 -0.00198 0.00153 -0.00159
Cr1 -0.01160 0.00451 0.00051
Cr2 0.11954 -0.03898 -0.00703
Cu1 -0.00232 0.00497 -0.00039
Cu2 0.00102 -0.00069 0.00363
Ga1 0.00018 -0.00025 0.00245
Ga2 -0.00033 0.00021 0.00019

Cr2 moved by -0.00719 0.01316 0.00000
Li1 -0.00422 -0.00316 0.00028
Li2 0.00475 -0.00043 -0.00036
Cl1 -0.01787 0.00528 0.00768
Cl2 -0.00017 0.00089 0.00025
Cl3 -0.01645 0.00606 0.00716
Cl4 -0.02460 0.03463 -0.03135
Cl5 0.00240 0.00656 0.00632
Cl6 -0.02880 0.03678 -0.03123
Cl7 -0.00010 -0.00045 0.00003
Cl8 0.00022 0.00123 -0.00028
Cl9 0.00067 -0.00060 -0.00060
Cl10 -0.00095 0.00078 0.00035
Cl11 0.00085 -0.00025 0.00066
Cl12 -0.00176 0.00097 -0.00168
Cr1 -0.00911 0.01113 0.00096
Cr2 0.09138 -0.10292 0.03809
Cu1 0.00247 0.00432 -0.00047
Cu2 0.00102 -0.00085 0.00187
Ga1 0.00035 -0.00021 0.00282
Ga2 -0.00010 0.00026 -0.00050

Cr2 moved by 0.00719 -0.01316 0.00000
Li1 0.00260 0.00331 0.00035
Li2 -0.00423 -0.00070 0.00117
Cl1 0.01757 -0.00673 -0.00829
Cl2 0.00093 -0.00091 0.00013
Cl3 0.01752 -0.00641 -0.00839
Cl4 0.02210 -0.03143 0.02976
Cl5 -0.00168 -0.00451 -0.00510
Cl6 0.02964 -0.04006 0.03327
Cl7 0.00092 0.00139 -0.00007
Cl8 0.00150 0.00202 -0.00120
Cl9 0.00077 -0.00096 -0.00034
Cl10 0.00204 -0.00230 -0.00134
Cl11 -0.00148 -0.00086 0.00037
Cl12 -0.00249 -0.00019 -0.00011
Cr1 0.00836 -0.00972 -0.00049
Cr2 -0.09082 0.10246 -0.03924
Cu1 -0.00330 -0.00390 0.00007
Cu2 0.00092 -0.00109 -0.00244
Ga1 -0.00078 0.00006 0.00222
Ga2 -0.00007 0.00051 -0.00031

Cr2 moved by -0.00291 -0.00164 0.01462
Li1 -0.00033 0.00092 0.00601
Li2 -0.00095 -0.00258 0.00653
Cl1 -0.02448 -0.00244 0.02659
Cl2 0.00164 -0.00291 -0.00375
Cl3 -0.02832 -0.00429 0.03369
Cl4 0.01059 -0.02396 0.03506
Cl5 0.00535 0.00649 0.00981
Cl6 0.01497 -0.02653 0.03690
Cl7 -0.00188 0.00034 -0.00330
Cl8 0.00290 0.00122 -0.00409
Cl9 -0.00060 -0.00250 -0.00307
Cl10 0.00057 0.00048 0.00504
Cl11 0.00087 0.00194 -0.00308
Cl12 -0.00288 0.00193 -0.00315
Cr1 -0.00128 0.00134 -0.02669
Cr2 0.02515 0.04917 -0.13258
Cu1 -0.00166 0.00117 0.00128
Cu2 0.00095 -0.00096 0.00379
Ga1 -0.00032 0.00031 0.00863
Ga2 -0.00029 0.00085 0.00639

Cr2 moved by 0.00291 0.00164 -0.01462
Li1 -0.00128 -0.00078 -0.00537
Li2 0.00148 0.00139 -0.00569
Cl1 0.02551 0.00085 -0.02813
Cl2 -0.00088 0.00288 0.00412
Cl3 0.02808 0.00405 -0.03416
Cl4 -0.01222 0.02624 -0.03511
Cl5 -0.00458 -0.00442 -0.00845
Cl6 -0.01469 0.02385 -0.03624
Cl7 0.00271 0.00059 0.00327
Cl8 -0.00119 0.00205 0.00261
Cl9 0.00206 0.00095 0.00214
Cl10 0.00057 -0.00200 -0.00605
Cl11 -0.00150 -0.00306 0.00412
Cl12 -0.00137 -0.00114 0.00135
Cr1 0.00063 0.00015 0.02718
Cr2 -0.02519 -0.04933 0.13121
Cu1 0.00082 -0.00076 -0.00165
Cu2 0.00100 -0.00099 -0.00438
Ga1 -0.00012 -0.00047 -0.00360
Ga2 0.00011 -0.00005 -0.00721

Cu1 moved by 0.01500 0.00000 0.00000
Li1 -0.00080 0.00003 0.00036
Li2 0.00030 -0.00050 0.00043
Cl1 0.00649 -0.02128 -0.00287
Cl2 0.00040 0.00005 0.00019
Cl3 0.00161 -0.00098 -0.00043
Cl4 0.01011 0.02292 -0.00193
Cl5 0.06435 0.00263 0.00677
Cl6 -0.00089 -0.00061 -0.00075
Cl7 0.00037 0.00045 -0.00008
Cl8 -0.00048 0.00197 0.00149
Cl9 0.00021 -0.00128 -0.00044
Cl10 0.00079 -0.00040 -0.00038
Cl11 -0.00034 -0.00060 0.00051
Cl12 -0.00248 0.00095 -0.00079
Cr1 0.00267 -0.00387 0.00075
Cr2 0.00189 0.00408 -0.00093
Cu1 -0.08519 -0.00302 -0.00484
Cu2 0.00143 -0.00099 0.00168
Ga1 -0.00037 0.00007 0.00151
Ga2 -0.00010 0.00038 -0.00029

Cu1 moved by -0.01500 0.00000 0.00000
Li1 -0.00085 0.00012 0.00027
Li2 0.00024 -0.00063 0.00036
Cl1 -0.00745 0.02055 0.00261
Cl2 0.00035 -0.00005 0.00020
Cl3 0.00016 0.00068 -0.00116
Cl4 -0.01127 -0.02298 0.00270
Cl5 -0.05742 -0.00047 -0.00428
Cl6 0.00023 -0.00060 0.00036
Cl7 0.00046 0.00048 0.00004
Cl8 0.00215 0.00131 -0.00296
Cl9 0.00123 -0.00029 -0.00051
Cl10 0.00027 -0.00117 -0.00060
Cl11 -0.00030 -0.00052 0.00052
Cl12 -0.00177 -0.00016 -0.00101
Cr1 -0.00336 0.00544 -0.00029
Cr2 -0.00191 -0.00458 -0.00011
Cu1 0.07885 0.00369 0.00312
Cu2 0.00050 -0.00097 -0.00228
Ga1 -0.00005 -0.00022 0.00354
Ga2 -0.00007 0.00040 -0.00053

Cu1 moved by -0.00719 0.01316 0.00000
Li1 -0.00073 0.00012 0.00024
Li2 0.00019 -0.00052 0.00034
Cl1 -0.02102 0.03728 0.00456
Cl2 0.00035 0.00000 0.00024
Cl3 -0.00024 -0.00002 -0.00007
Cl4 0.01326 0.01601 -0.00050
Cl5 -0.02757 -0.00275 -0.00185
Cl6 -0.00010 -0.00026 -0.00013
Cl7 0.00048 0.00050 0.00007
Cl8 0.00211 -0.00040 -0.00387
Cl9 0.00108 -0.00062 -0.00027
Cl10 0.00067 -0.00126 -0.00121
Cl11 -0.00032 -0.00056 0.00051
Cl12 -0.00196 -0.00026 -0.00066
Cr1 0.00178 0.00374 -0.00041
Cr2 -0.00507 -0.00047 -0.00010
Cu1 0.03695 -0.04999 0.00480
Cu2 0.00075 -0.00062 -0.00407
Ga1 -0.00061 -0.00029 0.00288
Ga2 -0.00003 0.00041 -0.00053

Cu1 moved by 0.00719 -0.01316 0.00000
Li1 -0.00092 0.00002 0.00041
Li2 0.00035 -0.00062 0.00046
Cl1 0.01783 -0.03500 -0.00412
Cl2 0.00040 0.00000 0.00014
Cl3 0.00201 -0.00026 -0.00155
Cl4 -0.01475 -0.01552 0.00120
Cl5 0.02938 0.00528 0.00326
Cl6 -0.00056 -0.00098 -0.00025
Cl7 0.00034 0.00043 -0.00011
Cl8 -0.00031 0.00357 0.00232
Cl9 0.00036 -0.00094 -0.00068
Cl10 0.00042 -0.00028 0.00024
Cl11 -0.00031 -0.00055 0.00051
Cl12 -0.00227 0.00104 -0.00114
Cr1 -0.00247 -0.00226 0.00091
Cr2 0.00510 0.00003 -0.00098
Cu1 -0.03583 0.04689 -0.00603
Cu2 0.00119 -0.00135 0.00352
Ga1 0.00015 0.00014 0.00215
Ga2 -0.00014 0.00037 -0.00028

Cu1 moved by -0.00291 -0.00164 0.01462
Li1 -0.00077 -0.00005 0.00267
Li2 0.00020 -0.00056 0.00276
Cl1 -0.00029 -0.00027 0.00106
Cl2 0.00100 -0.00133 -0.00176
Cl3 0.00093 0.00009 -0.00186
Cl4 -0.00732 -0.01003 0.00122
Cl5 -0.00614 0.00105 0.00031
Cl6 0.00009 -0.00083 -0.00109
Cl7 -0.00066 0.00045 -0.00175
Cl8 0.00589 0.00448 0.00247
Cl9 0.00142 0.00010 -0.00035
Cl10 0.00024 -0.00058 -0.00136
Cl11 0.00040 0.00076 -0.00149
Cl12 -0.00179 -0.00018 -0.00086
Cr1 -0.00107 0.00086 0.00159
Cr2 0.00032 -0.00149 0.00095
Cu1 0.01227 0.01122 -0.00906
Cu2 0.00314 -0.00425 -0.00368
Ga1 -0.00815 0.00014 0.00710
Ga2 0.00028 0.00042 0.00312

Cu1 moved by 0.00291 0.00164 -0.01462
Li1 -0.00088 0.00019 -0.00202
Li2 0.00033 -0.00057 -0.00195
Cl1 -0.00042 -0.00145 -0.00122
Cl2 -0.00024 0.00132 0.00214
Cl3 0.00082 -0.00040 0.00028
Cl4 0.00633 0.01081 -0.00054
Cl5 0.00661 0.00115 0.00121
Cl6 -0.00071 -0.00040 0.00072
Cl7 0.00147 0.00048 0.00170
Cl8 -0.00428 -0.00125 -0.00488
Cl9 0.00003 -0.00167 -0.00059
Cl10 0.00082 -0.00096 0.00040
Cl11 -0.00103 -0.00186 0.00251
Cl12 -0.00245 0.00098 -0.00093
Cr1 0.00041 0.00059 -0.00120
Cr2 -0.00037 0.00104 -0.00211
Cu1 -0.01256 -0.01035 0.00935
Cu2 -0.00120 0.00231 0.00314
Ga1 0.00774 -0.00030 -0.00210
Ga2 -0.00045 0.00035 -0.00392

Cu2 moved by 0.01500 0.00000 0.00000
Li1 -0.00081 0.00004 0.00037
Li2 0.00023 -0.00057 0.00046
Cl1 -0.00173 -0.00091 0.00314
Cl2 0.00047 -0.00007 0.00017
Cl3 0.00081 -0.00013 -0.00078
Cl4 -0.00070 0.00082 0.00006
Cl5 0.00014 0.00074 0.00029
Cl6 -0.00032 -0.00061 -0.00031
Cl7 0.00027 0.00048 -0.00011
Cl8 0.00045 -0.01245 -0.00228
Cl9 0.04393 -0.00873 0.00952
Cl10 0.00056 -0.00078 -0.00054
Cl11 -0.00042 -0.00077 0.00058
Cl12 0.01580 0.02236 -0.00728
Cr1 -0.00047 0.00062 0.00050
Cr2 -0.00008 -0.00019 -0.00056
Cu1 0.00006 0.00023 0.00213
Cu2 -0.06320 -0.01413 -0.00620
Ga1 0.00528 0.01399 0.00124
Ga2 -0.00028 0.00005 -0.00040

Cu2 moved by -0.01500 0.00000 0.00000
Li1 -0.00084 0.00010 0.00030
Li2 0.00030 -0.00056 0.00037
Cl1 0.00096 -0.00068 -0.00350
Cl2 0.00030 0.00005 0.00020
Cl3 0.00095 -0.00017 -0.00084
Cl4 -0.00014 0.00023 0.00060
Cl5 0.00076 0.00146 0.00107
Cl6 -0.00033 -0.00061 -0.00012
Cl7 0.00053 0.00045 0.00005
Cl8 0.00130 0.01513 0.00080
Cl9 -0.04722 0.00677 -0.01208
Cl10 0.00051 -0.00078 -0.00047
Cl11 -0.00021 -0.00034 0.00043
Cl12 -0.01957 -0.02039 0.00516
Cr1 -0.00020 0.00085 -0.00001
Cr2 0.00001 -0.00026 -0.00050
Cu1 -0.00088 0.00021 -0.00252
Cu2 0.06931 0.01183 0.00762
Ga1 -0.00567 -0.01401 0.00380
Ga2 0.00011 0.00072 -0.00037

Cu2 moved by -0.00719 0.01316 0.00000
Li1 -0.00080 0.00009 0.00018
Li2 0.00028 -0.00059 0.00027
Cl1 0.00024 -0.00239 -0.00428
Cl2 0.00039 -0.00008 0.00026
Cl3 0.00094 -0.00022 -0.00071
Cl4 -0.00047 0.00019 0.00077
Cl5 0.00088 0.00089 0.00105
Cl6 -0.00028 -0.00054 -0.00010
Cl7 0.00070 0.00047 0.00013
Cl8 -0.00410 0.02695 0.00207
Cl9 -0.01896 0.00072 -0.00488
Cl10 0.00045 -0.00079 -0.00038
Cl11 -0.00037 -0.00053 0.00060
Cl12 0.01439 0.01209 -0.00356
Cr1 -0.00017 0.00080 0.00011
Cr2 -0.00024 -0.00025 -0.00056
Cu1 -0.00066 0.00059 -0.00424
Cu2 0.02058 -0.03715 0.00957
Ga1 -0.01310 -0.00068 0.00425
Ga2 0.00026 0.00046 -0.00056

Cu2 moved by 0.00719 -0.01316 0.00000
Li1 -0.00085 0.00006 0.00047
Li2 0.00025 -0.00054 0.00054
Cl1 -0.00116 0.00093 0.00408
Cl2 0.00036 0.00007 0.00012
Cl3 0.00082 -0.00008 -0.00091
Cl4 -0.00038 0.00086 -0.00012
Cl5 0.00001 0.00132 0.00031
Cl6 -0.00037 -0.00069 -0.00030
Cl7 0.00013 0.00046 -0.00017
Cl8 0.00755 -0.02659 -0.00420
Cl9 0.01983 -0.00245 0.00382
Cl10 0.00062 -0.00076 -0.00062
Cl11 -0.00027 -0.00057 0.00042
Cl12 -0.01809 -0.01087 0.00163
Cr1 -0.00051 0.00066 0.00037
Cr2 0.00022 -0.00019 -0.00051
Cu1 -0.00019 -0.00013 0.00382
Cu2 -0.02021 0.03770 -0.00932
Ga1 0.01262 0.00050 0.00080
Ga2 -0.00042 0.00032 -0.00024

Cu2 moved by -0.00291 -0.00164 0.01462
Li1 -0.00075 0.00006 0.00257
Li2 0.00016 -0.00050 0.00267
Cl1 0.00126 -0.00041 0.01060
Cl2 0.00085 -0.00082 -0.00152
Cl3 0.00016 0.00040 -0.00205
Cl4 -0.00070 0.00026 0.00054
Cl5 0.00121 0.00132 0.00142
Cl6 -0.00020 -0.00025 -0.00243
Cl7 -0.00057 0.00039 -0.00169
Cl8 0.00187 0.00188 -0.00119
Cl9 0.00319 -0.00037 -0.00181
Cl10 0.00063 -0.00159 -0.00261
Cl11 0.00023 0.00047 -0.00131
Cl12 -0.01617 -0.01178 0.00102
Cr1 0.00107 0.00310 0.00301
Cr2 -0.00381 0.00006 0.00283
Cu1 0.00142 -0.00300 -0.00366
Cu2 0.00812 0.01348 -0.01584
Ga1 0.00209 -0.00320 0.00687
Ga2 -0.00008 0.00052 0.00259

Cu2 moved by 0.00291 0.00164 -0.01462
Li1 -0.00090 0.00008 -0.00193
Li2 0.00037 -0.00063 -0.00187
Cl1 -0.00195 -0.00119 -0.00924
Cl2 -0.00010 0.00082 0.00191
Cl3 0.00160 -0.00070 0.00045
Cl4 -0.00016 0.00081 0.00010
Cl5 -0.00032 0.00089 -0.00008
Cl6 -0.00044 -0.00099 0.00204
Cl7 0.00139 0.00054 0.00165
Cl8 -0.00018 0.00149 -0.00041
Cl9 -0.00134 -0.00123 0.00087
Cl10 0.00044 0.00004 0.00161
Cl11 -0.00086 -0.00158 0.00234
Cl12 0.01224 0.01318 -0.00287
Cr1 -0.00173 -0.00162 -0.00253
Cr2 0.00379 -0.00052 -0.00390
Cu1 -0.00226 0.00343 0.00327
Cu2 -0.00699 -0.01607 0.01380
Ga1 -0.00253 0.00301 -0.00183
Ga2 -0.00009 0.00026 -0.00339

Ga1 moved by 0.01500 0.00000 0.00000
Li1 -0.00092 -0.00066 -0.00020
Li2 0.00017 0.00021 -0.00012
Cl1 -0.00124 0.00131 0.00003
Cl2 0.00062 -0.00399 -0.00293
Cl3 0.00083 -0.00024 -0.00060
Cl4 -0.00079 -0.00050 0.00137
Cl5 0.00131 0.00096 0.00111
Cl6 -0.00016 -0.00072 -0.00007
Cl7 0.00578 0.00067 0.00607
Cl8 0.06064 0.01055 -0.02912
Cl9 0.02204 0.03489 0.01623
Cl10 0.00062 -0.00059 0.00019
Cl11 0.00026 0.00342 -0.00310
Cl12 0.03380 -0.03646 0.02151
Cr1 0.00017 0.00057 0.00009
Cr2 -0.00042 0.00020 -0.00068
Cu1 -0.00058 -0.00030 -0.00840
Cu2 0.00642 -0.01260 0.00187
Ga1 -0.13050 0.00269 -0.01447
Ga2 0.00192 0.00061 0.01118

Ga1 moved by -0.01500 0.00000 0.00000
Li1 -0.00072 0.00080 0.00084
Li2 0.00036 -0.00134 0.00092
Cl1 0.00044 -0.00291 -0.00031
Cl2 0.00013 0.00397 0.00331
Cl3 0.00092 -0.00006 -0.00100
Cl4 -0.00006 0.00156 -0.00073
Cl5 -0.00042 0.00125 0.00022
Cl6 -0.00049 -0.00051 -0.00033
Cl7 -0.00503 0.00026 -0.00616
Cl8 -0.06380 -0.00737 0.03064
Cl9 -0.02040 -0.03529 -0.01665
Cl10 0.00045 -0.00096 -0.00119
Cl11 -0.00090 -0.00451 0.00412
Cl12 -0.03769 0.03567 -0.02252
Cr1 -0.00083 0.00090 0.00037
Cr2 0.00038 -0.00065 -0.00040
Cu1 -0.00025 0.00074 0.00809
Cu2 -0.00455 0.01072 -0.00243
Ga1 0.13424 -0.00243 0.01442
Ga2 -0.00179 0.00020 -0.01123

Ga1 moved by -0.00719 0.01316 0.00000
Li1 -0.00021 0.00041 0.00060
Li2 -0.00024 -0.00100 0.00063
Cl1 -0.00163 -0.00201 0.00011
Cl2 -0.00234 0.00594 0.00660
Cl3 0.00090 0.00007 -0.00115
Cl4 0.00027 0.00096 -0.00049
Cl5 -0.00017 0.00182 0.00062
Cl6 -0.00044 -0.00055 0.00001
Cl7 -0.00243 -0.00098 -0.00303
Cl8 -0.02892 0.00224 0.01263
Cl9 0.01577 0.04684 0.01918
Cl10 0.00056 -0.00084 -0.00087
Cl11 0.00246 0.00142 -0.00293
Cl12 -0.05620 0.06841 -0.03849
Cr1 -0.00068 0.00076 0.00004
Cr2 0.00032 -0.00048 -0.00010
Cu1 -0.00021 0.00032 0.00395
Cu2 0.01061 0.01070 -0.00096
Ga1 0.06333 -0.13392 0.00573
Ga2 -0.00079 -0.00009 -0.00210

Ga1 moved by 0.00719 -0.01316 0.00000
Li1 -0.00143 -0.00026 0.00003
Li2 0.00077 -0.00014 0.00016
Cl1 0.00082 0.00043 -0.00038
Cl2 0.00311 -0.00599 -0.00624
Cl3 0.00086 -0.00037 -0.00045
Cl4 -0.00112 0.00009 0.00114
Cl5 0.00108 0.00038 0.00072
Cl6 -0.00020 -0.00068 -0.00040
Cl7 0.00324 0.00190 0.00298
Cl8 0.02993 0.00073 -0.01361
Cl9 -0.01304 -0.04716 -0.01935
Cl10 0.00050 -0.00071 -0.00012
Cl11 -0.00308 -0.00253 0.00396
Cl12 0.05575 -0.07352 0.04009
Cr1 0.00001 0.00072 0.00042
Cr2 -0.00036 0.00003 -0.00098
Cu1 -0.00062 0.00011 -0.00437
Cu2 -0.00871 -0.01274 0.00042
Ga1 -0.06819 0.13881 -0.00618
Ga2 0.00067 0.00093 0.00214

Ga1 moved by -0.00291 -0.00164 0.01462
Li1 -0.00082 0.00009 0.00573
Li2 0.00019 -0.00072 0.00584
Cl1 0.00058 -0.00165 -0.00193
Cl2 0.00354 -0.00525 -0.00422
Cl3 0.00163 0.00099 -0.00458
Cl4 -0.00032 0.00095 -0.00100
Cl5 -0.00151 0.00183 -0.00285
Cl6 -0.00127 -0.00068 -0.00481
Cl7 -0.00793 0.00037 -0.00657
Cl8 -0.05274 -0.00376 0.03743
Cl9 0.01387 0.02216 0.01939
Cl10 0.00090 -0.00152 -0.00522
Cl11 0.00229 0.00336 -0.00278
Cl12 0.02285 -0.03788 0.02840
Cr1 0.00001 -0.00038 0.00659
Cr2 0.00012 0.00008 0.00564
Cu1 -0.00141 0.00020 0.00578
Cu2 -0.00289 0.00178 0.00348
Ga1 0.01268 0.01564 -0.20256
Ga2 0.01022 0.00439 0.11823

Ga1 moved by 0.00291 0.00164 -0.01462
Li1 -0.00083 0.00005 -0.00505
Li2 0.00034 -0.00041 -0.00500
Cl1 -0.00138 0.00005 0.00165
Cl2 -0.00272 0.00509 0.00446
Cl3 0.00013 -0.00129 0.00295
Cl4 -0.00053 0.00010 0.00164
Cl5 0.00239 0.00038 0.00415
Cl6 0.00062 -0.00056 0.00437
Cl7 0.00862 0.00055 0.00640
Cl8 0.05186 0.00706 -0.03807
Cl9 -0.01254 -0.02418 -0.02091
Cl10 0.00018 -0.00004 0.00419
Cl11 -0.00282 -0.00429 0.00360
Cl12 -0.02671 0.03818 -0.03055
Cr1 -0.00066 0.00183 -0.00606
Cr2 -0.00015 -0.00052 -0.00666
Cu1 0.00053 0.00024 -0.00615
Cu2 0.00479 -0.00369 -0.00409
Ga1 -0.00984 -0.01456 0.21346
Ga2 -0.01130 -0.00399 -0.12434

Ga2 moved by 0.01500 0.00000 0.00000
Li1 0.00315 0.00870 0.00057
Li2 0.00499 -0.00985 0.00151
Cl1 -0.00024 -0.00099 -0.00023
Cl2 0.02145 -0.02781 -0.01368
Cl3 0.00163 -0.00124 -0.00065
Cl4 -0.00052 0.00068 0.00022
Cl5 0.00059 0.00102 0.00068
Cl6 -0.00004 0.00079 0.00045
Cl7 0.07957 0.00248 0.02759
Cl8 0.00609 0.00140 -0.00754
Cl9 0.00102 0.00191 0.00229
Cl10 -0.00153 -0.00098 -0.00200
Cl11 0.02264 0.02636 -0.01569
Cl12 -0.00185 -0.00251 0.00201
Cr1 -0.00047 0.00078 0.00082
Cr2 0.00022 -0.00011 -0.00067
Cu1 -0.00043 0.00027 0.00020
Cu2 0.00077 -0.00069 -0.00029
Ga1 0.00157 0.00011 0.01351
Ga2 -0.13862 -0.00032 -0.00913

Ga2 moved by -0.01500 0.00000 0.00000
Li1 -0.00485 -0.00860 0.00006
Li2 -0.00452 0.00879 -0.00073
Cl1 -0.00055 -0.00061 -0.00007
Cl2 -0.02062 0.02685 0.01360
Cl3 0.00013 0.00095 -0.00097
Cl4 -0.00033 0.00037 0.00042
Cl5 0.00030 0.00118 0.00065
Cl6 -0.00061 -0.00204 -0.00087
Cl7 -0.08571 -0.00171 -0.03069
Cl8 -0.00441 0.00187 0.00609
Cl9 0.00042 -0.00345 -0.00323
Cl10 0.00261 -0.00058 0.00099
Cl11 -0.02302 -0.02636 0.01607
Cl12 -0.00240 0.00328 -0.00380
Cr1 -0.00020 0.00069 -0.00034
Cr2 -0.00026 -0.00034 -0.00037
Cu1 -0.00040 0.00016 -0.00056
Cu2 0.00116 -0.00126 -0.00029
Ga1 -0.00214 -0.00028 -0.00924
Ga2 0.14539 0.00110 0.01326

Ga2 moved by -0.00719 0.01316 0.00000
Li1 -0.01125 -0.00024 0.00082
Li2 0.00600 0.00725 0.00018
Cl1 -0.00040 -0.00069 -0.00014
Cl2 -0.03263 0.06664 0.02924
Cl3 -0.00042 -0.00001 -0.00057
Cl4 -0.00041 0.00034 0.00040
Cl5 0.00043 0.00118 0.00064
Cl6 0.00061 -0.00257 -0.00170
Cl7 -0.03778 0.00602 -0.01381
Cl8 -0.00144 0.00071 0.00243
Cl9 0.00361 0.00116 0.00208
Cl10 0.00164 0.00027 0.00024
Cl11 0.01226 0.03407 -0.01626
Cl12 -0.00532 0.00550 -0.00686
Cr1 -0.00033 0.00094 0.00004
Cr2 0.00002 -0.00032 -0.00003
Cu1 -0.00042 0.00021 -0.00034
Cu2 0.00077 -0.00120 -0.00025
Ga1 -0.00100 -0.00054 0.00037
Ga2 0.06604 -0.11871 0.00351

Ga2 moved by 0.00719 -0.01316 0.00000
Li1 0.00970 0.00036 -0.00020
Li2 -0.00547 -0.00845 0.00062
Cl1 -0.00040 -0.00091 -0.00016
Cl2 0.03628 -0.07247 -0.03196
Cl3 0.00219 -0.00029 -0.00105
Cl4 -0.00044 0.00071 0.00024
Cl5 0.00046 0.00102 0.00070
Cl6 -0.00126 0.00135 0.00129
Cl7 0.03756 -0.00551 0.01326
Cl8 0.00314 0.00255 -0.00389
Cl9 -0.00215 -0.00272 -0.00302
Cl10 -0.00059 -0.00184 -0.00125
Cl11 -0.01200 -0.03436 0.01659
Cl12 0.00110 -0.00476 0.00510
Cr1 -0.00034 0.00053 0.00045
Cr2 -0.00006 -0.00013 -0.00103
Cu1 -0.00042 0.00023 -0.00003
Cu2 0.00117 -0.00075 -0.00034
Ga1 0.00043 0.00046 0.00384
Ga2 -0.06894 0.12500 0.00082

Ga2 moved by -0.00291 -0.00164 0.01462
Li1 -0.00041 -0.00275 0.00587
Li2 -0.00223 0.00117 0.00580
Cl1 0.00070 -0.00166 -0.00453
Cl2 -0.01945 0.03579 0.02871
Cl3 0.00118 0.00089 -0.00443
Cl4 0.00007 0.00112 -0.00186
Cl5 -0.00052 0.00155 -0.00198
Cl6 -0.00177 0.00028 -0.00385
Cl7 0.02587 -0.00005 0.02214
Cl8 0.00483 0.00152 -0.00460
Cl9 -0.00333 -0.00690 -0.00505
Cl10 0.00221 -0.00166 -0.00383
Cl11 -0.02857 -0.04770 0.03782
Cl12 -0.00424 0.00564 -0.00431
Cr1 -0.00054 0.00045 0.00669
Cr2 -0.00066 -0.00067 0.00607
Cu1 -0.00029 0.00013 0.00327
Cu2 0.00103 -0.00121 0.00267
Ga1 0.01082 0.00378 0.12637
Ga2 0.01528 0.01030 -0.21096

Ga2 moved by 0.00291 0.00164 -0.01462
Li1 -0.00122 0.00290 -0.00518
Li2 0.00277 -0.00228 -0.00496
Cl1 -0.00150 0.00006 0.00425
Cl2 0.02034 -0.03635 -0.02804
Cl3 0.00058 -0.00118 0.00282
Cl4 -0.00092 -0.00007 0.00251
Cl5 0.00142 0.00066 0.00333
Cl6 0.00113 -0.00152 0.00345
Cl7 -0.02456 0.00095 -0.02165
Cl8 -0.00327 0.00175 0.00333
Cl9 0.00484 0.00542 0.00420
Cl10 -0.00116 0.00011 0.00284
Cl11 0.02908 0.04871 -0.03733
Cl12 0.00006 -0.00496 0.00263
Cr1 -0.00011 0.00102 -0.00623
Cr2 0.00063 0.00021 -0.00715
Cu1 -0.00055 0.00030 -0.00366
Cu2 0.00091 -0.00074 -0.00326
Ga1 -0.01036 -0.00356 -0.11602
Ga2 -0.01813 -0.01144 0.20412
```

### The modes' shifts

Each relaxed mode's eigenvector was applied to the two cells' dynamical matrices, which gives its frequency in each to first order and keeps the modes paired. The bulk modulus from the two cells is 0.6255/0.02400 = 26.1 GPa. For the highest mode the slope is (366.95 − 362.35)/0.6255 = 7.35 cm⁻¹ per GPa, and its Grüneisen parameter, the modulus times the slope over the frequency, is 26.1 × 7.35/364.7 = 0.53. An error bar is half the difference between the slopes from squeezing and from stretching, so it holds both the noise and the curvature.

| cm⁻¹ | Symmetry | Squeezed | Stretched | Slope (cm⁻¹ per GPa) | Grüneisen parameter | Kinetic energy and motion |
| --- | --- | --- | --- | --- | --- | --- |
| 28.06 | A | 28.66 | 27.55 | 1.78 ± 0.09 | 1.65 | Cu 79%, Cl 17% |
| 31.08 | A | 30.77 | 31.41 | -1.02 ± 0.07 | -0.86 | Cl 57%, Cu 26% |
| 36.80 | A | 36.95 | 36.70 | 0.40 ± 0.09 | 0.28 | Cu 42%, Cl 40% |
| 42.41 | A | 42.75 | 42.16 | 0.94 ± 0.13 | 0.58 | Cl 52%, Cu 24%, Ga 18% |
| 44.70 | A | 45.43 | 44.02 | 2.24 ± 0.04 | 1.31 | Cl 53%, Ga 21%, Cu 18% |
| 55.27 | A | 55.96 | 54.64 | 2.12 ± 0.05 | 1.00 | Cu 59%, Cl 32% |
| 67.87 | A | 68.70 | 67.12 | 2.51 ± 0.05 | 0.97 | Cl 75%, Cu 17% |
| 71.66 | A | 72.31 | 71.10 | 1.94 ± 0.10 | 0.71 | Cl 81% |
| 78.67 | A | 80.10 | 77.38 | 4.36 ± 0.10 | 1.44 | Cl 64% |
| 82.70 | A | 83.69 | 81.77 | 3.07 ± 0.03 | 0.97 | Cl 60%, Cu 24% |
| 86.68 | A | 87.44 | 86.00 | 2.31 ± 0.06 | 0.69 | Cl 49%, Cu 31%, Ga 16% |
| 91.33 | A | 92.64 | 90.15 | 3.98 ± 0.08 | 1.14 | Cl 64% |
| 97.66 | A | 98.63 | 96.75 | 2.99 ± 0.03 | 0.80 | Cl 64% |
| 101.63 | A | 102.39 | 100.95 | 2.29 ± 0.07 | 0.59 | Cl 52%, Cu 19% |
| 103.37 | A | 104.41 | 102.43 | 3.16 ± 0.08 | 0.80 | Cl 71% |
| 108.15 | A | 109.48 | 106.94 | 4.06 ± 0.07 | 0.98 | Cr 44%, Cl 37% |
| 112.65 | A | 114.13 | 111.28 | 4.56 ± 0.06 | 1.05 | Cl 54%, Cr 19%, Ga 16% |
| 114.78 | A | 115.59 | 114.02 | 2.50 ± 0.01 | 0.57 | Cl 52%, Cr 22%, Cu 16% |
| 119.69 | A | 121.53 | 117.98 | 5.67 ± 0.05 | 1.23 | Cl 75% |
| 122.89 | A | 124.08 | 121.75 | 3.73 ± 0.02 | 0.79 | Cl 68%, Ga 16% |
| 126.05 | A | 128.45 | 123.79 | 7.45 ± 0.03 | 1.54 | Cl 84% |
| 130.45 | A | 132.45 | 128.55 | 6.25 ± 0.01 | 1.25 | Cl 76%, Cr 15% |
| 134.28 | A | 136.04 | 132.64 | 5.44 ± 0.04 | 1.06 | Cl 71% |
| 140.50 | A | 141.57 | 139.53 | 3.26 ± 0.08 | 0.61 | Cl 67%, Ga 16% |
| 144.22 | A | 144.98 | 143.50 | 2.36 ± 0.01 | 0.43 | Cl 69% |
| 148.79 | A | 149.96 | 147.69 | 3.63 ± 0.02 | 0.64 | Cl 75%, Ga 15% |
| 154.42 | A | 156.20 | 152.73 | 5.54 ± 0.02 | 0.93 | Cl 72%, Cr 23% |
| 161.61 | A | 164.01 | 159.29 | 7.54 ± 0.08 | 1.22 | Cl 85% |
| 165.43 | A | 167.93 | 162.98 | 7.92 ± 0.16 | 1.25 | Cl 65%, Cr 31% |
| 180.95 | A | 183.40 | 178.58 | 7.70 ± 0.09 | 1.11 | Cl 82% |
| 182.99 | A | 185.91 | 180.19 | 9.15 ± 0.07 | 1.30 | Cl 82% |
| 187.00 | A | 189.20 | 184.89 | 6.90 ± 0.06 | 0.96 | Cl 77% |
| 189.42 | A | 192.63 | 186.34 | 10.06 ± 0.06 | 1.38 | Cl 89% |
| 199.75 | A | 202.29 | 197.26 | 8.04 ± 0.12 | 1.05 | Cl 89% |
| 201.94 | A | 208.37 | 195.76 | 20.15 ± 0.17 | 2.60 | Li 62%, Cl 37% |
| 210.54 | A | 213.89 | 207.27 | 10.59 ± 0.16 | 1.31 | Cl 68%; stretches Cu–Cl |
| 214.31 | A | 220.94 | 207.83 | 20.97 ± 0.33 | 2.55 | Li 64%, Cl 28% |
| 231.17 | A | 236.59 | 225.90 | 17.10 ± 0.23 | 1.93 | Li 63%, Cl 30% |
| 234.65 | A | 237.60 | 231.73 | 9.39 ± 0.22 | 1.04 | Cl 63%, Ga 18% |
| 235.63 | A | 239.41 | 231.91 | 12.00 ± 0.23 | 1.33 | Cl 54%, Li 22% |
| 237.54 | A | 240.91 | 234.21 | 10.73 ± 0.24 | 1.18 | Cl 54%, Cu 21%, Ga 18%; stretches Cu–Cl |
| 245.59 | A | 249.06 | 242.22 | 10.93 ± 0.15 | 1.16 | Cl 65%, Li 21% |
| 253.55 | A | 257.16 | 250.00 | 11.45 ± 0.22 | 1.18 | Cl 57%, Li 34% |
| 266.72 | A | 269.65 | 263.82 | 9.32 ± 0.19 | 0.91 | Cl 57%, Li 18%, Cr 17% |
| 270.62 | A | 273.17 | 268.14 | 8.04 ± 0.12 | 0.77 | Cl 80% |
| 273.08 | A | 275.97 | 270.21 | 9.21 ± 0.24 | 0.88 | Cl 54%, Cr 23% |
| 274.56 | A | 278.55 | 270.64 | 12.64 ± 0.24 | 1.20 | Li 51%, Cl 39% |
| 292.19 | A | 294.85 | 289.50 | 8.57 ± 0.29 | 0.76 | Cl 69% |
| 299.64 | A | 302.36 | 296.91 | 8.72 ± 0.26 | 0.76 | Cl 66%, Ga 25%; stretches Ga–Cl |
| 303.54 | A | 305.83 | 301.23 | 7.35 ± 0.22 | 0.63 | Cl 56%, Cr 26% |
| 309.37 | A | 311.72 | 307.02 | 7.52 ± 0.21 | 0.63 | Cl 58%, Ga 17%; stretches Ga–Cl |
| 314.69 | A | 317.04 | 312.33 | 7.52 ± 0.25 | 0.62 | Cl 57%, Ga 23%; stretches Ga–Cl |
| 318.41 | A | 320.92 | 315.87 | 8.07 ± 0.26 | 0.66 | Cl 58%, Cr 34% |
| 323.72 | A | 326.33 | 321.15 | 8.28 ± 0.14 | 0.67 | Li 56%, Cl 30% |
| 329.74 | A | 332.68 | 326.74 | 9.49 ± 0.35 | 0.75 | Cl 71%, Ga 28%; stretches Ga–Cl |
| 340.80 | A | 343.55 | 338.08 | 8.74 ± 0.21 | 0.67 | Cr 41%, Cl 40%, Li 17% |
| 364.66 | A | 366.95 | 362.35 | 7.35 ± 0.25 | 0.53 | Cl 51%, Ga 44%; stretches Ga–Cl |

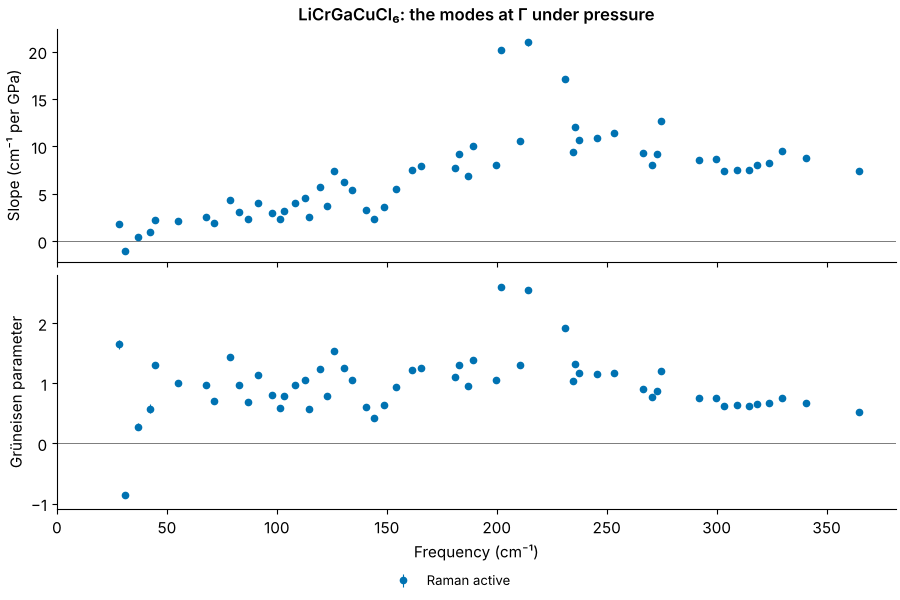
The slope with pressure (top) and the Grüneisen parameter (bottom) of each mode at Γ of polymorph F1 of LiCrGaCuCl6. An error bar is half the difference between the slopes from squeezing and from stretching.

The error bars are numerical, and rounded up. They leave out the functional's own error, which is usually the larger, and all effects of temperature.


```
Our DFT code, r²SCAN+rVV10+U with spin, the forces in the squeezed cell: 20 atoms (P1 at rest), 6×5×3 k-points, 500 eV, 6 s (median of 121 runs) on one NVIDIA H100 GPU
Our DFT code, r²SCAN+rVV10+U with spin, the forces in the stretched cell: 20 atoms (P1 at rest), 6×5×3 k-points, 500 eV, 6 s (median of 121 runs) on one NVIDIA H100 GPU
```

## The linear electro-optic effect: polymorph F1 of LiCrGaCuCl6

The state of this polymorph that was run is F1-1.

The modes are from r²SCAN+rVV10 with a Hubbard U of 2.81 eV on Cr, and the response to a field from HSE06, in our DFT code. The log of the vibrations tells of the spins and the U.

A field changes the inverse of ε∞ by r times the field, which is the linear electro-optic effect. In a field too fast for the crystal to change its shape, r has two parts. The electrons' is −4d/n⁴ along a principal axis, from the second-harmonic tensor d that was calculated for the second harmonics, in HSE06. In pm/V, with the light's pairs xx, yy, zz, yz, xz and xy as rows and the field along x, y and z as columns, it is:

```
-0.082  -0.465   0.031
-0.382  -0.052  -0.119
-0.092   0.102  -0.323
-0.194  -0.120   0.099
 0.029  -0.192  -0.089
-0.466  -0.373  -0.188
```

The ions' part comes from modes that both carry a dipole p and have a Raman tensor R. A field E moves the mode by p·E/ω², which changes ε∞ by 4πR/V times that. The dipoles and tensors are those calculated for the infrared and Raman spectra. Each mode gives the following to r₅₃, the largest entry of the whole, and to its own largest entry, in pm/V:

| cm⁻¹ | Symmetry | Size of p (e/√amu) | Size of R (Å²/√amu) | To r₅₃ | Its largest |
| --- | --- | --- | --- | --- | --- |
| 28.1 | A | 0.0147 | 0.412 | 0.0034 | 0.4881 |
| 31.1 | A | 0.0248 | 0.171 | -0.0561 | 0.0876 |
| 36.8 | A | 0.0183 | 0.378 | -0.0013 | 0.3492 |
| 42.4 | A | 0.1055 | 0.279 | -0.6879 | 0.6879 |
| 44.7 | A | 0.0464 | 0.218 | -0.0848 | 0.1889 |
| 55.3 | A | 0.2197 | 0.204 | 0.3000 | 0.8422 |
| 67.9 | A | 0.0602 | 0.228 | 0.0023 | 0.0958 |
| 71.7 | A | 0.0911 | 0.213 | 0.0362 | 0.1371 |
| 78.7 | A | 0.1174 | 0.250 | 0.0173 | 0.1965 |
| 82.7 | A | 0.0602 | 0.385 | 0.1002 | 0.1081 |
| 86.7 | A | 0.0492 | 0.254 | -0.0002 | 0.0788 |
| 91.3 | A | 0.0787 | 0.348 | -0.0987 | 0.0987 |
| 97.7 | A | 0.1017 | 0.524 | 0.0351 | 0.1922 |
| 101.6 | A | 0.0541 | 0.359 | -0.0254 | 0.0479 |
| 103.4 | A | 0.1370 | 0.418 | 0.1326 | 0.1534 |
| 108.2 | A | 0.0842 | 0.392 | -0.0162 | 0.0953 |
| 112.6 | A | 0.1272 | 0.375 | 0.0363 | 0.1057 |
| 114.8 | A | 0.0926 | 0.395 | 0.0293 | 0.0699 |
| 119.7 | A | 0.0597 | 0.314 | 0.0148 | 0.0560 |
| 122.9 | A | 0.1927 | 0.423 | -0.0684 | 0.2649 |
| 126.0 | A | 0.1104 | 0.687 | -0.0766 | 0.2208 |
| 130.5 | A | 0.1902 | 0.601 | -0.0942 | 0.3250 |
| 134.3 | A | 0.4183 | 0.357 | -0.1025 | 0.4291 |
| 140.5 | A | 0.0827 | 0.484 | -0.0049 | 0.0731 |
| 144.2 | A | 0.0547 | 0.495 | -0.0073 | 0.0621 |
| 148.8 | A | 0.1097 | 0.571 | -0.0191 | 0.1075 |
| 154.4 | A | 0.1820 | 0.472 | 0.0124 | 0.1828 |
| 161.6 | A | 0.1543 | 0.643 | 0.0111 | 0.1386 |
| 165.4 | A | 0.3108 | 0.661 | 0.0055 | 0.2746 |
| 181.0 | A | 0.1004 | 1.044 | -0.0001 | 0.1722 |
| 183.0 | A | 0.0656 | 0.464 | -0.0002 | 0.0372 |
| 187.0 | A | 0.1665 | 0.509 | -0.0289 | 0.0820 |
| 189.4 | A | 0.1890 | 0.807 | 0.0491 | 0.1973 |
| 199.7 | A | 0.1289 | 0.932 | -0.0007 | 0.1488 |
| 201.9 | A | 0.2060 | 0.217 | -0.0001 | 0.0648 |
| 210.5 | A | 0.3523 | 1.488 | -0.0090 | 0.4445 |
| 214.3 | A | 0.6186 | 0.696 | 0.0059 | 0.3533 |
| 231.2 | A | 0.5563 | 0.558 | -0.0423 | 0.2045 |
| 234.6 | A | 0.1542 | 1.854 | -0.0007 | 0.2778 |
| 235.6 | A | 0.4135 | 1.678 | -0.0239 | 0.4869 |
| 237.5 | A | 0.2837 | 1.847 | -0.0035 | 0.4561 |
| 245.6 | A | 0.2511 | 0.469 | 0.0119 | 0.0527 |
| 253.6 | A | 0.3080 | 1.063 | -0.0361 | 0.2796 |
| 266.7 | A | 0.3434 | 0.580 | -0.0889 | 0.0889 |
| 270.6 | A | 0.1880 | 1.354 | -0.0162 | 0.1855 |
| 273.1 | A | 0.5615 | 0.678 | 0.0337 | 0.1817 |
| 274.6 | A | 0.1694 | 0.490 | 0.0021 | 0.0521 |
| 292.2 | A | 0.5941 | 0.599 | -0.0472 | 0.1806 |
| 299.6 | A | 0.3593 | 0.788 | 0.0763 | 0.0883 |
| 303.5 | A | 0.1183 | 0.634 | -0.0002 | 0.0359 |
| 309.4 | A | 0.3744 | 0.541 | 0.0447 | 0.0654 |
| 314.7 | A | 0.6128 | 0.769 | -0.0285 | 0.2108 |
| 318.4 | A | 0.0778 | 0.759 | 0.0109 | 0.0197 |
| 323.7 | A | 0.4379 | 0.325 | -0.0189 | 0.0474 |
| 329.7 | A | 0.4472 | 1.072 | -0.0003 | 0.1740 |
| 340.8 | A | 0.1666 | 0.819 | -0.0028 | 0.0465 |
| 364.7 | A | 0.1371 | 2.625 | -0.0113 | 0.1251 |

Together with the electrons' part, the tensor at zero strain is:

```
-0.284  -0.435   0.179
-0.480  -0.334  -0.371
-0.734  -0.510  -0.310
-0.231   0.119  -0.180
 0.365  -0.516  -0.822
-0.442  -0.335  -0.493
```

So r₅₃ is -0.089 from the electrons plus -0.733 from the ions, or -0.822 pm/V. The estimate for d gives an error under 0.001, an error of 0.903 Å² in each atom's Raman slopes 0.997, the tests of the frequencies 0.002 and the error of ε∞ 0.019, which is 0.997 in quadrature. A slow field also strains the crystal, which adds a part that isn't included. The light's frequency is taken as zero.

The error bars are numerical, and rounded up. They leave out the functional's own error, which is usually the larger, and all effects of temperature.

## Thermal expansion and heat capacity of polymorph F1

The phonons here are calculated in the learned interatomic potential that was used for the structure search.

A harmonic crystal doesn't expand. A real one does because its frequencies change with strain, so that straining it can lower the phonons' free energy at the cost of some elastic energy. Two routes are taken. The first expands to first order about the static structure, which gives every direction. The second finds the least of the free energy over several volumes, which also gives the bulk modulus against temperature, but it keeps the static shape of the cell at each volume. Neither includes the change of frequency that the phonons' own amplitudes bring.

Polymorph F1's values are those of ordering F1-1 (P1, 20 atoms) alone. It stands for 100% of the weight at 300 K, which is its own and that of any other orderings that weren't calculated and are assigned to it. It is periodic, so disorder among the sites isn't included.

### Polymorph F1

The ordering (P1, 20 atoms) was taken from DFT and relaxed again in the learned potential, since phonons need a structure at rest in the forces that are used. Its volume went from 22.391 to 22.627 Å³ per atom, a change of 1.1%, and the furthest that an atom moved within the cell was 0.161 Å. The conventional cell is then a = 6.285, b = 6.290 and c = 13.380 Å, with α = 90.4°, β = 101.1° and γ = 118.6°.

The force constants come from moving each of the 20 atoms of the primitive cell by ±0.02 Å along three axes, in a supercell of 1960 atoms whose shortest repeat is 36.7 Å. On a mesh of 12×12×6 wave vectors, which avoids Γ, the frequencies reach 11.38 THz and average 5.26 THz. The lowest is 0.17 THz, so none is imaginary.

The mesh's modes are spread as follows, per atom of the crystal. Each mode is divided among the elements by their shares of its kinetic energy.

| Frequency (THz) | All | Li | Cl | Cr | Cu | Ga |
| --- | --- | --- | --- | --- | --- | --- |
| 0.00 to 0.38 | 0.0019 | 0.0000 | 0.0010 | 0.0002 | 0.0003 | 0.0003 |
| 0.38 to 0.76 | 0.0610 | 0.0002 | 0.0071 | 0.0016 | 0.0497 | 0.0024 |
| 0.76 to 1.14 | 0.0756 | 0.0005 | 0.0198 | 0.0037 | 0.0445 | 0.0071 |
| 1.14 to 1.52 | 0.1242 | 0.0012 | 0.0572 | 0.0073 | 0.0356 | 0.0229 |
| 1.52 to 1.90 | 0.1535 | 0.0016 | 0.0775 | 0.0104 | 0.0413 | 0.0226 |
| 1.90 to 2.28 | 0.1524 | 0.0020 | 0.0970 | 0.0165 | 0.0220 | 0.0150 |
| 2.28 to 2.66 | 0.1866 | 0.0029 | 0.1320 | 0.0187 | 0.0157 | 0.0172 |
| 2.66 to 3.03 | 0.1365 | 0.0038 | 0.0948 | 0.0155 | 0.0129 | 0.0094 |
| 3.03 to 3.41 | 0.1366 | 0.0043 | 0.0870 | 0.0217 | 0.0080 | 0.0156 |
| 3.41 to 3.79 | 0.1741 | 0.0054 | 0.1121 | 0.0269 | 0.0050 | 0.0246 |
| 3.79 to 4.17 | 0.1132 | 0.0071 | 0.0748 | 0.0103 | 0.0009 | 0.0200 |
| 4.17 to 4.55 | 0.0965 | 0.0073 | 0.0713 | 0.0091 | 0.0008 | 0.0081 |
| 4.55 to 4.93 | 0.1377 | 0.0043 | 0.1057 | 0.0229 | 0.0021 | 0.0027 |
| 4.93 to 5.31 | 0.0694 | 0.0028 | 0.0504 | 0.0141 | 0.0015 | 0.0007 |
| 5.31 to 5.69 | 0.0397 | 0.0051 | 0.0303 | 0.0023 | 0.0014 | 0.0006 |
| 5.69 to 6.07 | 0.1694 | 0.0336 | 0.1137 | 0.0048 | 0.0130 | 0.0043 |
| 6.07 to 6.45 | 0.1079 | 0.0296 | 0.0703 | 0.0026 | 0.0040 | 0.0014 |
| 6.45 to 6.83 | 0.0998 | 0.0205 | 0.0642 | 0.0020 | 0.0081 | 0.0050 |
| 6.83 to 7.21 | 0.0987 | 0.0267 | 0.0539 | 0.0026 | 0.0081 | 0.0074 |
| 7.21 to 7.59 | 0.1122 | 0.0208 | 0.0599 | 0.0027 | 0.0131 | 0.0156 |
| 7.59 to 7.97 | 0.0546 | 0.0139 | 0.0351 | 0.0014 | 0.0026 | 0.0016 |
| 7.97 to 8.34 | 0.1209 | 0.0276 | 0.0799 | 0.0064 | 0.0063 | 0.0007 |
| 8.34 to 8.72 | 0.0543 | 0.0199 | 0.0255 | 0.0055 | 0.0012 | 0.0022 |
| 8.72 to 9.10 | 0.0784 | 0.0129 | 0.0434 | 0.0163 | 0.0008 | 0.0050 |
| 9.10 to 9.48 | 0.0800 | 0.0091 | 0.0469 | 0.0117 | 0.0004 | 0.0118 |
| 9.48 to 9.86 | 0.1207 | 0.0124 | 0.0624 | 0.0286 | 0.0004 | 0.0169 |
| 9.86 to 10.24 | 0.1016 | 0.0139 | 0.0508 | 0.0195 | 0.0002 | 0.0172 |
| 10.24 to 10.62 | 0.0705 | 0.0078 | 0.0367 | 0.0127 | 0.0001 | 0.0133 |
| 10.62 to 11.00 | 0.0222 | 0.0015 | 0.0129 | 0.0017 | 0.0000 | 0.0061 |
| 11.00 to 11.38 | 0.0500 | 0.0010 | 0.0265 | 0.0001 | 0.0001 | 0.0223 |

#### Heat capacity and entropy

With x = hν/kT, a mode adds k·x²eˣ/(eˣ − 1)² to the heat capacity, k[x/(eˣ − 1) − ln(1 − e⁻ˣ)] to the entropy, and hν/2 + kT ln(1 − e⁻ˣ) to the free energy. These are averaged over the mesh, and given per atom. The mean square frequency is 36.43 THz², which corresponds to a Debye temperature of (h/k)·√(5⟨ν²⟩/3) = 374 K.

| T (K) | Free energy (meV) | Energy (meV) | Entropy (k) | Cv (k) | Cv (J/(g K)) |
| --- | --- | --- | --- | --- | --- |
| 0 | 32.63 | 32.63 | 0.0000 | 0.0000 | 0.0000 |
| 30 | 32.41 | 33.10 | 0.2688 | 0.5050 | 0.1037 |
| 40 | 32.10 | 33.64 | 0.4475 | 0.7463 | 0.1532 |
| 50 | 31.63 | 34.38 | 0.6385 | 0.9718 | 0.1995 |
| 75 | 29.73 | 37.02 | 1.1284 | 1.4593 | 0.2997 |
| 100 | 26.78 | 40.59 | 1.6025 | 1.8362 | 0.3771 |
| 125 | 22.85 | 44.86 | 2.0436 | 2.1132 | 0.4339 |
| 150 | 18.01 | 49.64 | 2.4475 | 2.3128 | 0.4749 |
| 200 | 5.90 | 60.20 | 3.1509 | 2.5632 | 0.5263 |
| 250 | −8.98 | 71.57 | 3.7392 | 2.7025 | 0.5549 |
| 300 | −26.20 | 83.41 | 4.2399 | 2.7860 | 0.5721 |
| 350 | −45.42 | 95.54 | 4.6737 | 2.8393 | 0.5830 |
| 400 | −66.40 | 107.85 | 5.0553 | 2.8751 | 0.5904 |
| 450 | −88.93 | 120.30 | 5.3955 | 2.9004 | 0.5956 |
| 500 | −112.85 | 132.84 | 5.7021 | 2.9187 | 0.5993 |
| 600 | −164.35 | 158.10 | 6.2365 | 2.9430 | 0.6043 |
| 700 | −220.10 | 183.53 | 6.6914 | 2.9579 | 0.6074 |
| 800 | −279.51 | 209.07 | 7.0871 | 2.9676 | 0.6094 |
| 900 | −342.11 | 234.67 | 7.4370 | 2.9744 | 0.6108 |
| 1000 | −407.58 | 260.32 | 7.7507 | 2.9792 | 0.6118 |

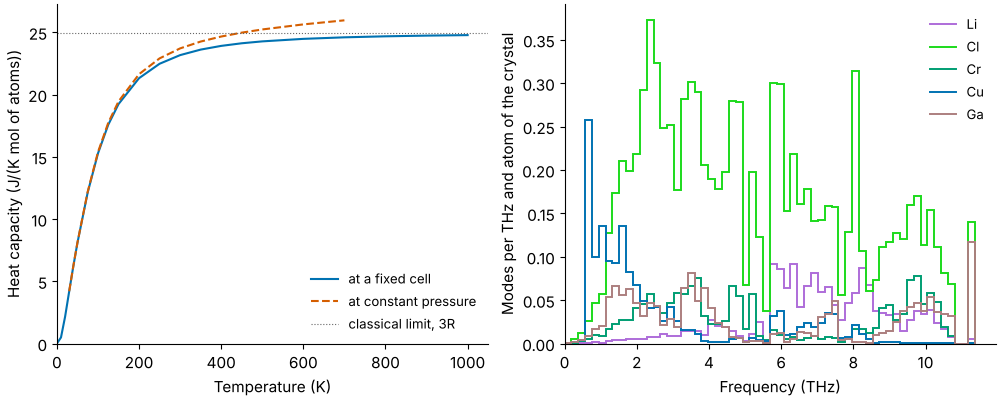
The lattice's heat capacity in F1 (left), and the density of the phonons from which it comes, divided among the elements by their shares of each mode's kinetic energy (right). The curve at constant pressure ends before the strain from warming passes 1.7% in the mean or 3% in one direction.

#### Stiffness

The cell was strained by ±0.6% in each of the six Voigt directions, with shears as engineering strains, and its atoms were relaxed each time. x, y and z are the Cartesian axes in which the conventional cell's unit vectors are a = (1.000, 0.000, 0.000), b = (−0.479, 0.878, 0.000), c = (−0.192, −0.114, 0.975). Stresses are in GPa, and positive in tension.

| Strain | xx | yy | zz | yz | xz | xy | Energy (meV/atom) | Largest shift (Å) |
| --- | --- | --- | --- | --- | --- | --- | --- | --- |
| +xx | 0.262 | 0.109 | 0.073 | 0.002 | 0.007 | −0.017 | 0.112 | 0.016 |
| −xx | −0.277 | −0.117 | −0.077 | −0.002 | −0.008 | 0.016 | 0.116 | 0.018 |
| +yy | 0.110 | 0.244 | 0.075 | −0.005 | −0.002 | −0.003 | 0.105 | 0.013 |
| −yy | −0.116 | −0.260 | −0.080 | 0.004 | 0.001 | 0.003 | 0.109 | 0.013 |
| +zz | 0.070 | 0.073 | 0.234 | −0.002 | −0.003 | 0.002 | 0.101 | 0.040 |
| −zz | −0.078 | −0.082 | −0.260 | 0.000 | 0.005 | −0.003 | 0.109 | 0.020 |
| +yz | 0.002 | −0.005 | −0.002 | 0.042 | 0.002 | −0.003 | 0.018 | 0.020 |
| −yz | −0.002 | 0.005 | 0.000 | −0.043 | −0.002 | 0.003 | 0.018 | 0.020 |
| +xz | 0.008 | −0.002 | −0.006 | 0.002 | 0.040 | 0.002 | 0.017 | 0.016 |
| −xz | −0.007 | 0.002 | 0.003 | −0.002 | −0.040 | −0.002 | 0.017 | 0.017 |
| +xy | −0.018 | −0.004 | 0.002 | −0.003 | 0.002 | 0.091 | 0.039 | 0.011 |
| −xy | 0.015 | 0.002 | −0.003 | 0.003 | −0.002 | −0.091 | 0.038 | 0.011 |

Each column of the stiffness is the difference between two such stresses over 0.012. So C₁₁ = (0.262 − (−0.277))/0.012 = 44.9 GPa. Making the matrix symmetric and giving it the relaxed structure's symmetry changes no entry by more than 0.1 GPa.

| C (GPa) | xx | yy | zz | yz | xz | xy |
| --- | --- | --- | --- | --- | --- | --- |
| xx | 44.9 | 18.8 | 12.4 | 0.3 | 1.2 | −2.8 |
| yy | 18.8 | 42.0 | 12.9 | −0.8 | −0.3 | −0.4 |
| zz | 12.4 | 12.9 | 41.2 | −0.2 | −0.7 | 0.5 |
| yz | 0.3 | −0.8 | −0.2 | 7.1 | 0.3 | −0.5 |
| xz | 1.2 | −0.3 | −0.7 | 0.3 | 6.6 | 0.3 |
| xy | −2.8 | −0.4 | 0.5 | −0.5 | 0.3 | 15.1 |

Its least eigenvalue is 6.4 GPa, so it resists every strain. Its inverse is the compliance S, and one over the sum of S's upper left nine entries is the static bulk modulus under even pressure, 23.8 GPa.

#### Grüneisen parameters

The force constants were calculated again in each of the twelve strained cells. A mode with eigenvector e and angular frequency ω then has γᵢ = −⟨e|∂D/∂εᵢ|e⟩/(2ω²) = −∂ln ω/∂εᵢ, where D is the dynamical matrix, and its volume parameter is the mean of γ along x, y and z. The optical modes at Γ are these. Modes within 0.005 THz share their mean. No separate long-range electric term is added to the phonons, so the splitting of longitudinal from transverse optical modes is missing at Γ and rough near it.

| Mode | THz | Mostly | γ xx | γ yy | γ zz | γ volume |
| --- | --- | --- | --- | --- | --- | --- |
| 4 | 0.67 | Cu 93% | −1.41 | −0.70 | 4.49 | 0.79 |
| 5 | 0.86 | Cl 55% | −0.68 | −0.04 | 4.31 | 1.20 |
| 6 | 1.09 | Cl 53% | 0.15 | −0.16 | 4.22 | 1.40 |
| 7 | 1.27 | Cl 43% | −0.20 | −0.18 | 1.50 | 0.37 |
| 8 | 1.29 | Cl 52% | 1.32 | 1.65 | 4.14 | 2.37 |
| 9 | 1.40 | Cu 54% | 0.56 | 0.83 | 5.18 | 2.19 |
| 10 | 2.03 | Cl 69% | 0.44 | 0.25 | 1.63 | 0.77 |
| 11 | 2.12 | Cl 86% | 0.94 | −0.23 | 2.15 | 0.96 |
| 12 | 2.31 | Cl 74% | 0.23 | 0.73 | 3.05 | 1.34 |
| 13 | 2.45 | Cl 67% | 0.86 | 1.07 | 2.68 | 1.54 |
| 14 | 2.60 | Cl 52% | 1.12 | 0.77 | 0.99 | 0.96 |
| 15 | 2.66 | Cl 58% | 1.10 | 1.08 | 1.98 | 1.38 |
| 16 | 2.87 | Cl 70% | 0.90 | 1.37 | 2.23 | 1.50 |
| 17 | 3.10 | Cl 63% | 0.87 | 0.49 | 1.13 | 0.83 |
| 18 | 3.13 | Cl 50% | 0.79 | 0.82 | 0.24 | 0.62 |
| 19 | 3.30 | Cr 56% | 0.87 | 1.55 | 0.88 | 1.10 |
| 20 | 3.37 | Cl 67% | 1.02 | 0.32 | 1.01 | 0.79 |
| 21 | 3.43 | Cl 85% | 1.08 | 1.24 | 1.64 | 1.32 |
| 22 | 3.53 | Cl 51% | 0.18 | 0.20 | 0.45 | 0.28 |
| 23 | 3.63 | Cl 65% | 0.78 | 1.13 | 1.19 | 1.03 |
| 24 | 3.76 | Cl 79% | 1.44 | 2.07 | 2.04 | 1.85 |
| 25 | 3.89 | Cl 65% | 1.04 | 0.88 | 0.34 | 0.76 |
| 26 | 4.11 | Cl 74% | 1.06 | 0.67 | 0.42 | 0.72 |
| 27 | 4.29 | Cl 65% | 0.67 | 0.63 | 0.28 | 0.53 |
| 28 | 4.38 | Cl 75% | 0.13 | 0.28 | 1.28 | 0.56 |
| 29 | 4.52 | Cl 72% | 0.77 | 0.75 | 0.32 | 0.61 |
| 30 | 4.72 | Cl 79% | 0.38 | 0.52 | 1.42 | 0.77 |
| 31 | 4.80 | Cl 69% | 1.12 | 1.56 | 1.19 | 1.29 |
| 32 | 5.19 | Cl 63% | 1.05 | 1.27 | 1.04 | 1.12 |
| 33 | 5.45 | Cl 52% | 1.79 | 2.50 | 1.83 | 2.04 |
| 34 | 5.66 | Cl 79% | 1.13 | 0.90 | 0.06 | 0.70 |
| 35 | 5.79 | Cl 87% | 1.73 | 1.50 | −0.46 | 0.93 |
| 36 | 5.88 | Cl 77% | 1.49 | 1.44 | 0.87 | 1.27 |
| 37 | 5.97 | Cl 63% | 1.26 | 2.03 | 0.91 | 1.40 |
| 38 | 6.13 | Cl 93% | 0.97 | 0.69 | 0.48 | 0.71 |
| 39 | 6.26 | Li 65% | 1.21 | 3.25 | 1.64 | 2.03 |
| 40 | 6.61 | Cl 67% | 1.08 | 0.96 | −1.36 | 0.22 |
| 41 | 6.85 | Li 71% | 2.03 | 1.44 | 1.69 | 1.72 |
| 42 | 7.15 | Cl 46% | 1.38 | 0.98 | 1.11 | 1.15 |
| 43 | 7.24 | Cl 63% | 1.01 | 0.59 | 0.15 | 0.59 |
| 44 | 7.30 | Cl 60% | 1.00 | 0.76 | −0.10 | 0.55 |
| 45 | 7.46 | Cl 70% | 1.13 | 0.99 | 0.62 | 0.92 |
| 46 | 7.73 | Cl 63% | 1.65 | 0.43 | 0.58 | 0.89 |
| 47 | 8.03 | Cl 72% | 0.55 | 1.18 | 0.77 | 0.84 |
| 48 | 8.11 | Cl 70% | 0.91 | 0.50 | 0.87 | 0.76 |
| 49 | 8.35 | Li 47% | 0.66 | 0.84 | 1.00 | 0.84 |
| 50 | 8.65 | Cl 56% | 0.94 | 0.31 | 0.08 | 0.44 |
| 51 | 9.04 | Cl 60% | 0.59 | 0.84 | 0.39 | 0.61 |
| 52 | 9.28 | Cl 65% | 0.59 | 0.46 | 0.31 | 0.45 |
| 53 | 9.34 | Cl 60% | 0.63 | 0.49 | 0.56 | 0.56 |
| 54 | 9.56 | Cl 52% | 0.80 | 0.34 | 0.52 | 0.55 |
| 55 | 9.70 | Cl 54% | 0.82 | 0.78 | 0.64 | 0.74 |
| 56 | 9.71 | Cl 58% | 0.57 | 0.53 | 0.46 | 0.52 |
| 57 | 9.92 | Li 56% | 0.42 | 0.51 | 0.26 | 0.39 |
| 58 | 10.12 | Cl 70% | 0.72 | 0.77 | 0.75 | 0.75 |
| 59 | 10.43 | Cr 43% | 0.84 | 0.64 | 0.37 | 0.62 |
| 60 | 11.35 | Cl 52% | 0.44 | 0.42 | 0.30 | 0.39 |

Over the whole mesh, with the branches numbered by frequency at each wave vector:

| Branch | Range (THz) | Mean γ | Its standard deviation | Heat capacity at 300 K (k) | Mostly |
| --- | --- | --- | --- | --- | --- |
| 1 | 0.17 to 0.69 | 3.07 | 0.69 | 0.999 | Cu 88% |
| 2 | 0.22 to 0.99 | −0.50 | 1.45 | 0.998 | Cu 74% |
| 3 | 0.34 to 1.39 | 1.38 | 0.66 | 0.997 | Cl 40% |
| 4 | 0.67 to 1.51 | 1.33 | 0.52 | 0.997 | Cl 47% |
| 5 | 0.82 to 1.59 | 1.18 | 0.47 | 0.996 | Cl 45% |
| 6 | 0.96 to 1.76 | 1.41 | 0.46 | 0.995 | Cl 48% |
| 7 | 1.27 to 1.87 | 1.49 | 0.42 | 0.994 | Cl 52% |
| 8 | 1.31 to 1.94 | 1.54 | 0.34 | 0.993 | Cl 53% |
| 9 | 1.42 to 2.04 | 1.46 | 0.26 | 0.993 | Cl 51% |
| 10 | 1.86 to 2.16 | 1.28 | 0.32 | 0.991 | Cl 61% |
| 11 | 2.07 to 2.28 | 1.17 | 0.23 | 0.990 | Cl 72% |
| 12 | 2.16 to 2.39 | 1.17 | 0.22 | 0.989 | Cl 69% |
| 13 | 2.28 to 2.46 | 1.25 | 0.25 | 0.988 | Cl 71% |
| 14 | 2.35 to 2.58 | 1.17 | 0.24 | 0.987 | Cl 70% |
| 15 | 2.47 to 2.69 | 1.09 | 0.29 | 0.986 | Cl 69% |
| 16 | 2.55 to 2.90 | 1.34 | 0.27 | 0.984 | Cl 74% |
| 17 | 2.72 to 3.10 | 1.15 | 0.24 | 0.983 | Cl 68% |
| 18 | 2.84 to 3.14 | 0.97 | 0.22 | 0.981 | Cl 68% |
| 19 | 2.97 to 3.32 | 0.95 | 0.22 | 0.979 | Cl 61% |
| 20 | 3.20 to 3.39 | 0.81 | 0.15 | 0.977 | Cl 66% |
| 21 | 3.33 to 3.50 | 0.83 | 0.15 | 0.976 | Cl 64% |
| 22 | 3.40 to 3.65 | 0.89 | 0.20 | 0.974 | Cl 63% |
| 23 | 3.52 to 3.72 | 1.00 | 0.19 | 0.973 | Cl 63% |
| 24 | 3.60 to 3.78 | 1.09 | 0.22 | 0.971 | Cl 67% |
| 25 | 3.77 to 4.07 | 0.64 | 0.11 | 0.968 | Cl 67% |
| 26 | 3.82 to 4.24 | 0.77 | 0.20 | 0.966 | Cl 66% |
| 27 | 4.03 to 4.32 | 0.72 | 0.17 | 0.963 | Cl 68% |
| 28 | 4.28 to 4.57 | 0.84 | 0.27 | 0.959 | Cl 76% |
| 29 | 4.45 to 4.76 | 1.13 | 0.25 | 0.956 | Cl 76% |
| 30 | 4.62 to 4.83 | 0.98 | 0.24 | 0.954 | Cl 75% |
| 31 | 4.75 to 4.94 | 1.02 | 0.21 | 0.951 | Cl 79% |
| 32 | 5.03 to 5.27 | 1.14 | 0.15 | 0.945 | Cl 72% |
| 33 | 5.22 to 5.49 | 1.36 | 0.19 | 0.941 | Cl 74% |
| 34 | 5.63 to 5.82 | 1.25 | 0.47 | 0.933 | Cl 65% |
| 35 | 5.79 to 5.97 | 1.00 | 0.39 | 0.930 | Cl 70% |
| 36 | 5.86 to 6.01 | 1.00 | 0.36 | 0.928 | Cl 69% |
| 37 | 5.97 to 6.21 | 1.26 | 0.31 | 0.925 | Cl 66% |
| 38 | 6.14 to 6.39 | 1.26 | 0.34 | 0.920 | Cl 64% |
| 39 | 6.25 to 6.70 | 1.19 | 0.36 | 0.916 | Cl 61% |
| 40 | 6.41 to 6.80 | 0.53 | 0.31 | 0.912 | Cl 72% |
| 41 | 6.63 to 6.97 | 1.16 | 0.38 | 0.907 | Cl 57% |
| 42 | 6.81 to 7.20 | 0.95 | 0.32 | 0.902 | Cl 56% |
| 43 | 6.98 to 7.30 | 0.86 | 0.26 | 0.898 | Cl 55% |
| 44 | 7.20 to 7.44 | 0.88 | 0.19 | 0.893 | Cl 54% |
| 45 | 7.41 to 7.67 | 0.81 | 0.18 | 0.888 | Cl 53% |
| 46 | 7.60 to 7.98 | 0.76 | 0.13 | 0.879 | Cl 65% |
| 47 | 7.93 to 8.08 | 0.74 | 0.08 | 0.874 | Cl 85% |
| 48 | 8.08 to 8.22 | 0.81 | 0.10 | 0.870 | Cl 58% |
| 49 | 8.31 to 8.41 | 0.82 | 0.13 | 0.864 | Li 44% |
| 50 | 8.56 to 8.89 | 0.78 | 0.16 | 0.853 | Cl 53% |
| 51 | 8.80 to 9.23 | 0.56 | 0.09 | 0.845 | Cl 55% |
| 52 | 9.05 to 9.35 | 0.51 | 0.05 | 0.838 | Cl 60% |
| 53 | 9.33 to 9.64 | 0.56 | 0.04 | 0.829 | Cl 56% |
| 54 | 9.50 to 9.76 | 0.58 | 0.04 | 0.824 | Cl 52% |
| 55 | 9.64 to 9.92 | 0.57 | 0.05 | 0.819 | Cl 51% |
| 56 | 9.70 to 10.11 | 0.54 | 0.04 | 0.813 | Cl 51% |
| 57 | 9.94 to 10.23 | 0.58 | 0.05 | 0.807 | Cl 50% |
| 58 | 10.14 to 10.47 | 0.57 | 0.04 | 0.801 | Cl 51% |
| 59 | 10.40 to 10.79 | 0.54 | 0.04 | 0.791 | Cl 56% |
| 60 | 11.33 to 11.38 | 0.40 | 0.01 | 0.765 | Cl 53% |

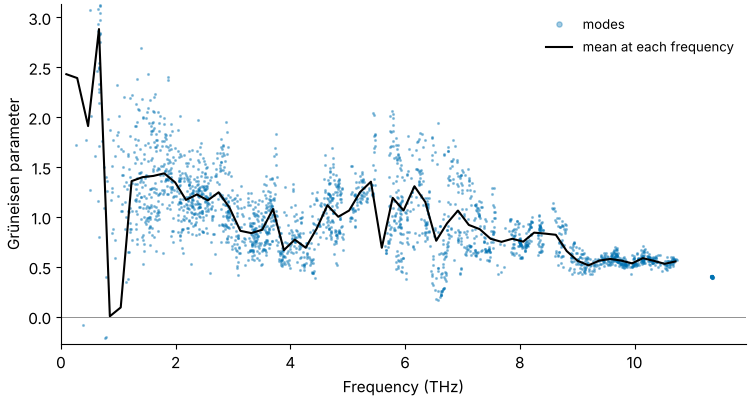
The volume Grüneisen parameters of 2,500 modes of F1 picked at random from the mesh, of which 40 lie outside the plot. A positive one softens as the crystal swells. Modes with a negative one hold 1.3% of the heat capacity at 300 K.

#### Expansion to first order

Warming at a fixed cell builds up a thermal pressure, positive in compression, whose slope with temperature is Σ c·γᵢ/V over the modes, where c is a mode's heat capacity. Letting the cell yield turns that into α = S·Σ c·γ/V. At 300 K, Cv = 2.7860 k per atom and V = 22.627 Å³ per atom, so Cv/V = 1.7000 MPa/K.

| Direction | γ, weighted by heat capacity | Thermal pressure's slope (MPa/K) | α (10⁻⁶/K) |
| --- | --- | --- | --- |
| xx | 0.911 | 1.549 | 16.11 |
| yy | 0.940 | 1.598 | 20.57 |
| zz | 1.127 | 1.916 | 35.49 |
| yz | 0.071 | 0.120 | 19.40 |
| xz | 0.075 | 0.128 | 19.45 |
| xy | 0.076 | 0.129 | 11.25 |

The first three add up to a volume coefficient of 72.2×10⁻⁶/K, and the shears are engineering strains. The tensor's principal values are 11.6, 15.9, 44.7×10⁻⁶/K. Zero-point motion alone swells the static cell by 0.81% in volume. The heat capacity at constant pressure adds T·V·α·C·α, which is 0.0649 k per atom at 300 K.

| T (K) | γ = αBV/Cv | α along a (10⁻⁶/K) | along b | along c | α volume | Volume over the static one (%) | Cp (J/(K mol of atoms)) |
| --- | --- | --- | --- | --- | --- | --- | --- |
| 30 | 1.385 | 0.02 | −1.28 | 13.71 | 17.93 | 0.831 | 4.204 |
| 40 | 1.305 | 1.25 | −0.12 | 16.95 | 24.96 | 0.852 | 6.218 |
| 50 | 1.252 | 2.58 | 1.15 | 19.21 | 31.18 | 0.881 | 8.102 |
| 75 | 1.167 | 5.96 | 4.46 | 22.48 | 43.63 | 0.975 | 12.191 |
| 100 | 1.114 | 8.83 | 7.33 | 24.38 | 52.42 | 1.096 | 15.371 |
| 125 | 1.080 | 10.97 | 9.50 | 25.71 | 58.49 | 1.235 | 17.726 |
| 150 | 1.058 | 12.51 | 11.08 | 26.68 | 62.69 | 1.386 | 19.441 |
| 200 | 1.032 | 14.42 | 13.06 | 27.91 | 67.78 | 1.714 | 21.634 |
| 250 | 1.019 | 15.47 | 14.16 | 28.61 | 70.54 | 2.060 | 22.902 |
| 300 | 1.011 | 16.10 | 14.81 | 29.04 | 72.17 | 2.418 | 23.704 |
| 350 | 1.006 | 16.50 | 15.23 | 29.31 | 73.20 | 2.781 | 24.253 |
| 400 | 1.003 | 16.77 | 15.51 | 29.49 | 73.89 | 3.149 | 24.656 |
| 450 | 1.001 | 16.96 | 15.71 | 29.62 | 74.38 | 3.520 | 24.969 |
| 500 | 0.999 | 17.09 | 15.85 | 29.72 | 74.73 | 3.893 | 25.225 |
| 600 | 0.997 | 17.27 | 16.04 | 29.85 | 75.19 | 4.642 | 25.631 |
| 700 | 0.996 | 17.38 | 16.16 | 29.92 | 75.48 | 5.396 | 25.958 |

Under 30 K the mesh is too coarse for the few modes that count. By 800 K the strain from warming has passed 1.7% in the mean or 3% in one direction, and a theory of first order gives no value.

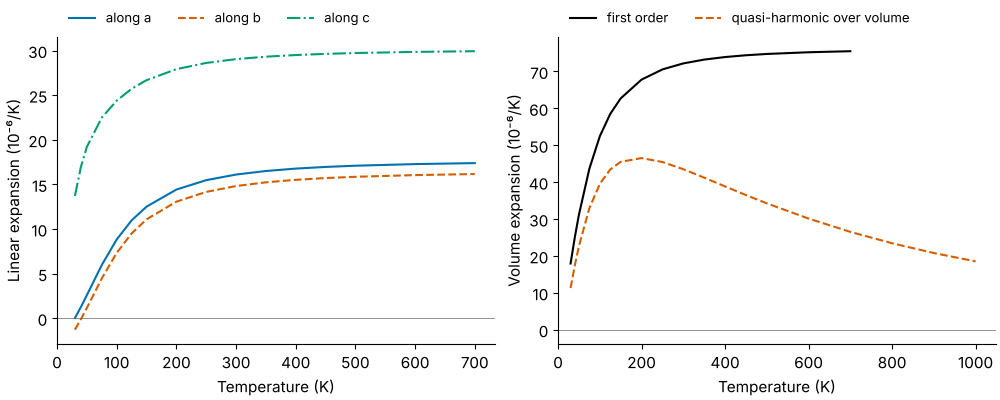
The coefficients of thermal expansion of F1, along the conventional cell's axes to first order (left) and of its volume (right). The first-order curves end before the strain from warming passes 1.7% in the mean or 3% in one direction. The quasi-harmonic curve ends where its least free energy leaves the volumes in the fit, or at 1,000 K.

#### The quasi-harmonic approximation over volume

At each of these volumes the cell's shape and the atoms were relaxed in the static potential, and the phonons were calculated again. Energies are in meV per atom, the static one being measured from the static minimum.

| Change (%) | Volume (Å³/atom) | Static energy | Static pressure (GPa) | Lowest mode (THz) | Mean (THz) | Phonons' free energy at 0 K | 300 K | 600 K | 900 K | In the fit |
| --- | --- | --- | --- | --- | --- | --- | --- | --- | --- | --- |
| −3.5 | 21.835 | 2.29 | 0.972 | 0.18 | 5.439 | 33.74 | −22.91 | −158.05 | −332.74 | yes |
| −2.0 | 22.174 | 0.72 | 0.523 | 0.18 | 5.358 | 33.24 | −24.28 | −160.67 | −336.63 | yes |
| −1.0 | 22.400 | 0.18 | 0.250 | 0.18 | 5.306 | 32.92 | −25.32 | −162.66 | −339.60 | yes |
| 0.0 | 22.627 | 0.00 | 0.000 | 0.18 | 5.260 | 32.63 | −26.20 | −164.34 | −342.10 | yes |
| 1.0 | 22.853 | 0.16 | −0.226 | 0.16 | 5.219 | 32.37 | −26.94 | −165.78 | −344.24 | yes |
| 2.0 | 23.079 | 0.63 | −0.429 | 0.16 | 5.183 | 32.16 | −27.48 | −166.81 | −345.77 | yes |
| 3.5 | 23.419 | 1.83 | −0.694 | 0.16 | 5.136 | 31.86 | −28.28 | −168.33 | −348.03 | yes |
| 5.0 | 23.758 | 3.51 | −0.890 | 0.15 | 5.108 | 31.68 | −28.64 | −169.00 | −349.02 | yes |
| 7.0 | 24.211 | 6.33 | −1.080 | 0.13 | 5.064 | 31.42 | −29.78 | −171.24 | −352.36 | no |
| 9.5 | 24.776 | 10.36 | −1.164 | 0.18i | 5.044 | 31.29 | −30.45 | −172.52 | −354.23 | no |

Modes that are imaginary or under 0.1 THz are left out of the sums, and take their entropy with them. So the fit uses the longest run of volumes round the static one in which a real lowest mode keeps a third of its frequency, the share that is left out changes by under 0.05%, the cell relaxed, and the results lie on smooth curves.

The static energy is fitted by a third-order Birch–Murnaghan curve, which gives the calculated pressures within 0.02 GPa, and the phonons' free energy by a parabola, which misses it at 300 K by at most 0.135 meV per atom. Their sum F is least at the equilibrium volume. There B = V·∂²F/∂V², α = (∂s/∂V)/B with s the entropy, and Cp = Cv + T·V·B·α².

| T (K) | Volume (Å³/atom) | B (GPa) | α volume (10⁻⁶/K) | The same to first order | Cp (J/(K mol of atoms)) |
| --- | --- | --- | --- | --- | --- |
| 0 | 22.7984 | 24.1 | 0.0 | 0.0 | 0.000 |
| 50 | 22.8090 | 24.4 | 22.7 | 31.2 | 8.162 |
| 75 | 22.8248 | 24.6 | 32.9 | 43.6 | 12.246 |
| 100 | 22.8460 | 24.8 | 39.5 | 52.4 | 15.407 |
| 125 | 22.8695 | 25.1 | 43.4 | 58.5 | 17.733 |
| 150 | 22.8950 | 25.4 | 45.5 | 62.7 | 19.413 |
| 200 | 22.9479 | 26.0 | 46.5 | 67.8 | 21.528 |
| 250 | 23.0008 | 26.6 | 45.4 | 70.5 | 22.710 |
| 300 | 23.0523 | 27.3 | 43.5 | 72.2 | 23.420 |
| 350 | 23.1013 | 28.1 | 41.2 | 73.2 | 23.874 |
| 400 | 23.1475 | 28.9 | 38.8 | 73.9 | 24.178 |
| 450 | 23.1912 | 29.8 | 36.5 | 74.4 | 24.389 |
| 500 | 23.2321 | 30.6 | 34.2 | 74.7 | 24.541 |
| 600 | 23.3066 | 32.5 | 30.1 | 75.2 | 24.735 |
| 700 | 23.3730 | 34.5 | 26.5 | 75.5 | 24.845 |
| 800 | 23.4311 | 36.5 | 23.4 | none | 24.911 |
| 900 | 23.4831 | 38.6 | 20.8 | none | 24.951 |
| 1000 | 23.5292 | 40.8 | 18.5 | none | 24.976 |

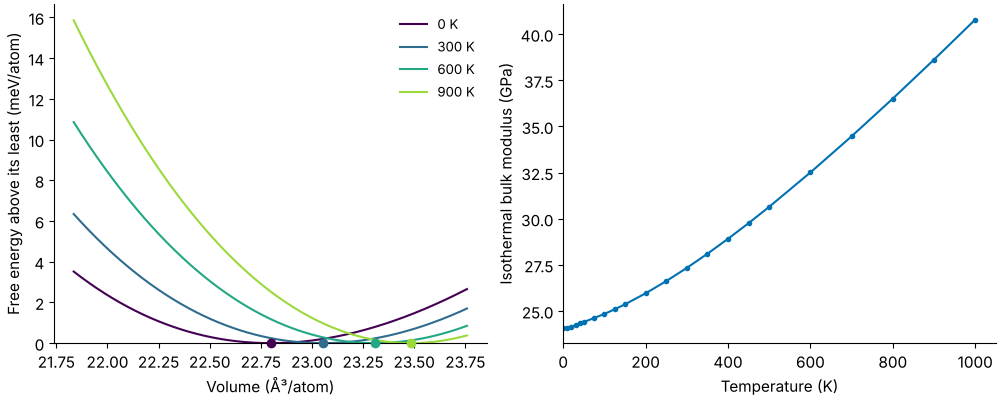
The fitted quasi-harmonic free energy of F1 against volume, each curve measured from its own lowest value, with a dot on each minimum that lies inside the range (left). The bulk modulus is the curvature at the minimum (right).

#### Error bars

The first-order calculation was repeated with a supercell of 780 atoms, a mesh of 10×10×4 and strains of ±1.0%. Its lowest mode is 0.22 THz. At 300 K the two runs give the following.

| Run | α along a (10⁻⁶/K) | along b | along c | α volume | γ = αBV/Cv | Static B (GPa) | Cp (J/(K mol of atoms)) | Entropy (J/(K mol of atoms)) |
| --- | --- | --- | --- | --- | --- | --- | --- | --- |
| Main | 16.10 | 14.81 | 29.04 | 72.17 | 1.01 | 23.81 | 23.70 | 35.25 |
| Repeated | 17.23 | 15.79 | 24.53 | 69.27 | 0.97 | 23.77 | 23.66 | 35.26 |

The fit over volume was repeated without an outer volume.

| Fit | B (GPa) | α volume (10⁻⁶/K) |
| --- | --- | --- |
| All volumes | 27.34 | 43.49 |
| Without the smallest | 28.81 | 41.51 |
| Without the largest | 26.71 | 46.58 |

The potential was tested against r²SCAN+rVV10 (with 1 of the cell's spins up and 1 down, and U = 1.30 eV on Cr, from the calculation of U) in a cell of 20 atoms of F1, at rest and with every atom moved at random by about 0.06 Å along each axis, one way and then the opposite way. The part of the forces that changes sign is harmonic, and the part that keeps its sign is anharmonic.

| Part | DFT's rms force (eV/Å) | The potential's over DFT's, by least squares | Rms miss |
| --- | --- | --- | --- |
| Harmonic | 0.5094 | 1.03 | 5% |
| Anharmonic | 0.1607 | 1.03 | 4% |

Scaling each set of constants to match DFT gives a further row. The expansion goes as the cubic constants over the square of the harmonic ones, γ as their plain ratio, B as the harmonic ones, and the entropy as −1.5R times their logarithm.

| Value | Source | Arithmetic | Change |
| --- | --- | --- | --- |
| Volume expansion, first order (10⁻⁶/K) | supercell, mesh and strain | 69.27 − 72.17 | −2.90 |
| Volume expansion, first order (10⁻⁶/K) | the two theories | 43.49 − 72.17 | −28.68 |
| Volume expansion, first order (10⁻⁶/K) | the potential against DFT | 72.17 × (1.03²/1.03 − 1) | 2.17 |
| Volume expansion, quasi-harmonic over volume (10⁻⁶/K) | the two theories | 72.17 − 43.49 | 28.68 |
| Volume expansion, quasi-harmonic over volume (10⁻⁶/K) | the fit's range | 46.58 − 43.49 | 3.09 |
| Volume expansion, quasi-harmonic over volume (10⁻⁶/K) | the potential against DFT | 43.49 × (1.03²/1.03 − 1) | 1.30 |
| Grüneisen parameter, αBV/Cv | supercell, mesh and strain | 0.97 − 1.01 | −0.04 |
| Grüneisen parameter, αBV/Cv | the two theories | −28.68 × 0.0140, which is BV/Cv in 10⁶ K | −0.40 |
| Grüneisen parameter, αBV/Cv | the potential against DFT | 1.01 × (1.03/1.03 − 1) | 0.00 |
| Cp (J/(K mol of atoms)) | supercell, mesh and strain | 23.66 − 23.70 | −0.04 |
| Cp (J/(K mol of atoms)) | the expansion's bar | 2 × 28.91/72.17 × 0.54, which is Cp − Cv | 0.43 |
| Vibrational entropy (J/(K mol of atoms)) | supercell, mesh and strain | 35.26 − 35.25 | 0.01 |
| Vibrational entropy (J/(K mol of atoms)) | the potential against DFT | 1.5R × ln 1.03 | 0.37 |
| Static bulk modulus (GPa) | supercell, mesh and strain | 23.77 − 23.81 | −0.04 |
| Static bulk modulus (GPa) | the potential against DFT | 23.81 × (1/1.03 − 1) | −0.69 |
| Bulk modulus, quasi-harmonic over volume (GPa) | the fit's range | 28.81 − 27.34 | 1.47 |
| Bulk modulus, quasi-harmonic over volume (GPa) | the potential against DFT | 27.34 × (1/1.03 − 1) | −0.80 |

A value's bar is the root of the sum of the squares of its changes, and at least one in the last place that is printed.

### The polymorph's values

| At 300 K | Value | Error bar | The bar covers |
| --- | --- | --- | --- |
| Volume expansion, first order (10⁻⁶/K) | 72.2 | ±28.9 | supercell, mesh and strain; the two theories; the potential against DFT |
| Volume expansion, quasi-harmonic over volume (10⁻⁶/K) | 43.5 | ±28.9 | the two theories; the fit's range; the potential against DFT |
| Grüneisen parameter, αBV/Cv | 1.01 | ±0.40 | supercell, mesh and strain; the two theories; the potential against DFT |
| Cp (J/(K mol of atoms)) | 23.70 | ±0.43 | supercell, mesh and strain; the expansion's bar |
| Vibrational entropy (J/(K mol of atoms)) | 35.25 | ±0.37 | supercell, mesh and strain; the potential against DFT |
| Static bulk modulus (GPa) | 23.8 | ±0.7 | supercell, mesh and strain; the potential against DFT |
| Bulk modulus, quasi-harmonic over volume (GPa) | 27.3 | ±1.7 | the fit's range; the potential against DFT |
| Cp (J/(g K)) | 0.585 | ±0.011 | supercell, mesh and strain; the expansion's bar |
| Debye temperature of the hot limit, from the mean square frequency (K) | 374 | not calculated | nothing |

The linear expansion of F1 at 300 K, to first order and in 10⁻⁶/K, is:

| Run | Along a | Along b | Along c | Least principal value | Middle | Greatest |
| --- | --- | --- | --- | --- | --- | --- |
| Main | 16.1 | 14.8 | 29.0 | 11.6 | 15.9 | 44.7 |
| Repeated with other settings | 17.2 | 15.8 | 24.5 | 11.6 | 15.9 | 41.8 |

As a test, six supercells were drawn from the harmonic phonons' own distribution of displacements, with zero-point motion. This is the rms force that the harmonic constants miss in them, as a share of the whole, at the first of 100, 300 and 600 K where it passes 40%. The test's supercell is smaller than the phonons', and has harmonic constants of its own. A large share need not shift an element's mean frequency much.

| T (K) | All atoms of F1 | Li | Cl | Cr | Cu | Ga |
| --- | --- | --- | --- | --- | --- | --- |
| 100 | 28% | 31% | 28% | 20% | 56% | 18% |
| 300 | 88% | 51% | 88% | 29% | 98% | 28% |

No bar covers anharmonicity beyond the quasi-harmonic level or the functional's error. The test against DFT enters only as overall ratios of the forces in a fixed cell, and strains nothing, so the potential's error can be far over these bars, most of all in the bulk modulus. The potential has no spins, so magnetic order, its heat capacity and its coupling to the lattice are left out. In F1 88% of the rms force at 300 K isn't harmonic, so its values at that temperature and above are rough. For Cu in F1 56% of the rms force isn't harmonic at 100 K, so that element's motion is rough from there. No separate long-range electric term is added to the phonons, so the splitting of longitudinal from transverse optical modes is missing at Γ and rough near it. Values above room temperature assume that the phase survives.

The quasi-harmonic bulk modulus rises on warming here, which is suspect. The scan over volume keeps the shape of least static energy at each volume, and not that of least free energy. In another structure, where that was tested by freeing all six strains, it had left the expansion above 300 K too low. So the quasi-harmonic values are rough, most of all when hot.

## Optical properties of LiCrGaCuCl6 in polymorph F1

Values are for ordering F1-1 (P1) alone. It stands for 100% of this polymorph's weight at 300 K, which includes any orderings that have no DFT of their own.

#### Set-up

The cell has 20 atoms, and these vectors in Å, which fix the axes x, y and z and all fractional coordinates: a₁ = (6.2545, 0.0121, -0.0036); a₂ = (-2.9893, 5.4978, 0.0223); a₃ = (-2.5641, -1.4776, 13.0059). The ground state is that of r²SCAN+rVV10 in VASP, at 600 eV on a 5×4×2 mesh, with 166 valence electrons. A Hubbard U − J of 1.3 eV on the d shell of Cr is added, as calculated in VASP for this composition, chosen within the range tried to match half of HSE06's gap, and the structure is kept as it was relaxed, without a U and with the relaxation's own spins. The spins are in the lowest collinear order that was found for a cell of 20 atoms, with opposed sublattices.

```
       N       E                     dE             d eps       ncg     rms          rms(c)
DAV:   1     0.264556941195E+04    0.26456E+04   -0.77770E+04  9768   0.190E+03
DAV:   2     0.325557743413E+03   -0.23200E+04   -0.22366E+04 13706   0.819E+02
DAV:   3    -0.173134726007E+03   -0.49869E+03   -0.48183E+03 16536   0.390E+02
DAV:   4    -0.223504861896E+03   -0.50370E+02   -0.49125E+02 16416   0.119E+02
DAV:   5    -0.227708906138E+03   -0.42040E+01   -0.41121E+01 16704   0.397E+01
DAV:   6    -0.228196919580E+03   -0.48801E+00   -0.47637E+00 14352   0.978E+00    0.308E+01
DAV:   7    -0.176752658309E+03    0.51444E+02   -0.87985E+01 15408   0.783E+01    0.190E+01
DAV:   8    -0.178302630630E+03   -0.15500E+01   -0.65937E+00 17632   0.208E+01    0.144E+01
DAV:   9    -0.178612229031E+03   -0.30960E+00   -0.20767E+00 17112   0.152E+01    0.700E+00
DAV:  10    -0.178539545147E+03    0.72684E-01   -0.11368E+00 17176   0.919E+00    0.410E+00
DAV:  11    -0.178639079032E+03   -0.99534E-01   -0.29138E-01 17016   0.466E+00    0.228E+00
DAV:  12    -0.178644834549E+03   -0.57555E-02   -0.68460E-02 15914   0.179E+00    0.192E+00
DAV:  13    -0.178631061280E+03    0.13773E-01   -0.50410E-02 15744   0.183E+00    0.113E+00
DAV:  14    -0.178629121758E+03    0.19395E-02   -0.31335E-02 16792   0.112E+00    0.919E-01
DAV:  15    -0.178628241493E+03    0.88027E-03   -0.84004E-03 15808   0.599E-01    0.860E-01
DAV:  16    -0.178624660843E+03    0.35806E-02   -0.54337E-03 16328   0.113E+00    0.491E-01
DAV:  17    -0.178625584763E+03   -0.92392E-03   -0.91350E-03 14672   0.652E-01    0.281E-01
DAV:  18    -0.178625252362E+03    0.33240E-03   -0.18068E-03 15584   0.391E-01    0.151E-01
DAV:  19    -0.178625090876E+03    0.16149E-03   -0.91400E-04 16984   0.228E-01    0.157E-01
DAV:  20    -0.178625089477E+03    0.13996E-05   -0.46333E-04 13524   0.101E-01    0.150E-01
DAV:  21    -0.178625010859E+03    0.78618E-04   -0.14061E-04 14746   0.129E-01    0.967E-02
DAV:  22    -0.178624989565E+03    0.21293E-04   -0.18170E-04 15692   0.107E-01    0.524E-02
DAV:  23    -0.178625004273E+03   -0.14708E-04   -0.79617E-05 12782   0.660E-02    0.623E-02
DAV:  24    -0.178625000934E+03    0.33393E-05   -0.13106E-05  7612   0.304E-02
   1 F= -.17862500E+03 E0= -.17862500E+03  d E =-.901265E-28  mag=     0.0000
```

Its density was then held while many empty bands were found on other meshes. ε₂ is the sum of the squared dipoles of all the vertical transitions at each energy, integrated by tetrahedra, and ε₁ follows from it by the Kramers–Kronig relation. This treats electrons and holes as independent, so it has no excitons, no local fields and no transitions that need a phonon. These are the optical run's main settings.

```
ENCUT = 600
NBANDS = 219
ISMEAR = -5
SIGMA = 0.03
ISPIN = 2
LDAU = True
LDAUL = -1 -1 2 -1 -1
LDAUU = 0.0 0.0 1.3 0.0 0.0
METAGGA = R2SCAN
LUSE_VDW = True
BPARAM = 11.95
CPARAM = 0.0093
ICHARG = 11
LOPTICS = True
OMEGAMAX = 120
NEDOS = 12001
CSHIFT = 1e-06
```

#### Convergence

On the 4×4×1 mesh VASP's real part begins with the static tensor:

```
  frequency dependent      REAL DIELECTRIC FUNCTION (independent particle, no local field effects) density-density
     E(ev)        X           Y           Z          XY          YZ          ZX
    0.000000    3.799243    3.735428    3.670970   -0.053406   -0.055224   -0.025165
```

On the 5×5×2 mesh VASP's real part begins with the static tensor:

```
  frequency dependent      REAL DIELECTRIC FUNCTION (independent particle, no local field effects) density-density
     E(ev)        X           Y           Z          XY          YZ          ZX
    0.000000    3.799004    3.731737    3.688985   -0.054670   -0.057369   -0.028339
```

| Mesh | Distinct points | Bands | Complete to (eV) | Least direct gap (eV) | ε₁(0) along x | Along y | Along z | Mean |
| --- | --- | --- | --- | --- | --- | --- | --- | --- |
| 4×4×1 | 10 | 224 | 22.83 | 1.730 | 3.799 | 3.735 | 3.671 | 3.735 |
| 5×5×2 | 26 | 224 | 22.72 | 1.711 | 3.799 | 3.732 | 3.689 | 3.740 |

A run is complete up to its top band's lowest level, measured from the valence top. VASP rounds the number of bands up to suit its processors, so two meshes can have unlike numbers. The finer mesh is the one used from here on. As a check, the static limit was also summed directly from the dipoles at the mesh's points, as ε = 1 + (8π e²/V) Σ w r²/ΔE, where r² is the squared dipole as a mean over x, y and z, with e² = 14.400 eV Å, V = 447.83 Å³ and w each point's weight with its spins. That gives 3.737, against 3.740 from VASP. Up to 20 eV, where both runs are complete, this sum is 3.660 on the coarser mesh and 3.664 on the finer. The table shows how this sum and the oscillator strengths build up with the transitions' energy.

| Up to (eV) | ε₁(0) so far | Electrons' worth of strength |
| --- | --- | --- |
| 2 | 1.007 | 0.01 |
| 3 | 1.116 | 0.23 |
| 4 | 1.238 | 0.70 |
| 5 | 1.448 | 2.15 |
| 6 | 1.639 | 4.09 |
| 7 | 1.863 | 7.20 |
| 8 | 2.161 | 12.68 |
| 9 | 2.410 | 18.52 |
| 10 | 2.674 | 26.29 |
| 12 | 3.101 | 42.98 |
| 14 | 3.391 | 58.66 |
| 16 | 3.539 | 69.32 |
| 18 | 3.613 | 76.22 |
| 20 | 3.664 | 82.18 |
| 22 | 3.696 | 86.68 |
| 24 | 3.713 | 89.59 |
| 26 | 3.721 | 91.25 |
| 28 | 3.725 | 92.11 |
| 30 | 3.726 | 92.38 |
| all | 3.737 | 99.92 |

A complete set of bands would give about the cell's 166 electrons, so 66 are missing, all in transitions above 22.72 eV. One electron's strength at the energy ΔE adds (4π e² ħ²/mV)/ΔE² = 3.08 eV²/ΔE² to the static permittivity. So the permittivity here is too low, by at most 66 × 3.08/22.72² = 0.39, and by less as far as those transitions lie higher.

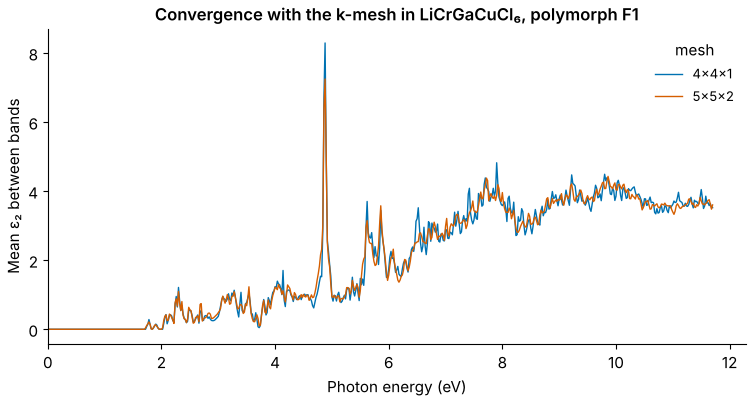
The mean ε₂ of transitions between bands on each k-mesh, as calculated, with no shift and no further smoothing.

#### The gap

The band edges were sought on the finer mesh and in a further run at the held density, at Γ and at the points where the band edges lay without a U. These are VASP's levels in eV round the gap, where the edges and the least direct gap lie.

```
 spin component 2
 k-point     2 :       0.0000    0.0000    0.0000
  band No.  band energies     occupation
     82       2.5154      1.00000
     83       2.8687      1.00000
     84       4.6016      0.00000
     85       5.2525      0.00000
 spin component 2
 k-point    26 :      -0.2000    0.4000    0.5000
  band No.  band energies     occupation
     82       2.4714      1.00000
     83       2.7662      1.00000
     84       4.5031      0.00000
     85       5.5693      0.00000
 spin component 2
 k-point     1 :      -0.2000    0.2000    0.5000
  band No.  band energies     occupation
     82       2.4995      1.00000
     83       2.8238      1.00000
     84       4.5350      0.00000
     85       5.4211      0.00000
```

So r²SCAN+rVV10+U has the valence top at Γ, spin 2 and the conduction bottom at (-0.2, 0.4, 0.5), spin 2, and its gap is 4.5031 − 2.8687 = 1.634 eV. The least direct gap is 1.711 eV, at (-0.2, 0.2, 0.5), spin 2.

A semilocal functional tends to make gaps too narrow, so the levels were calculated again in the hybrid HSE06, with no U. A gap needs fewer k-points than a spectrum does. It was run at 500 eV on a 3×3×1 mesh, with the points where the band edges lay without a U added at no weight where the mesh lacks them. r²SCAN+U was run first with the same settings and no rVV10, to give the starting orbitals and a gap to compare with.

```
 spin component 1
 k-point     1 :       0.0000    0.0000    0.0000
  band No.  band energies     occupation
     82       2.5463      1.00000
     83       2.8429      1.00000
     84       4.7090      0.00000
     85       5.2775      0.00000
 k-point     2 :       0.3333    0.0000    0.0000
  band No.  band energies     occupation
     82       2.4979      1.00000
     83       2.7349      1.00000
     84       4.6487      0.00000
     85       5.5827      0.00000
 k-point     3 :       0.0000    0.3333    0.0000
  band No.  band energies     occupation
     82       2.4693      1.00000
     83       2.7526      1.00000
     84       4.6546      0.00000
     85       5.5904      0.00000
 k-point     4 :       0.3333    0.3333    0.0000
  band No.  band energies     occupation
     82       2.4899      1.00000
     83       2.7228      1.00000
     84       4.6590      0.00000
     85       5.5188      0.00000
 k-point     5 :      -0.3333    0.3333    0.0000
  band No.  band energies     occupation
     82       2.5133      1.00000
     83       2.7415      1.00000
     84       4.6345      0.00000
     85       5.6209      0.00000
 k-point     6 :       0.0000    0.5000    0.5000
  band No.  band energies     occupation
     82       2.4672      1.00000
     83       2.7356      1.00000
     84       4.6384      0.00000
     85       5.6033      0.00000
 spin component 2
 k-point     1 :       0.0000    0.0000    0.0000
  band No.  band energies     occupation
     82       2.5425      1.00000
     83       2.8825      1.00000
     84       4.6153      0.00000
     85       5.2760      0.00000
 k-point     2 :       0.3333    0.0000    0.0000
  band No.  band energies     occupation
     82       2.5155      1.00000
     83       2.7927      1.00000
     84       4.5715      0.00000
     85       5.5819      0.00000
 k-point     3 :       0.0000    0.3333    0.0000
  band No.  band energies     occupation
     82       2.4922      1.00000
     83       2.7640      1.00000
     84       4.5517      0.00000
     85       5.5809      0.00000
 k-point     4 :       0.3333    0.3333    0.0000
  band No.  band energies     occupation
     82       2.5107      1.00000
     83       2.7629      1.00000
     84       4.5637      0.00000
     85       5.5142      0.00000
 k-point     5 :      -0.3333    0.3333    0.0000
  band No.  band energies     occupation
     82       2.5266      1.00000
     83       2.7732      1.00000
     84       4.5402      0.00000
     85       5.6137      0.00000
 k-point     6 :       0.0000    0.5000    0.5000
  band No.  band energies     occupation
     82       2.4844      1.00000
     83       2.7513      1.00000
     84       4.5232      0.00000
     85       5.6122      0.00000
```

Its gap is 4.5232 − 2.8825 = 1.641 eV, and its least direct gap among these few points 1.733 eV. The hybrid then took these settings and cycles.

```
ENCUT = 500
NBANDS = 96
ISPIN = 2
GGA = PE
LHFCALC = True
HFSCREEN = 0.20787
PRECFOCK = Fast
```

```
       N       E                     dE             d eps       ncg     rms          rms(c)
DAV:   1    -0.106609105370E+03   -0.10661E+03   -0.24309E+00  4304   0.251E+01    0.336E+00
DAV:   2    -0.106651897806E+03   -0.42792E-01   -0.66431E-01  3792   0.834E+00    0.349E+00
DAV:   3    -0.106649989117E+03    0.19087E-02   -0.99092E-02  4384   0.409E+00    0.334E+00
DAV:   4    -0.106650892527E+03   -0.90341E-03   -0.16338E-02  3840   0.116E+00    0.271E+00
DAV:   5    -0.106650380898E+03    0.51163E-03   -0.19597E-03  2272   0.473E-01    0.205E+00
DAV:   6    -0.106650081219E+03    0.29968E-03   -0.56356E-04  1728   0.375E-01    0.154E+00
DAV:   7    -0.106649959501E+03    0.12172E-03   -0.76548E-04  1712   0.365E-01
   1 F= -.10664996E+03 E0= -.10664996E+03  d E =-.962986E-19  mag=     0.0000
```

These are its levels at every point that was run.

```
 spin component 1
 k-point     1 :       0.0000    0.0000    0.0000
  band No.  band energies     occupation
     82       1.4454      1.00000
     83       1.8627      1.00000
     84       5.2999      0.00000
     85       5.5878      0.00000
 k-point     2 :       0.3333    0.0000    0.0000
  band No.  band energies     occupation
     82       1.3570      1.00000
     83       1.7281      1.00000
     84       5.2412      0.00000
     85       5.9188      0.00000
 k-point     3 :       0.0000    0.3333    0.0000
  band No.  band energies     occupation
     82       1.3272      1.00000
     83       1.7552      1.00000
     84       5.2446      0.00000
     85       5.9294      0.00000
 k-point     4 :       0.3333    0.3333    0.0000
  band No.  band energies     occupation
     82       1.3445      1.00000
     83       1.7240      1.00000
     84       5.2549      0.00000
     85       5.8537      0.00000
 k-point     5 :      -0.3333    0.3333    0.0000
  band No.  band energies     occupation
     82       1.3824      1.00000
     83       1.7451      1.00000
     84       5.2248      0.00000
     85       5.9617      0.00000
 k-point     6 :       0.0000    0.5000    0.5000
  band No.  band energies     occupation
     82       1.2998      1.00000
     83       1.7385      1.00000
     84       5.2294      0.00000
     85       5.9445      0.00000
 spin component 2
 k-point     1 :       0.0000    0.0000    0.0000
  band No.  band energies     occupation
     82       1.4452      1.00000
     83       1.9071      1.00000
     84       5.1945      0.00000
     85       5.5845      0.00000
 k-point     2 :       0.3333    0.0000    0.0000
  band No.  band energies     occupation
     82       1.3719      1.00000
     83       1.8039      1.00000
     84       5.1518      0.00000
     85       5.9185      0.00000
 k-point     3 :       0.0000    0.3333    0.0000
  band No.  band energies     occupation
     82       1.3600      1.00000
     83       1.7720      1.00000
     84       5.1325      0.00000
     85       5.9162      0.00000
 k-point     4 :       0.3333    0.3333    0.0000
  band No.  band energies     occupation
     82       1.3656      1.00000
     83       1.7745      1.00000
     84       5.1501      0.00000
     85       5.8477      0.00000
 k-point     5 :      -0.3333    0.3333    0.0000
  band No.  band energies     occupation
     82       1.3974      1.00000
     83       1.7824      1.00000
     84       5.1213      0.00000
     85       5.9508      0.00000
 k-point     6 :       0.0000    0.5000    0.5000
  band No.  band energies     occupation
     82       1.3270      1.00000
     83       1.7681      1.00000
     84       5.1002      0.00000
     85       5.9561      0.00000
```

The valence top lies at Γ in spin 2 and the conduction bottom at (0, 0.5, 0.5) in spin 2, so the gap is 5.1002 − 1.9071 = 3.193 eV. Among these points the least direct gap is 3.287 eV, at Γ. At the same settings the hybrid thus changes the gap by +1.552 eV. Those settings, with no rVV10, a lower cutoff and fewer points, take the gap from r²SCAN+rVV10+U's 1.634 to 1.641 eV, which no error bar here covers. Against the gap of the spectrum's own bands, HSE06's lies 3.1931 − 1.6344 = 1.5587 eV higher. Moving all their empty levels up by that puts their least direct gap at 1.711 + 1.559 = 3.27 eV.

HSE06's gap in this composition was used in choosing U, so the two gaps aren't independent.

These are the gaps within each spin, from the levels of those two runs.

| Spin | r²SCAN+U (eV) | HSE06 (eV) | Change |
| --- | --- | --- | --- |
| 1 | 1.792 | 3.362 | +1.570 |
| 2 | 1.641 | 3.193 | +1.552 |

For an error bar both were run again on a 2×2×1 mesh. First r²SCAN+U, then HSE06:

```
 spin component 2
 k-point     1 :       0.0000    0.0000    0.0000
  band No.  band energies     occupation
     82       2.5462      1.00000
     83       2.8844      1.00000
     84       4.6157      0.00000
     85       5.2757      0.00000
 spin component 2
 k-point     5 :       0.0000    0.5000    0.5000
  band No.  band energies     occupation
     82       2.4878      1.00000
     83       2.7524      1.00000
     84       4.5236      0.00000
     85       5.6115      0.00000
```

```
 spin component 2
 k-point     1 :       0.0000    0.0000    0.0000
  band No.  band energies     occupation
     82       1.4458      1.00000
     83       1.9085      1.00000
     84       5.1965      0.00000
     85       5.5868      0.00000
 spin component 2
 k-point     5 :       0.0000    0.5000    0.5000
  band No.  band energies     occupation
     82       1.3281      1.00000
     83       1.7695      1.00000
     84       5.1024      0.00000
     85       5.9558      0.00000
```

Here the gaps are 4.5236 − 2.8844 = 1.639 eV and 5.1024 − 1.9085 = 3.194 eV, so the hybrid's change is +1.555 eV. HSE06's gaps on the two meshes differ by |3.1931 − 3.1939| = 0.0008 eV.

Spin–orbit coupling was left out, since without a U no p, d or f shell of arsenic or a heavier element makes up 5% of either band edge.

#### Which transitions are allowed

A transition's oscillator strength along an axis is f = ΔE |r|² / (ħ²/2m), with r the dipole between its two states, read from VASP's file WAVEDER. It is added up over degenerate levels, for one spin. ħ²/2m is 3.810 eV Å². Here and below, physical constants are CODATA's. V1 is the highest filled band and C1 the lowest empty one. Here a transition counts as allowed if f reaches 0.05 along some axis, as forbidden if it stays under 0.001, and as weak in between. These are the lowest at the points of the further run, among those from at most the 11 highest filled bands to at most the 7 lowest empty ones, with r²SCAN+rVV10+U's own energies.

At (-0.2, 0.2, 0.5):

| ΔE (eV) | Spin | From | To | r² along x, y, z (Å²) | f along x | f along y | f along z | Kind |
| --- | --- | --- | --- | --- | --- | --- | --- | --- |
| 1.711 | 2 | V1 (Cr d 55%, Cu d 31% and Cl p 14%) | C1 (Cr d 84% and Cl p 10%) | 0.0317, 0.0207, 0.0054 | 0.0142 | 0.0093 | 0.0024 | weak |
| 1.853 | 1 | V1 (Cr d 49%, Cu d 36% and Cl p 13%) | C1 (Cr d 85% and Cl p 11%) | 0.0285, 0.0188, 0.0002 | 0.0138 | 0.0092 | 0.0001 | weak |
| 2.036 | 2 | V2 (Cu d 88%) | C1 (Cr d 84% and Cl p 10%) | 0.0006, 0.0151, 0.0367 | 0.0003 | 0.0081 | 0.0196 | weak |
| 2.097 | 2 | V3 (Cu d 86%) | C1 (Cr d 84% and Cl p 10%) | 0.0129, 0.0096, 0.0358 | 0.0071 | 0.0053 | 0.0197 | weak |
| 2.145 | 1 | V2 (Cu d 88%) | C1 (Cr d 85% and Cl p 11%) | 0.0129, 0.0281, 0.0084 | 0.0073 | 0.0158 | 0.0047 | weak |
| 2.192 | 2 | V4 (Cu d 89%) | C1 (Cr d 84% and Cl p 10%) | 0.0025, 0.0022, 0.0176 | 0.0014 | 0.0013 | 0.0101 | weak |
| 2.227 | 1 | V3 (Cu d 87%) | C1 (Cr d 85% and Cl p 11%) | 0.0331, 0.0003, 0.0031 | 0.0193 | 0.0001 | 0.0018 | weak |
| 2.250 | 2 | V5 (Cu d 88%) | C1 (Cr d 84% and Cl p 10%) | 0.1026, 0.0493, 0.0646 | 0.0606 | 0.0291 | 0.0381 | allowed |
| 2.292 | 1 | V4 (Cu d 88%) | C1 (Cr d 85% and Cl p 11%) | 0.0111, 0.0044, 0.0035 | 0.0067 | 0.0027 | 0.0021 | weak |
| 2.300 | 2 | V6 (Cu d 77% and Cr d 14%) | C1 (Cr d 84% and Cl p 10%) | 0.0326, 0.0084, 0.0035 | 0.0197 | 0.0050 | 0.0021 | weak |
| 2.338 | 1 | V5 (Cu d 88%) | C1 (Cr d 85% and Cl p 11%) | 0.0182, 0.0327, 0.0222 | 0.0112 | 0.0201 | 0.0136 | weak |
| 2.400 | 2 | V7 (Cu d 88%) | C1 (Cr d 84% and Cl p 10%) | 0.0174, 0.0032, 0.0013 | 0.0110 | 0.0020 | 0.0008 | weak |

At Γ:

| ΔE (eV) | Spin | From | To | r² along x, y, z (Å²) | f along x | f along y | f along z | Kind |
| --- | --- | --- | --- | --- | --- | --- | --- | --- |
| 1.733 | 2 | V1 (Cr d 52%, Cu d 32% and Cl p 14%) | C1 (Cr d 83% and Cl p 12%) | 0.0198, 0.0093, 0.0003 | 0.0090 | 0.0042 | 0.0001 | weak |
| 1.867 | 1 | V1 (Cr d 48%, Cu d 37% and Cl p 14%) | C1 (Cr d 84% and Cl p 12%) | 0.0255, 0.0018, 0.0007 | 0.0125 | 0.0009 | 0.0003 | weak |
| 2.086 | 2 | V2 (Cu d 86%) | C1 (Cr d 83% and Cl p 12%) | 0.0015, 0.0101, 0.0049 | 0.0008 | 0.0056 | 0.0027 | weak |
| 2.140 | 2 | V3 (Cu d 88%) | C1 (Cr d 83% and Cl p 12%) | 0.0177, 0.0128, 0.0381 | 0.0099 | 0.0072 | 0.0214 | weak |
| 2.177 | 1 | V2 (Cu d 88%) | C1 (Cr d 84% and Cl p 12%) | 0.0000, 0.0114, 0.0114 | 0.0000 | 0.0065 | 0.0065 | weak |
| 2.182 | 2 | V4 (Cu d 88%) | C1 (Cr d 83% and Cl p 12%) | 0.0007, 0.0020, 0.0138 | 0.0004 | 0.0011 | 0.0079 | weak |
| 2.271 | 1 | V3 (Cu d 88%) | C1 (Cr d 84% and Cl p 12%) | 0.0125, 0.0000, 0.0001 | 0.0075 | 0.0000 | 0.0001 | weak |
| 2.283 | 1 | V4 (Cu d 88%) | C1 (Cr d 84% and Cl p 12%) | 0.0310, 0.0016, 0.0002 | 0.0186 | 0.0010 | 0.0001 | weak |
| 2.307 | 2 | V5 (Cu d 86%) | C1 (Cr d 83% and Cl p 12%) | 0.0285, 0.0546, 0.0965 | 0.0172 | 0.0331 | 0.0585 | allowed |
| 2.384 | 2 | V1 (Cr d 52%, Cu d 32% and Cl p 14%) | C2 (Ga s 72% and Cl p 14%) | 0.0219, 0.0243, 0.0001 | 0.0137 | 0.0152 | 0.0000 | weak |
| 2.385 | 2 | V6 (Cu d 74% and Cr d 18%) | C1 (Cr d 83% and Cl p 12%) | 0.0391, 0.0064, 0.0000 | 0.0245 | 0.0040 | 0.0000 | weak |
| 2.399 | 1 | V5 (Cu d 87%) | C1 (Cr d 84% and Cl p 12%) | 0.0078, 0.0304, 0.0517 | 0.0049 | 0.0191 | 0.0326 | weak |

At (0, 0.5, 0.5):

| ΔE (eV) | Spin | From | To | r² along x, y, z (Å²) | f along x | f along y | f along z | Kind |
| --- | --- | --- | --- | --- | --- | --- | --- | --- |
| 1.769 | 2 | V1 (Cr d 69%, Cu d 17% and Cl p 12%) | C1 (Cr d 85% and Cl p 10%) | 0.0066, 0.0132, 0.0014 | 0.0031 | 0.0061 | 0.0007 | weak |
| 1.901 | 1 | V1 (Cr d 54%, Cu d 32% and Cl p 12%) | C1 (Cr d 86% and Cl p 10%) | 0.0017, 0.0032, 0.0003 | 0.0008 | 0.0016 | 0.0002 | weak |
| 2.051 | 2 | V2 (Cu d 88%) | C1 (Cr d 85% and Cl p 10%) | 0.0024, 0.0224, 0.0440 | 0.0013 | 0.0120 | 0.0237 | weak |
| 2.064 | 2 | V3 (Cu d 88%) | C1 (Cr d 85% and Cl p 10%) | 0.0412, 0.0158, 0.0476 | 0.0223 | 0.0086 | 0.0258 | weak |
| 2.184 | 1 | V2 (Cu d 89%) | C1 (Cr d 86% and Cl p 10%) | 0.0312, 0.0022, 0.0058 | 0.0179 | 0.0013 | 0.0033 | weak |
| 2.192 | 2 | V4 (Cu d 92%) | C1 (Cr d 85% and Cl p 10%) | 0.0087, 0.0014, 0.0019 | 0.0050 | 0.0008 | 0.0011 | weak |
| 2.248 | 1 | V3 (Cu d 81%) | C1 (Cr d 86% and Cl p 10%) | 0.0147, 0.0101, 0.0066 | 0.0086 | 0.0060 | 0.0039 | weak |
| 2.268 | 2 | V5 (Cu d 90%) | C1 (Cr d 85% and Cl p 10%) | 0.0001, 0.0150, 0.0543 | 0.0000 | 0.0089 | 0.0323 | weak |
| 2.305 | 1 | V4 (Cu d 88%) | C1 (Cr d 86% and Cl p 10%) | 0.0301, 0.0023, 0.0002 | 0.0182 | 0.0014 | 0.0001 | weak |
| 2.316 | 2 | V6 (Cu d 90%) | C1 (Cr d 85% and Cl p 10%) | 0.0096, 0.0560, 0.0003 | 0.0058 | 0.0340 | 0.0002 | weak |
| 2.364 | 2 | V7 (Cu d 84%) | C1 (Cr d 85% and Cl p 10%) | 0.0307, 0.0439, 0.0038 | 0.0190 | 0.0272 | 0.0024 | weak |
| 2.374 | 1 | V5 (Cu d 82% and Cr d 10%) | C1 (Cr d 86% and Cl p 10%) | 0.0029, 0.0079, 0.0048 | 0.0018 | 0.0049 | 0.0030 | weak |

The lowest transition, at (-0.2, 0.2, 0.5), goes from Cr d 55%, Cu d 31% and Cl p 14% to Cr d 84% and Cl p 10%. It is weak, with f = 0.014 along x. The lowest allowed one at the points listed lies 0.539 eV higher, at (-0.2, 0.2, 0.5).

#### The spectrum

These are rows of VASP's imaginary part, every 0.1 eV and then every 0.5, on the 5×5×2 mesh, from just under the gap, before any shift.

```
  frequency dependent IMAGINARY DIELECTRIC FUNCTION (independent particle, no local field effects) density-density
     E(ev)      X         Y         Z        XY        YZ        ZX
    1.500000    0.000000    0.000000    0.000000    0.000000    0.000000    0.000000
    1.600000    0.000000    0.000000    0.000000    0.000000    0.000000    0.000000
    1.700000    0.000000    0.000000    0.000000    0.000000    0.000000    0.000000
    1.800000    0.188628    0.148189    0.216782   -0.065405    0.075838   -0.155947
    1.900000    0.259456    0.123904    0.020583   -0.050312   -0.025977    0.018332
    2.000000    0.000000    0.000000    0.000000    0.000000    0.000000    0.000000
    2.100000    0.152130    0.134896    0.365068   -0.107558    0.129203   -0.207022
    2.200000    0.425169    0.190513    0.332918   -0.152348   -0.121546    0.117522
    2.300000    1.570804    0.940101    1.415763   -0.224026   -0.308711   -0.917688
    2.400000    0.310774    0.223733    0.159744   -0.161935   -0.089457    0.016404
    2.500000    0.576282    0.559018    0.491922   -0.203475   -0.198808   -0.095647
    2.600000    0.400511    0.358543    0.440637   -0.088306   -0.271190    0.014520
    2.700000    0.598969    0.220108    0.260985   -0.002435   -0.076012   -0.052765
    2.800000    0.253110    0.274819    0.644933   -0.043521    0.130758   -0.000977
    2.900000    0.319290    0.337394    0.287554   -0.065064   -0.018536    0.037082
    3.000000    0.462647    0.438494    0.549522    0.023286   -0.049104   -0.003478
    3.100000    0.758485    0.764200    1.080485    0.059470   -0.165315   -0.034008
    3.200000    0.682133    0.507596    0.971470   -0.019158    0.067561    0.000134
    3.300000    0.698336    0.982985    1.154291    0.264527   -0.181913   -0.207428
    3.400000    0.510102    0.334755    1.302828    0.113094    0.242367    0.156149
    3.500000    0.505442    0.405288    1.020538    0.173951    0.403219    0.340310
    3.600000    0.224654    0.187812    0.496961    0.051311    0.109964    0.025191
    3.700000    0.405464    0.268290    0.314809   -0.149572    0.096702   -0.021972
    3.800000    0.798672    0.900678    1.044393   -0.065510    0.180406   -0.036796
    3.900000    0.660243    0.460666    0.801891   -0.148557    0.056617   -0.263241
    4.000000    1.466176    1.122605    1.086853    0.127762   -0.127421   -0.213857
    4.100000    1.541715    1.037128    1.071827    0.141881   -0.282457   -0.353479
    4.200000    1.109732    1.223683    0.750505   -0.071825   -0.050678    0.112392
    4.300000    0.937295    1.137141    0.902717   -0.047926   -0.037866   -0.088706
    4.400000    0.961576    0.946715    0.584909    0.243560    0.012298   -0.078771
    4.500000    1.286010    0.986895    0.893300    0.224984    0.017250    0.179609
    4.600000    0.668021    0.619018    1.179045    0.137156    0.045044    0.034654
    4.700000    0.685530    0.770516    1.743820    0.024227    0.065852    0.149190
    4.800000    1.074182    0.985335    4.345275   -0.252677   -0.028379    0.361796
    4.900000    1.189576    0.931331   13.126891   -0.098727    0.065182    1.045257
    5.000000    1.106045    0.948232    0.647624    0.011176    0.080384   -0.067844
    5.100000    1.222112    0.966648    0.798514    0.023311    0.101022   -0.133237
    5.200000    0.920524    1.030353    0.646419    0.071379   -0.114246   -0.053969
    5.300000    1.393660    1.364578    0.829086   -0.218457   -0.275245    0.052598
    5.400000    1.392743    1.379633    0.788283   -0.257827   -0.320871   -0.176371
    5.500000    1.446763    1.137636    0.778320   -0.342249   -0.214966   -0.037507
    5.600000    5.411287    2.430792    1.100021   -0.654081   -0.030067   -0.223315
    5.700000    3.906291    2.793317    0.899669   -0.115512   -0.243931   -0.126759
    5.800000    2.235307    3.159772    0.940792    0.180916    0.087126    0.013429
    5.900000    2.366833    4.031834    1.107253    0.056281   -0.008125    0.220223
    6.000000    1.696389    1.836198    1.142797    0.022193   -0.044441    0.122071
    6.100000    1.836333    2.570449    1.392495    0.367430    0.194161    0.157705
    6.200000    1.605307    1.628982    1.064194   -0.043159    0.079395    0.011322
    6.300000    2.070919    2.128255    1.829638    0.026469    0.293555    0.250678
    6.400000    2.135644    2.619748    1.962346    0.153487   -0.381680    0.117830
    6.500000    2.708220    3.086626    1.980688    0.173694   -0.005142   -0.028269
    6.600000    2.474270    2.900370    2.245848    0.007669    0.130565   -0.184576
    6.700000    3.150626    3.055272    2.504532   -0.044198   -0.287861   -0.398932
    6.800000    3.176958    3.272273    2.827774   -0.239202   -0.295569   -0.204222
    6.900000    2.811157    2.890792    2.344679   -0.191181   -0.239675   -0.290709
    7.000000    3.229605    3.287816    2.368443   -0.268900   -0.417228    0.067603
    7.100000    3.451335    3.231842    2.521842   -0.338620   -0.205012   -0.137449
    7.200000    3.759861    3.576271    2.578284   -0.492328   -0.297121   -0.244431
    7.300000    3.355941    3.654346    2.454836   -0.228151   -0.168329   -0.220998
    7.400000    3.337144    3.731565    2.613390   -0.163907   -0.186347   -0.166192
    7.500000    3.765891    3.619337    2.804321   -0.523572   -0.340377   -0.048074
    7.600000    4.316955    4.170890    2.768335   -0.121784   -0.204725   -0.010647
    7.700000    4.928128    4.561367    3.055882   -0.046502   -0.019705   -0.104934
    7.800000    4.379046    4.687322    2.720135   -0.078252   -0.106187   -0.061983
    7.900000    4.356224    4.459749    2.832950    0.300208    0.052892   -0.134631
    8.000000    5.108936    4.261925    2.835979    0.396596    0.037659    0.012712
    8.100000    3.999194    3.371505    2.698315    0.095281    0.088928    0.023690
    8.200000    3.800489    3.581588    3.176752    0.213093   -0.015266   -0.004916
    8.300000    2.984744    2.876638    2.782501    0.115292    0.124206    0.032067
    8.400000    2.939423    3.085130    2.814141    0.186610    0.103873    0.054067
    8.500000    3.036881    3.244380    2.757099    0.057637   -0.034060    0.097103
    8.600000    3.307808    3.177637    2.969666   -0.057938   -0.047149    0.275235
    8.700000    3.423993    3.224550    3.357770    0.016882    0.154527    0.144211
    8.800000    4.043064    3.811118    3.694387    0.125973   -0.063974    0.066855
    8.900000    3.683471    3.472480    3.714240    0.163875   -0.118849   -0.040580
    9.000000    3.964129    3.955534    3.409223    0.228432   -0.010167    0.087472
    9.100000    3.728867    3.921890    3.554753    0.089830   -0.095173    0.007706
    9.200000    3.969239    4.215227    4.273428   -0.206685    0.047301    0.035028
    9.300000    3.921015    3.963329    3.663115   -0.096919   -0.064562   -0.089044
    9.400000    4.185200    4.232850    3.455176    0.043442   -0.092736   -0.105887
    9.500000    3.998183    4.179950    3.463350    0.143760   -0.125311    0.077897
    9.600000    3.857826    4.005033    3.208573    0.051915   -0.075943    0.024985
    9.700000    4.210478    4.430192    3.239804    0.007177   -0.024467    0.029677
    9.800000    4.406859    4.509038    3.242372    0.123959   -0.048951   -0.007545
    9.900000    4.410947    4.469155    3.486599    0.018792    0.004668    0.138515
   10.000000    4.289716    4.364632    3.448275    0.009343   -0.032939    0.094702
   10.100000    4.367563    4.237433    3.523289   -0.061241    0.094798    0.057653
   10.200000    4.214584    4.231394    3.689079    0.006878    0.052623    0.053469
   10.300000    3.974140    3.904820    3.584222   -0.066479   -0.064009    0.118685
   10.400000    3.959328    3.726822    3.545312   -0.083833   -0.049246    0.030073
   10.500000    3.777395    3.654902    3.410647    0.002659    0.026760    0.086234
   10.600000    3.497255    3.469748    3.443324    0.017841    0.011735   -0.032458
   10.700000    3.781199    3.436764    3.627094   -0.037141   -0.202141   -0.075817
   10.800000    3.683986    3.511213    3.715892   -0.054313   -0.212313   -0.108645
   10.900000    3.489816    3.553735    3.723541   -0.022753   -0.267482    0.022992
   11.000000    3.384270    3.243012    3.511231   -0.005389   -0.144675    0.011695
   11.100000    3.631482    3.442305    3.665754   -0.064111   -0.266744    0.072259
   11.200000    3.481376    3.658597    3.609653    0.003986   -0.168595    0.098057
   11.300000    3.656105    3.913371    3.769583    0.119188   -0.092414    0.022461
   11.400000    3.392721    3.491255    3.657012   -0.061097   -0.115175    0.050075
   11.500000    3.802130    3.545496    3.769753   -0.103452   -0.099170    0.016775
   11.600000    3.688835    3.515040    3.767784   -0.194785   -0.109029   -0.043953
   11.700000    3.685001    3.567879    3.543220   -0.110964   -0.159460   -0.005014
   12.000000    3.604483    3.487684    3.319149   -0.009614   -0.165524   -0.228537
   12.500000    3.281869    3.291607    3.189596   -0.024717   -0.013177   -0.081944
   13.000000    2.885427    2.946759    3.104180   -0.040768    0.130835    0.009696
   13.500000    2.537412    2.516028    2.559563   -0.061633    0.062246   -0.014922
   14.000000    2.349263    2.236422    2.479395   -0.027340    0.032877    0.071237
   14.500000    2.099946    2.018480    2.202037   -0.006732    0.062778   -0.050258
   15.000000    1.800893    1.666485    1.929366    0.020517    0.001382   -0.040771
   15.500000    1.321243    1.277760    1.407068   -0.039444   -0.001512   -0.029168
   16.000000    1.147388    1.136330    1.460017   -0.045670   -0.023189   -0.021431
   16.500000    1.047177    1.060520    1.263618    0.010624   -0.051198   -0.013909
   17.000000    0.887047    0.850422    1.106826   -0.011021   -0.008743   -0.000872
   17.500000    0.836934    0.848175    0.937545    0.000792    0.015017    0.045618
   18.000000    0.790270    0.790464    0.915664    0.040650    0.039252    0.024410
   18.500000    0.718657    0.749543    0.918551    0.028140    0.037308    0.031559
   19.000000    0.768932    0.781770    0.916282    0.034098    0.055115    0.036318
   19.500000    0.661072    0.663540    0.718519    0.018529    0.017192    0.022462
   20.000000    0.621748    0.617701    0.650038    0.022135    0.036873    0.012457
   20.500000    0.559783    0.570906    0.607673    0.032901    0.043523    0.021479
   21.000000    0.495482    0.516024    0.533074    0.016118    0.021497    0.005657
   21.500000    0.467027    0.477841    0.440816    0.017697    0.014495   -0.006906
   22.000000    0.411981    0.412856    0.404195    0.004287    0.017584   -0.009113
   22.500000    0.350219    0.365872    0.367609   -0.000095    0.010581   -0.001704
```

Every transition under 30 eV was moved up by the 1.559 eV that brings the gap to HSE06's, with its dipole kept, and ε₁ was found again. That takes the mean static permittivity from 3.74 to 3.28, with principal values from 3.19 to 3.35.

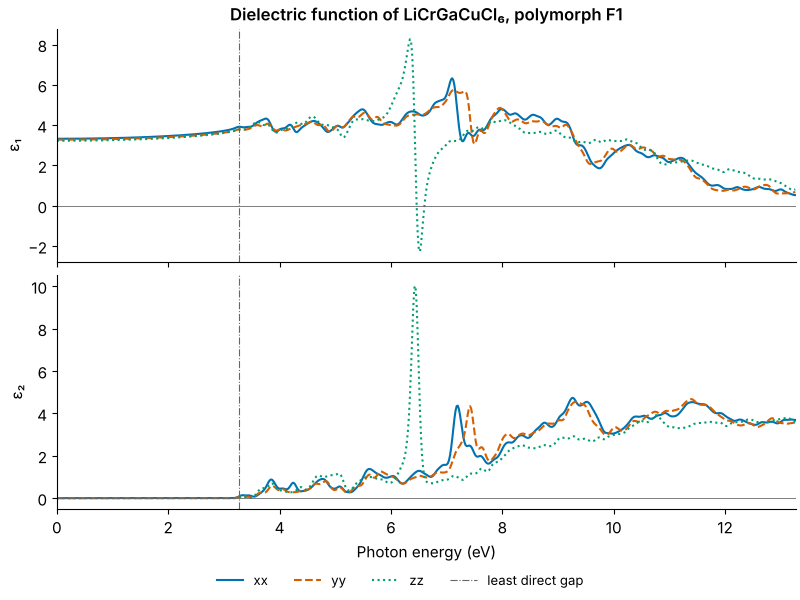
The real (top) and imaginary (bottom) diagonal parts of the dielectric tensor from independent transitions in r²SCAN+rVV10+U, moved up by 1.56 eV to HSE06's gap, smoothed by 0.05 eV.

The table gives the tensor that results, in the axes above, each value as a mean over 0.02 eV. The complex index is n + ik = √ε, the absorption coefficient is α = 4πk/λ, and the reflectance face on is |(√ε − 1)/(√ε + 1)|². In the table n, k and α are those of the mean of the tensor's diagonal, and R is the mean over its three principal polarisations.

| Energy (eV) | ε₁ xx | ε₁ yy | ε₁ zz | ε₁ xy | ε₁ xz | ε₁ yz | ε₂ xx | ε₂ yy | ε₂ zz | ε₂ xy | ε₂ xz | ε₂ yz | n | k | α (1/µm) | R (%) |
| --- | --- | --- | --- | --- | --- | --- | --- | --- | --- | --- | --- | --- | --- | --- | --- | --- |
| 0.0 | 3.33 | 3.28 | 3.23 | -0.04 | -0.02 | -0.04 | 0.00 | 0.00 | 0.00 | 0.00 | 0.00 | 0.00 | 1.810 | 0.000 | 0.00 | 8.3 |
| 0.5 | 3.33 | 3.29 | 3.23 | -0.04 | -0.02 | -0.04 | 0.00 | 0.00 | 0.00 | 0.00 | 0.00 | 0.00 | 1.812 | 0.000 | 0.00 | 8.3 |
| 1.0 | 3.36 | 3.31 | 3.26 | -0.04 | -0.02 | -0.04 | 0.00 | 0.00 | 0.00 | 0.00 | 0.00 | 0.00 | 1.819 | 0.000 | 0.00 | 8.4 |
| 1.5 | 3.40 | 3.35 | 3.30 | -0.04 | -0.02 | -0.05 | 0.00 | 0.00 | 0.00 | 0.00 | 0.00 | 0.00 | 1.830 | 0.000 | 0.00 | 8.6 |
| 2.0 | 3.46 | 3.40 | 3.36 | -0.05 | -0.02 | -0.05 | 0.00 | 0.00 | 0.00 | 0.00 | 0.00 | 0.00 | 1.846 | 0.000 | 0.00 | 8.8 |
| 2.3 | 3.51 | 3.45 | 3.41 | -0.05 | -0.03 | -0.05 | 0.00 | 0.00 | 0.00 | 0.00 | 0.00 | 0.00 | 1.860 | 0.000 | 0.00 | 9.0 |
| 2.4 | 3.53 | 3.47 | 3.43 | -0.05 | -0.03 | -0.05 | 0.00 | 0.00 | 0.00 | 0.00 | 0.00 | 0.00 | 1.865 | 0.000 | 0.00 | 9.1 |
| 2.5 | 3.56 | 3.49 | 3.46 | -0.05 | -0.03 | -0.05 | 0.00 | 0.00 | 0.00 | 0.00 | 0.00 | 0.00 | 1.871 | 0.000 | 0.00 | 9.2 |
| 2.6 | 3.58 | 3.51 | 3.48 | -0.06 | -0.03 | -0.06 | 0.00 | 0.00 | 0.00 | 0.00 | 0.00 | 0.00 | 1.877 | 0.000 | 0.00 | 9.3 |
| 2.7 | 3.61 | 3.54 | 3.51 | -0.06 | -0.03 | -0.06 | 0.00 | 0.00 | 0.00 | 0.00 | 0.00 | 0.00 | 1.884 | 0.000 | 0.00 | 9.4 |
| 2.8 | 3.64 | 3.56 | 3.54 | -0.06 | -0.04 | -0.06 | 0.00 | 0.00 | 0.00 | 0.00 | 0.00 | 0.00 | 1.892 | 0.000 | 0.00 | 9.5 |
| 2.9 | 3.67 | 3.59 | 3.57 | -0.07 | -0.04 | -0.06 | 0.00 | 0.00 | 0.00 | 0.00 | 0.00 | 0.00 | 1.901 | 0.000 | 0.00 | 9.6 |
| 3.0 | 3.72 | 3.63 | 3.61 | -0.07 | -0.05 | -0.06 | 0.00 | 0.00 | 0.00 | 0.00 | 0.00 | 0.00 | 1.911 | 0.000 | 0.00 | 9.8 |
| 3.1 | 3.77 | 3.67 | 3.66 | -0.08 | -0.06 | -0.07 | 0.00 | 0.00 | 0.00 | 0.00 | 0.00 | 0.00 | 1.923 | 0.000 | 0.00 | 10.0 |
| 3.2 | 3.84 | 3.73 | 3.72 | -0.10 | -0.07 | -0.07 | 0.00 | 0.00 | 0.00 | 0.00 | 0.00 | 0.00 | 1.940 | 0.000 | 0.00 | 10.2 |
| 3.3 | 3.99 | 3.85 | 3.84 | -0.14 | -0.13 | -0.07 | 0.19 | 0.10 | 0.04 | -0.09 | -0.06 | 0.04 | 1.973 | 0.028 | 0.93 | 10.7 |
| 3.4 | 3.95 | 3.80 | 3.79 | -0.10 | -0.02 | -0.12 | 0.01 | 0.00 | 0.00 | 0.00 | 0.00 | 0.00 | 1.961 | 0.001 | 0.04 | 10.5 |
| 3.5 | 3.84 | 3.82 | 3.95 | -0.07 | -0.11 | -0.12 | 0.06 | 0.03 | 0.01 | -0.02 | 0.01 | -0.01 | 1.967 | 0.009 | 0.33 | 10.6 |
| 3.6 | 4.20 | 4.17 | 4.36 | -0.22 | -0.19 | -0.19 | 0.16 | 0.23 | 0.39 | 0.07 | -0.13 | -0.24 | 2.061 | 0.062 | 2.27 | 12.1 |
| 3.7 | 4.33 | 3.99 | 3.99 | -0.11 | 0.05 | -0.27 | 0.42 | 0.31 | 0.59 | -0.23 | -0.10 | -0.06 | 2.029 | 0.108 | 4.05 | 11.6 |
| 3.8 | 4.56 | 4.33 | 4.29 | -0.01 | -0.35 | -0.34 | 1.25 | 0.44 | 0.63 | -0.30 | -0.64 | 0.09 | 2.105 | 0.183 | 7.06 | 13.1 |
| 3.9 | 3.58 | 3.75 | 3.74 | -0.09 | 0.32 | -0.09 | 0.59 | 0.56 | 0.53 | -0.14 | -0.21 | -0.22 | 1.926 | 0.145 | 5.72 | 10.3 |
| 4.0 | 3.82 | 3.85 | 3.85 | 0.05 | 0.13 | -0.03 | 0.25 | 0.17 | 0.18 | -0.11 | 0.00 | -0.05 | 1.960 | 0.051 | 2.08 | 10.6 |
| 4.1 | 3.73 | 3.47 | 3.65 | 0.17 | 0.14 | 0.14 | 0.44 | 0.35 | 0.24 | -0.06 | -0.09 | -0.14 | 1.903 | 0.091 | 3.78 | 9.8 |
| 4.2 | 4.09 | 3.79 | 3.90 | 0.06 | 0.05 | 0.13 | 0.50 | 0.33 | 0.29 | -0.24 | 0.24 | -0.17 | 1.984 | 0.094 | 4.01 | 11.0 |
| 4.3 | 3.52 | 3.99 | 4.16 | -0.01 | 0.08 | 0.17 | 0.31 | 0.32 | 0.27 | -0.09 | -0.04 | -0.03 | 1.974 | 0.076 | 3.31 | 10.8 |
| 4.4 | 3.93 | 4.03 | 3.91 | 0.04 | 0.09 | -0.11 | 0.34 | 0.38 | 0.68 | -0.03 | 0.09 | 0.18 | 1.993 | 0.118 | 5.24 | 11.2 |
| 4.5 | 4.07 | 4.09 | 4.29 | 0.13 | 0.02 | -0.03 | 0.37 | 0.38 | 0.36 | -0.04 | 0.02 | -0.03 | 2.039 | 0.091 | 4.14 | 11.8 |
| 4.6 | 4.25 | 4.33 | 4.59 | 0.11 | 0.01 | -0.11 | 0.54 | 0.58 | 0.73 | 0.06 | -0.02 | -0.10 | 2.101 | 0.147 | 6.84 | 12.8 |
| 4.7 | 4.17 | 4.03 | 4.26 | -0.01 | -0.03 | 0.22 | 0.91 | 0.56 | 1.14 | -0.09 | 0.09 | 0.12 | 2.049 | 0.212 | 10.12 | 12.3 |
| 4.8 | 3.84 | 4.13 | 4.20 | 0.17 | -0.09 | -0.04 | 1.16 | 0.81 | 0.88 | 0.22 | 0.23 | -0.07 | 2.028 | 0.234 | 11.40 | 12.1 |
| 4.9 | 3.66 | 3.51 | 3.97 | -0.10 | 0.27 | 0.34 | 0.40 | 0.52 | 0.85 | 0.07 | -0.03 | -0.10 | 1.933 | 0.152 | 7.55 | 10.4 |
| 5.0 | 3.87 | 3.92 | 3.73 | -0.04 | 0.18 | 0.21 | 0.29 | 0.28 | 0.81 | 0.08 | 0.18 | 0.21 | 1.963 | 0.117 | 5.94 | 10.8 |
| 5.1 | 3.77 | 3.90 | 3.40 | -0.19 | -0.21 | -0.26 | 0.90 | 0.86 | 1.84 | 0.12 | 0.31 | 0.45 | 1.946 | 0.308 | 15.92 | 11.8 |
| 5.2 | 4.13 | 4.14 | 3.61 | -0.25 | -0.16 | -0.17 | 0.20 | 0.16 | 0.31 | -0.03 | -0.02 | 0.08 | 1.991 | 0.056 | 2.97 | 11.0 |
| 5.3 | 4.39 | 4.58 | 4.33 | -0.11 | -0.15 | -0.23 | 0.07 | 0.15 | 0.17 | -0.02 | -0.04 | 0.00 | 2.106 | 0.031 | 1.65 | 12.7 |
| 5.4 | 4.67 | 4.32 | 4.39 | -0.13 | -0.29 | -0.08 | 0.39 | 0.51 | 0.52 | -0.17 | -0.04 | -0.11 | 2.115 | 0.112 | 6.14 | 12.9 |
| 5.5 | 4.93 | 4.73 | 4.45 | 0.10 | -0.05 | -0.26 | 1.06 | 0.63 | 0.80 | -0.10 | -0.22 | 0.10 | 2.177 | 0.190 | 10.61 | 14.0 |
| 5.6 | 4.33 | 4.60 | 4.22 | -0.11 | 0.07 | -0.31 | 1.46 | 1.08 | 0.92 | 0.07 | -0.20 | -0.26 | 2.111 | 0.274 | 15.55 | 13.5 |
| 5.7 | 3.97 | 4.24 | 4.18 | -0.13 | 0.21 | 0.04 | 1.40 | 0.75 | 1.16 | -0.09 | -0.46 | -0.09 | 2.050 | 0.269 | 15.54 | 12.7 |
| 5.8 | 3.96 | 4.22 | 4.35 | 0.12 | 0.19 | -0.01 | 1.19 | 1.50 | 0.99 | -0.09 | 0.10 | -0.15 | 2.065 | 0.297 | 17.45 | 12.9 |
| 5.9 | 4.14 | 4.16 | 4.47 | 0.12 | 0.14 | 0.03 | 1.01 | 1.31 | 0.85 | -0.14 | -0.03 | 0.08 | 2.079 | 0.255 | 15.23 | 12.9 |
| 6.0 | 4.24 | 4.07 | 4.96 | 0.03 | 0.27 | -0.06 | 0.98 | 1.10 | 0.72 | 0.19 | -0.01 | 0.01 | 2.115 | 0.221 | 13.41 | 13.3 |
| 6.1 | 3.90 | 4.00 | 5.66 | -0.17 | 0.18 | -0.02 | 0.91 | 0.96 | 0.95 | 0.10 | 0.23 | -0.07 | 2.137 | 0.219 | 13.57 | 13.5 |
| 6.2 | 4.29 | 4.18 | 6.03 | -0.30 | 0.16 | 0.00 | 0.68 | 0.65 | 1.64 | 0.12 | 0.01 | 0.14 | 2.210 | 0.224 | 14.08 | 14.5 |
| 6.3 | 4.64 | 4.51 | 7.67 | -0.34 | 0.36 | -0.15 | 0.89 | 0.78 | 2.65 | -0.10 | 0.10 | 0.05 | 2.387 | 0.301 | 19.22 | 17.0 |
| 6.4 | 4.69 | 4.48 | 12.41 | -0.10 | 0.52 | 0.02 | 1.01 | 0.88 | 7.78 | -0.15 | 0.52 | 0.07 | 2.746 | 0.587 | 38.07 | 21.2 |
| 6.5 | 4.65 | 4.63 | -3.90 | -0.09 | -0.71 | -0.25 | 1.33 | 1.09 | 3.65 | -0.09 | 0.35 | 0.05 | 1.500 | 0.674 | 44.44 | 28.9 |
| 6.6 | 4.49 | 4.54 | 0.45 | -0.10 | -0.29 | -0.23 | 1.15 | 1.01 | 0.78 | 0.00 | -0.11 | -0.05 | 1.799 | 0.272 | 18.20 | 11.7 |
| 6.7 | 4.58 | 4.75 | 1.75 | -0.19 | -0.15 | -0.36 | 0.86 | 0.90 | 0.63 | -0.03 | -0.05 | -0.11 | 1.934 | 0.207 | 14.03 | 10.3 |
| 6.8 | 5.34 | 4.93 | 2.51 | -0.39 | -0.04 | -0.29 | 1.19 | 1.17 | 0.69 | 0.03 | 0.15 | -0.18 | 2.078 | 0.245 | 16.88 | 12.5 |
| 6.9 | 5.59 | 4.91 | 2.87 | -0.31 | -0.32 | -0.16 | 1.35 | 1.19 | 0.84 | -0.36 | 0.04 | -0.38 | 2.127 | 0.265 | 18.52 | 13.3 |
| 7.0 | 5.32 | 5.19 | 3.03 | -0.17 | -0.05 | 0.00 | 1.59 | 1.45 | 0.85 | -0.62 | 0.02 | -0.34 | 2.146 | 0.302 | 21.41 | 13.9 |
| 7.1 | 6.85 | 5.79 | 3.22 | -0.05 | -0.18 | 0.22 | 2.56 | 1.86 | 1.25 | -0.76 | -0.06 | -0.31 | 2.335 | 0.405 | 29.17 | 16.9 |
| 7.2 | 3.81 | 5.34 | 3.21 | 0.48 | -0.01 | -0.08 | 4.84 | 2.29 | 0.95 | -0.56 | -0.23 | -0.12 | 2.126 | 0.633 | 46.17 | 17.0 |
| 7.3 | 2.81 | 5.44 | 3.54 | 0.47 | 0.16 | 0.15 | 2.41 | 2.76 | 0.70 | -0.08 | -0.06 | -0.10 | 2.039 | 0.480 | 35.50 | 14.1 |
| 7.4 | 3.95 | 6.11 | 3.73 | 0.21 | 0.22 | -0.12 | 2.71 | 5.21 | 1.31 | 0.08 | 0.20 | -0.02 | 2.251 | 0.684 | 51.28 | 17.9 |
| 7.5 | 3.26 | 2.37 | 3.71 | 0.14 | -0.02 | 0.02 | 2.06 | 2.73 | 1.17 | -0.03 | 0.16 | -0.16 | 1.845 | 0.538 | 40.90 | 12.7 |
| 7.6 | 3.89 | 4.15 | 4.00 | 0.28 | -0.09 | 0.16 | 2.31 | 2.52 | 1.39 | 0.17 | 0.08 | 0.04 | 2.066 | 0.502 | 38.64 | 14.4 |
| 7.7 | 3.77 | 3.39 | 3.68 | -0.16 | -0.10 | -0.07 | 1.67 | 1.88 | 1.21 | -0.02 | 0.10 | 0.02 | 1.944 | 0.408 | 31.84 | 12.1 |
| 7.8 | 4.39 | 4.39 | 4.43 | 0.12 | 0.05 | 0.12 | 1.55 | 1.68 | 1.52 | 0.07 | 0.09 | 0.15 | 2.131 | 0.371 | 29.34 | 14.3 |
| 7.9 | 4.48 | 4.72 | 4.07 | 0.04 | -0.24 | -0.39 | 1.69 | 1.94 | 1.47 | -0.01 | 0.18 | -0.15 | 2.140 | 0.397 | 31.80 | 14.5 |
| 8.0 | 4.90 | 4.82 | 4.22 | 0.01 | -0.31 | 0.10 | 2.32 | 2.88 | 1.82 | 0.30 | 0.08 | -0.05 | 2.219 | 0.527 | 42.76 | 16.6 |
| 8.1 | 4.62 | 4.45 | 4.28 | -0.31 | -0.33 | -0.02 | 2.79 | 3.15 | 2.37 | 0.07 | -0.10 | 0.11 | 2.201 | 0.629 | 51.66 | 17.3 |
| 8.2 | 4.57 | 4.11 | 4.07 | -0.27 | -0.23 | -0.36 | 2.52 | 2.64 | 2.32 | 0.00 | -0.18 | 0.17 | 2.142 | 0.582 | 48.37 | 16.1 |
| 8.3 | 4.35 | 4.20 | 3.76 | -0.18 | -0.08 | -0.13 | 2.75 | 2.84 | 2.22 | -0.21 | -0.22 | -0.06 | 2.117 | 0.615 | 51.72 | 16.1 |
| 8.4 | 4.02 | 4.03 | 3.41 | -0.03 | -0.05 | -0.21 | 2.87 | 3.00 | 2.40 | -0.28 | -0.23 | -0.15 | 2.065 | 0.667 | 56.76 | 16.0 |
| 8.5 | 4.38 | 4.22 | 3.55 | -0.06 | 0.19 | -0.10 | 2.85 | 2.98 | 2.51 | -0.18 | -0.17 | -0.35 | 2.117 | 0.656 | 56.53 | 16.5 |
| 8.6 | 4.20 | 3.94 | 3.51 | -0.07 | -0.03 | 0.09 | 3.11 | 3.01 | 2.22 | -0.15 | -0.10 | -0.13 | 2.080 | 0.667 | 58.17 | 16.2 |
| 8.7 | 4.37 | 4.22 | 3.72 | -0.06 | -0.05 | 0.02 | 3.38 | 3.23 | 2.36 | -0.30 | -0.02 | -0.07 | 2.142 | 0.698 | 61.58 | 17.2 |
| 8.8 | 3.79 | 3.95 | 3.52 | 0.16 | -0.01 | 0.07 | 3.45 | 3.44 | 2.36 | -0.36 | -0.17 | -0.16 | 2.075 | 0.743 | 66.29 | 17.1 |
| 8.9 | 4.10 | 3.67 | 3.58 | 0.11 | 0.12 | 0.06 | 3.36 | 3.56 | 2.47 | -0.28 | -0.10 | -0.25 | 2.085 | 0.751 | 67.73 | 17.3 |
| 9.0 | 4.48 | 3.93 | 3.72 | 0.12 | 0.15 | 0.10 | 3.80 | 3.70 | 2.81 | -0.10 | -0.15 | -0.24 | 2.162 | 0.795 | 72.48 | 18.6 |
| 9.1 | 4.16 | 3.91 | 3.44 | 0.43 | 0.08 | 0.21 | 3.93 | 3.39 | 2.82 | -0.22 | -0.07 | -0.16 | 2.115 | 0.799 | 73.71 | 18.2 |
| 9.2 | 3.97 | 3.61 | 3.40 | 0.34 | -0.06 | 0.23 | 4.37 | 4.29 | 2.67 | -0.14 | -0.02 | -0.22 | 2.112 | 0.894 | 83.40 | 19.4 |
| 9.3 | 2.72 | 3.05 | 3.08 | 0.21 | 0.08 | 0.11 | 4.98 | 4.73 | 3.09 | -0.15 | -0.20 | -0.07 | 2.017 | 1.058 | 99.71 | 21.1 |
| 9.4 | 3.01 | 2.74 | 3.29 | 0.41 | 0.09 | 0.25 | 4.30 | 4.48 | 2.59 | -0.07 | -0.22 | -0.10 | 1.982 | 0.957 | 91.13 | 19.4 |
| 9.5 | 2.58 | 2.08 | 3.08 | 0.22 | 0.29 | 0.18 | 4.75 | 4.56 | 2.88 | 0.31 | -0.05 | 0.11 | 1.922 | 1.057 | 101.74 | 20.5 |
| 9.6 | 1.95 | 2.03 | 3.12 | -0.02 | 0.20 | 0.11 | 4.18 | 3.66 | 2.60 | 0.01 | 0.08 | 0.08 | 1.813 | 0.960 | 93.41 | 18.3 |
| 9.7 | 1.72 | 2.07 | 3.35 | 0.13 | 0.06 | 0.11 | 3.96 | 3.46 | 2.83 | 0.22 | 0.05 | 0.14 | 1.809 | 0.945 | 92.86 | 18.1 |
| 9.8 | 1.78 | 2.15 | 3.03 | 0.06 | 0.14 | 0.13 | 3.11 | 3.01 | 2.62 | 0.11 | 0.01 | 0.05 | 1.739 | 0.838 | 83.21 | 15.6 |
| 9.9 | 2.43 | 2.79 | 3.33 | 0.08 | 0.10 | 0.06 | 3.15 | 2.98 | 3.03 | 0.21 | 0.11 | 0.14 | 1.874 | 0.815 | 81.80 | 16.1 |
| 10.0 | 2.73 | 2.98 | 3.41 | -0.01 | 0.07 | -0.08 | 3.00 | 3.47 | 3.01 | 0.10 | -0.04 | 0.07 | 1.927 | 0.820 | 83.10 | 16.6 |
| 10.1 | 2.87 | 2.70 | 3.36 | -0.06 | 0.16 | -0.05 | 3.14 | 3.15 | 2.98 | -0.04 | 0.15 | -0.01 | 1.905 | 0.811 | 83.00 | 16.3 |
| 10.2 | 3.05 | 2.97 | 3.45 | 0.03 | -0.09 | 0.06 | 3.23 | 3.07 | 2.88 | -0.06 | 0.11 | -0.05 | 1.943 | 0.787 | 81.35 | 16.3 |
| 10.3 | 3.12 | 3.13 | 3.24 | 0.12 | -0.08 | -0.14 | 3.60 | 3.52 | 3.19 | 0.10 | 0.07 | 0.14 | 1.979 | 0.868 | 90.62 | 17.8 |
| 10.4 | 2.75 | 2.79 | 3.16 | 0.11 | -0.18 | -0.12 | 3.82 | 3.57 | 3.17 | 0.13 | -0.02 | -0.06 | 1.931 | 0.912 | 96.14 | 18.1 |
| 10.5 | 2.72 | 2.92 | 2.69 | -0.01 | 0.04 | 0.04 | 3.85 | 3.60 | 3.77 | 0.26 | -0.04 | -0.03 | 1.928 | 0.970 | 103.18 | 18.9 |
| 10.6 | 2.32 | 2.78 | 2.74 | -0.18 | -0.08 | -0.09 | 3.94 | 3.98 | 3.82 | 0.16 | 0.06 | 0.04 | 1.913 | 1.022 | 109.85 | 19.8 |
| 10.7 | 2.45 | 2.66 | 2.68 | -0.30 | -0.05 | 0.00 | 3.66 | 4.10 | 3.81 | -0.17 | -0.02 | -0.06 | 1.903 | 1.013 | 109.85 | 19.5 |
| 10.8 | 2.27 | 2.20 | 2.03 | 0.05 | -0.13 | -0.08 | 3.97 | 4.04 | 3.96 | -0.21 | -0.03 | -0.03 | 1.831 | 1.090 | 119.31 | 20.4 |
| 10.9 | 2.44 | 2.59 | 2.08 | 0.13 | -0.02 | -0.09 | 4.05 | 4.10 | 3.54 | -0.07 | -0.17 | -0.10 | 1.862 | 1.046 | 115.53 | 19.8 |
| 11.0 | 2.12 | 2.30 | 2.09 | 0.10 | 0.12 | -0.03 | 3.70 | 4.00 | 3.20 | 0.01 | -0.04 | -0.10 | 1.789 | 1.016 | 113.23 | 18.7 |
| 11.1 | 2.27 | 2.32 | 2.11 | 0.01 | 0.05 | 0.04 | 3.77 | 4.14 | 3.34 | 0.04 | -0.03 | -0.04 | 1.817 | 1.033 | 116.18 | 19.2 |
| 11.2 | 2.47 | 2.41 | 2.30 | -0.08 | 0.04 | 0.01 | 4.12 | 4.36 | 3.36 | 0.03 | 0.06 | -0.14 | 1.872 | 1.055 | 119.75 | 19.9 |
| 11.3 | 2.31 | 2.11 | 2.32 | 0.08 | 0.03 | 0.01 | 4.50 | 4.58 | 3.35 | 0.08 | -0.05 | -0.03 | 1.866 | 1.111 | 127.28 | 20.9 |
| 11.4 | 2.04 | 1.82 | 2.34 | -0.13 | 0.17 | 0.06 | 4.59 | 4.83 | 3.46 | 0.05 | 0.10 | 0.01 | 1.848 | 1.162 | 134.25 | 21.8 |
| 11.5 | 1.64 | 1.39 | 2.16 | -0.03 | 0.02 | 0.03 | 4.37 | 4.31 | 3.55 | 0.07 | 0.07 | -0.02 | 1.754 | 1.162 | 135.40 | 21.5 |
| 11.6 | 1.49 | 1.31 | 2.09 | -0.09 | -0.04 | 0.08 | 4.53 | 4.47 | 3.57 | -0.01 | 0.05 | -0.02 | 1.749 | 1.196 | 140.66 | 22.2 |
| 11.7 | 0.96 | 0.97 | 1.96 | -0.04 | 0.00 | -0.02 | 4.38 | 4.53 | 3.66 | -0.12 | 0.04 | 0.15 | 1.686 | 1.243 | 147.40 | 23.1 |
| 11.8 | 0.91 | 0.77 | 1.75 | -0.10 | 0.00 | -0.13 | 3.90 | 4.04 | 3.42 | 0.00 | 0.14 | 0.04 | 1.597 | 1.185 | 141.69 | 21.8 |
| 11.9 | 1.09 | 0.77 | 1.81 | -0.03 | -0.11 | -0.11 | 3.97 | 3.85 | 3.52 | -0.11 | 0.05 | -0.11 | 1.612 | 1.172 | 141.40 | 21.5 |
| 12.0 | 0.73 | 0.63 | 1.56 | 0.06 | -0.07 | -0.03 | 3.88 | 3.69 | 3.29 | -0.01 | 0.02 | 0.04 | 1.536 | 1.178 | 143.27 | 21.6 |
| 12.1 | 0.80 | 0.79 | 1.88 | 0.00 | -0.14 | -0.10 | 3.78 | 3.69 | 3.62 | 0.10 | 0.02 | 0.03 | 1.586 | 1.166 | 142.96 | 21.5 |
| 12.2 | 1.02 | 0.78 | 1.79 | -0.12 | -0.12 | -0.27 | 3.66 | 3.52 | 3.64 | -0.10 | 0.02 | -0.09 | 1.581 | 1.141 | 141.12 | 20.9 |
| 12.3 | 0.76 | 0.87 | 1.62 | -0.01 | -0.05 | -0.13 | 3.71 | 3.39 | 3.52 | -0.08 | -0.04 | -0.19 | 1.547 | 1.144 | 142.61 | 20.8 |
| 12.4 | 0.78 | 0.95 | 1.58 | 0.02 | 0.05 | -0.11 | 3.54 | 3.55 | 3.73 | 0.01 | -0.09 | -0.28 | 1.561 | 1.155 | 145.11 | 21.0 |
| 12.5 | 0.83 | 0.79 | 1.37 | 0.01 | 0.00 | 0.04 | 3.47 | 3.51 | 3.73 | -0.04 | 0.04 | -0.24 | 1.534 | 1.164 | 147.48 | 21.1 |
| 12.6 | 1.08 | 1.05 | 1.45 | -0.07 | 0.00 | -0.06 | 3.44 | 3.29 | 3.55 | -0.06 | 0.02 | -0.22 | 1.553 | 1.104 | 140.95 | 19.7 |
| 12.7 | 0.82 | 1.03 | 1.31 | 0.04 | -0.05 | 0.11 | 3.58 | 3.44 | 3.48 | -0.01 | 0.08 | -0.19 | 1.535 | 1.141 | 146.82 | 20.6 |
| 12.8 | 0.88 | 1.01 | 1.31 | 0.01 | -0.11 | 0.10 | 3.59 | 3.75 | 3.53 | -0.05 | 0.06 | -0.17 | 1.556 | 1.164 | 151.02 | 21.1 |
| 12.9 | 0.68 | 0.58 | 1.21 | -0.12 | -0.07 | 0.06 | 3.52 | 3.66 | 3.68 | 0.02 | 0.02 | -0.13 | 1.506 | 1.202 | 157.10 | 22.1 |
| 13.0 | 0.91 | 0.62 | 1.16 | -0.07 | -0.12 | 0.02 | 3.53 | 3.48 | 3.71 | -0.05 | 0.06 | -0.20 | 1.513 | 1.180 | 155.50 | 21.5 |
| 13.1 | 0.62 | 0.60 | 0.97 | -0.08 | -0.17 | 0.03 | 3.64 | 3.48 | 3.76 | -0.14 | 0.03 | -0.09 | 1.488 | 1.219 | 161.81 | 22.5 |
| 13.2 | 0.51 | 0.59 | 0.67 | 0.09 | -0.10 | 0.01 | 3.80 | 3.62 | 3.81 | -0.10 | -0.10 | -0.15 | 1.480 | 1.265 | 169.18 | 23.6 |
| 13.5 | 0.22 | 0.25 | 0.46 | 0.15 | -0.09 | 0.16 | 3.54 | 3.45 | 3.41 | -0.14 | -0.13 | -0.17 | 1.376 | 1.259 | 172.25 | 23.9 |
| 14.0 | -0.15 | -0.19 | 0.15 | -0.17 | 0.10 | 0.24 | 3.29 | 3.25 | 3.29 | 0.14 | -0.08 | -0.06 | 1.268 | 1.292 | 183.32 | 25.6 |
| 14.5 | -0.51 | -0.46 | 0.12 | 0.08 | 0.09 | 0.20 | 3.00 | 3.06 | 3.03 | -0.11 | 0.02 | 0.11 | 1.175 | 1.289 | 189.45 | 26.7 |
| 15.0 | -0.56 | -0.60 | -0.31 | 0.05 | 0.06 | 0.02 | 2.63 | 2.69 | 2.71 | -0.04 | -0.03 | 0.03 | 1.056 | 1.267 | 192.67 | 27.6 |
| 15.5 | -0.60 | -0.54 | -0.33 | -0.01 | 0.03 | 0.10 | 2.24 | 2.23 | 2.47 | 0.02 | 0.02 | -0.05 | 0.967 | 1.195 | 187.72 | 27.1 |
| 16.0 | -0.75 | -0.80 | -0.55 | 0.07 | 0.03 | 0.07 | 2.16 | 2.04 | 2.17 | -0.05 | -0.10 | 0.04 | 0.876 | 1.212 | 196.56 | 29.8 |
| 16.5 | -0.78 | -0.74 | -0.66 | 0.00 | 0.02 | -0.03 | 1.78 | 1.63 | 1.91 | 0.02 | -0.05 | 0.03 | 0.771 | 1.150 | 192.26 | 30.9 |
| 17.0 | -0.69 | -0.58 | -0.46 | -0.03 | -0.01 | 0.00 | 1.47 | 1.41 | 1.54 | 0.01 | -0.03 | 0.01 | 0.709 | 1.040 | 179.18 | 29.2 |
| 17.5 | -0.63 | -0.58 | -0.38 | 0.03 | -0.01 | 0.01 | 1.17 | 1.19 | 1.41 | -0.05 | -0.01 | -0.05 | 0.646 | 0.974 | 172.74 | 29.7 |
| 18.0 | -0.44 | -0.45 | -0.34 | 0.02 | 0.05 | 0.00 | 0.99 | 1.05 | 1.25 | 0.01 | -0.02 | -0.04 | 0.617 | 0.890 | 162.40 | 27.8 |
| 18.5 | -0.34 | -0.37 | -0.34 | 0.02 | 0.04 | 0.05 | 0.89 | 0.88 | 1.13 | -0.03 | 0.00 | -0.03 | 0.581 | 0.830 | 155.61 | 27.3 |
| 19.0 | -0.21 | -0.17 | -0.23 | 0.04 | 0.05 | 0.06 | 0.85 | 0.85 | 0.96 | 0.02 | 0.04 | 0.01 | 0.594 | 0.747 | 143.93 | 23.4 |
| 19.5 | -0.19 | -0.22 | -0.13 | 0.05 | 0.03 | 0.05 | 0.86 | 0.84 | 0.94 | 0.04 | 0.03 | 0.04 | 0.599 | 0.735 | 145.17 | 22.9 |
| 20.0 | -0.11 | -0.09 | -0.07 | 0.03 | 0.04 | 0.04 | 0.75 | 0.76 | 0.94 | 0.04 | 0.01 | 0.03 | 0.604 | 0.675 | 136.91 | 20.5 |
| 20.5 | -0.06 | -0.04 | -0.14 | 0.02 | 0.01 | 0.02 | 0.73 | 0.75 | 0.91 | 0.03 | 0.04 | 0.05 | 0.602 | 0.665 | 138.07 | 20.0 |
| 21.0 | -0.09 | -0.11 | -0.16 | 0.00 | 0.00 | 0.01 | 0.72 | 0.73 | 0.78 | 0.02 | 0.03 | 0.02 | 0.563 | 0.659 | 140.34 | 21.8 |
| 21.5 | -0.05 | -0.03 | -0.17 | 0.01 | -0.02 | 0.01 | 0.62 | 0.63 | 0.67 | 0.01 | 0.02 | 0.03 | 0.529 | 0.602 | 131.24 | 21.6 |
| 22.0 | -0.05 | -0.06 | -0.08 | 0.00 | -0.01 | 0.01 | 0.58 | 0.60 | 0.61 | 0.02 | 0.02 | 0.03 | 0.518 | 0.575 | 128.22 | 21.4 |
| 22.5 | 0.01 | 0.00 | -0.05 | 0.00 | -0.01 | -0.01 | 0.48 | 0.50 | 0.52 | 0.01 | 0.00 | 0.02 | 0.493 | 0.508 | 115.87 | 20.7 |
| 23.0 | 0.03 | 0.02 | -0.04 | -0.01 | -0.02 | -0.01 | 0.46 | 0.47 | 0.45 | 0.01 | -0.01 | 0.02 | 0.480 | 0.478 | 111.53 | 20.7 |
| 23.5 | 0.03 | 0.02 | 0.01 | -0.01 | -0.01 | -0.01 | 0.41 | 0.42 | 0.41 | 0.01 | 0.00 | 0.02 | 0.465 | 0.440 | 104.86 | 20.5 |
| 24.0 | 0.07 | 0.07 | 0.05 | -0.02 | -0.01 | -0.01 | 0.33 | 0.36 | 0.36 | 0.00 | 0.01 | 0.01 | 0.457 | 0.384 | 93.35 | 19.5 |

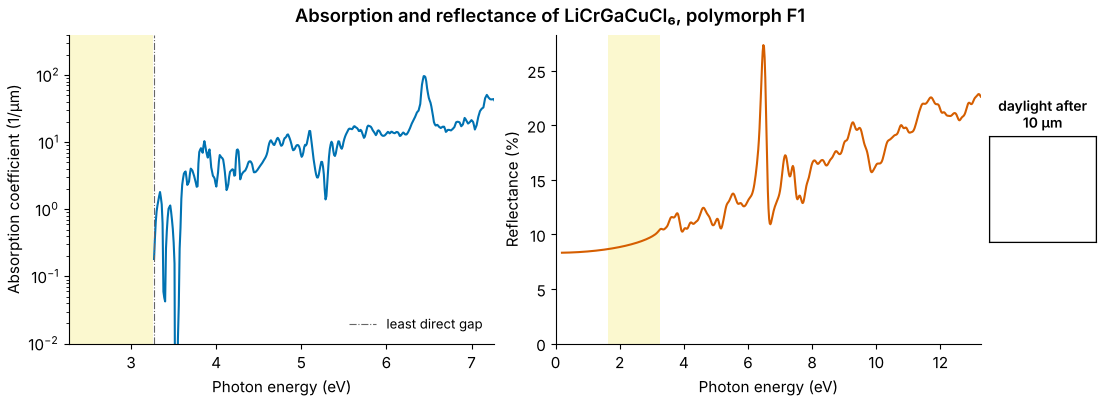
The absorption coefficient of the mean permittivity (left), and the reflectance face on as a mean over polarisations, smoothed by 0.05 eV (middle), moved up by 1.56 eV to HSE06's gap. Yellow marks the visible range. The square is the colour of daylight after 10 µm of the crystal, with no loss to reflection.

Daylight that has passed 10 µm of the crystal has the CIELAB coordinates L* 100, a* 0, b* 0, which is colourless. With no shift it has L* 27, a* 65, b* 46, which is dark red. Daylight and the eye are the CIE's standards, D65 and the observer of 1931. Excitons, which are left out, absorb below the gap, and so could colour it.

These are the most prominent peaks of the mean ε₂ between bands below 13 eV, after smoothing by 0.1 eV. The shares are those of the transitions within 0.25 eV of each, by the shells on which they start and end.

| Energy (eV) | ε₂ | Largest shares |
| --- | --- | --- |
| 3.86 | 0.56 | Cu d → Cr d 73% and Cu d → Cl p 9% |
| 4.78 | 0.83 | Cu d → Ga s 63% and Cu d → Cl p 13% |
| 6.42 | 2.85 | Cl p → Ga s 18%, Cl p → Cr d 11% and Cu d → Cr d 11% |
| 7.36 | 2.38 | Cl p → Cr d 22% and Cl p → Ga s 9% |
| 9.32 | 3.93 | Cl p → Cr d 31% and Cl p → Ga s 16% |
| 11.44 | 4.17 | Cl p → Ga s 21%, Cl p → Cl p 11% and Cl p → Cr d 9% |


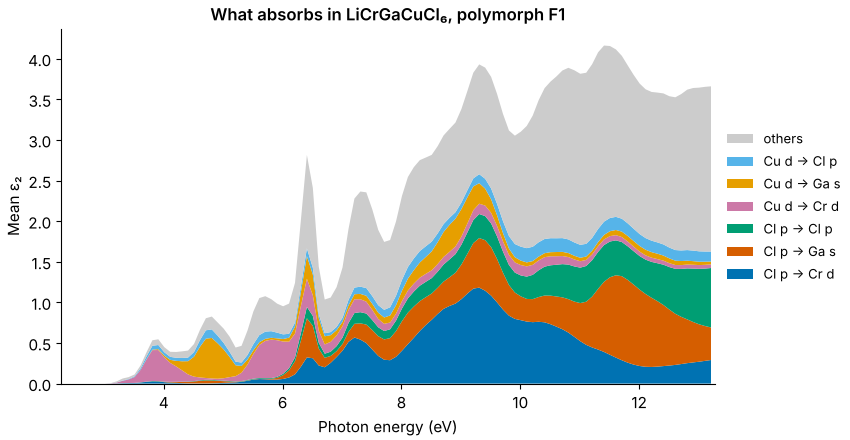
The mean ε₂, moved up by 1.56 eV to HSE06's gap, smoothed by 0.1 eV and split by the shells on which its transitions start and end. The shares are those at the coarser mesh's points, by the states' weights in the atoms' spheres.

#### Energy loss and films

A fast electron loses energy in proportion to −Im(1/ε), which peaks at a plasmon, where ε₁ passes through zero. A peak at which ε₁ stays far from zero comes from transitions between bands, and the main plasmon can lie above the range shown. Local fields, which are left out, move such peaks, and transitions above 30 eV count here only by their static part. The curve is highest near the end of its range, and isn't reliable there, since local fields can damp such a rise strongly and the calculated bands are running out.

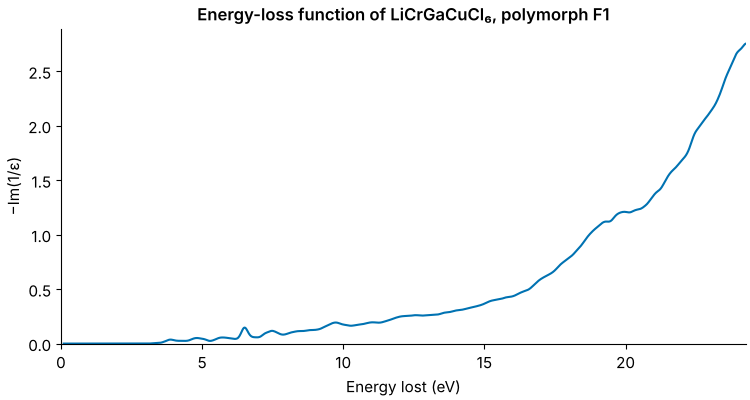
The loss function of the mean permittivity, as fast electrons would see it at small angles, moved up by 1.56 eV to HSE06's gap, smoothed by 0.1 eV.

A free-standing film of thickness d passes the share |(1 − r²) e^(iδ) / (1 − r² e^(2iδ))|² of the light, with r = (√ε − 1)/(√ε + 1) and δ = 2π √ε d/λ. The table gives it in %, for the mean permittivity.

| Wavelength (nm) | 50 nm | 200 nm | 1000 nm |
| --- | --- | --- | --- |
| 193 | 1.1 | 0.0 | 0.0 |
| 248 | 62.9 | 24.5 | 0.2 |
| 355 | 64.8 | 75.1 | 56.5 |
| 405 | 67.4 | 95.1 | 67.4 |
| 486 | 71.7 | 69.4 | 78.3 |
| 589 | 77.0 | 81.7 | 79.3 |
| 656 | 79.9 | 94.3 | 73.1 |
| 1064 | 90.4 | 77.9 | 72.3 |
| 1550 | 95.1 | 71.6 | 76.3 |
| 2500 | 98.0 | 80.1 | 72.1 |

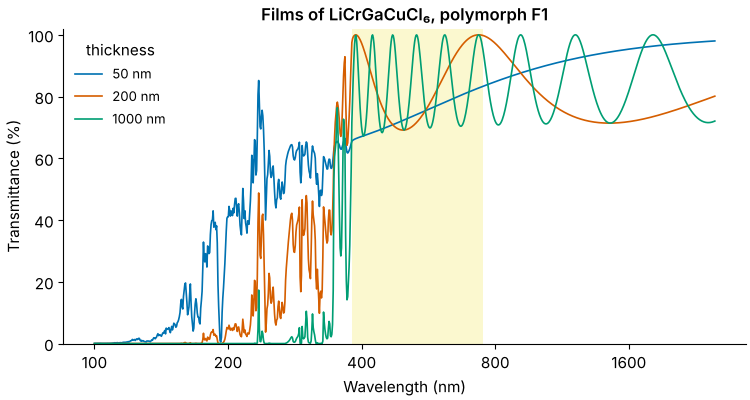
The transmittance of free-standing films of fine grains, with their interference fringes, moved up by 1.56 eV to HSE06's gap. Yellow marks the visible range.

#### Refractive index

Under the gap the principal indices are the roots of the tensor's eigenvalues, and the birefringence is the greatest less the least. The lattice's part, which lowers the index in the infrared, is left out.

| Wavelength (nm) | Least | Middle | Greatest | Mean | Birefringence |
| --- | --- | --- | --- | --- | --- |
| 405 | 1.881 | 1.926 | 1.947 | 1.918 | 0.066 |
| 486 | 1.846 | 1.880 | 1.897 | 1.874 | 0.051 |
| 589 | 1.825 | 1.855 | 1.872 | 1.851 | 0.047 |
| 656 | 1.817 | 1.846 | 1.863 | 1.842 | 0.046 |
| 1064 | 1.798 | 1.825 | 1.841 | 1.822 | 0.043 |
| 1550 | 1.792 | 1.819 | 1.835 | 1.816 | 0.043 |
| 2500 | 1.789 | 1.816 | 1.832 | 1.812 | 0.042 |
| 5000 | 1.788 | 1.815 | 1.830 | 1.811 | 0.042 |

The Abbe number is (n₅₈₉ − 1)/(n₄₈₆ − n₆₅₆) = 0.8506/0.03222 = 26. Infrared phonons and excitons, which are missing, would both lower it.

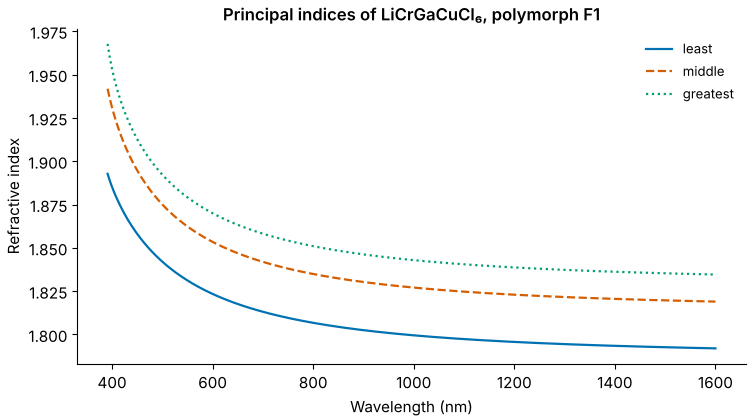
The three principal refractive indices where the crystal doesn't absorb by direct transitions, moved up by 1.56 eV to HSE06's gap. The lattice's part is left out.

Up to 2.45 eV the mean permittivity fits Sellmeier's form n² = 2.3289 + 0.9486 λ²/(λ² − 0.04677), with λ in µm, and misses by 1.3e-04 as a root mean square. From it come the group index, n − λ dn/dλ, and the dispersion of the group velocity, λ³/(2πc²) d²n/dλ². The lattice's part, which turns the dispersion negative in the infrared, is left out.

| Wavelength (nm) | Index | Group index | Dispersion (fs²/mm) |
| --- | --- | --- | --- |
| 589 | 1.851 | 1.943 | 344 |
| 656 | 1.842 | 1.912 | 282 |
| 1064 | 1.822 | 1.845 | 139 |
| 1550 | 1.816 | 1.826 | 89 |
| 2500 | 1.812 | 1.816 | 53 |

#### As a solar absorber

A film of thickness d with a mirror behind it absorbs the share 1 − exp(−2αd) of each energy in the standard spectrum AM1.5G (ASTM G173, 1000 W/m²), which gives its short-circuit current J. Its dark current is taken as the emission of a perfect absorber with its gap of 3.1931 eV, without spin–orbit coupling, at 300 K: J₀ = 2πq (kT)³ (x² + 2x + 2) exp(−x)/(h³c²) = 9.68e-48 mA/cm², with q the electron's charge and x the gap over kT. So a weak edge lowers the current, and isn't allowed to raise the open-circuit voltage, V = kT ln(J/J₀ + 1)/q. The efficiency is the greatest power on the diode's curve, J × V × the fill factor, over the sunlight's. All the sunlight above the gap would give 1.1 mA/cm² and 2.9%, which is Shockley and Queisser's limit. Defects, reflection and transport are left out.

| Thickness (nm) | J (mA/cm²) | Share of the light above the gap (%) | V (V) | Fill factor | Efficiency (%) |
| --- | --- | --- | --- | --- | --- |
| 50 | 0.14 | 13 | 2.747 | 0.947 | 0.4 |
| 100 | 0.23 | 22 | 2.761 | 0.947 | 0.6 |
| 200 | 0.36 | 33 | 2.772 | 0.947 | 0.9 |
| 500 | 0.54 | 50 | 2.783 | 0.948 | 1.4 |
| 1000 | 0.65 | 61 | 2.788 | 0.948 | 1.7 |
| 2000 | 0.73 | 68 | 2.790 | 0.948 | 1.9 |
| 5000 | 0.79 | 74 | 2.793 | 0.948 | 2.1 |

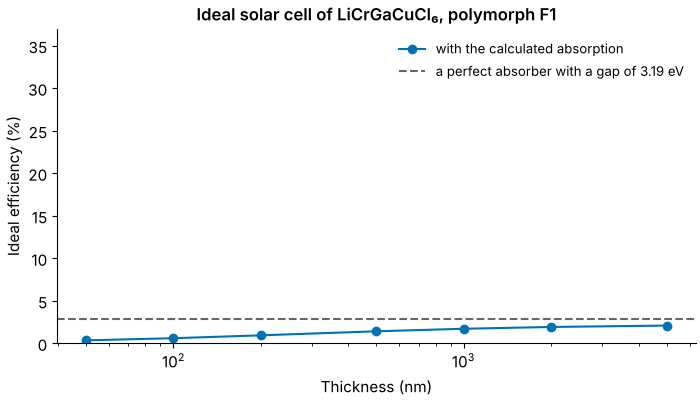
An ideal solar cell's efficiency against the film's thickness, with two passes of the light and a perfect absorber's dark current.

#### Error bars

Each value was found again from the coarser mesh's spectrum, and with the gap raised by its own error bar. Its error bar is the root of the sum of the two changes' squares. That covers the sampling of the Brillouin zone alone. The last column has each value with r²SCAN+rVV10+U's own gap. Neither covers excitons, local fields or the lattice's motion.

|  | Finer mesh | Coarser mesh | Gap raised by its error bar | ± | With no shift |
| --- | --- | --- | --- | --- | --- |
| Mean electronic permittivity after the shift | 3.277 | 3.275 | 3.277 | 0.003 | 3.740 |
| Least principal permittivity | 3.195 | 3.189 | 3.194 | 0.005 | 3.631 |
| Greatest principal permittivity | 3.347 | 3.348 | 3.347 | 0.001 | 3.830 |
| Mean index at 589 nm | 1.8506 | 1.8495 | 1.8505 | 0.0011 | – |
| Birefringence at 589 nm without local fields | 0.0468 | 0.0483 | 0.0468 | 0.0014 | – |
| Abbe number | 26.4 | 26.7 | 26.4 | 0.2 | – |
| Energy at which absorption first reaches 1 per µm (eV) | 3.303 | 3.310 | 3.304 | 0.006 | 2.036 |
| Absorption 0.5 eV above the least direct gap (1/µm) | 2.21 | 2.30 | 2.08 | 0.15 | 1.14 |
| Absorption 1 eV above the least direct gap (1/µm) | 5.37 | 4.49 | 5.26 | 0.89 | 3.19 |
| Ideal solar efficiency of a 500 nm film (%) | 1.42 | 1.36 | 1.42 | 0.06 | 17.72 |
| Ideal solar efficiency of a 2 µm film (%) | 1.93 | 1.83 | 1.92 | 0.10 | 22.82 |
| Solar limit of a perfect absorber with the same gap (%) | 2.86 | 2.86 | 2.85 | 0.00 | 30.16 |
| Reflectance at 589 nm (%) | 8.90 | 8.89 | 8.90 | 0.02 | 12.19 |

The error bar of HSE06's gaps is the 0.0008 eV between its two meshes, and covers the mesh alone.

#### Limits

The least gap is 0.08 eV under the least direct one, and absorption between the two, which needs a phonon, a turned spin or both, is left out.

The shift rests on HSE06. Another hybrid can give another gap, which the error bars don't cover.

Local fields differ between the axes, so they can change the birefringence by far more than its error bar here. A self-consistent response to a field includes them, and this spectrum doesn't.

Transitions within an open shell (d–d or f–f), which are weak but can set a crystal's colour, aren't described by independent electrons. Nor are the multiplets and the pull of a hole left in such a shell, so an edge that starts on one is rough.



Further known sources of error: the limited number of empty bands.

## Carrier masses and polarons of LiCrGaCuCl6 (F1)

The bands are VASP's, in r²SCAN, with a Hubbard U where the polymorph has one.

The values are those of state F1-1, which stands for the polymorph.

### The bands

The cell, in Å, is the one relaxed in r²SCAN+rVV10, with 20 atoms. Tensors below are in its Cartesian frame, directions in square brackets are the nearest short multiples of its vectors, within 8°, and k-points are fractions of its reciprocal vectors.

```
    6.2545     0.0121    -0.0036
   -2.9893     5.4978     0.0223
   -2.5641    -1.4776    13.0059
```

The density was found in r²SCAN+U without spin–orbit coupling, in VASP, with plane waves to 500 eV on a 5×5×2 mesh. rVV10, which serves the forces, is left out. U − J is 1.3 eV on Cr d, as fixed by matching half of HSE06's gap in this compound. The moments were started opposed, as in the lowest of the calculated orders, and the cell ended with 0.0 μB. That state is kept at every temperature.

VASP printed these iterations, with the energy, its change and the residuals:

```
       N       E                     dE             d eps       ncg     rms          rms(c)
DAV:   1     0.229315478816E+04    0.22932E+04   -0.71552E+04 12048   0.161E+03
DAV:   2     0.200628597508E+03   -0.20925E+04   -0.20050E+04 16272   0.698E+02
DAV:   3    -0.196199243928E+03   -0.39683E+03   -0.38498E+03 19936   0.338E+02
DAV:   4    -0.228349444036E+03   -0.32150E+02   -0.31422E+02 17624   0.917E+01
DAV:   5    -0.232162910324E+03   -0.38135E+01   -0.36858E+01 20432   0.403E+01
DAV:   6    -0.232423985869E+03   -0.26108E+00   -0.25620E+00 14800   0.753E+00    0.322E+01
DAV:   7    -0.182550454772E+03    0.49874E+02   -0.93740E+01 18568   0.695E+01    0.180E+01
DAV:   8    -0.183717983364E+03   -0.11675E+01   -0.60140E+00 21040   0.189E+01    0.136E+01
DAV:   9    -0.183864939945E+03   -0.14696E+00   -0.19830E+00 20832   0.130E+01    0.690E+00
DAV:  10    -0.183784293154E+03    0.80647E-01   -0.12630E+00 20360   0.948E+00    0.375E+00
DAV:  11    -0.183918111397E+03   -0.13382E+00   -0.33857E-01 19800   0.451E+00    0.233E+00
DAV:  12    -0.183921140527E+03   -0.30291E-02   -0.50035E-02 18808   0.141E+00    0.221E+00
DAV:  13    -0.183912585251E+03    0.85553E-02   -0.20713E-02 19472   0.986E-01    0.191E+00
DAV:  14    -0.183904661849E+03    0.79234E-02   -0.29363E-02 19008   0.116E+00    0.118E+00
DAV:  15    -0.183901067034E+03    0.35948E-02   -0.10732E-02 19592   0.106E+00    0.411E-01
DAV:  16    -0.183901318301E+03   -0.25127E-03   -0.10932E-02 15984   0.417E-01    0.434E-01
DAV:  17    -0.183901168014E+03    0.15029E-03   -0.20152E-03 18776   0.292E-01    0.484E-01
DAV:  18    -0.183900591476E+03    0.57654E-03   -0.37224E-04 13232   0.230E-01    0.325E-01
DAV:  19    -0.183899624138E+03    0.96734E-03   -0.12753E-03 17680   0.492E-01    0.389E-01
DAV:  20    -0.183899722569E+03   -0.98431E-04   -0.10799E-03 15312   0.138E-01    0.320E-01
DAV:  21    -0.183899708077E+03    0.14491E-04   -0.15661E-04 10832   0.116E-01    0.287E-01
DAV:  22    -0.183899750610E+03   -0.42533E-04   -0.13332E-04 10288   0.982E-02    0.201E-01
DAV:  23    -0.183899853207E+03   -0.10260E-03   -0.13556E-04  9728   0.109E-01    0.676E-02
DAV:  24    -0.183899906538E+03   -0.53332E-04   -0.12329E-04  9336   0.111E-01    0.408E-02
DAV:  25    -0.183899951650E+03   -0.45112E-04   -0.45319E-05  8520   0.783E-02    0.810E-02
DAV:  26    -0.183899960532E+03   -0.88815E-05   -0.28077E-05  8256   0.966E-02    0.876E-02
DAV:  27    -0.183899930541E+03    0.29991E-04   -0.22516E-05  8296   0.677E-02    0.474E-02
DAV:  28    -0.183899917582E+03    0.12959E-04   -0.17769E-05  8144   0.700E-02    0.289E-02
DAV:  29    -0.183899912851E+03    0.47310E-05   -0.14143E-05  8328   0.561E-02    0.214E-02
DAV:  30    -0.183899900535E+03    0.12316E-04   -0.11161E-05  7992   0.570E-02    0.500E-03
DAV:  31    -0.183899887872E+03    0.12662E-04   -0.94430E-06  7920   0.452E-02    0.154E-02
DAV:  32    -0.183899888824E+03   -0.95184E-06   -0.76010E-06  7584   0.477E-02
   1 F= -.18389989E+03 E0= -.18389989E+03  d E =-.663516E-13  mag=     0.0000
```

Transport needs the bands' slopes within a few kT of each edge, which a uniform mesh smooths over where a valley is narrow. So the levels were found on an 8×8×4 mesh. No band bends sharply enough near an edge to need a finer spacing there. The mesh has 132 distinct k-points. 22 valence and 4 conduction levels come within 1.2 eV of the edges, and BoltzTraP2 fitted each by a Fourier series that reaches 96 Å in real space.

These are the levels in eV that VASP returned at those k-points, beginning with the nearest to either edge. V1 is the highest valence level and C1 the lowest conduction level.

| k | V3 | V2 | V1 | C1 | C2 | C3 |
| --- | --- | --- | --- | --- | --- | --- |
| (0, 0, 0.5) | 2.5482 | 2.8393 | 2.8844 | 4.6084 | 4.7095 | 5.1999 |
| (0, 0, 0.25) | 2.5473 | 2.8417 | 2.8838 | 4.6122 | 4.7096 | 5.2374 |
| (0, 0, 0) | 2.5465 | 2.8439 | 2.8833 | 4.6158 | 4.7099 | 5.2757 |
| (0.125, −0.375, 0.5) | 2.4930 | 2.7636 | 2.7807 | 4.5209 | 4.6423 | 5.5641 |
| (0.125, 0.5, 0.5) | 2.4885 | 2.7375 | 2.7600 | 4.5232 | 4.6419 | 5.5786 |
| (0.125, −0.375, −0.25) | 2.4928 | 2.7614 | 2.7805 | 4.5235 | 4.6410 | 5.5780 |
| (0.25, −0.375, 0.5) | 2.5104 | 2.7516 | 2.7827 | 4.5235 | 4.6412 | 5.5655 |
| (0, 0.5, 0.5) | 2.4852 | 2.7365 | 2.7519 | 4.5237 | 4.6393 | 5.6035 |
| (0.25, −0.375, −0.25) | 2.5089 | 2.7463 | 2.7823 | 4.5241 | 4.6400 | 5.5887 |
| (0.125, 0.5, −0.25) | 2.4878 | 2.7424 | 2.7589 | 4.5267 | 4.6417 | 5.5776 |
| (0.125, −0.375, 0.25) | 2.4912 | 2.7576 | 2.7812 | 4.5292 | 4.6414 | 5.5749 |
| (0.25, 0.5, 0.5) | 2.5010 | 2.7318 | 2.7653 | 4.5293 | 4.6493 | 5.5535 |
| (0, 0.5, 0.25) | 2.4850 | 2.7404 | 2.7503 | 4.5296 | 4.6403 | 5.5982 |
| (0.25, −0.375, 0.25) | 2.5108 | 2.7520 | 2.7815 | 4.5303 | 4.6382 | 5.5828 |
| (0.25, 0.5, −0.25) | 2.4999 | 2.7304 | 2.7661 | 4.5308 | 4.6473 | 5.5631 |
| (0.125, 0.5, 0.25) | 2.4880 | 2.7348 | 2.7620 | 4.5309 | 4.6427 | 5.5760 |
| (0.25, −0.375, 0) | 2.5092 | 2.7467 | 2.7810 | 4.5309 | 4.6371 | 5.5946 |
| (0.125, −0.375, 0) | 2.4908 | 2.7554 | 2.7810 | 4.5317 | 4.6401 | 5.5798 |
| (0, 0.375, 0.5) | 2.4878 | 2.7493 | 2.7605 | 4.5340 | 4.6490 | 5.5972 |
| (0.125, 0.5, 0) | 2.4872 | 2.7397 | 2.7609 | 4.5344 | 4.6425 | 5.5743 |
| (0, 0.5, 0) | 2.4848 | 2.7442 | 2.7488 | 4.5355 | 4.6412 | 5.5922 |
| (0.25, 0.5, 0.25) | 2.5019 | 2.7269 | 2.7651 | 4.5360 | 4.6490 | 5.5595 |
| (0.125, −0.125, 0.5) | 2.5328 | 2.8226 | 2.8657 | 4.5781 | 4.6785 | 5.3093 |
| (0.125, −0.125, 0.25) | 2.5324 | 2.8260 | 2.8653 | 4.5848 | 4.6758 | 5.3355 |
| (0.125, −0.125, −0.25) | 2.5315 | 2.8241 | 2.8647 | 4.5784 | 4.6804 | 5.3456 |
| (0.25, 0.5, 0) | 2.5007 | 2.7255 | 2.7660 | 4.5374 | 4.6470 | 5.5632 |
| (0.125, −0.125, 0) | 2.5311 | 2.8274 | 2.8643 | 4.5849 | 4.6777 | 5.3739 |
| (0, 0.375, 0.25) | 2.4891 | 2.7534 | 2.7591 | 4.5384 | 4.6487 | 5.5955 |
| (0.25, −0.25, −0.25) | 2.5240 | 2.7769 | 2.8140 | 4.5385 | 4.6412 | 5.5282 |
| (0.25, −0.25, 0.5) | 2.5257 | 2.7764 | 2.8159 | 4.5392 | 4.6400 | 5.5024 |
| (0, 0.375, −0.25) | 2.4885 | 2.7443 | 2.7580 | 4.5405 | 4.6496 | 5.5988 |
| (0.375, −0.375, −0.25) | 2.5288 | 2.7208 | 2.7564 | 4.5417 | 4.6456 | 5.6147 |
| (0.375, −0.375, 0.5) | 2.5293 | 2.7205 | 2.7585 | 4.5423 | 4.6461 | 5.5958 |
| (0.125, −0.25, 0.5) | 2.5103 | 2.7992 | 2.8244 | 4.5425 | 4.6567 | 5.4510 |
| (0.125, 0, 0.5) | 2.5359 | 2.8132 | 2.8584 | 4.6042 | 4.6958 | 5.3098 |
| (0.125, 0, 0.25) | 2.5354 | 2.8098 | 2.8580 | 4.6086 | 4.6948 | 5.3222 |
| (0.125, −0.25, −0.25) | 2.5090 | 2.7942 | 2.8240 | 4.5441 | 4.6562 | 5.4813 |
| (0.25, −0.25, 0) | 2.5243 | 2.7809 | 2.8134 | 4.5444 | 4.6369 | 5.5461 |
| (0.375, −0.375, 0) | 2.5303 | 2.7249 | 2.7567 | 4.5447 | 4.6412 | 5.6280 |
| (0, 0.375, 0) | 2.4899 | 2.7485 | 2.7566 | 4.5450 | 4.6493 | 5.5915 |
| (0.25, −0.25, 0.25) | 2.5260 | 2.7805 | 2.8152 | 4.5452 | 4.6355 | 5.5209 |
| (0.375, −0.375, 0.25) | 2.5307 | 2.7247 | 2.7588 | 4.5453 | 4.6415 | 5.6136 |
| (0.125, 0, −0.25) | 2.5346 | 2.8161 | 2.8565 | 4.6039 | 4.6984 | 5.3421 |
| (0.125, 0.375, 0.5) | 2.4929 | 2.7327 | 2.7544 | 4.5455 | 4.6563 | 5.5828 |
| (0.125, 0, 0) | 2.5342 | 2.8128 | 2.8561 | 4.6082 | 4.6974 | 5.3634 |
| (0.375, 0.5, 0.5) | 2.5231 | 2.7088 | 2.7477 | 4.5458 | 4.6577 | 5.5788 |
| (0.375, 0.5, −0.25) | 2.5236 | 2.7051 | 2.7462 | 4.5458 | 4.6548 | 5.5973 |
| (0.375, −0.25, −0.25) | 2.5275 | 2.7490 | 2.7814 | 4.5474 | 4.6354 | 5.5724 |
| (0, 0.125, 0.5) | 2.5258 | 2.8208 | 2.8533 | 4.5934 | 4.6987 | 5.3063 |
| (0.375, 0.5, 0) | 2.5251 | 2.7067 | 2.7455 | 4.5489 | 4.6530 | 5.6027 |
| (0.375, 0.5, 0.25) | 2.5246 | 2.7102 | 2.7469 | 4.5489 | 4.6558 | 5.5950 |
| (0, 0.125, −0.25) | 2.5256 | 2.8224 | 2.8528 | 4.5984 | 4.6980 | 5.3414 |
| (0.375, −0.25, 0.5) | 2.5286 | 2.7450 | 2.7830 | 4.5492 | 4.6329 | 5.5621 |
| (0.375, −0.25, 0) | 2.5287 | 2.7483 | 2.7828 | 4.5494 | 4.6306 | 5.5933 |
| (0.125, 0.375, −0.25) | 2.4936 | 2.7339 | 2.7504 | 4.5495 | 4.6572 | 5.5769 |
| (0, 0.125, 0.25) | 2.5247 | 2.8164 | 2.8522 | 4.5965 | 4.6983 | 5.3337 |
| (0, 0.125, 0) | 2.5247 | 2.8182 | 2.8518 | 4.6015 | 4.6977 | 5.3648 |
| (0.125, −0.25, 0.25) | 2.5093 | 2.8000 | 2.8243 | 4.5504 | 4.6540 | 5.4768 |
| (0.375, −0.25, 0.25) | 2.5297 | 2.7443 | 2.7843 | 4.5512 | 4.6281 | 5.5730 |
| (0.25, 0.375, 0.5) | 2.5013 | 2.7256 | 2.7614 | 4.5513 | 4.6598 | 5.5300 |
| (0.125, 0.375, 0.25) | 2.4937 | 2.7374 | 2.7571 | 4.5515 | 4.6572 | 5.5752 |
| (0.125, −0.25, 0) | 2.5081 | 2.7951 | 2.8240 | 4.5519 | 4.6536 | 5.4966 |
| (0.25, 0.375, −0.25) | 2.5019 | 2.7287 | 2.7613 | 4.5531 | 4.6591 | 5.5278 |
| (0.5, 0, 0) | 2.5074 | 2.7279 | 2.7862 | 4.5545 | 4.6311 | 5.5975 |
| (0.125, 0.375, 0) | 2.4942 | 2.7386 | 2.7531 | 4.5555 | 4.6580 | 5.5674 |
| (0.5, 0.5, 0.5) | 2.5349 | 2.6928 | 2.7319 | 4.5555 | 4.6615 | 5.6037 |
| (0.5, 0.125, 0) | 2.5099 | 2.7319 | 2.7817 | 4.5559 | 4.6320 | 5.5782 |
| (0.5, 0.5, 0.25) | 2.5361 | 2.6954 | 2.7318 | 4.5559 | 4.6585 | 5.6233 |
| (0.5, 0.5, 0) | 2.5374 | 2.6979 | 2.7318 | 4.5562 | 4.6557 | 5.6339 |
| (0.5, 0, 0.25) | 2.5074 | 2.7313 | 2.7868 | 4.5563 | 4.6302 | 5.6027 |
| (0.25, 0.375, 0.25) | 2.5022 | 2.7249 | 2.7639 | 4.5566 | 4.6612 | 5.5273 |
| (0.375, −0.125, −0.25) | 2.5191 | 2.7527 | 2.7932 | 4.5570 | 4.6349 | 5.5651 |
| (0.5, 0.375, 0.25) | 2.5314 | 2.7125 | 2.7447 | 4.5570 | 4.6536 | 5.5886 |
| (0.5, 0.125, 0.25) | 2.5090 | 2.7354 | 2.7823 | 4.5571 | 4.6332 | 5.5778 |
| (0.5, 0.375, 0) | 2.5331 | 2.7117 | 2.7450 | 4.5571 | 4.6490 | 5.6019 |
| (0.375, 0.375, 0.5) | 2.5167 | 2.7194 | 2.7561 | 4.5572 | 4.6585 | 5.5255 |
| (0.375, 0.375, −0.25) | 2.5180 | 2.7177 | 2.7558 | 4.5572 | 4.6554 | 5.5351 |
| (0.5, 0.375, 0.5) | 2.5314 | 2.7096 | 2.7446 | 4.5572 | 4.6532 | 5.5759 |
| (0.5, 0.375, −0.25) | 2.5331 | 2.7087 | 2.7449 | 4.5574 | 4.6486 | 5.5898 |
| (0.375, −0.125, 0) | 2.5198 | 2.7468 | 2.7946 | 4.5577 | 4.6321 | 5.5803 |
| (0.5, 0.125, −0.25) | 2.5108 | 2.7347 | 2.7814 | 4.5577 | 4.6294 | 5.5747 |
| (0.5, 0.25, 0) | 2.5204 | 2.7303 | 2.7676 | 4.5577 | 4.6376 | 5.5639 |
| (0.5, 0, 0.5) | 2.5074 | 2.7346 | 2.7873 | 4.5581 | 4.6294 | 5.6076 |
| (0.5, 0.25, 0.25) | 2.5190 | 2.7338 | 2.7674 | 4.5582 | 4.6411 | 5.5533 |
| (0.25, 0.375, 0) | 2.5027 | 2.7279 | 2.7638 | 4.5584 | 4.6605 | 5.5232 |
| (0.5, 0.125, 0.5) | 2.5099 | 2.7381 | 2.7820 | 4.5590 | 4.6307 | 5.5811 |
| (0.5, 0.25, −0.25) | 2.5213 | 2.7303 | 2.7671 | 4.5590 | 4.6350 | 5.5536 |
| (0.5, 0.25, 0.5) | 2.5200 | 2.7338 | 2.7669 | 4.5594 | 4.6385 | 5.5489 |
| (0.375, 0.375, 0) | 2.5184 | 2.7158 | 2.7557 | 4.5595 | 4.6566 | 5.5362 |
| (0.375, 0.375, 0.25) | 2.5172 | 2.7175 | 2.7560 | 4.5595 | 4.6597 | 5.5331 |
| (0.375, −0.125, 0.5) | 2.5199 | 2.7533 | 2.7943 | 4.5598 | 4.6310 | 5.5642 |
| (0.375, −0.125, 0.25) | 2.5205 | 2.7473 | 2.7956 | 4.5605 | 4.6282 | 5.5647 |
| (0, 0.25, 0.5) | 2.5020 | 2.7824 | 2.7958 | 4.5614 | 4.6733 | 5.5015 |
| (0, 0.25, 0.25) | 2.5020 | 2.7785 | 2.7942 | 4.5648 | 4.6720 | 5.5136 |
| (0.375, 0, 0) | 2.5127 | 2.7308 | 2.7893 | 4.5648 | 4.6419 | 5.5942 |
| (0.375, 0, −0.25) | 2.5128 | 2.7350 | 2.7883 | 4.5649 | 4.6425 | 5.5947 |
| (0.25, −0.125, −0.25) | 2.5299 | 2.7895 | 2.8297 | 4.5650 | 4.6539 | 5.4729 |
| (0.375, 0.25, −0.25) | 2.5127 | 2.7283 | 2.7678 | 4.5671 | 4.6528 | 5.5250 |
| (0.25, −0.125, 0.5) | 2.5314 | 2.7854 | 2.8322 | 4.5674 | 4.6501 | 5.4542 |
| (0.375, 0, 0.25) | 2.5122 | 2.7373 | 2.7907 | 4.5674 | 4.6390 | 5.5939 |
| (0, 0.25, −0.25) | 2.5019 | 2.7767 | 2.7941 | 4.5675 | 4.6729 | 5.5215 |
| (0.375, 0, 0.5) | 2.5123 | 2.7413 | 2.7896 | 4.5675 | 4.6396 | 5.6018 |
| (0.375, 0.25, 0.5) | 2.5108 | 2.7287 | 2.7685 | 4.5675 | 4.6538 | 5.5298 |
| (0.375, 0.25, 0) | 2.5119 | 2.7279 | 2.7691 | 4.5680 | 4.6548 | 5.5244 |
| (0.375, 0.25, 0.25) | 2.5101 | 2.7283 | 2.7699 | 4.5685 | 4.6559 | 5.5285 |
| (0.25, −0.125, 0) | 2.5305 | 2.7874 | 2.8302 | 4.5690 | 4.6507 | 5.4919 |
| (0.375, 0.125, 0) | 2.5101 | 2.7268 | 2.7797 | 4.5691 | 4.6505 | 5.5698 |
| (0.375, 0.125, −0.25) | 2.5110 | 2.7266 | 2.7783 | 4.5692 | 4.6495 | 5.5750 |
| (0.25, −0.125, 0.25) | 2.5319 | 2.7834 | 2.8326 | 4.5714 | 4.6469 | 5.4620 |
| (0.375, 0.125, 0.25) | 2.5084 | 2.7313 | 2.7814 | 4.5708 | 4.6495 | 5.5800 |
| (0.375, 0.125, 0.5) | 2.5092 | 2.7311 | 2.7800 | 4.5708 | 4.6484 | 5.5854 |
| (0, 0.25, 0) | 2.5019 | 2.7728 | 2.7925 | 4.5709 | 4.6716 | 5.5222 |
| (0.25, 0.25, 0.5) | 2.5059 | 2.7282 | 2.7648 | 4.5757 | 4.6706 | 5.5622 |
| (0.125, 0.25, 0.5) | 2.5020 | 2.7479 | 2.7671 | 4.5763 | 4.6790 | 5.5720 |
| (0.25, 0.25, −0.25) | 2.5081 | 2.7257 | 2.7618 | 4.5767 | 4.6716 | 5.5524 |
| (0.25, 0.25, 0.25) | 2.5059 | 2.7317 | 2.7681 | 4.5789 | 4.6716 | 5.5528 |
| (0.125, 0.25, −0.25) | 2.5038 | 2.7406 | 2.7617 | 4.5795 | 4.6801 | 5.5730 |
| (0.25, 0.25, 0) | 2.5079 | 2.7293 | 2.7652 | 4.5800 | 4.6726 | 5.5413 |
| (0.125, 0.25, 0.25) | 2.5021 | 2.7495 | 2.7685 | 4.5804 | 4.6787 | 5.5649 |
| (0.125, 0.25, 0) | 2.5038 | 2.7422 | 2.7631 | 4.5836 | 4.6797 | 5.5588 |
| (0.25, 0, −0.25) | 2.5236 | 2.7648 | 2.8094 | 4.5857 | 4.6699 | 5.5135 |
| (0.25, 0, 0) | 2.5238 | 2.7579 | 2.8108 | 4.5879 | 4.6689 | 5.5201 |
| (0.25, 0, 0.25) | 2.5242 | 2.7607 | 2.8138 | 4.5903 | 4.6653 | 5.5007 |
| (0.25, 0, 0.5) | 2.5240 | 2.7676 | 2.8124 | 4.5881 | 4.6663 | 5.5059 |
| (0.25, 0.125, −0.25) | 2.5147 | 2.7336 | 2.7779 | 4.5896 | 4.6773 | 5.5695 |
| (0.25, 0.125, 0.5) | 2.5132 | 2.7420 | 2.7818 | 4.5902 | 4.6751 | 5.5742 |
| (0.25, 0.125, 0) | 2.5144 | 2.7319 | 2.7803 | 4.5915 | 4.6773 | 5.5583 |
| (0.25, 0.125, 0.25) | 2.5130 | 2.7403 | 2.7841 | 4.5922 | 4.6751 | 5.5622 |
| (0.125, 0.125, 0.25) | 2.5186 | 2.7732 | 2.8091 | 4.6046 | 4.6958 | 5.4531 |
| (0.125, 0.125, 0.5) | 2.5191 | 2.7790 | 2.8091 | 4.6013 | 4.6964 | 5.4548 |
| (0.125, 0.125, 0) | 2.5185 | 2.7683 | 2.8054 | 4.6059 | 4.6973 | 5.4719 |
| (0.125, 0.125, −0.25) | 2.5190 | 2.7742 | 2.8054 | 4.6026 | 4.6979 | 5.4731 |

BoltzTraP2 returned 2.8844 eV for the valence band's top and 4.5175 eV for the conduction band's bottom. Their difference is a gap of 1.633 eV, against 1.021 eV in the run that relaxed the cell, which had rVV10 and other settings, and no Hubbard term. The gap is left as it is, with no hybrid's correction.

A series can swing between its points, so 40 further k-points beside the edges were calculated and kept out of the fit:

| k | V1 calculated | V1 fitted | C1 calculated | C1 fitted |
| --- | --- | --- | --- | --- |
| (0.004, −0.009, −0.011) | 2.8832 | 2.8832 | 4.6156 | 4.6157 |
| (−0.02, −0.007, 0.028) | 2.8820 | 2.8820 | 4.6155 | 4.6155 |
| (−0.012, 0.024, −0.071) | 2.8827 | 2.8827 | 4.6147 | 4.6147 |
| (−0.051, 0.044, 0.057) | 2.8804 | 2.8804 | 4.6098 | 4.6099 |
| (0.004, −0.009, 0.239) | 2.8837 | 2.8837 | 4.6125 | 4.6125 |
| (−0.02, −0.007, 0.278) | 2.8827 | 2.8827 | 4.6111 | 4.6111 |
| (−0.012, 0.024, 0.179) | 2.8828 | 2.8828 | 4.6124 | 4.6124 |
| (−0.051, 0.044, 0.307) | 2.8811 | 2.8811 | 4.6044 | 4.6045 |
| (0.004, −0.009, 0.489) | 2.8843 | 2.8843 | 4.6083 | 4.6083 |
| (−0.02, −0.007, −0.472) | 2.8832 | 2.8832 | 4.6086 | 4.6085 |
| (−0.012, 0.024, 0.429) | 2.8836 | 2.8836 | 4.6077 | 4.6077 |
| (−0.051, 0.044, −0.443) | 2.8817 | 2.8816 | 4.6043 | 4.6042 |
| (0.004, 0.491, 0.489) | 2.7519 | 2.7519 | 4.5238 | 4.5238 |
| (−0.02, 0.494, −0.472) | 2.7523 | 2.7524 | 4.5237 | 4.5237 |
| (−0.012, −0.476, 0.429) | 2.7516 | 2.7516 | 4.5249 | 4.5250 |
| (−0.051, −0.456, −0.443) | 2.7527 | 2.7528 | 4.5276 | 4.5277 |
| (0.129, 0.491, 0.489) | 2.7597 | 2.7597 | 4.5245 | 4.5244 |
| (0.105, 0.494, −0.472) | 2.7572 | 2.7572 | 4.5236 | 4.5236 |
| (0.113, −0.476, 0.429) | 2.7618 | 2.7618 | 4.5225 | 4.5226 |
| (0.074, −0.456, −0.443) | 2.7587 | 2.7587 | 4.5212 | 4.5212 |
| (0.129, −0.384, 0.489) | 2.7790 | 2.7790 | 4.5203 | 4.5203 |
| (0.105, −0.381, −0.472) | 2.7761 | 2.7762 | 4.5214 | 4.5214 |
| (0.113, −0.351, 0.429) | 2.7857 | 2.7857 | 4.5260 | 4.5260 |
| (0.074, −0.331, −0.443) | 2.7846 | 2.7846 | 4.5311 | 4.5311 |
| (0.129, −0.384, −0.261) | 2.7788 | 2.7788 | 4.5223 | 4.5223 |
| (0.105, −0.381, −0.222) | 2.7756 | 2.7757 | 4.5257 | 4.5257 |
| (0.113, −0.351, −0.321) | 2.7852 | 2.7852 | 4.5248 | 4.5248 |
| (0.074, −0.331, −0.193) | 2.7835 | 2.7835 | 4.5365 | 4.5366 |
| (0.129, −0.134, 0.239) | 2.8631 | 2.8632 | 4.5822 | 4.5822 |
| (0.105, −0.131, 0.278) | 2.8655 | 2.8655 | 4.5845 | 4.5846 |
| (0.113, −0.101, 0.179) | 2.8700 | 2.8700 | 4.5934 | 4.5933 |
| (0.074, −0.081, 0.307) | 2.8767 | 2.8767 | 4.5995 | 4.5994 |
| (0.129, −0.134, 0.489) | 2.8636 | 2.8636 | 4.5754 | 4.5754 |
| (0.105, −0.131, −0.472) | 2.8657 | 2.8657 | 4.5779 | 4.5780 |
| (0.113, −0.101, 0.429) | 2.8708 | 2.8708 | 4.5875 | 4.5875 |
| (0.074, −0.081, −0.443) | 2.8768 | 2.8767 | 4.5943 | 4.5944 |
| (0.254, −0.384, 0.489) | 2.7804 | 2.7803 | 4.5238 | 4.5238 |
| (0.23, −0.381, −0.472) | 2.7832 | 2.7832 | 4.5209 | 4.5210 |
| (0.238, −0.351, 0.429) | 2.7896 | 2.7896 | 4.5255 | 4.5255 |
| (0.199, −0.331, −0.443) | 2.7982 | 2.7982 | 4.5228 | 4.5229 |

Over all the bands, weighted by how near each level is to its edge, the root mean square miss is 0.1 meV. The series overshoots the calculated edges by 3 meV at most.

### Valleys and band edges

A valley is a minimum of a band's distance from the gap. Minima with a barrier of under 15 meV between them count as one valley, which is placed at a point of symmetry if it holds one, and its depth is that of its lowest point. These lie within 0.3 eV of their edge. Copies are those that symmetry makes, less any that are joined in that way, and more copies or bands hold more carriers at the same energy. Each band here holds one electron to a cell, since the two spins are counted apart.

| Carriers | k | Depth (eV) | Copies | Bands |
| --- | --- | --- | --- | --- |
| holes | (0, 0, 0.5) | 0.000 | 1 | 1 |
| holes | (0, 0, 0) | 0.041 | 1 | 1 |
| electrons | (0, 0.5, 0.5) | 0.000 | 1 | 1 |
| electrons | (0.5, 0, 0.5) | 0.108 | 1 | 1 |

The highest valence band is 0.15 eV wide among the calculated points, and the lowest conduction band 0.09 eV.

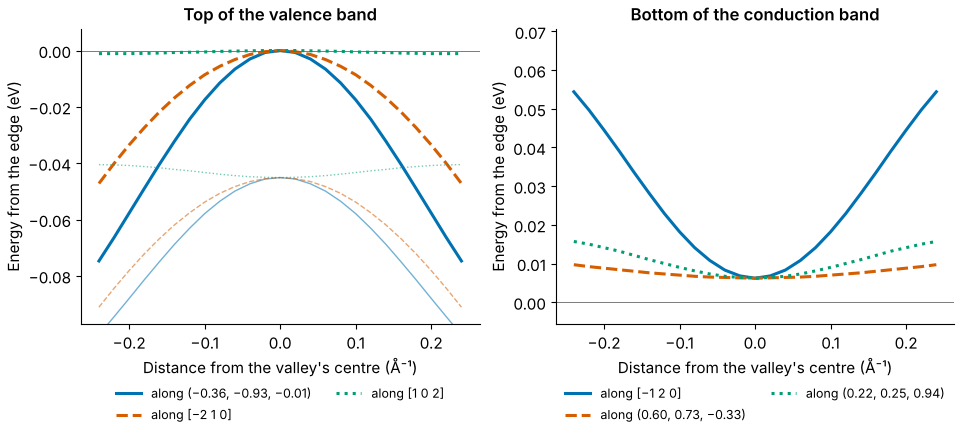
The interpolated bands of LiCrGaCuCl6 (F1) near each edge, in r²SCAN+U, along the three principal axes of that side's conductivity. Thick lines are the band at the edge, and thin ones any of the next three that come into view. The two panels have their own scales.

The band at the holes' edge, in eV from that edge, through k = (0, 0, 0.5):

| Distance (Å⁻¹) | Along (−0.36, −0.93, −0.01) | Along [−2 1 0] | Along [1 0 2] |
| --- | --- | --- | --- |
| −0.24 | −0.0747 | −0.0472 | −0.0011 |
| −0.22 | −0.0664 | −0.0401 | −0.0011 |
| −0.20 | −0.0577 | −0.0335 | −0.0011 |
| −0.18 | −0.0490 | −0.0274 | −0.0010 |
| −0.16 | −0.0404 | −0.0218 | −0.0009 |
| −0.14 | −0.0322 | −0.0168 | −0.0007 |
| −0.12 | −0.0244 | −0.0124 | −0.0006 |
| −0.10 | −0.0175 | −0.0086 | −0.0005 |
| −0.08 | −0.0115 | −0.0056 | −0.0003 |
| −0.06 | −0.0066 | −0.0032 | −0.0002 |
| −0.04 | −0.0030 | −0.0014 | −0.0001 |
| −0.02 | −0.0007 | −0.0004 | 0.0000 |
| 0.00 | 0.0000 | 0.0000 | 0.0000 |
| 0.02 | −0.0007 | −0.0004 | 0.0000 |
| 0.04 | −0.0030 | −0.0014 | −0.0001 |
| 0.06 | −0.0066 | −0.0032 | −0.0002 |
| 0.08 | −0.0115 | −0.0056 | −0.0003 |
| 0.10 | −0.0175 | −0.0086 | −0.0005 |
| 0.12 | −0.0244 | −0.0124 | −0.0006 |
| 0.14 | −0.0322 | −0.0168 | −0.0007 |
| 0.16 | −0.0404 | −0.0218 | −0.0009 |
| 0.18 | −0.0490 | −0.0274 | −0.0010 |
| 0.20 | −0.0577 | −0.0335 | −0.0011 |
| 0.22 | −0.0664 | −0.0401 | −0.0011 |
| 0.24 | −0.0747 | −0.0472 | −0.0011 |

Its rise is its mean move away from the gap at ±0.04 Å⁻¹, and a parabola has m/mₑ = 3.81 eV Å² × k² over that rise. These masses are the fitted series' at this one point, and the next section's average over all the warm carriers.

| Along | Rise (meV) | Mass (mₑ) |
| --- | --- | --- |
| (−0.36, −0.93, −0.01) | 3.00 | 2.0 |
| [−2 1 0] | 1.40 | 4.4 |
| [1 0 2] | 0.10 | flat |

The band at the electrons' edge, in eV from that edge, through k = (0, 0.5, 0.5):

| Distance (Å⁻¹) | Along [−1 2 0] | Along (0.60, 0.73, −0.33) | Along (0.22, 0.25, 0.94) |
| --- | --- | --- | --- |
| −0.24 | 0.0544 | 0.0097 | 0.0157 |
| −0.22 | 0.0497 | 0.0092 | 0.0150 |
| −0.20 | 0.0445 | 0.0088 | 0.0141 |
| −0.18 | 0.0391 | 0.0084 | 0.0132 |
| −0.16 | 0.0335 | 0.0080 | 0.0121 |
| −0.14 | 0.0281 | 0.0076 | 0.0110 |
| −0.12 | 0.0229 | 0.0073 | 0.0100 |
| −0.10 | 0.0182 | 0.0070 | 0.0090 |
| −0.08 | 0.0141 | 0.0067 | 0.0081 |
| −0.06 | 0.0108 | 0.0065 | 0.0073 |
| −0.04 | 0.0083 | 0.0064 | 0.0067 |
| −0.02 | 0.0068 | 0.0063 | 0.0064 |
| 0.00 | 0.0062 | 0.0062 | 0.0062 |
| 0.02 | 0.0068 | 0.0063 | 0.0064 |
| 0.04 | 0.0083 | 0.0064 | 0.0067 |
| 0.06 | 0.0108 | 0.0065 | 0.0073 |
| 0.08 | 0.0141 | 0.0067 | 0.0081 |
| 0.10 | 0.0182 | 0.0070 | 0.0090 |
| 0.12 | 0.0229 | 0.0073 | 0.0100 |
| 0.14 | 0.0281 | 0.0076 | 0.0110 |
| 0.16 | 0.0335 | 0.0080 | 0.0121 |
| 0.18 | 0.0391 | 0.0084 | 0.0132 |
| 0.20 | 0.0445 | 0.0088 | 0.0141 |
| 0.22 | 0.0497 | 0.0092 | 0.0150 |
| 0.24 | 0.0544 | 0.0097 | 0.0157 |

Its rises and masses are found in the same way.

| Along | Rise (meV) | Mass (mₑ) |
| --- | --- | --- |
| [−1 2 0] | 2.10 | 2.9 |
| (0.60, 0.73, −0.33) | 0.20 | flat |
| (0.22, 0.25, 0.94) | 0.50 | 12 |

### Effective masses

The mass that counts for conduction averages over every valley and band that the carriers occupy. With one time τ between collisions, σ = ne²τ/m, so the calculated σ/τ and n give the tensor 1/m without any knowledge of τ.

For holes at 300 K, BoltzTraP2 returned these densities and conductivities, with σ/τ in 10¹⁶ S/(m s):

| Fermi level into the band (eV) | Holes per cm³ | xx | xy | xz | yy | yz | zz |
| --- | --- | --- | --- | --- | --- | --- | --- |
| −0.250 | 1.26×10¹⁶ | 0.0057 | 0.0011 | 0.0000 | 0.0082 | 0.0001 | 0.0000 |
| −0.230 | 2.72×10¹⁶ | 0.0124 | 0.0024 | 0.0000 | 0.0177 | 0.0001 | 0.0001 |
| −0.210 | 5.90×10¹⁶ | 0.0269 | 0.0051 | 0.0000 | 0.0384 | 0.0002 | 0.0002 |
| −0.190 | 1.28×10¹⁷ | 0.0584 | 0.0111 | 0.0001 | 0.0832 | 0.0005 | 0.0005 |
| −0.170 | 2.77×10¹⁷ | 0.1265 | 0.0241 | 0.0002 | 0.1803 | 0.0011 | 0.0011 |
| −0.150 | 6.01×10¹⁷ | 0.2741 | 0.0523 | 0.0003 | 0.3905 | 0.0025 | 0.0023 |
| −0.130 | 1.30×10¹⁸ | 0.5931 | 0.1131 | 0.0007 | 0.8448 | 0.0054 | 0.0049 |
| −0.110 | 2.81×10¹⁸ | 1.2811 | 0.2438 | 0.0016 | 1.8239 | 0.0116 | 0.0107 |
| −0.090 | 6.06×10¹⁸ | 2.7555 | 0.5227 | 0.0034 | 3.9200 | 0.0249 | 0.0230 |
| −0.070 | 1.30×10¹⁹ | 5.8759 | 1.1067 | 0.0072 | 8.3442 | 0.0534 | 0.0495 |
| −0.050 | 2.75×10¹⁹ | 12.3110 | 2.2841 | 0.0151 | 17.4177 | 0.1130 | 0.1057 |
| −0.030 | 5.68×10¹⁹ | 24.9413 | 4.4870 | 0.0309 | 35.0244 | 0.2330 | 0.2219 |

Between those rows, the 1.0×10¹⁷ holes per cm³ of a net doping of 10¹⁷ have this σ/τ, in the same unit:

```
    0.045642     0.008712     0.000055
    0.008712     0.065029     0.000412
    0.000055     0.000412     0.000379
```

Dividing by ne²/mₑ = 0.2818, also in that unit, gives 1/m in 1/mₑ:

```
    0.16197     0.03092     0.00020
    0.03092     0.23077     0.00146
    0.00020     0.00146     0.00134
```

Its principal masses are 4.1 along (0.36, 0.93, 0.01), 6.7 along [2 −1 0] and over 30 along [1 0 2]. The conductivity mass of grains side by side is their harmonic mean, 7.61 mₑ. The Fermi level lies 0.196 eV from the edge, inside the gap, where one parabolic band of free electrons would hold 1.26×10¹⁶ per cm³. The density-of-states mass is therefore (1.00×10¹⁷/1.26×10¹⁶)^(2/3) = 3.98 mₑ.

With four different tenths of the k-points left out of the fit, though never the two at the edges, the conductivity mass is 7.613, 7.613, 7.630 and 7.626. Its largest change, 0.018 mₑ, is taken as the error from the sampling.

For electrons at 300 K, BoltzTraP2 returned these densities and conductivities, with σ/τ in 10¹⁶ S/(m s):

| Fermi level into the band (eV) | Electrons per cm³ | xx | xy | xz | yy | yz | zz |
| --- | --- | --- | --- | --- | --- | --- | --- |
| −0.283 | 1.01×10¹⁶ | 0.0023 | −0.0016 | −0.0001 | 0.0017 | 0.0000 | 0.0002 |
| −0.263 | 2.19×10¹⁶ | 0.0051 | −0.0035 | −0.0002 | 0.0038 | −0.0001 | 0.0005 |
| −0.243 | 4.75×10¹⁶ | 0.0110 | −0.0075 | −0.0004 | 0.0082 | −0.0002 | 0.0010 |
| −0.223 | 1.03×10¹⁷ | 0.0239 | −0.0163 | −0.0008 | 0.0178 | −0.0004 | 0.0022 |
| −0.203 | 2.23×10¹⁷ | 0.0517 | −0.0354 | −0.0018 | 0.0386 | −0.0008 | 0.0048 |
| −0.183 | 4.84×10¹⁷ | 0.1121 | −0.0767 | −0.0040 | 0.0837 | −0.0017 | 0.0105 |
| −0.163 | 1.05×10¹⁸ | 0.2428 | −0.1661 | −0.0086 | 0.1813 | −0.0036 | 0.0227 |
| −0.143 | 2.27×10¹⁸ | 0.5256 | −0.3596 | −0.0186 | 0.3923 | −0.0079 | 0.0491 |
| −0.123 | 4.92×10¹⁸ | 1.1359 | −0.7772 | −0.0400 | 0.8479 | −0.0170 | 0.1060 |
| −0.103 | 1.06×10¹⁹ | 2.4465 | −1.6742 | −0.0860 | 1.8261 | −0.0363 | 0.2273 |
| −0.083 | 2.28×10¹⁹ | 5.2306 | −3.5805 | −0.1827 | 3.9039 | −0.0770 | 0.4821 |
| −0.063 | 4.86×10¹⁹ | 11.0116 | −7.5428 | −0.3795 | 8.2171 | −0.1587 | 0.9978 |

Between those rows, the 1.0×10¹⁷ electrons per cm³ of a net doping of 10¹⁷ have this σ/τ, in the same unit:

```
    0.023160    -0.015844    -0.000818
   -0.015844     0.017288    -0.000347
   -0.000818    -0.000347     0.002167
```

Dividing by ne²/mₑ = 0.2818, also in that unit, gives 1/m in 1/mₑ:

```
    0.08219    -0.05623    -0.00290
   -0.05623     0.06135    -0.00123
   -0.00290    -0.00123     0.00769
```

Its principal masses are 7.8 along [1 −2 0], over 30 along (0.60, 0.73, −0.33) and over 30 along (0.22, 0.25, 0.94). The conductivity mass of grains side by side is their harmonic mean, 19.8 mₑ. The Fermi level lies 0.224 eV from the edge, inside the gap, where one parabolic band of free electrons would hold 4.36×10¹⁵ per cm³. The density-of-states mass is therefore (1.00×10¹⁷/4.36×10¹⁵)^(2/3) = 8.08 mₑ.

With four different tenths of the k-points left out of the fit, though never the two at the edges, the conductivity mass is 19.86, 19.89, 19.88 and 19.85. Its largest change, 0.057 mₑ, is taken as the error from the sampling. BoltzTraP2's four fits and sums, for both carriers, took 25 s on 4 CPUs (Intel Xeon).

Hotter carriers reach further from the edge, where a band is no longer a parabola and other valleys begin:

| Carriers | T (K) | Lightest | Middle | Heaviest | Conductivity mass | Density-of-states mass |
| --- | --- | --- | --- | --- | --- | --- |
| holes | 300 | 4.12 | 6.66 | over 30 | 7.61 | 3.98 |
| holes | 600 | 9.58 | 12.7 | over 30 | 16.3 | 4.45 |
| holes | 900 | 16.7 | 20.2 | over 30 | 27.2 | 4.43 |
| electrons | 300 | 7.75 | over 30 | over 30 | 19.8 | 8.08 |
| electrons | 600 | 14.1 | over 30 | over 30 | over 30 | 6.59 |
| electrons | 900 | 20.6 | over 30 | over 30 | over 30 | 5.53 |

### Polarons

A carrier in a polar crystal polarises the ions round it, and drags that cloud along. The coupling comes from the gap between the electronic permittivity ε∞ and the static one ε₀, which were calculated with the infrared response:

```
    3.263    -0.031    -0.007
   -0.031     3.237    -0.028
   -0.007    -0.028     3.225
```

```
    5.982     0.285     0.099
    0.285     6.477     0.828
    0.099     0.828     9.063
```

For long waves along x, y and z the longitudinal modes are the zeros of ε(ω), and each contributes a part of 1/ε∞ − 1/ε₀, here divided by three for the mean over the directions. The strongest are:

| Wave along | Energy (meV) | Frequency (THz) | Part of 1/ε∞ − 1/ε₀ |
| --- | --- | --- | --- |
| x | 43.1 | 10.43 | 0.0254 |
| y | 44.2 | 10.68 | 0.0215 |
| z | 44.0 | 10.63 | 0.0193 |
| z | 45.7 | 11.06 | 0.0102 |
| z | 7.7 | 1.85 | 0.0088 |
| z | 18.8 | 4.56 | 0.0073 |
| x | 35.4 | 8.55 | 0.0057 |
| y | 31.8 | 7.68 | 0.0053 |
| z | 18.2 | 4.41 | 0.0035 |
| y | 31.2 | 7.54 | 0.0033 |
| x | 31.1 | 7.53 | 0.0030 |
| z | 19.2 | 4.65 | 0.0027 |
| y | 28.0 | 6.77 | 0.0025 |
| y | 21.0 | 5.08 | 0.0020 |
| y | 33.3 | 8.06 | 0.0019 |
| x | 31.6 | 7.64 | 0.0017 |
| z | 23.7 | 5.74 | 0.0015 |
| z | 34.5 | 8.35 | 0.0014 |
| y | 30.2 | 7.30 | 0.0014 |
| z | 37.7 | 9.11 | 0.0013 |
| y | 37.7 | 9.11 | 0.0012 |
| x | 45.3 | 10.95 | 0.0011 |
| z | 5.4 | 1.30 | 0.0010 |
| y | 9.8 | 2.38 | 0.0009 |
| y | 36.6 | 8.84 | 0.0009 |
| x | 12.9 | 3.12 | 0.0008 |
| y | 37.6 | 9.09 | 0.0008 |
| x | 9.8 | 2.38 | 0.0008 |
| z | 8.9 | 2.16 | 0.0008 |
| y | 42.1 | 10.18 | 0.0008 |

All of them add up to 0.1645. They are replaced by the one phonon that a slow carrier would absorb as often, which is 27.1 meV at 300 K.

For holes, with their conductivity mass at 300 K, Fröhlich's coupling is α = (1/ε∞ − 1/ε₀) √(m Ry/ħω) = 0.1645 × √(7.61 × 13.606/0.0271) = 10.17. Feynman's model ties the carrier by a spring to a second particle that stands for the cloud, and chooses its two frequencies v and w, in units of ω, to make the energy least. At 0 K they are 12.95 and 1.20, which binds the polaron by 375 meV. At 300 K the free energy is least for 18.18 and 2.92. The length √(ħ/mω) is 6.1 Å, so the radius is 6.1 × √(3v/(2(v² − w²))) = 1.8 Å. That is under 5 Å, no more than a few bonds, so the continuum fails: its binding isn't to be believed, and its mass and mobility aren't given. Such a carrier is likely to trap itself on one site and move by hopping.

For electrons, with their conductivity mass at 300 K, Fröhlich's coupling is α = (1/ε∞ − 1/ε₀) √(m Ry/ħω) = 0.1645 × √(19.8 × 13.606/0.0271) = 16.41. Feynman's model ties the carrier by a spring to a second particle that stands for the cloud, and chooses its two frequencies v and w, in units of ω, to make the energy least. At 0 K they are 36.36 and 1.06, which binds the polaron by 852 meV. At 300 K the free energy is least for 40.71 and 1.84. The length √(ħ/mω) is 3.8 Å, so the radius is 3.8 × √(3v/(2(v² − w²))) = 0.72 Å. That is under 5 Å, no more than a few bonds, so the continuum fails: its binding isn't to be believed, and its mass and mobility aren't given. Such a carrier is likely to trap itself on one site and move by hopping.

| Carriers | T (K) | Phonon (meV) | α | v | w | Radius (Å) |
| --- | --- | --- | --- | --- | --- | --- |
| holes | 300 | 27.1 | 10.17 | 18.18 | 2.92 | 1.8 |
| holes | 600 | 27.4 | 10.11 | 23.70 | 7.38 | 1.6 |
| holes | 900 | 27.3 | 10.12 | 30.24 | 12.56 | 1.5 |
| electrons | 300 | 27.1 | 16.41 | 40.71 | 1.84 | 0.72 |
| electrons | 600 | 27.4 | 16.33 | 44.13 | 4.51 | 0.69 |
| electrons | 900 | 27.3 | 16.34 | 48.95 | 8.37 | 0.67 |

The model takes one round, parabolic band, with its mass at 300 K in every row, and one phonon, and leaves out the short-range pull of the lattice, which can trap a carrier even where the radius is large.

### The undoped crystal, and its dopants

A band holds carriers as N = 2(m kT/2πħ²)^(3/2) levels at its edge would, with m the density-of-states mass above. Heat then excites nᵢ = √(N_c N_v) exp(−E_g/2kT) of each kind. The gap is 1.633 eV, as these bands have it, and is kept at its value for atoms at rest.

| T (K) | N_c (per cm³) | N_v (per cm³) | E_g/2kT | nᵢ (per cm³) | Fermi level above the valence top (eV) |
| --- | --- | --- | --- | --- | --- |
| 300 | 5.76×10²⁰ | 1.99×10²⁰ | 31.58 | 6.49×10⁶ | 0.803 |
| 600 | 1.20×10²¹ | 6.66×10²⁰ | 15.79 | 1.24×10¹⁴ | 0.801 |
| 900 | 1.70×10²¹ | 1.22×10²¹ | 10.53 | 3.85×10¹⁶ | 0.804 |

A singly charged acceptor that kept the band's shape would hold one of its holes as a hydrogen atom does. With the mean static permittivity of 7.174, it is bound by 13.606 eV × 7.61/7.174² = 2010 meV, at a radius of 0.529 Å × 7.174/7.61 = 0.50 Å. That is under 5 Å, too small for this picture, so the real level depends on the dopant and is likely to be deep.

A singly charged donor that kept the band's shape would hold one of its electrons as a hydrogen atom does. With the mean static permittivity of 7.174, it is bound by 13.606 eV × 19.8/7.174² = 5240 meV, at a radius of 0.529 Å × 7.174/19.8 = 0.19 Å. That is under 5 Å, too small for this picture, so the real level depends on the dopant and is likely to be deep.

### Limits

A mass's error bar is its largest change when a tenth of the k-points is left out of the fit. That covers the sampling alone, and not the functional or the model. Any open shell's filling is the one in which the run settled, and wasn't compared with others. No Boltzmann mobility is given. Moments that heat has disordered would scatter the carriers and change their bands, which this calculation leaves out. Whether the crystal can be doped is a question for its defects.

## The gap against temperature of LiCrGaCuCl6 in polymorph F1

Structure: F1-1 (P1), 20 atoms; these results are for that ordering alone
Spins: collinear, with opposed sublattices (Cr↑, Cr↓), held fully ordered at every temperature; U − J: Cr 1.3 eV, from the calculation of the Hubbard U

Atoms move even at 0 K, and that moves the band edges. The shift is found here by freezing the motion. In a supercell every phonon is given its root mean square amplitude at a temperature, with a random sign, and DFT gives the levels of that one arrangement. Each pattern of signs is calculated forward and reversed, which cancels every term that is odd in the displacements, and several patterns show how much is left of the cross terms between modes. The same signs serve at every temperature. Freezing the atoms is sound between levels that lie far more than a phonon's energy apart, and is rough for closer ones.

The levels are from VASP with r²SCAN+rVV10+U at a cutoff of 500 eV. The density is summed at the one wave vector (¼, ¼, ¼) of the supercell, which can split degenerate levels a little, and the wave vectors of the band edges are added with no weight. The weighted point alone sets the Fermi level, so the occupations that VASP prints at the others mean nothing, and the edges are found by counting bands. Only differences from the same supercell at rest are used. A single edge's shift is measured from the cell's mean electrostatic potential, and only the gap's is free of that reference.

### The magnetic state

The crystal's own cell was first run in r²SCAN+rVV10+U with its moment free, at 600 eV and on a 5×4×2 mesh. VASP's last line, and its levels at the edges, were:

```
   1 F= -.17862726E+03 E0= -.17862726E+03  d E =-.127666E-24  mag=     0.0000
 spin component 2
 k-point    12 :       0.0000    0.0000    0.5000
  band No.  band energies     occupation
     82       2.5171      1.00000
     83       2.8683      1.00000
     84       4.5923      0.00000
     85       5.1792      0.00000
 spin component 2
 k-point    20 :       0.0000    0.5000    0.5000
  band No.  band energies     occupation
     82       2.4572      1.00000
     83       2.7381      1.00000
     84       4.5067      0.00000
     85       5.5999      0.00000
```

The moments within the atoms' spheres, in μB, are +3.43 on Cr and −3.44 on Cr, and the gap is 1.638 eV. Every supercell is held at this cell's net moment, 0 μB for each cell in it, and takes these edges' wave vectors. The supercells' energies can't be compared with this one, as their cutoff and wave vectors differ.

### The supercells and their phonons

A displaced supercell samples only the phonons whose waves fit it, so it should be wide in every direction. Among the multiples of the cell of its size, the roundest was taken, and a smaller one to show how much the size matters.

| Supercell | Atoms | Rows, in the cell's vectors | Lengths (Å) | Volume (Å³) |
| --- | --- | --- | --- | --- |
| Main | 60 | 1 −1 0; 2 1 0; 0 0 1 | 10.75, 11.01, 13.34 | 1343 |
| Small | 20 | 1 0 0; 0 1 0; 0 0 1 | 6.25, 6.26, 13.34 | 448 |

The phonons come from PET-MAD, a potential learned from r²SCAN, which is the one meant here unless another is named, by displacements of 0.02 Å at DFT's lattice. Its atoms were first relaxed, and moved by at most 0.372 Å. The modes are then laid on DFT's own positions. The main supercell has 177 modes besides the translations, all real. Their frequencies in THz are:

```
0.77 0.92 0.96 0.96 1.01 1.23 1.23 1.29 1.33 1.33 1.39 1.41 1.41 1.58 1.58 1.59
1.83 1.83 1.96 1.96 1.96 2.03 2.03 2.15 2.15 2.27 2.27 2.33 2.33 2.35 2.40 2.43
2.43 2.54 2.54 2.58 2.58 2.60 2.64 2.64 2.66 2.70 2.87 2.88 2.88 2.99 2.99 3.08
3.08 3.08 3.12 3.12 3.17 3.29 3.29 3.44 3.46 3.46 3.47 3.53 3.53 3.63 3.63 3.66
3.66 3.66 3.87 3.90 3.90 4.00 4.15 4.20 4.20 4.26 4.34 4.34 4.38 4.48 4.64 4.64
4.65 4.73 4.73 4.73 4.74 4.78 4.78 4.87 5.03 5.06 5.06 5.19 5.29 5.29 5.32 5.36
5.36 5.48 5.48 5.77 5.77 5.88 6.03 6.05 6.05 6.13 6.18 6.18 6.26 6.27 6.27 6.43
6.51 6.51 6.60 6.64 6.64 6.77 6.79 6.79 6.88 6.88 6.92 6.95 6.95 6.95 7.05 7.07
7.07 7.41 7.41 7.53 7.62 7.66 7.66 7.99 7.99 8.10 8.26 8.32 8.32 8.36 8.36 8.43
8.48 8.48 8.52 8.55 8.55 8.60 8.66 8.90 8.90 8.90 8.98 8.99 8.99 9.02 9.13 9.13
9.25 9.25 9.26 9.40 9.40 9.47 9.55 9.60 9.65 9.65 9.78 9.78 9.88 9.88 10.72 11.15
11.15
```

A mode of angular frequency ω has the mean square amplitude σ² = (ħ/2ω) coth(ħω/2kT), in coordinates weighted by the square root of the mass. Summed over the modes, that gives each element's root mean square displacement along one axis, in pm:

| T (K) | Li | Cl | Cr | Cu | Ga |
| --- | --- | --- | --- | --- | --- |
| 0 | 11.3 | 6.0 | 4.5 | 6.5 | 4.6 |
| 75 | 12.3 | 7.5 | 5.3 | 10.2 | 6.2 |
| 150 | 14.7 | 9.7 | 6.7 | 14.1 | 8.2 |
| 300 | 19.5 | 13.3 | 9.1 | 19.8 | 11.4 |
| 600 | 27.1 | 18.7 | 12.7 | 27.9 | 16.0 |

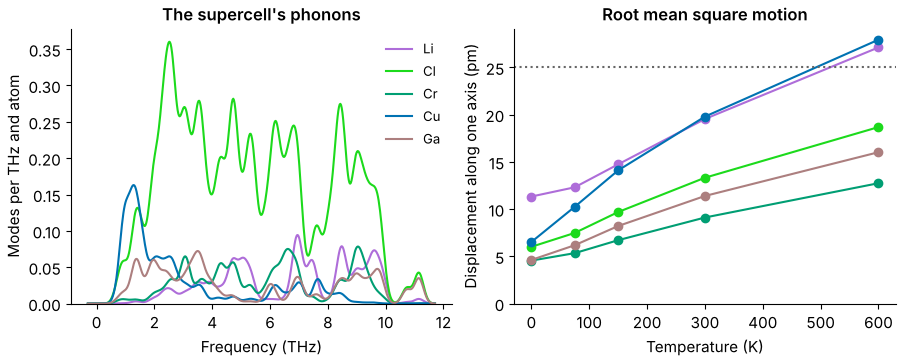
The phonons from which the supercell of 60 atoms is displaced, divided among the elements by their shares of each mode's kinetic energy (left), and each element's harmonic motion (right). Temperatures at which any element passes the dotted line aren't used.

Harmonic motion is taken as a guide only up to 25 pm, and the supercells are displaced as at 0, 150 and 300 K.

### The main supercell, of 60 atoms

At rest its 498 electrons fill 249 and 249 bands in the two spins. VASP's settings, its cycles and its levels round the gap were:

```
ENCUT = 500
EDIFF = 1.8e-05
NBANDS = 303
ISMEAR = 0
SIGMA = 0.02
ISPIN = 2
NUPDOWN = 0
LDAU = True
LDAUL = -1 -1 2 -1 -1
LDAUU = 0.0 0.0 1.3 0.0 0.0
METAGGA = R2SCAN
LUSE_VDW = True
BPARAM = 11.95
CPARAM = 0.0093
ISYM = -1
```

```
       N       E                     dE             d eps       ncg     rms          rms(c)
DAV:   1     0.636304329787E+04    0.63630E+04   -0.21272E+05  4040   0.164E+03
DAV:   2     0.566202089274E+03   -0.57968E+04   -0.55859E+04  4540   0.581E+02
DAV:   3    -0.479814554364E+03   -0.10460E+04   -0.10020E+04  6680   0.359E+02
DAV:   4    -0.650676335258E+03   -0.17086E+03   -0.16590E+03  7280   0.206E+02
DAV:   5    -0.676674620255E+03   -0.25998E+02   -0.25223E+02  7320   0.600E+01
DAV:   6    -0.682257758051E+03   -0.55831E+01   -0.54012E+01  7290   0.284E+01    0.537E+01
DAV:   7    -0.528650156412E+03    0.15361E+03   -0.20245E+02  6360   0.748E+01    0.347E+01
DAV:   8    -0.533842125885E+03   -0.51920E+01   -0.27625E+01  7080   0.257E+01    0.241E+01
DAV:   9    -0.535316672684E+03   -0.14745E+01   -0.82188E+00  7190   0.140E+01    0.144E+01
DAV:  10    -0.534988795152E+03    0.32788E+00   -0.45448E+00  6950   0.110E+01    0.795E+00
DAV:  11    -0.535386379881E+03   -0.39758E+00   -0.17124E+00  7080   0.775E+00    0.334E+00
DAV:  12    -0.535456574301E+03   -0.70194E-01   -0.56051E-01  6950   0.353E+00    0.262E+00
DAV:  13    -0.535438156134E+03    0.18418E-01   -0.13012E-01  7290   0.177E+00    0.240E+00
DAV:  14    -0.535418936999E+03    0.19219E-01   -0.61787E-02  7070   0.109E+00    0.210E+00
DAV:  15    -0.535404915378E+03    0.14022E-01   -0.40335E-02  7010   0.103E+00    0.115E+00
DAV:  16    -0.535398101138E+03    0.68142E-02   -0.28613E-02  7120   0.831E-01    0.685E-01
DAV:  17    -0.535396528714E+03    0.15724E-02   -0.25790E-02  7210   0.598E-01    0.417E-01
DAV:  18    -0.535397123711E+03   -0.59500E-03   -0.13824E-02  6900   0.407E-01    0.417E-01
DAV:  19    -0.535396882545E+03    0.24117E-03   -0.45999E-03  6800   0.294E-01    0.413E-01
DAV:  20    -0.535396628351E+03    0.25419E-03   -0.24297E-03  6920   0.205E-01    0.375E-01
DAV:  21    -0.535396213131E+03    0.41522E-03   -0.18152E-03  6550   0.203E-01    0.144E-01
DAV:  22    -0.535396237477E+03   -0.24345E-04   -0.11715E-03  6660   0.185E-01    0.987E-02
DAV:  23    -0.535396230186E+03    0.72905E-05   -0.84380E-04  6360   0.876E-02    0.134E-01
DAV:  24    -0.535396265213E+03   -0.35027E-04   -0.46374E-04  5430   0.816E-02    0.195E-01
DAV:  25    -0.535396372442E+03   -0.10723E-03   -0.32517E-04  4460   0.606E-02    0.330E-01
DAV:  26    -0.535396388769E+03   -0.16327E-04   -0.20441E-04  4090   0.717E-02    0.376E-01
DAV:  27    -0.535396391563E+03   -0.27938E-05   -0.11980E-04  3930   0.477E-02
   1 F= -.53539639E+03 E0= -.53539639E+03  d E =-.837324E-29  mag=    -0.0000
```

```
 spin component 2
 k-point     2 :       0.0000    0.0000   -0.5000
  band No.  band energies     occupation
    244       2.4948      1.00000
    245       2.4960      1.00000
    246       2.5303      1.00000
    247       2.7521      1.00000
    248       2.7524      1.00000
    249       2.8734      1.00000
    250       4.5489      0.00000
    251       4.5491      0.00000
    252       4.5971      0.00000
    253       5.1797      0.00000
    254       5.5081      0.00000
    255       5.5082      0.00000
 spin component 2
 k-point     3 :      -0.5000   -0.5000   -0.5000
  band No.  band energies     occupation
    244       2.4699      1.00000
    245       2.5120      1.00000
    246       2.5131      1.00000
    247       2.7417      1.00000
    248       2.7923      1.00000
    249       2.7926      1.00000
    250       4.5115      0.00000
    251       4.5444      0.00000
    252       4.5445      0.00000
    253       5.5247      0.00000
    254       5.5250      0.00000
    255       5.6010      0.00000
```

In the supercell's zone the valence edge lies at (0, 0, −0.5) in spin 2, and the conduction edge at (−0.5, −0.5, −0.5) in spin 2. The gap at rest is 4.5115 − 2.8734 = 1.6381 eV, the energy is −535.3964 eV, and the root mean square force 0.034 eV/Å.

Vibrations mix levels that are closer than a phonon's energy, which here reaches 46 meV. So each edge is followed as the mean of a group of levels, cut off at the widest spacing that starts within 46 meV of the edge and ends beyond 35 meV. That is one level for the valence edge, at 2.8734 eV, and the mean of 3 levels within 0.033 eV for the conduction edge, at 4.5335 eV. Their separation at rest is 1.6601 eV, and its change is taken as the gap's shift.

#### Main supercell at 0 K

Pattern 1, forward: 33 cycles, energy −534.3857 eV, root mean square force 0.304 eV/Å.

```
 spin component 2
 k-point     2 :       0.0000    0.0000   -0.5000
  band No.  band energies     occupation
    244       2.5027      1.00000
    245       2.5222      1.00000
    246       2.5687      1.00000
    247       2.6042      1.00000
    248       2.6825      1.00000
    249       2.7932      1.00000
    250       4.1579      0.00000
    251       4.3219      0.00000
    252       4.4587      0.00000
    253       5.2165      0.00000
    254       5.5675      0.00000
    255       5.7359      0.00000
 spin component 2
 k-point     3 :      -0.5000   -0.5000   -0.5000
  band No.  band energies     occupation
    244       2.4845      1.00000
    245       2.5150      1.00000
    246       2.5562      1.00000
    247       2.5994      1.00000
    248       2.6725      1.00000
    249       2.7381      1.00000
    250       4.1242      0.00000
    251       4.2879      0.00000
    252       4.4275      0.00000
    253       5.4754      0.00000
    254       5.7217      0.00000
    255       5.7751      0.00000
```

Pattern 1, reversed: 31 cycles, energy −534.1528 eV, root mean square force 0.409 eV/Å.

```
 spin component 2
 k-point     2 :       0.0000    0.0000   -0.5000
  band No.  band energies     occupation
    244       2.4679      1.00000
    245       2.4847      1.00000
    246       2.5288      1.00000
    247       2.8064      1.00000
    248       2.9005      1.00000
    249       3.0139      1.00000
    250       4.6346      0.00000
    251       4.7686      0.00000
    252       4.8932      0.00000
    253       5.0140      0.00000
    254       5.2027      0.00000
    255       5.4386      0.00000
 spin component 2
 k-point     3 :      -0.5000   -0.5000   -0.5000
  band No.  band energies     occupation
    244       2.4557      1.00000
    245       2.4889      1.00000
    246       2.5290      1.00000
    247       2.8066      1.00000
    248       2.8965      1.00000
    249       2.9809      1.00000
    250       4.6014      0.00000
    251       4.7403      0.00000
    252       4.9237      0.00000
    253       5.1631      0.00000
    254       5.3152      0.00000
    255       5.5354      0.00000
```

Pattern 2, forward: 29 cycles, energy −534.4567 eV, root mean square force 0.296 eV/Å.

```
 spin component 2
 k-point     2 :       0.0000    0.0000   -0.5000
  band No.  band energies     occupation
    244       2.5739      1.00000
    245       2.6174      1.00000
    246       2.6745      1.00000
    247       2.7434      1.00000
    248       2.8005      1.00000
    249       2.8882      1.00000
    250       4.4281      0.00000
    251       4.5185      0.00000
    252       4.5738      0.00000
    253       5.1715      0.00000
    254       5.4313      0.00000
    255       5.5882      0.00000
 spin component 2
 k-point     3 :      -0.5000   -0.5000   -0.5000
  band No.  band energies     occupation
    244       2.5659      1.00000
    245       2.6136      1.00000
    246       2.6737      1.00000
    247       2.7219      1.00000
    248       2.7889      1.00000
    249       2.8496      1.00000
    250       4.4083      0.00000
    251       4.4914      0.00000
    252       4.5467      0.00000
    253       5.4237      0.00000
    254       5.5375      0.00000
    255       5.6776      0.00000
```

Pattern 2, reversed: 28 cycles, energy −534.3646 eV, root mean square force 0.327 eV/Å.

```
 spin component 2
 k-point     2 :       0.0000    0.0000   -0.5000
  band No.  band energies     occupation
    244       2.3971      1.00000
    245       2.4257      1.00000
    246       2.5260      1.00000
    247       2.7582      1.00000
    248       2.7708      1.00000
    249       2.8783      1.00000
    250       4.5369      0.00000
    251       4.6039      0.00000
    252       4.7310      0.00000
    253       5.0645      0.00000
    254       5.3695      0.00000
    255       5.4141      0.00000
 spin component 2
 k-point     3 :      -0.5000   -0.5000   -0.5000
  band No.  band energies     occupation
    244       2.4019      1.00000
    245       2.4094      1.00000
    246       2.5178      1.00000
    247       2.7502      1.00000
    248       2.7999      1.00000
    249       2.8046      1.00000
    250       4.5059      0.00000
    251       4.5663      0.00000
    252       4.6877      0.00000
    253       5.4003      0.00000
    254       5.4114      0.00000
    255       5.4506      0.00000
```

Pattern 3, forward: 36 cycles, energy −534.3914 eV, root mean square force 0.322 eV/Å.

```
 spin component 2
 k-point     2 :       0.0000    0.0000   -0.5000
  band No.  band energies     occupation
    244       2.5390      1.00000
    245       2.5750      1.00000
    246       2.6686      1.00000
    247       2.7626      1.00000
    248       2.8028      1.00000
    249       2.9182      1.00000
    250       4.5192      0.00000
    251       4.5531      0.00000
    252       4.6688      0.00000
    253       5.2236      0.00000
    254       5.5245      0.00000
    255       5.6187      0.00000
 spin component 2
 k-point     3 :      -0.5000   -0.5000   -0.5000
  band No.  band energies     occupation
    244       2.5180      1.00000
    245       2.5841      1.00000
    246       2.6599      1.00000
    247       2.7430      1.00000
    248       2.8154      1.00000
    249       2.8706      1.00000
    250       4.4911      0.00000
    251       4.5325      0.00000
    252       4.6412      0.00000
    253       5.5147      0.00000
    254       5.5987      0.00000
    255       5.7280      0.00000
```

Pattern 3, reversed: 36 cycles, energy −534.3978 eV, root mean square force 0.300 eV/Å.

```
 spin component 2
 k-point     2 :       0.0000    0.0000   -0.5000
  band No.  band energies     occupation
    244       2.4690      1.00000
    245       2.5084      1.00000
    246       2.5638      1.00000
    247       2.6876      1.00000
    248       2.7516      1.00000
    249       2.8480      1.00000
    250       4.4042      0.00000
    251       4.5479      0.00000
    252       4.6032      0.00000
    253       5.0389      0.00000
    254       5.3264      0.00000
    255       5.3932      0.00000
 spin component 2
 k-point     3 :      -0.5000   -0.5000   -0.5000
  band No.  band energies     occupation
    244       2.4616      1.00000
    245       2.5020      1.00000
    246       2.5419      1.00000
    247       2.6636      1.00000
    248       2.7474      1.00000
    249       2.8138      1.00000
    250       4.3672      0.00000
    251       4.5258      0.00000
    252       4.5507      0.00000
    253       5.2991      0.00000
    254       5.3935      0.00000
    255       5.4841      0.00000
```

| Pattern | Separation, forward (eV) | Reversed (eV) | Their mean (eV) | Less that at rest (meV) | Valence edge's shift (meV) | Conduction edge's shift (meV) |
| --- | --- | --- | --- | --- | --- | --- |
| 1 | 1.4867 | 1.7412 | 1.6139 | −46.1 | +30.1 | −16.0 |
| 2 | 1.5939 | 1.7083 | 1.6511 | −8.9 | +9.8 | +0.9 |
| 3 | 1.6367 | 1.6332 | 1.6350 | −25.1 | +9.7 | −15.4 |

The mean shift of the gap is −26.7 meV, with a standard error of 10.8 meV over the 3 patterns.

#### Main supercell at 150 K

Pattern 1, forward: 31 cycles, energy −533.7796 eV, root mean square force 0.352 eV/Å.

```
 spin component 2
 k-point     2 :       0.0000    0.0000   -0.5000
  band No.  band energies     occupation
    244       2.4920      1.00000
    245       2.5124      1.00000
    246       2.5783      1.00000
    247       2.6049      1.00000
    248       2.6925      1.00000
    249       2.7989      1.00000
    250       4.1423      0.00000
    251       4.2906      0.00000
    252       4.4166      0.00000
    253       5.1764      0.00000
    254       5.5243      0.00000
    255       5.7059      0.00000
 spin component 2
 k-point     3 :      -0.5000   -0.5000   -0.5000
  band No.  band energies     occupation
    244       2.4911      1.00000
    245       2.5012      1.00000
    246       2.5755      1.00000
    247       2.5982      1.00000
    248       2.6782      1.00000
    249       2.7493      1.00000
    250       4.1051      0.00000
    251       4.2564      0.00000
    252       4.3860      0.00000
    253       5.4296      0.00000
    254       5.6665      0.00000
    255       5.7423      0.00000
```

Pattern 1, reversed: 33 cycles, energy −533.4309 eV, root mean square force 0.496 eV/Å.

```
 spin component 2
 k-point     2 :       0.0000    0.0000   -0.5000
  band No.  band energies     occupation
    244       2.4925      1.00000
    245       2.5100      1.00000
    246       2.5815      1.00000
    247       2.8055      1.00000
    248       2.8970      1.00000
    249       3.0063      1.00000
    250       4.6728      0.00000
    251       4.7626      0.00000
    252       4.8083      0.00000
    253       5.0064      0.00000
    254       5.1491      0.00000
    255       5.3732      0.00000
 spin component 2
 k-point     3 :      -0.5000   -0.5000   -0.5000
  band No.  band energies     occupation
    244       2.4717      1.00000
    245       2.5158      1.00000
    246       2.5832      1.00000
    247       2.8048      1.00000
    248       2.8957      1.00000
    249       2.9728      1.00000
    250       4.6418      0.00000
    251       4.7350      0.00000
    252       4.9340      0.00000
    253       5.0248      0.00000
    254       5.2856      0.00000
    255       5.4567      0.00000
```

Pattern 2, forward: 31 cycles, energy −533.6585 eV, root mean square force 0.409 eV/Å.

```
 spin component 2
 k-point     2 :       0.0000    0.0000   -0.5000
  band No.  band energies     occupation
    244       2.5490      1.00000
    245       2.6261      1.00000
    246       2.6543      1.00000
    247       2.7558      1.00000
    248       2.7987      1.00000
    249       2.8860      1.00000
    250       4.3690      0.00000
    251       4.4958      0.00000
    252       4.5652      0.00000
    253       5.1085      0.00000
    254       5.3806      0.00000
    255       5.5737      0.00000
 spin component 2
 k-point     3 :      -0.5000   -0.5000   -0.5000
  band No.  band energies     occupation
    244       2.5623      1.00000
    245       2.6159      1.00000
    246       2.6596      1.00000
    247       2.7157      1.00000
    248       2.7920      1.00000
    249       2.8532      1.00000
    250       4.3523      0.00000
    251       4.4726      0.00000
    252       4.5400      0.00000
    253       5.3089      0.00000
    254       5.5105      0.00000
    255       5.6652      0.00000
```

Pattern 2, reversed: 40 cycles, energy −533.7596 eV, root mean square force 0.368 eV/Å.

```
 spin component 2
 k-point     2 :       0.0000    0.0000   -0.5000
  band No.  band energies     occupation
    244       2.3845      1.00000
    245       2.4515      1.00000
    246       2.5538      1.00000
    247       2.7693      1.00000
    248       2.7870      1.00000
    249       2.8918      1.00000
    250       4.5327      0.00000
    251       4.6223      0.00000
    252       4.8195      0.00000
    253       4.9925      0.00000
    254       5.2705      0.00000
    255       5.3456      0.00000
 spin component 2
 k-point     3 :      -0.5000   -0.5000   -0.5000
  band No.  band energies     occupation
    244       2.4168      1.00000
    245       2.4299      1.00000
    246       2.5532      1.00000
    247       2.7680      1.00000
    248       2.8086      1.00000
    249       2.8180      1.00000
    250       4.4996      0.00000
    251       4.5817      0.00000
    252       4.7757      0.00000
    253       5.2806      0.00000
    254       5.3179      0.00000
    255       5.4056      0.00000
```

Pattern 3, forward: 12 cycles, energy −533.7747 eV, root mean square force 0.374 eV/Å.

```
 spin component 2
 k-point     2 :       0.0000    0.0000   -0.5000
  band No.  band energies     occupation
    244       2.5052      1.00000
    245       2.5562      1.00000
    246       2.6783      1.00000
    247       2.7683      1.00000
    248       2.8161      1.00000
    249       2.9160      1.00000
    250       4.4879      0.00000
    251       4.5590      0.00000
    252       4.6753      0.00000
    253       5.1863      0.00000
    254       5.4664      0.00000
    255       5.5967      0.00000
 spin component 2
 k-point     3 :      -0.5000   -0.5000   -0.5000
  band No.  band energies     occupation
    244       2.4851      1.00000
    245       2.5751      1.00000
    246       2.6832      1.00000
    247       2.7363      1.00000
    248       2.8181      1.00000
    249       2.8815      1.00000
    250       4.4626      0.00000
    251       4.5369      0.00000
    252       4.6486      0.00000
    253       5.4604      0.00000
    254       5.5458      0.00000
    255       5.7139      0.00000
```

Pattern 3, reversed: 40 cycles, energy −533.8102 eV, root mean square force 0.344 eV/Å.

```
 spin component 2
 k-point     2 :       0.0000    0.0000   -0.5000
  band No.  band energies     occupation
    244       2.4642      1.00000
    245       2.5239      1.00000
    246       2.5657      1.00000
    247       2.6959      1.00000
    248       2.7706      1.00000
    249       2.8647      1.00000
    250       4.3877      0.00000
    251       4.5638      0.00000
    252       4.6352      0.00000
    253       4.9786      0.00000
    254       5.2636      0.00000
    255       5.3374      0.00000
 spin component 2
 k-point     3 :      -0.5000   -0.5000   -0.5000
  band No.  band energies     occupation
    244       2.4629      1.00000
    245       2.5221      1.00000
    246       2.5444      1.00000
    247       2.6621      1.00000
    248       2.7611      1.00000
    249       2.8407      1.00000
    250       4.3493      0.00000
    251       4.5406      0.00000
    252       4.5834      0.00000
    253       5.2073      0.00000
    254       5.3387      0.00000
    255       5.4306      0.00000
```

| Pattern | Separation, forward (eV) | Reversed (eV) | Their mean (eV) | Less that at rest (meV) | Valence edge's shift (meV) | Conduction edge's shift (meV) |
| --- | --- | --- | --- | --- | --- | --- |
| 1 | 1.4503 | 1.7640 | 1.6071 | −52.9 | +29.2 | −23.7 |
| 2 | 1.5690 | 1.7272 | 1.6481 | −12.0 | +15.5 | +3.5 |
| 3 | 1.6334 | 1.6264 | 1.6299 | −30.2 | +16.9 | −13.2 |

The mean shift of the gap is −31.7 meV, with a standard error of 11.9 meV over the 3 patterns.

#### Main supercell at 300 K

Pattern 1, forward: 27 cycles, energy −532.4986 eV, root mean square force 0.486 eV/Å.

```
 spin component 2
 k-point     2 :       0.0000    0.0000   -0.5000
  band No.  band energies     occupation
    244       2.4968      1.00000
    245       2.5122      1.00000
    246       2.5647      1.00000
    247       2.6101      1.00000
    248       2.6878      1.00000
    249       2.7889      1.00000
    250       4.0558      0.00000
    251       4.2096      0.00000
    252       4.3639      0.00000
    253       5.1118      0.00000
    254       5.4780      0.00000
    255       5.6762      0.00000
 spin component 2
 k-point     3 :      -0.5000   -0.5000   -0.5000
  band No.  band energies     occupation
    244       2.4848      1.00000
    245       2.5119      1.00000
    246       2.5510      1.00000
    247       2.6067      1.00000
    248       2.6650      1.00000
    249       2.7461      1.00000
    250       4.0163      0.00000
    251       4.1752      0.00000
    252       4.3340      0.00000
    253       5.3411      0.00000
    254       5.6341      0.00000
    255       5.6974      0.00000
```

Pattern 1, reversed: 12 cycles, energy −531.8903 eV, root mean square force 0.721 eV/Å.

```
 spin component 2
 k-point     2 :       0.0000    0.0000   -0.5000
  band No.  band energies     occupation
    244       2.5093      1.00000
    245       2.5304      1.00000
    246       2.6129      1.00000
    247       2.7949      1.00000
    248       2.9140      1.00000
    249       3.0295      1.00000
    250       4.6200      0.00000
    251       4.7242      0.00000
    252       4.7721      0.00000
    253       5.0498      0.00000
    254       5.0787      0.00000
    255       5.2881      0.00000
 spin component 2
 k-point     3 :      -0.5000   -0.5000   -0.5000
  band No.  band energies     occupation
    244       2.4794      1.00000
    245       2.5361      1.00000
    246       2.6146      1.00000
    247       2.7920      1.00000
    248       2.9144      1.00000
    249       3.0012      1.00000
    250       4.6571      0.00000
    251       4.7425      0.00000
    252       4.8171      0.00000
    253       5.0263      0.00000
    254       5.2048      0.00000
    255       5.3590      0.00000
```

Pattern 2, forward: 12 cycles, energy −531.8441 eV, root mean square force 0.791 eV/Å.

```
 spin component 2
 k-point     2 :       0.0000    0.0000   -0.5000
  band No.  band energies     occupation
    244       2.5133      1.00000
    245       2.5558      1.00000
    246       2.6596      1.00000
    247       2.7592      1.00000
    248       2.7999      1.00000
    249       2.8819      1.00000
    250       4.3341      0.00000
    251       4.4786      0.00000
    252       4.5515      0.00000
    253       4.9943      0.00000
    254       5.3086      0.00000
    255       5.5482      0.00000
 spin component 2
 k-point     3 :      -0.5000   -0.5000   -0.5000
  band No.  band energies     occupation
    244       2.5062      1.00000
    245       2.5615      1.00000
    246       2.6543      1.00000
    247       2.7150      1.00000
    248       2.7998      1.00000
    249       2.8482      1.00000
    250       4.3214      0.00000
    251       4.4588      0.00000
    252       4.5288      0.00000
    253       5.1588      0.00000
    254       5.4356      0.00000
    255       5.6493      0.00000
```

Pattern 2, reversed: 37 cycles, energy −532.5046 eV, root mean square force 0.490 eV/Å.

```
 spin component 2
 k-point     2 :       0.0000    0.0000   -0.5000
  band No.  band energies     occupation
    244       2.4069      1.00000
    245       2.4855      1.00000
    246       2.5717      1.00000
    247       2.7679      1.00000
    248       2.8042      1.00000
    249       2.8932      1.00000
    250       4.5221      0.00000
    251       4.6248      0.00000
    252       4.8590      0.00000
    253       4.9123      0.00000
    254       5.1300      0.00000
    255       5.2712      0.00000
 spin component 2
 k-point     3 :      -0.5000   -0.5000   -0.5000
  band No.  band energies     occupation
    244       2.4355      1.00000
    245       2.4649      1.00000
    246       2.5761      1.00000
    247       2.7733      1.00000
    248       2.8121      1.00000
    249       2.8245      1.00000
    250       4.4870      0.00000
    251       4.5819      0.00000
    252       4.8428      0.00000
    253       5.1225      0.00000
    254       5.1588      0.00000
    255       5.3705      0.00000
```

Pattern 3, forward: 27 cycles, energy −532.4893 eV, root mean square force 0.526 eV/Å.

```
 spin component 2
 k-point     2 :       0.0000    0.0000   -0.5000
  band No.  band energies     occupation
    244       2.4940      1.00000
    245       2.5363      1.00000
    246       2.6522      1.00000
    247       2.7714      1.00000
    248       2.8241      1.00000
    249       2.9152      1.00000
    250       4.4545      0.00000
    251       4.5570      0.00000
    252       4.6681      0.00000
    253       5.1306      0.00000
    254       5.4026      0.00000
    255       5.5700      0.00000
 spin component 2
 k-point     3 :      -0.5000   -0.5000   -0.5000
  band No.  band energies     occupation
    244       2.4750      1.00000
    245       2.5558      1.00000
    246       2.6717      1.00000
    247       2.7189      1.00000
    248       2.8293      1.00000
    249       2.8885      1.00000
    250       4.4312      0.00000
    251       4.5357      0.00000
    252       4.6436      0.00000
    253       5.3780      0.00000
    254       5.4998      0.00000
    255       5.6922      0.00000
```

Pattern 3, reversed: 33 cycles, energy −532.5996 eV, root mean square force 0.453 eV/Å.

```
 spin component 2
 k-point     2 :       0.0000    0.0000   -0.5000
  band No.  band energies     occupation
    244       2.4665      1.00000
    245       2.5216      1.00000
    246       2.5830      1.00000
    247       2.6785      1.00000
    248       2.7748      1.00000
    249       2.8820      1.00000
    250       4.3442      0.00000
    251       4.5696      0.00000
    252       4.6501      0.00000
    253       4.8801      0.00000
    254       5.1517      0.00000
    255       5.2494      0.00000
 spin component 2
 k-point     3 :      -0.5000   -0.5000   -0.5000
  band No.  band energies     occupation
    244       2.4688      1.00000
    245       2.5272      1.00000
    246       2.5625      1.00000
    247       2.6395      1.00000
    248       2.7607      1.00000
    249       2.8648      1.00000
    250       4.3040      0.00000
    251       4.5481      0.00000
    252       4.5958      0.00000
    253       5.0716      0.00000
    254       5.2286      0.00000
    255       5.3486      0.00000
```

| Pattern | Separation, forward (eV) | Reversed (eV) | Their mean (eV) | Less that at rest (meV) | Valence edge's shift (meV) | Conduction edge's shift (meV) |
| --- | --- | --- | --- | --- | --- | --- |
| 1 | 1.3863 | 1.7094 | 1.5478 | −112.2 | +35.8 | −76.4 |
| 2 | 1.5544 | 1.7440 | 1.6492 | −10.8 | +14.1 | +3.3 |
| 3 | 1.6216 | 1.6006 | 1.6111 | −48.9 | +25.2 | −23.7 |

The mean shift of the gap is −57.3 meV, with a standard error of 29.6 meV over the 3 patterns.

### The small supercell, of 20 atoms

At rest its 166 electrons fill 83 and 83 bands in the two spins. VASP's settings, its cycles and its levels round the gap were:

```
ENCUT = 500
EDIFF = 6e-06
NBANDS = 101
ISMEAR = 0
SIGMA = 0.02
ISPIN = 2
NUPDOWN = 0
LDAU = True
LDAUL = -1 -1 2 -1 -1
LDAUU = 0.0 0.0 1.3 0.0 0.0
METAGGA = R2SCAN
LUSE_VDW = True
BPARAM = 11.95
CPARAM = 0.0093
ISYM = -1
```

```
       N       E                     dE             d eps       ncg     rms          rms(c)
DAV:   1     0.228493885896E+04    0.22849E+04   -0.71352E+04  1368   0.161E+03
DAV:   2     0.204929557188E+03   -0.20800E+04   -0.19953E+04  1872   0.696E+02
DAV:   3    -0.192344262640E+03   -0.39727E+03   -0.38552E+03  2304   0.339E+02
DAV:   4    -0.224793409656E+03   -0.32449E+02   -0.31640E+02  2152   0.916E+01
DAV:   5    -0.228068167242E+03   -0.32748E+01   -0.32144E+01  2368   0.369E+01
DAV:   6    -0.228321653874E+03   -0.25349E+00   -0.24817E+00  1800   0.675E+00    0.314E+01
DAV:   7    -0.176490535905E+03    0.51831E+02   -0.95984E+01  2128   0.744E+01    0.198E+01
DAV:   8    -0.178174459347E+03   -0.16839E+01   -0.74788E+00  2424   0.202E+01    0.149E+01
DAV:   9    -0.178499006427E+03   -0.32455E+00   -0.22478E+00  2400   0.158E+01    0.704E+00
DAV:  10    -0.178424784860E+03    0.74222E-01   -0.10553E+00  2336   0.854E+00    0.430E+00
DAV:  11    -0.178530242424E+03   -0.10546E+00   -0.30329E-01  2408   0.467E+00    0.234E+00
DAV:  12    -0.178538377758E+03   -0.81353E-02   -0.74290E-02  2088   0.160E+00    0.208E+00
DAV:  13    -0.178528574550E+03    0.98032E-02   -0.35480E-02  2304   0.155E+00    0.169E+00
DAV:  14    -0.178522452152E+03    0.61224E-02   -0.46795E-02  2152   0.156E+00    0.102E+00
DAV:  15    -0.178521334686E+03    0.11175E-02   -0.15798E-02  2160   0.796E-01    0.858E-01
DAV:  16    -0.178520282690E+03    0.10520E-02   -0.47638E-03  2288   0.384E-01    0.777E-01
DAV:  17    -0.178518613983E+03    0.16687E-02   -0.17856E-03  2192   0.636E-01    0.279E-01
DAV:  18    -0.178518697269E+03   -0.83286E-04   -0.22982E-03  2080   0.213E-01    0.279E-01
DAV:  19    -0.178518510347E+03    0.18692E-03   -0.40862E-04  2064   0.180E-01    0.195E-01
DAV:  20    -0.178518370806E+03    0.13954E-03   -0.26588E-04  2128   0.142E-01    0.125E-01
DAV:  21    -0.178518383496E+03   -0.12690E-04   -0.32731E-04  2184   0.105E-01    0.775E-02
DAV:  22    -0.178518374662E+03    0.88344E-05   -0.54341E-05  1784   0.557E-02    0.558E-02
DAV:  23    -0.178518373665E+03    0.99705E-06   -0.18573E-05  1152   0.324E-02
   1 F= -.17851837E+03 E0= -.17851837E+03  d E =-.455095E-26  mag=     0.0000
```

```
 spin component 2
 k-point     2 :       0.0000    0.0000   -0.5000
  band No.  band energies     occupation
     78       2.2180      1.00000
     79       2.2981      1.00000
     80       2.3915      1.00000
     81       2.4595      1.00000
     82       2.5012      1.00000
     83       2.8582      0.98651
     84       4.5828      0.00000
     85       5.1881      0.00000
     86       6.3775      0.00000
     87       6.5498      0.00000
     88       6.6237      0.00000
     89       6.6993      0.00000
 spin component 2
 k-point     3 :       0.0000   -0.5000   -0.5000
  band No.  band energies     occupation
     78       2.1881      1.00000
     79       2.2235      1.00000
     80       2.3016      1.00000
     81       2.4366      1.00000
     82       2.4489      1.00000
     83       2.7250      1.00000
     84       4.4965      0.00000
     85       5.6118      0.00000
     86       6.2891      0.00000
     87       6.4424      0.00000
     88       6.5764      0.00000
     89       6.6601      0.00000
```

In the supercell's zone the valence edge lies at (0, 0, −0.5) in spin 2, and the conduction edge at (0, −0.5, −0.5) in spin 2. The gap at rest is 4.4965 − 2.8582 = 1.6383 eV, the energy is −178.5184 eV, and the root mean square force 0.051 eV/Å.

Vibrations mix levels that are closer than a phonon's energy, which here reaches 44 meV. So each edge is followed as the mean of a group of levels, cut off at the widest spacing that starts within 44 meV of the edge and ends beyond 35 meV. That is one level for the valence edge, at 2.8582 eV, and one level for the conduction edge, at 4.4965 eV. Their separation at rest is 1.6383 eV, and its change is taken as the gap's shift.

#### Small supercell at 300 K

Pattern 1, forward: 26 cycles, energy −177.2992 eV, root mean square force 0.595 eV/Å.

```
 spin component 2
 k-point     2 :       0.0000    0.0000   -0.5000
  band No.  band energies     occupation
     78       2.2231      1.00000
     79       2.2984      1.00000
     80       2.4745      1.00000
     81       2.5805      1.00000
     82       2.6003      1.00000
     83       3.3581      0.99967
     84       4.5486      0.00000
     85       5.3213      0.00000
     86       6.0904      0.00000
     87       6.3656      0.00000
     88       6.5539      0.00000
     89       6.5654      0.00000
 spin component 2
 k-point     3 :       0.0000   -0.5000   -0.5000
  band No.  band energies     occupation
     78       2.2278      1.00000
     79       2.3111      1.00000
     80       2.4587      1.00000
     81       2.5653      1.00000
     82       2.6253      1.00000
     83       3.2952      1.00000
     84       4.8141      0.00000
     85       5.2413      0.00000
     86       6.1224      0.00000
     87       6.2356      0.00000
     88       6.7602      0.00000
     89       6.8118      0.00000
```

Pattern 1, reversed: 24 cycles, energy −176.2880 eV, root mean square force 1.339 eV/Å.

```
 spin component 2
 k-point     2 :       0.0000    0.0000   -0.5000
  band No.  band energies     occupation
     78       2.0362      1.00000
     79       2.1404      1.00000
     80       2.3024      1.00000
     81       2.3961      1.00000
     82       2.5014      1.00000
     83       2.5733      1.00000
     84       3.8213      0.00000
     85       5.4441      0.00000
     86       6.1073      0.00000
     87       6.2999      0.00000
     88       6.3563      0.00000
     89       6.5137      0.00000
 spin component 2
 k-point     3 :       0.0000   -0.5000   -0.5000
  band No.  band energies     occupation
     78       2.0191      1.00000
     79       2.1460      1.00000
     80       2.2407      1.00000
     81       2.3067      1.00000
     82       2.4702      1.00000
     83       2.4983      1.00000
     84       3.7067      0.00000
     85       5.9076      0.00000
     86       6.1553      0.00000
     87       6.2855      0.00000
     88       6.3580      0.00000
     89       6.3876      0.00000
```

Pattern 2, forward: 26 cycles, energy −177.7256 eV, root mean square force 0.481 eV/Å.

```
 spin component 2
 k-point     2 :       0.0000    0.0000   -0.5000
  band No.  band energies     occupation
     78       2.0294      1.00000
     79       2.1357      1.00000
     80       2.2223      1.00000
     81       2.2968      1.00000
     82       2.3938      1.00000
     83       2.7776      1.00000
     84       4.6425      0.00000
     85       4.9413      0.00000
     86       6.2471      0.00000
     87       6.4246      0.00000
     88       6.4452      0.00000
     89       6.5480      0.00000
 spin component 2
 k-point     3 :       0.0000   -0.5000   -0.5000
  band No.  band energies     occupation
     78       2.0211      1.00000
     79       2.0435      1.00000
     80       2.1724      1.00000
     81       2.2418      1.00000
     82       2.3887      1.00000
     83       2.6700      1.00000
     84       4.5565      0.00000
     85       5.2236      0.00000
     86       6.1528      0.00000
     87       6.3734      0.00000
     88       6.3978      0.00000
     89       6.5308      0.00000
```

Pattern 2, reversed: 24 cycles, energy −177.7242 eV, root mean square force 0.385 eV/Å.

```
 spin component 2
 k-point     2 :       0.0000    0.0000   -0.5000
  band No.  band energies     occupation
     78       2.3548      1.00000
     79       2.3992      1.00000
     80       2.4930      1.00000
     81       2.5715      1.00000
     82       2.5909      1.00000
     83       2.8514      1.00000
     84       4.4647      0.00000
     85       5.2199      0.00000
     86       6.3724      0.00000
     87       6.5217      0.00000
     88       6.6191      0.00000
     89       6.7704      0.00000
 spin component 2
 k-point     3 :       0.0000   -0.5000   -0.5000
  band No.  band energies     occupation
     78       2.3008      1.00000
     79       2.3182      1.00000
     80       2.4466      1.00000
     81       2.5403      1.00000
     82       2.6156      1.00000
     83       2.7314      1.00000
     84       4.3874      0.00000
     85       5.7539      0.00000
     86       6.3228      0.00000
     87       6.5326      0.00000
     88       6.6678      0.00000
     89       6.7416      0.00000
```

| Pattern | Separation, forward (eV) | Reversed (eV) | Their mean (eV) | Less that at rest (meV) | Valence edge's shift (meV) | Conduction edge's shift (meV) |
| --- | --- | --- | --- | --- | --- | --- |
| 1 | 1.4560 | 1.1334 | 1.2947 | −343.6 | +107.5 | −236.1 |
| 2 | 1.7789 | 1.5360 | 1.6575 | +19.1 | −43.7 | −24.6 |

The mean shift of the gap is −162.2 meV, with a standard error of 181.4 meV over the 2 patterns.

### Wider groups of levels

Displacements also make the edge's levels repel those a little further out. That narrows the gap in the real crystal too, but a supercell holds only a few of those levels, and one that happens to lie close can push far too hard. In a flat band the outermost level is also just that of the site which the displacements favour most. The mean of a wider group, cut off at the widest spacing between 0.15 and 0.35 eV from the edge, has none of these effects among its own levels, real or not, though it keeps those with deeper ones, and may take in other bands that move differently. Its difference from the edge's own shift is counted as an error. In the main supercell the wide groups have 3 and 3 of the valence and conduction levels, whose means lie 1.7408 eV apart at rest. In the small supercell the wide groups have 1 and 1 of the valence and conduction levels, whose means lie 1.6383 eV apart at rest.

| Supercell | T (K) | Pattern | Separation, forward (eV) | Reversed (eV) | Their mean less that at rest (meV) |
| --- | --- | --- | --- | --- | --- |
| Main | 0 | 1 | 1.5866 | 1.8482 | −23.5 |
| Main | 0 | 2 | 1.6714 | 1.7842 | −13.0 |
| Main | 0 | 3 | 1.7271 | 1.7188 | −17.9 |
| Main | 150 | 1 | 1.5504 | 1.8673 | −32.0 |
| Main | 150 | 2 | 1.6415 | 1.8030 | −18.6 |
| Main | 150 | 3 | 1.7159 | 1.7140 | −25.9 |
| Main | 300 | 1 | 1.4796 | 1.8261 | −88.0 |
| Main | 300 | 2 | 1.6227 | 1.8155 | −21.8 |
| Main | 300 | 3 | 1.6999 | 1.7042 | −38.8 |
| Small | 300 | 1 | 1.4560 | 1.1334 | −343.6 |
| Small | 300 | 2 | 1.7789 | 1.5360 | +19.1 |

### The amplitudes against DFT's forces

The displaced supercells also test the amplitudes. DFT's forces F do the work W = −F·u against the displacements u, which for harmonic motion is twice the energy E above rest. So 2E − W/2 is the quadratic part of DFT's energy, which should equal the potential's harmonic energy, and W/2 − E is the quartic part.

| T (K) | Pattern | Potential's harmonic energy (eV) | E, mean of the pair (eV) | W, mean of the pair (eV) | Quadratic part (eV) | Quartic part (eV) |
| --- | --- | --- | --- | --- | --- | --- |
| 0 | 1 | 0.968 | 1.127 | 2.304 | 1.102 | 0.025 |
| 0 | 2 | 0.968 | 0.986 | 1.996 | 0.973 | 0.012 |
| 0 | 3 | 0.968 | 1.002 | 2.030 | 0.989 | 0.013 |
| 150 | 1 | 1.459 | 1.791 | 3.765 | 1.700 | 0.091 |
| 150 | 2 | 1.459 | 1.687 | 3.698 | 1.526 | 0.161 |
| 150 | 3 | 1.459 | 1.604 | 3.339 | 1.538 | 0.066 |
| 300 | 1 | 2.457 | 3.202 | 7.055 | 2.876 | 0.326 |
| 300 | 2 | 2.457 | 3.222 | 7.834 | 2.527 | 0.695 |
| 300 | 3 | 2.457 | 2.852 | 6.210 | 2.599 | 0.253 |

The mean work over twice the potential's mean harmonic energy is r = 1.089 at 0 K, r = 1.234 at 150 K and r = 1.431 at 300 K. A ratio above 1, from either part, means that DFT's own amplitudes would be smaller. Their squares, and with them the shift, go as 1/√r at 0 K and nearer to 1/r when warm.

### Along molecular dynamics at 300 K

Harmonic displacements can strain bonds that real motion would keep, both because they run in straight lines and because the potential's modes are laid on DFT's positions, which aren't quite its own. As a check, the main supercell was also run by classical Langevin dynamics in PET-MAD at the static lattice, in steps of 3 fs. Every atom was given a mass of 30 u, which leaves classical averages over positions unchanged. This has the potential's full anharmonicity, and no zero-point motion. The shifts are measured from the potential's own structure at rest, which cancels part of its error in the structure. In DFT that structure lies +3.032 eV from the one used above, with a root mean square force of 0.513 eV/Å, and its levels were:

```
 spin component 2
 k-point     2 :       0.0000    0.0000   -0.5000
  band No.  band energies     occupation
    244       2.6085      1.00000
    245       2.6086      1.00000
    246       2.6138      1.00000
    247       3.4979      1.00000
    248       3.4980      1.00000
    249       3.6307      1.00000
    250       4.8219      0.00000
    251       4.8221      0.00000
    252       4.8847      0.00000
    253       4.9189      0.00000
    254       5.2031      0.00000
    255       5.2033      0.00000
 spin component 2
 k-point     3 :      -0.5000   -0.5000   -0.5000
  band No.  band energies     occupation
    244       2.6066      1.00000
    245       2.6235      1.00000
    246       2.6235      1.00000
    247       3.5129      1.00000
    248       3.5131      1.00000
    249       3.5297      1.00000
    250       4.7685      0.00000
    251       4.8650      0.00000
    252       4.8652      0.00000
    253       5.1951      0.00000
    254       5.1954      0.00000
    255       5.2551      0.00000
```

Its gap is 1.1378 eV, −500.3 meV from that of DFT's structure. As above, the valence edge is the mean of 1 and the conduction edge of 3 of its levels, and their separation is 4.8329 − 3.6307 = 1.2022 eV.

Snapshot 1, at 3 ps:

```
 spin component 2
 k-point     2 :       0.0000    0.0000   -0.5000
  band No.  band energies     occupation
    244       2.5175      1.00000
    245       2.5472      1.00000
    246       2.6917      1.00000
    247       2.7511      1.00000
    248       2.9100      1.00000
    249       3.5353      1.00000
    250       3.9231      0.00000
    251       4.4781      0.00000
    252       4.7606      0.00000
    253       5.1569      0.00000
    254       5.4354      0.00000
    255       5.5199      0.00000
 spin component 2
 k-point     3 :      -0.5000   -0.5000   -0.5000
  band No.  band energies     occupation
    244       2.4958      1.00000
    245       2.5354      1.00000
    246       2.6824      1.00000
    247       2.7328      1.00000
    248       2.8819      1.00000
    249       3.4718      1.00000
    250       3.9275      0.00000
    251       4.4698      0.00000
    252       4.7684      0.00000
    253       5.4380      0.00000
    254       5.5214      0.00000
    255       5.5950      0.00000
```

Snapshot 2, at 4.2 ps:

```
 spin component 2
 k-point     2 :       0.0000    0.0000   -0.5000
  band No.  band energies     occupation
    244       2.4840      1.00000
    245       2.5266      1.00000
    246       2.5532      1.00000
    247       3.0024      1.00000
    248       3.1773      1.00000
    249       3.3943      1.00000
    250       4.3254      0.00000
    251       4.4981      0.00000
    252       4.7911      0.00000
    253       4.8295      0.00000
    254       5.0694      0.00000
    255       5.2214      0.00000
 spin component 2
 k-point     3 :      -0.5000   -0.5000   -0.5000
  band No.  band energies     occupation
    244       2.4785      1.00000
    245       2.5300      1.00000
    246       2.5563      1.00000
    247       2.9541      1.00000
    248       3.1506      1.00000
    249       3.3992      1.00000
    250       4.3356      0.00000
    251       4.4966      0.00000
    252       4.7548      0.00000
    253       5.0435      0.00000
    254       5.1251      0.00000
    255       5.2838      0.00000
```

Snapshot 3, at 5.4 ps:

```
 spin component 2
 k-point     2 :       0.0000    0.0000   -0.5000
  band No.  band energies     occupation
    244       2.5850      1.00000
    245       2.6138      1.00000
    246       2.6911      1.00000
    247       2.8327      1.00000
    248       3.3588      1.00000
    249       3.4744      1.00000
    250       4.0233      0.00000
    251       4.5495      0.00000
    252       4.6621      0.00000
    253       4.8251      0.00000
    254       4.9653      0.00000
    255       5.0568      0.00000
 spin component 2
 k-point     3 :      -0.5000   -0.5000   -0.5000
  band No.  band energies     occupation
    244       2.5760      1.00000
    245       2.5933      1.00000
    246       2.6866      1.00000
    247       2.8167      1.00000
    248       3.3152      1.00000
    249       3.4702      1.00000
    250       4.0160      0.00000
    251       4.6628      0.00000
    252       4.6722      0.00000
    253       4.9282      0.00000
    254       4.9809      0.00000
    255       5.1839      0.00000
```

Snapshot 4, at 6.6 ps:

```
 spin component 2
 k-point     2 :       0.0000    0.0000   -0.5000
  band No.  band energies     occupation
    244       2.4795      1.00000
    245       2.5357      1.00000
    246       2.6805      1.00000
    247       2.9654      1.00000
    248       3.0738      1.00000
    249       3.3392      1.00000
    250       4.4893      0.00000
    251       4.6304      0.00000
    252       4.7092      0.00000
    253       4.7151      0.00000
    254       4.9226      0.00000
    255       5.2552      0.00000
 spin component 2
 k-point     3 :      -0.5000   -0.5000   -0.5000
  band No.  band energies     occupation
    244       2.4844      1.00000
    245       2.5300      1.00000
    246       2.6782      1.00000
    247       2.9538      1.00000
    248       3.0454      1.00000
    249       3.2906      1.00000
    250       4.5002      0.00000
    251       4.6467      0.00000
    252       4.7024      0.00000
    253       4.8682      0.00000
    254       4.9720      0.00000
    255       5.3349      0.00000
```

Snapshot 5, at 7.8 ps:

```
 spin component 2
 k-point     2 :       0.0000    0.0000   -0.5000
  band No.  band energies     occupation
    244       2.4432      1.00000
    245       2.4981      1.00000
    246       2.5306      1.00000
    247       3.2442      1.00000
    248       3.4382      1.00000
    249       3.5024      1.00000
    250       4.6185      0.00000
    251       4.6995      0.00000
    252       4.7840      0.00000
    253       4.8266      0.00000
    254       5.1271      0.00000
    255       5.2215      0.00000
 spin component 2
 k-point     3 :      -0.5000   -0.5000   -0.5000
  band No.  band energies     occupation
    244       2.4457      1.00000
    245       2.4900      1.00000
    246       2.5266      1.00000
    247       3.2226      1.00000
    248       3.4437      1.00000
    249       3.4972      1.00000
    250       4.5996      0.00000
    251       4.6459      0.00000
    252       4.7551      0.00000
    253       5.0192      0.00000
    254       5.1474      0.00000
    255       5.2908      0.00000
```

Snapshot 6, at 9 ps:

```
 spin component 2
 k-point     2 :       0.0000    0.0000   -0.5000
  band No.  band energies     occupation
    244       2.5140      1.00000
    245       2.5182      1.00000
    246       2.5789      1.00000
    247       2.8863      1.00000
    248       2.9652      1.00000
    249       3.2606      1.00000
    250       4.2691      0.00000
    251       4.3641      0.00000
    252       4.5282      0.00000
    253       4.8383      0.00000
    254       5.0746      0.00000
    255       5.1330      0.00000
 spin component 2
 k-point     3 :      -0.5000   -0.5000   -0.5000
  band No.  band energies     occupation
    244       2.4832      1.00000
    245       2.5313      1.00000
    246       2.5713      1.00000
    247       2.9018      1.00000
    248       2.9366      1.00000
    249       3.2500      1.00000
    250       4.2360      0.00000
    251       4.3656      0.00000
    252       4.5206      0.00000
    253       5.0438      0.00000
    254       5.1210      0.00000
    255       5.1890      0.00000
```

Snapshot 7, at 10.2 ps:

```
 spin component 2
 k-point     2 :       0.0000    0.0000   -0.5000
  band No.  band energies     occupation
    244       2.5167      1.00000
    245       2.6383      1.00000
    246       2.7755      1.00000
    247       2.8378      1.00000
    248       2.9320      1.00000
    249       3.3884      1.00000
    250       4.3123      0.00000
    251       4.3647      0.00000
    252       4.6757      0.00000
    253       4.9644      0.00000
    254       5.2300      0.00000
    255       5.4149      0.00000
 spin component 2
 k-point     3 :      -0.5000   -0.5000   -0.5000
  band No.  band energies     occupation
    244       2.5245      1.00000
    245       2.6147      1.00000
    246       2.7831      1.00000
    247       2.8002      1.00000
    248       2.9199      1.00000
    249       3.3481      1.00000
    250       4.3288      0.00000
    251       4.3851      0.00000
    252       4.6530      0.00000
    253       5.1711      0.00000
    254       5.3289      0.00000
    255       5.4697      0.00000
```

Snapshot 8, at 11.4 ps:

```
 spin component 2
 k-point     2 :       0.0000    0.0000   -0.5000
  band No.  band energies     occupation
    244       2.5543      1.00000
    245       2.5828      1.00000
    246       2.6910      1.00000
    247       3.1129      1.00000
    248       3.1644      1.00000
    249       3.3019      1.00000
    250       4.6277      0.00000
    251       4.6327      0.00000
    252       4.7622      0.00000
    253       4.8226      0.00000
    254       5.1497      0.00000
    255       5.4086      0.00000
 spin component 2
 k-point     3 :      -0.5000   -0.5000   -0.5000
  band No.  band energies     occupation
    244       2.5548      1.00000
    245       2.5681      1.00000
    246       2.6838      1.00000
    247       3.0870      1.00000
    248       3.1047      1.00000
    249       3.2861      1.00000
    250       4.6266      0.00000
    251       4.6610      0.00000
    252       4.8145      0.00000
    253       4.9683      0.00000
    254       5.2301      0.00000
    255       5.5134      0.00000
```

| Snapshot | Potential's energy above rest (eV) | DFT's (eV) | Valence edge (eV) | Conduction edge (eV) | Shift of their separation (meV) | The same by the wide groups (meV) |
| --- | --- | --- | --- | --- | --- | --- |
| 1 | 2.358 | 2.100 | 3.5353 | 4.3886 | −348.9 | +32.4 |
| 2 | 1.931 | 2.077 | 3.3943 | 4.5290 | −67.5 | +47.0 |
| 3 | 2.452 | 2.682 | 3.4744 | 4.4503 | −226.3 | −62.3 |
| 4 | 2.159 | 1.754 | 3.3392 | 4.6164 | +75.0 | +199.6 |
| 5 | 2.584 | 2.006 | 3.5024 | 4.6669 | −37.7 | −18.8 |
| 6 | 2.624 | 3.727 | 3.2606 | 4.3741 | −88.7 | +46.0 |
| 7 | 2.581 | 2.857 | 3.3884 | 4.4556 | −135.0 | +112.2 |
| 8 | 2.223 | 2.364 | 3.3019 | 4.7007 | +196.6 | +216.9 |

The mean shift is −79.1 meV, with a standard error of 59.7 meV over the 8 snapshots. The wide groups, of 3 and 3 levels, give +71.6 meV, and that difference, the standard error and the difference between the two gaps at rest make an error bar of 525.9 meV in quadrature. DFT's mean energy above rest is 1.03 times the potential's. In the snapshots the root mean square displacements along one axis are 20.4 pm for Li, 15.4 pm for Cl, 12.2 pm for Cr, 30.4 pm for Cu and 12.6 pm for Ga, and the farthest that any atom lies from its site is 1.07 Å.

### Polar waves longer than the supercell

A periodic supercell holds no wave longer than itself, and so misses the long-range field of those longitudinal optical phonons, which binds a free electron and a free hole. That part is added by Fröhlich's model, to lowest order, over a sphere of wave vectors with the volume of the supercell's zone. Its radius is q = (6π²/1343)^(1/3) = 0.3532 Å⁻¹. A phonon of energy ħω and strength s moves an edge of mass m into the gap by s (e²k/π) [(n + 1) arctan(q/k) + (n/2) ln|(q − k)/(q + k)|], where k = √(2mω/ħ), n is its Bose occupation and e² = 14.400 eV Å. The second term, for absorption, works against the first, so this part need not grow on warming. Its singularity at q = k is rounded off over a tenth of k.

The phonons and strengths are the poles of the inverse of the direction-averaged permittivity, from this structure's Born charges, modes at Γ and electronic permittivity, ε∞ = 3.242. Those three are taken from the calculation of the permittivity and Born charges, by perturbation theory and finite displacements. The strengths add up to 0.1689, which is 1/ε∞ less the inverse of the static permittivity. The bands' curvatures are second differences of VASP's r²SCAN levels in the relaxed structure, at each edge and 0.05 Å⁻¹ to either side of it:

| Inverse mass (1/mₑ) | Along x | Along y | Along z |
| --- | --- | --- | --- |
| Holes | 0.346 | 0.504 | 0.010 |
| Electrons | 0.178 | 0.189 | 0.094 |

The masses are the inverses of these, and are capped at 50 electron masses. An inverse mass under 0.1 means that the level moves by under 1 meV over that step, or the wrong way, so it shows little more than that the band is flat there. The formula is averaged over 400 directions d, along each of which the inverse mass is the sum of d²/m over x, y and z. Those masses are from a run without a U that started from parallel spins, and the permittivity has its own calculation's spin order and U, so they need not be of the supercell's electronic state.

| Phonon (meV) | Strength s | Hole at 0 K (meV) | Electron at 0 K (meV) | Hole at 150 K (meV) | Electron at 150 K (meV) | Hole at 300 K (meV) | Electron at 300 K (meV) |
| --- | --- | --- | --- | --- | --- | --- | --- |
| 3.48 | 0.0002 | 0.1 | 0.1 | 0.2 | 0.3 | 0.5 | 0.5 |
| 3.86 | 0.0004 | 0.2 | 0.2 | 0.5 | 0.6 | 1.0 | 1.2 |
| 4.56 | 0.0001 | 0.1 | 0.1 | 0.2 | 0.2 | 0.3 | 0.3 |
| 5.33 | 0.0030 | 1.4 | 1.7 | 3.6 | 4.3 | 6.3 | 7.5 |
| 5.56 | 0.0009 | 0.5 | 0.6 | 1.1 | 1.4 | 2.0 | 2.4 |
| 7.14 | 0.0117 | 6.3 | 7.6 | 12.7 | 15.2 | 21.1 | 25.2 |
| 8.43 | 0.0007 | 0.4 | 0.5 | 0.7 | 0.8 | 1.1 | 1.3 |
| 8.93 | 0.0015 | 0.9 | 1.1 | 1.5 | 1.8 | 2.4 | 2.8 |
| 9.82 | 0.0019 | 1.2 | 1.4 | 1.9 | 2.3 | 2.9 | 3.5 |
| 10.27 | 0.0006 | 0.3 | 0.4 | 0.5 | 0.6 | 0.8 | 1.0 |
| 10.76 | 0.0003 | 0.2 | 0.2 | 0.3 | 0.3 | 0.4 | 0.5 |
| 11.35 | 0.0006 | 0.4 | 0.4 | 0.5 | 0.6 | 0.8 | 1.0 |
| 12.14 | 0.0007 | 0.5 | 0.6 | 0.7 | 0.8 | 1.0 | 1.1 |
| 12.61 | 0.0001 | 0.1 | 0.1 | 0.1 | 0.1 | 0.2 | 0.2 |
| 12.87 | 0.0013 | 0.9 | 1.0 | 1.2 | 1.4 | 1.7 | 2.0 |
| 13.43 | 0.0004 | 0.3 | 0.3 | 0.4 | 0.5 | 0.5 | 0.6 |
| 14.01 | 0.0007 | 0.5 | 0.6 | 0.6 | 0.8 | 0.9 | 1.1 |
| 14.26 | 0.0005 | 0.4 | 0.4 | 0.5 | 0.6 | 0.6 | 0.8 |
| 14.85 | 0.0001 | 0.1 | 0.1 | 0.1 | 0.1 | 0.1 | 0.2 |
| 15.31 | 0.0011 | 0.8 | 0.9 | 1.0 | 1.1 | 1.3 | 1.5 |
| 15.65 | 0.0004 | 0.3 | 0.3 | 0.4 | 0.4 | 0.5 | 0.6 |
| 16.23 | 0.0005 | 0.4 | 0.4 | 0.4 | 0.5 | 0.6 | 0.7 |
| 17.15 | 0.0079 | 5.9 | 7.0 | 7.0 | 8.2 | 9.2 | 10.7 |
| 17.47 | 0.0020 | 1.5 | 1.8 | 1.8 | 2.1 | 2.4 | 2.8 |
| 17.89 | 0.0003 | 0.3 | 0.3 | 0.3 | 0.4 | 0.4 | 0.5 |
| 18.48 | 0.0007 | 0.5 | 0.6 | 0.6 | 0.7 | 0.8 | 0.9 |
| 19.23 | 0.0015 | 1.1 | 1.3 | 1.3 | 1.5 | 1.6 | 1.9 |
| 20.08 | 0.0005 | 0.4 | 0.5 | 0.5 | 0.5 | 0.6 | 0.7 |
| 20.77 | 0.0046 | 3.7 | 4.3 | 4.1 | 4.8 | 5.1 | 5.8 |
| 22.45 | 0.0002 | 0.2 | 0.2 | 0.2 | 0.3 | 0.3 | 0.3 |
| 22.70 | 0.0001 | 0.1 | 0.1 | 0.1 | 0.1 | 0.1 | 0.1 |
| 23.23 | 0.0004 | 0.4 | 0.4 | 0.4 | 0.4 | 0.5 | 0.5 |
| 23.56 | 0.0010 | 0.8 | 0.9 | 0.9 | 1.0 | 1.0 | 1.2 |
| 24.78 | 0.0001 | 0.1 | 0.1 | 0.1 | 0.2 | 0.2 | 0.2 |
| 25.09 | 0.0005 | 0.4 | 0.5 | 0.4 | 0.5 | 0.5 | 0.6 |
| 26.18 | 0.0003 | 0.3 | 0.3 | 0.3 | 0.4 | 0.4 | 0.4 |
| 27.19 | 0.0052 | 4.5 | 5.3 | 4.8 | 5.5 | 5.4 | 6.0 |
| 28.92 | 0.0009 | 0.8 | 0.9 | 0.8 | 1.0 | 0.9 | 1.0 |
| 29.38 | 0.0003 | 0.3 | 0.3 | 0.3 | 0.3 | 0.3 | 0.4 |
| 30.03 | 0.0059 | 5.3 | 6.1 | 5.5 | 6.3 | 6.1 | 6.7 |
| 30.70 | 0.0046 | 4.2 | 4.9 | 4.3 | 5.0 | 4.8 | 5.3 |
| 31.69 | 0.0040 | 3.7 | 4.3 | 3.8 | 4.3 | 4.2 | 4.5 |
| 33.20 | 0.0009 | 0.8 | 1.0 | 0.8 | 1.0 | 0.9 | 1.0 |
| 33.58 | 0.0001 | 0.1 | 0.1 | 0.1 | 0.1 | 0.1 | 0.1 |
| 34.64 | 0.0077 | 7.2 | 8.3 | 7.3 | 8.3 | 7.9 | 8.6 |
| 36.73 | 0.0030 | 2.9 | 3.3 | 2.9 | 3.3 | 3.1 | 3.3 |
| 37.47 | 0.0029 | 2.8 | 3.2 | 2.8 | 3.2 | 3.0 | 3.2 |
| 37.69 | 0.0013 | 1.2 | 1.4 | 1.2 | 1.4 | 1.3 | 1.4 |
| 38.52 | 0.0010 | 1.0 | 1.1 | 1.0 | 1.1 | 1.1 | 1.1 |
| 39.47 | 0.0001 | 0.1 | 0.2 | 0.1 | 0.2 | 0.2 | 0.2 |
| 39.72 | 0.0031 | 3.1 | 3.5 | 3.1 | 3.5 | 3.2 | 3.5 |
| 40.57 | 0.0021 | 2.1 | 2.4 | 2.1 | 2.4 | 2.2 | 2.4 |
| 42.14 | 0.0030 | 3.0 | 3.4 | 3.0 | 3.4 | 3.1 | 3.3 |
| 43.83 | 0.0638 | 63.9 | 73.2 | 64.4 | 72.8 | 66.7 | 70.4 |
| 45.39 | 0.0109 | 11.1 | 12.7 | 11.1 | 12.6 | 11.5 | 12.1 |
| Sum | 0.1689 | 149.7 | 173.1 | 166.9 | 191.5 | 196.2 | 217.0 |

Both edges move into the gap, so its shift is minus their sum. A band isn't parabolic over the whole sphere, so the sum is repeated with every mass halved and doubled, and the larger change is its error bar.

| T (K) | Shift of the gap (meV) | With the masses halved | Doubled | Error bar |
| --- | --- | --- | --- | --- |
| 0 | −322.8 | −260.9 | −383.2 | 61.9 |
| 150 | −358.4 | −296.5 | −407.1 | 61.9 |
| 300 | −413.1 | −363.9 | −419.4 | 49.3 |

Fröhlich's coupling constant, the sum of s e²k/2ħω averaged over directions, is 8.39 for holes and 10.15 for electrons with these masses. The carriers' calculation uses its own bands' thermally averaged masses and one effective phonon, so its constants differ.

### Thermal expansion

The supercells keep the static lattice. In the calculation of compression and biaxial strain, VASP's relaxations under pressure changed this polymorph's gap by dE/d ln V = 0.38 eV. The calculation of thermal expansion and heat capacity works to first order in the phonons' Grüneisen tensors, in the structure search's learned potential, which isn't PET-MAD. It gave the volume's expansion coefficient, in 10⁻⁶/K, as 52.4 at 100 K, 67.8 at 200 K and 72.2 at 300 K. That is joined by straight lines from zero at 0 K and integrated. This leaves out the expansion by zero-point motion, and takes the cell to swell in the shape in which it shrinks under pressure.

| T (K) | ΔV/V | Shift of the gap (meV) |
| --- | --- | --- |
| 150 | 0.00543 | 0.38 eV × 0.00543 = +2.0 |
| 300 | 0.01563 | 0.38 eV × 0.01563 = +5.9 |

### Error bars and the sum

The sampling error is the standard error over the patterns. The error from the choice of levels is the difference from the wide groups' mean shifts, of −18.1 meV at 0 K, −25.5 meV at 150 K and −49.5 meV at 300 K. The error from the size is the difference between the two supercells' wide groups at 300 K, |−49.5 − (−162.2)| = 112.7 meV, or that difference's standard error of 182.5 meV if it is more. It includes the smaller supercell's sampling noise and its coarser sum over the electrons' wave vectors, and tests no direction in which the two are equally long. At another temperature it is multiplied by the ratio of the wide groups' shifts, capped at 2. The error from the amplitudes is the shift times |1/√r − 1| at 0 K, and times |1/r − 1| above.

| T (K) | Sampling (meV) | Choice of levels (meV) | Supercell's size, by the wider groups (meV) | Amplitudes (meV) | In quadrature (meV) | DFT's restoring work over the harmonic one |
| --- | --- | --- | --- | --- | --- | --- |
| 0 | 10.8 | 8.6 | 66.8 | 1.1 | 68.2 | 1.09 |
| 150 | 11.9 | 6.2 | 93.9 | 6.0 | 95.1 | 1.23 |
| 300 | 29.6 | 7.8 | 182.5 | 17.3 | 185.8 | 1.43 |

The parts add up as follows, and their bars in quadrature.

| T (K) | In the supercell (meV) | By longer polar waves (meV) | By expansion (meV) | In all (meV) |
| --- | --- | --- | --- | --- |
| 0 | −27 ± 68 | −323 ± 62 | 0 | −350 ± 92 |
| 150 | −32 ± 95 | −358 ± 62 | +2 | −388 ± 113 |
| 300 | −57 ± 186 | −413 ± 49 | +6 | −464 ± 192 |
| 300, by classical dynamics | −79 ± 526 | −413 ± 49 | +6 | −486 ± 528 |

Between 150 and 300 K the slope is (−464 − (−388))/150 = −0.507 meV/K. The patterns' own slopes in the supercell are −0.395, +0.008 and −0.125 meV/K, with a standard error of 0.119. The errors from the levels, the size and the amplitudes change between those temperatures by 0.011, 0.590 and 0.075 meV/K, and all four in quadrature give ±0.607 meV/K.

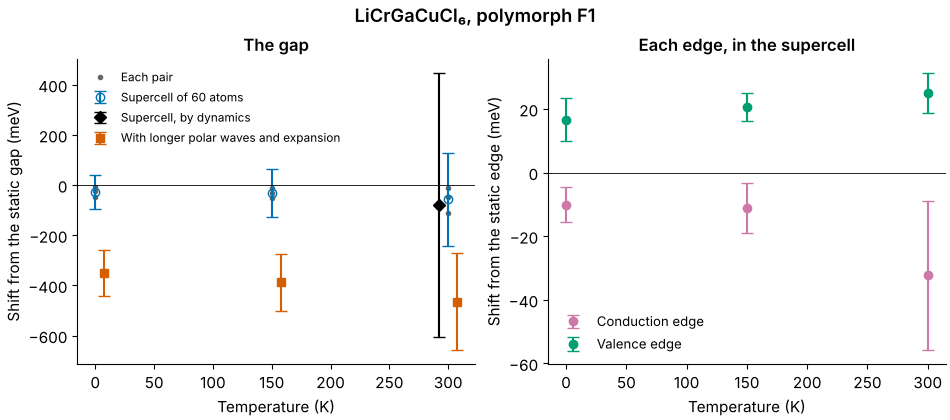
The gap's shift from its value with the atoms at rest, with its error bars (left), and each edge's shift in the main supercell, with its standard error (right). Points of one temperature are set a little apart. The diamond is measured from the potential's own structure at rest.

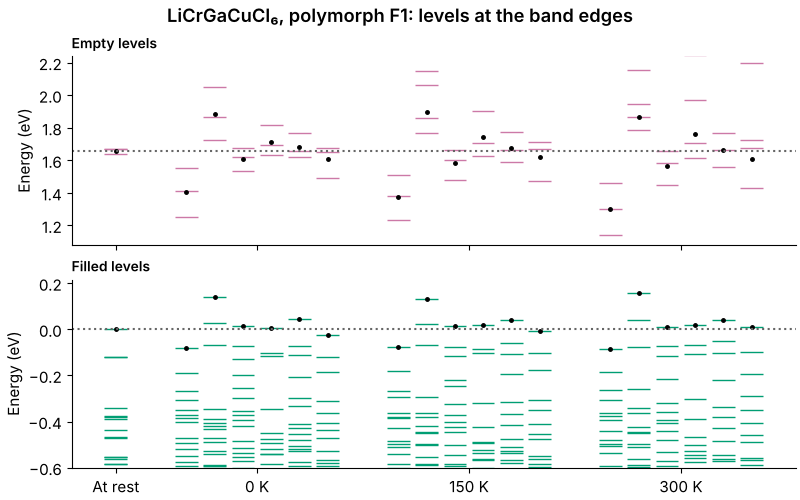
The levels at each band edge's wave vector in the main supercell, at rest and in each displaced arrangement that is used, measured from the highest filled level at rest. Black dots are the means that stand for the edges, and the dotted lines are those at rest.

### Limits

No bar covers the functional's error in the coupling, or the error of the expansion's part. Self-trapping, spin disorder and spin–orbit coupling are left out. Each edge is followed at one wave vector and in one spin, and another may pass it.

The phonons are those of the potential's own structure, whose atoms lie up to 0.37 Å from DFT's.

At 300 K DFT's restoring work is over 1.25 times the harmonic one. The amplitudes' error is then one-sided, towards a smaller shift.

The row by dynamics has 8 snapshots of the potential's anharmonic motion, in which DFT's energy above rest is 1.03 times the potential's and atoms lie up to 1.07 Å from their sites. It is measured from the potential's own structure, whose gap is 1.138 eV and on which DFT's root mean square force is 0.51 eV/Å, so its edges need not be the same states. Its bar covers that gap's difference from DFT's structure's, sampling and the choice of levels. It lacks the supercell's zero-point motion, so it can't be set against the row at 0 K.

Fröhlich's coupling constant is 8.4 for holes and 10.1 for electrons, from the masses at the very edges and summed over all polar phonons (thermally averaged masses and one effective phonon, as used for mobility, give other values). The longer polar waves are taken only to lowest order, which no bar covers.

The longer polar waves' part is for a free electron and a free hole, and would be smaller for a bound pair. Its bar is from halving and doubling the masses. They come from a run without a U that started from parallel spins, so this state's own may lie outside that range.

The expansion by zero-point motion is left out.

Harmonic motion would pass 25 pm at 600 K, so no harmonic displacements were made above 300 K.

Of the two rows at 300 K the harmonic one is the main result, as it has the zero-point motion, and the one by dynamics is a check on it.

### Wall time and hardware

Phonons by finite displacements in PET-MAD, supercells of 60 and 20 atoms: 45 s of wall time on 16 virtual x86-64 CPUs (AMD EPYC), loading included
Molecular dynamics in PET-MAD, 60 atoms, 3800 steps: 448 s of wall time on 16 virtual x86-64 CPUs (AMD EPYC), loading included

## Absorption with the atoms in motion, of LiCrGaCuCl6 in polymorph F1

Structure: F1-1 (P1), 20 atoms; these results are for that ordering alone
Spins: collinear, with opposed sublattices (Cr↑, Cr↓), held fully ordered at every temperature; U − J: Cr 1.3 eV, from the calculation of the Hubbard U

Displacing a supercell's atoms lets light drive transitions that the static crystal forbids, by momentum or by symmetry, and it shifts and smears the allowed ones. So the independent-particle spectrum of the main supercell of 60 atoms, from the calculation of the gap against temperature, is compared at rest and as displaced for 300 K. Each is VASP's, in r²SCAN+rVV10+U at the held density, on a 3×3×2 mesh of 9 distinct wave vectors, with Gaussians of 0.1 eV. It is used up to 5.64 eV, within which the empty bands cover every transition. The density comes from one wave vector and the mesh need not have the crystal's symmetry, so directions that should be alike can differ a little.

### At rest

The least gap on the mesh is 1.6378 eV. VASP printed these diagonal components:

```
  frequency dependent IMAGINARY DIELECTRIC FUNCTION (independent particle, no local field effects) density-density
     E(ev)      X         Y         Z
    1.000000    0.000000    0.000000    0.000000
    1.100000    0.000000    0.000000    0.000000
    1.200000    0.000000    0.000000    0.000000
    1.300000    0.000000    0.000000    0.000000
    1.400000    0.000001    0.000000    0.000000
    1.500000    0.000267    0.000115    0.000043
    1.600000    0.010760    0.005246    0.002528
    1.700000    0.074153    0.041696    0.026474
    1.800000    0.126953    0.071723    0.049919
    1.900000    0.113719    0.062240    0.041186
    2.000000    0.113800    0.127472    0.186428
    2.100000    0.269337    0.234646    0.410564
    2.200000    0.585139    0.356614    0.544083
    2.300000    0.761513    0.532253    0.618062
    2.400000    0.539637    0.446702    0.448227
    2.500000    0.430899    0.371856    0.341670
    2.600000    0.498036    0.368997    0.323656
    2.700000    0.617422    0.387238    0.345307
    2.800000    0.461243    0.289630    0.467548
    2.900000    0.309523    0.430661    0.500600
    3.000000    0.559154    0.479198    0.653087
    3.100000    0.715696    0.578391    0.887975
    3.200000    0.736962    0.708065    0.961472
    3.300000    0.646716    0.661463    1.041970
    3.400000    0.463062    0.455590    1.113604
    3.500000    0.495371    0.438940    1.092252
    3.600000    0.373455    0.337322    0.680263
    3.700000    0.315336    0.371081    0.446921
    3.800000    0.485850    0.540641    0.624296
    3.900000    0.848905    0.638444    0.841758
    4.000000    1.278846    0.950158    0.994594
    4.100000    1.301104    1.073200    0.989799
    4.200000    1.128018    1.195992    0.928491
    4.300000    0.996154    1.193175    0.834828
    4.400000    0.971604    1.016079    0.762188
    4.500000    0.940713    0.897216    1.041244
    4.600000    0.807733    0.774125    1.462532
    4.700000    0.795875    0.753686    2.604269
    4.800000    1.030244    0.933822    5.766979
    4.900000    1.238126    0.976780    7.293791
    5.000000    1.152946    0.963322    3.077053
    5.100000    1.019222    0.976408    0.889846
    5.200000    1.197511    1.138144    0.677262
    5.300000    1.458960    1.228466    0.783050
    5.400000    1.563639    1.248988    0.868052
    5.500000    2.363404    1.573694    0.981430
    5.600000    3.674337    1.952986    0.984207
```

### At 300 K, pattern 1, forward

The least gap on the mesh is 1.2375 eV. VASP printed these diagonal components:

```
  frequency dependent IMAGINARY DIELECTRIC FUNCTION (independent particle, no local field effects) density-density
     E(ev)      X         Y         Z
    1.000000    0.000004    0.000005    0.000002
    1.100000    0.000474    0.000496    0.000192
    1.200000    0.007464    0.007841    0.003200
    1.300000    0.023895    0.041974    0.012552
    1.400000    0.063600    0.144216    0.043299
    1.500000    0.184777    0.179793    0.118194
    1.600000    0.352463    0.184510    0.240140
    1.700000    0.496840    0.245513    0.478920
    1.800000    0.658028    0.324499    0.673749
    1.900000    0.639171    0.409523    0.650743
    2.000000    0.578374    0.437810    0.644488
    2.100000    0.656157    0.545435    0.581028
    2.200000    0.589243    0.489753    0.359607
    2.300000    0.303959    0.321902    0.210702
    2.400000    0.319984    0.240645    0.184028
    2.500000    0.347858    0.218957    0.178255
    2.600000    0.352773    0.294578    0.234138
    2.700000    0.345060    0.284269    0.292483
    2.800000    0.468986    0.344359    0.447136
    2.900000    0.469215    0.402049    0.580603
    3.000000    0.381329    0.439005    0.680562
    3.100000    0.414579    0.507722    0.863522
    3.200000    0.525317    0.489798    0.856855
    3.300000    0.598579    0.424809    0.801689
    3.400000    0.570672    0.556531    0.939523
    3.500000    0.529250    0.602172    1.164411
    3.600000    0.523281    0.460864    1.246549
    3.700000    0.528315    0.455144    0.892640
    3.800000    0.684228    0.574592    0.748046
    3.900000    0.870932    0.750129    0.901388
    4.000000    1.032536    0.980888    0.943444
    4.100000    1.165822    1.145516    0.901202
    4.200000    1.199990    1.249454    1.016777
    4.300000    1.212289    1.316439    1.432311
    4.400000    1.254094    1.268108    2.247748
    4.500000    1.229881    1.170175    3.248374
    4.600000    1.055277    1.125380    2.659650
    4.700000    0.954098    1.193203    3.256251
    4.800000    1.030802    1.189254    3.893527
    4.900000    1.175862    1.095707    2.915710
    5.000000    1.198263    1.046901    1.622991
    5.100000    1.196790    1.043740    0.999206
    5.200000    1.361130    1.225172    0.957029
    5.300000    1.647783    1.433627    0.990556
    5.400000    2.177836    1.625269    0.990987
    5.500000    2.809511    1.913503    1.015757
    5.600000    2.980576    2.128735    1.123077
```

### At 300 K, pattern 1, reversed

The least gap on the mesh is 1.6118 eV. VASP printed these diagonal components:

```
  frequency dependent IMAGINARY DIELECTRIC FUNCTION (independent particle, no local field effects) density-density
     E(ev)      X         Y         Z
    1.000000    0.000000    0.000000    0.000000
    1.100000    0.000000    0.000000    0.000000
    1.200000    0.000000    0.000000    0.000000
    1.300000    0.000000    0.000000    0.000000
    1.400000    0.000020    0.000011    0.000008
    1.500000    0.000783    0.000519    0.000383
    1.600000    0.007325    0.005398    0.004888
    1.700000    0.026861    0.017626    0.023334
    1.800000    0.065435    0.036339    0.068956
    1.900000    0.083627    0.058279    0.094108
    2.000000    0.102729    0.094399    0.095174
    2.100000    0.175014    0.143036    0.153711
    2.200000    0.329427    0.205320    0.265553
    2.300000    0.498668    0.366608    0.429266
    2.400000    0.670661    0.576957    0.661170
    2.500000    0.725924    0.698311    0.819382
    2.600000    0.837664    0.914107    1.047562
    2.700000    0.891731    1.127511    1.231930
    2.800000    0.816363    1.157205    1.291541
    2.900000    0.712245    0.957793    1.296397
    3.000000    0.555693    0.719506    1.131574
    3.100000    0.501559    0.480184    0.721224
    3.200000    0.447480    0.382841    0.639679
    3.300000    0.395156    0.312393    0.637731
    3.400000    0.326327    0.241429    0.547521
    3.500000    0.345803    0.257005    0.410736
    3.600000    0.400930    0.433228    0.339279
    3.700000    0.528217    0.608581    0.552317
    3.800000    0.657778    0.655195    0.836226
    3.900000    0.826512    0.759867    0.821635
    4.000000    0.971755    0.934837    0.888258
    4.100000    1.061582    1.055189    1.095235
    4.200000    1.121240    1.108006    1.956512
    4.300000    1.097165    1.071201    3.439985
    4.400000    1.064481    1.073986    3.256398
    4.500000    1.157697    1.180324    3.376559
    4.600000    1.353609    1.228389    2.594168
    4.700000    1.418820    1.267768    3.083533
    4.800000    1.315848    1.238023    3.588141
    4.900000    1.201061    1.213978    1.465761
    5.000000    1.313555    1.157600    0.802122
    5.100000    1.493582    1.139206    0.792651
    5.200000    1.627494    1.247893    0.902204
    5.300000    1.704422    1.285356    0.975136
    5.400000    1.851099    1.417023    1.048840
    5.500000    2.560798    2.123517    1.204423
    5.600000    3.410488    2.952916    1.402293
```

### At 300 K, pattern 2, forward

The least gap on the mesh is 1.3519 eV. VASP printed these diagonal components:

```
  frequency dependent IMAGINARY DIELECTRIC FUNCTION (independent particle, no local field effects) density-density
     E(ev)      X         Y         Z
    1.000000    0.000000    0.000000    0.000000
    1.100000    0.000003    0.000003    0.000002
    1.200000    0.000301    0.000231    0.000238
    1.300000    0.007162    0.003926    0.008812
    1.400000    0.041004    0.015998    0.066280
    1.500000    0.063085    0.028315    0.110197
    1.600000    0.099788    0.075535    0.150986
    1.700000    0.223879    0.155610    0.251334
    1.800000    0.313785    0.191179    0.255548
    1.900000    0.265362    0.191265    0.273841
    2.000000    0.283561    0.293977    0.380654
    2.100000    0.354046    0.296983    0.514228
    2.200000    0.490183    0.358647    0.666630
    2.300000    0.655708    0.561252    0.800650
    2.400000    0.612250    0.653642    0.649589
    2.500000    0.637874    0.574111    0.677397
    2.600000    0.692675    0.469184    0.986285
    2.700000    0.540774    0.311356    1.074499
    2.800000    0.518130    0.299643    0.812287
    2.900000    0.590007    0.356160    0.789769
    3.000000    0.526226    0.408639    0.924586
    3.100000    0.363745    0.445908    1.005205
    3.200000    0.314746    0.390901    0.920319
    3.300000    0.436798    0.423137    0.984011
    3.400000    0.504409    0.512063    1.079542
    3.500000    0.487627    0.481828    1.057421
    3.600000    0.494113    0.524366    1.003384
    3.700000    0.569449    0.578456    0.883801
    3.800000    0.781378    0.639817    1.041417
    3.900000    0.945308    0.674365    1.123237
    4.000000    1.070575    0.765054    1.428863
    4.100000    1.325898    0.916087    2.545076
    4.200000    1.346419    1.001142    2.945129
    4.300000    1.197655    1.070840    2.006208
    4.400000    1.173430    1.165483    1.768600
    4.500000    1.157814    1.179175    2.885350
    4.600000    1.237213    1.170977    4.680381
    4.700000    1.242334    1.140459    2.932244
    4.800000    1.113507    1.075404    1.191156
    4.900000    1.084310    1.088870    0.922885
    5.000000    1.222256    1.134189    0.967801
    5.100000    1.403570    1.205077    1.013205
    5.200000    1.774183    1.396024    1.087394
    5.300000    2.042068    1.650000    1.111897
    5.400000    2.190457    1.971678    1.099509
    5.500000    2.415708    2.280558    1.063048
    5.600000    2.519762    2.433147    1.090530
```

### At 300 K, pattern 2, reversed

The least gap on the mesh is 1.2083 eV. VASP printed these diagonal components:

```
  frequency dependent IMAGINARY DIELECTRIC FUNCTION (independent particle, no local field effects) density-density
     E(ev)      X         Y         Z
    1.000000    0.000000    0.000000    0.000000
    1.100000    0.000005    0.000017    0.000002
    1.200000    0.000165    0.000535    0.000063
    1.300000    0.001157    0.003097    0.000348
    1.400000    0.004090    0.006889    0.000600
    1.500000    0.006270    0.008990    0.001816
    1.600000    0.026104    0.027993    0.013498
    1.700000    0.079027    0.066044    0.040424
    1.800000    0.067387    0.064688    0.048876
    1.900000    0.083153    0.071214    0.067948
    2.000000    0.223186    0.146574    0.146737
    2.100000    0.332434    0.215607    0.208966
    2.200000    0.370517    0.241934    0.298999
    2.300000    0.362674    0.276624    0.348019
    2.400000    0.416418    0.290789    0.378974
    2.500000    0.515093    0.359918    0.431537
    2.600000    0.701240    0.465930    0.643588
    2.700000    0.879779    0.516113    0.795396
    2.800000    0.800912    0.562261    0.649555
    2.900000    0.756417    0.561195    0.654026
    3.000000    0.713408    0.525874    0.743640
    3.100000    0.605548    0.549251    0.841394
    3.200000    0.569346    0.617311    0.830757
    3.300000    0.462322    0.513133    0.684754
    3.400000    0.374086    0.426685    0.548932
    3.500000    0.311142    0.374359    0.506284
    3.600000    0.310649    0.403476    0.438935
    3.700000    0.452633    0.517901    0.525402
    3.800000    0.657342    0.614030    0.599083
    3.900000    0.798717    0.768700    0.687879
    4.000000    0.924295    0.860387    0.725364
    4.100000    0.971396    0.874582    0.737604
    4.200000    0.972046    0.931926    0.971599
    4.300000    0.991048    0.968243    1.457695
    4.400000    1.059066    1.115143    2.664360
    4.500000    1.183497    1.268695    4.081452
    4.600000    1.255813    1.162307    3.699097
    4.700000    1.193880    1.092433    1.763184
    4.800000    1.185818    1.280826    2.054470
    4.900000    1.269560    1.477733    3.230469
    5.000000    1.335149    1.518380    2.122403
    5.100000    1.481677    1.476093    1.096671
    5.200000    1.523363    1.460113    0.965960
    5.300000    1.676727    1.577732    1.135810
    5.400000    2.135640    1.909399    1.271856
    5.500000    3.137898    2.549252    1.345909
    5.600000    3.111105    2.890394    1.439460
```

### The onset and the weight

VASP's data file has the same curves more finely. Averaged over the three directions, over steps of 0.02 eV, and over each pair of arrangements, they are:

```
E (eV), at rest, pattern 1, pattern 2
1.08 0.0000 0.0001 0.0000
1.10 0.0000 0.0002 0.0000
1.12 0.0000 0.0004 0.0000
1.14 0.0000 0.0007 0.0000
1.16 0.0000 0.0013 0.0001
1.18 0.0000 0.0021 0.0001
1.20 0.0000 0.0031 0.0003
1.22 0.0000 0.0044 0.0005
1.24 0.0000 0.0061 0.0009
1.26 0.0000 0.0080 0.0015
1.28 0.0000 0.0103 0.0026
1.30 0.0000 0.0131 0.0041
1.32 0.0000 0.0167 0.0064
1.34 0.0000 0.0214 0.0095
1.36 0.0000 0.0271 0.0133
1.38 0.0000 0.0341 0.0178
1.40 0.0000 0.0419 0.0225
1.42 0.0000 0.0501 0.0269
1.44 0.0000 0.0583 0.0306
1.46 0.0000 0.0662 0.0333
1.48 0.0000 0.0735 0.0351
1.50 0.0001 0.0808 0.0365
1.52 0.0004 0.0884 0.0382
1.54 0.0008 0.0970 0.0412
1.56 0.0017 0.1071 0.0465
1.58 0.0034 0.1190 0.0547
1.60 0.0063 0.1325 0.0658
1.62 0.0107 0.1475 0.0794
1.64 0.0172 0.1634 0.0944
1.66 0.0257 0.1800 0.1096
1.68 0.0360 0.1972 0.1237
1.70 0.0474 0.2149 0.1359
1.72 0.0588 0.2331 0.1454
1.74 0.0688 0.2517 0.1521
1.76 0.0764 0.2703 0.1560
1.78 0.0810 0.2883 0.1574
1.80 0.0827 0.3043 0.1568
1.82 0.0819 0.3171 0.1550
1.84 0.0794 0.3254 0.1530
1.86 0.0762 0.3286 0.1521
1.88 0.0736 0.3271 0.1538
1.90 0.0726 0.3225 0.1591
1.92 0.0749 0.3172 0.1690
1.94 0.0822 0.3137 0.1837
1.96 0.0957 0.3137 0.2025
1.98 0.1161 0.3179 0.2239
2.00 0.1429 0.3256 0.2457
2.02 0.1742 0.3357 0.2659
2.04 0.2079 0.3467 0.2833
2.06 0.2415 0.3574 0.2974
2.08 0.2738 0.3672 0.3093
2.10 0.3048 0.3756 0.3204
2.12 0.3360 0.3819 0.3326
2.14 0.3693 0.3854 0.3468
2.16 0.4067 0.3851 0.3638
2.18 0.4491 0.3808 0.3832
2.20 0.4953 0.3730 0.4045
2.22 0.5420 0.3633 0.4268
2.24 0.5843 0.3543 0.4488
2.26 0.6168 0.3487 0.4693
2.28 0.6349 0.3487 0.4870
2.30 0.6362 0.3556 0.5005
2.32 0.6210 0.3689 0.5090
2.34 0.5924 0.3867 0.5121
2.36 0.5554 0.4066 0.5107
2.38 0.5158 0.4257 0.5060
2.40 0.4786 0.4420 0.5004
2.42 0.4472 0.4549 0.4963
2.44 0.4229 0.4651 0.4963
2.46 0.4048 0.4743 0.5020
2.48 0.3916 0.4848 0.5143
2.50 0.3817 0.4984 0.5330
2.52 0.3750 0.5161 0.5567
2.54 0.3723 0.5378 0.5835
2.56 0.3749 0.5624 0.6109
2.58 0.3834 0.5883 0.6369
2.60 0.3971 0.6133 0.6595
2.62 0.4135 0.6358 0.6773
2.64 0.4295 0.6548 0.6893
2.66 0.4419 0.6704 0.6949
2.68 0.4488 0.6835 0.6937
2.70 0.4497 0.6955 0.6860
2.72 0.4454 0.7078 0.6728
2.74 0.4374 0.7208 0.6559
2.76 0.4273 0.7338 0.6376
2.78 0.4165 0.7454 0.6207
2.80 0.4062 0.7540 0.6075
2.82 0.3980 0.7583 0.5995
2.84 0.3934 0.7580 0.5974
2.86 0.3939 0.7537 0.6008
2.88 0.4006 0.7462 0.6083
2.90 0.4140 0.7362 0.6179
2.92 0.4339 0.7241 0.6275
2.94 0.4596 0.7094 0.6351
2.96 0.4906 0.6921 0.6397
2.98 0.5258 0.6723 0.6411
3.00 0.5639 0.6513 0.6403
3.02 0.6028 0.6308 0.6385
3.04 0.6404 0.6127 0.6367
3.06 0.6743 0.5984 0.6357
3.08 0.7033 0.5883 0.6354
3.10 0.7271 0.5816 0.6351
3.12 0.7464 0.5770 0.6338
3.14 0.7627 0.5730 0.6306
3.16 0.7771 0.5685 0.6248
3.18 0.7903 0.5631 0.6167
3.20 0.8020 0.5570 0.6072
3.22 0.8111 0.5505 0.5978
3.24 0.8156 0.5441 0.5901
3.26 0.8132 0.5381 0.5852
3.28 0.8023 0.5328 0.5834
3.30 0.7830 0.5285 0.5841
3.32 0.7573 0.5255 0.5859
3.34 0.7295 0.5241 0.5869
3.36 0.7046 0.5246 0.5857
3.38 0.6867 0.5268 0.5814
3.40 0.6780 0.5304 0.5742
3.42 0.6776 0.5349 0.5652
3.44 0.6823 0.5396 0.5561
3.46 0.6869 0.5441 0.5478
3.48 0.6860 0.5480 0.5413
3.50 0.6747 0.5515 0.5365
3.52 0.6504 0.5548 0.5330
3.54 0.6132 0.5580 0.5305
3.56 0.5661 0.5612 0.5287
3.58 0.5143 0.5644 0.5281
3.60 0.4642 0.5673 0.5293
3.62 0.4212 0.5702 0.5332
3.64 0.3897 0.5734 0.5406
3.66 0.3720 0.5778 0.5521
3.68 0.3685 0.5845 0.5680
3.70 0.3785 0.5944 0.5882
3.72 0.4002 0.6081 0.6120
3.74 0.4311 0.6254 0.6385
3.76 0.4683 0.6459 0.6665
3.78 0.5088 0.6686 0.6947
3.80 0.5502 0.6927 0.7221
3.82 0.5914 0.7177 0.7478
3.84 0.6328 0.7430 0.7715
3.86 0.6761 0.7687 0.7932
3.88 0.7235 0.7949 0.8135
3.90 0.7768 0.8218 0.8331
3.92 0.8362 0.8494 0.8531
3.94 0.8999 0.8774 0.8748
3.96 0.9641 0.9054 0.8995
3.98 1.0237 0.9326 0.9284
4.00 1.0737 0.9585 0.9629
4.02 1.1100 0.9826 1.0038
4.04 1.1311 1.0049 1.0521
4.06 1.1376 1.0262 1.1073
4.08 1.1329 1.0476 1.1673
4.10 1.1213 1.0710 1.2281
4.12 1.1078 1.0982 1.2839
4.14 1.0963 1.1312 1.3285
4.16 1.0891 1.1713 1.3569
4.18 1.0858 1.2195 1.3671
4.20 1.0840 1.2758 1.3606
4.22 1.0804 1.3393 1.3422
4.24 1.0716 1.4076 1.3186
4.26 1.0561 1.4765 1.2969
4.28 1.0341 1.5406 1.2835
4.30 1.0080 1.5939 1.2829
4.32 0.9811 1.6324 1.2974
4.34 0.9567 1.6556 1.3272
4.36 0.9373 1.6681 1.3709
4.38 0.9240 1.6781 1.4264
4.40 0.9170 1.6950 1.4916
4.42 0.9159 1.7254 1.5657
4.44 0.9203 1.7696 1.6494
4.46 0.9296 1.8204 1.7438
4.48 0.9433 1.8657 1.8484
4.50 0.9597 1.8920 1.9592
4.52 0.9766 1.8895 2.0670
4.54 0.9911 1.8563 2.1584
4.56 1.0013 1.7989 2.2182
4.58 1.0079 1.7312 2.2335
4.60 1.0153 1.6710 2.1979
4.62 1.0318 1.6354 2.1135
4.64 1.0682 1.6368 1.9909
4.66 1.1350 1.6800 1.8464
4.68 1.2403 1.7599 1.6982
4.70 1.3871 1.8624 1.5623
4.72 1.5738 1.9669 1.4507
4.74 1.7950 2.0508 1.3700
4.76 2.0427 2.0958 1.3224
4.78 2.3075 2.0919 1.3065
4.80 2.5761 2.0402 1.3182
4.82 2.8299 1.9510 1.3510
4.84 3.0430 1.8400 1.3965
4.86 3.1857 1.7228 1.4448
4.88 3.2309 1.6114 1.4857
4.90 3.1624 1.5122 1.5110
4.92 2.9824 1.4268 1.5160
4.94 2.7121 1.3537 1.5005
4.96 2.3873 1.2907 1.4686
4.98 2.0491 1.2365 1.4272
5.00 1.7343 1.1908 1.3836
5.02 1.4681 1.1543 1.3444
5.04 1.2620 1.1278 1.3134
5.06 1.1153 1.1119 1.2925
5.08 1.0197 1.1067 1.2816
5.10 0.9636 1.1114 1.2799
5.12 0.9371 1.1245 1.2861
5.14 0.9324 1.1440 1.2991
5.16 0.9446 1.1678 1.3177
5.18 0.9700 1.1938 1.3410
5.20 1.0046 1.2201 1.3680
5.22 1.0438 1.2456 1.3980
5.24 1.0823 1.2700 1.4300
5.26 1.1154 1.2932 1.4634
5.28 1.1403 1.3161 1.4976
5.30 1.1564 1.3396 1.5324
5.32 1.1656 1.3650 1.5686
5.34 1.1720 1.3937 1.6075
5.36 1.1809 1.4277 1.6514
5.38 1.1979 1.4688 1.7030
5.40 1.2280 1.5192 1.7637
5.42 1.2750 1.5806 1.8336
5.44 1.3409 1.6541 1.9104
5.46 1.4254 1.7397 1.9895
5.48 1.5264 1.8356 2.0651
5.50 1.6400 1.9380 2.1312
5.52 1.7611 2.0411 2.1831
5.54 1.8839 2.1381 2.2189
5.56 2.0024 2.2221 2.2392
5.58 2.1104 2.2876 2.2471
5.60 2.2026 2.3317 2.2472
```

Each is summed from zero, a row standing for 0.01 eV on either side, and the table gives the photon energy by which the area reaches each value. Areas are used since the mesh leaves spikes in the curve itself.

| Area under ε₂ from zero (eV) | Reached at rest by (eV) | At 300 K, pattern 1 (eV) | At 300 K, pattern 2 (eV) | Shift (meV) |
| --- | --- | --- | --- | --- |
| 0.01 | 1.806 | 1.505 | 1.613 | −247 ± 54 |
| 0.03 | 2.020 | 1.664 | 1.772 | −302 ± 54 |
| 0.1 | 2.222 | 1.914 | 2.105 | −213 ± 96 |
| 0.3 | 2.639 | 2.453 | 2.534 | −145 ± 40 |
| 1 | 3.858 | 3.606 | 3.692 | −209 ± 43 |
| 3 | 5.360 | 5.129 | 5.191 | −200 ± 31 |

The area in each window, in eV, shows how the motion changes the absorption there.

| Window (eV) | At rest | At 300 K |
| --- | --- | --- |
| 1.0 to 1.5 | 0.0000 | 0.0070 ± 0.0026 |
| 1.5 to 2.0 | 0.0268 | 0.0913 ± 0.0263 |
| 2.0 to 2.5 | 0.2193 | 0.2036 ± 0.0080 |
| 2.5 to 3.0 | 0.2120 | 0.3278 ± 0.0111 |
| 3.0 to 3.5 | 0.3632 | 0.2889 ± 0.0100 |
| 3.5 to 4.0 | 0.3019 | 0.3414 ± 0.0008 |
| 4.0 to 4.5 | 0.5158 | 0.6928 ± 0.0136 |
| 4.5 to 5.0 | 0.9616 | 0.8488 ± 0.0163 |
| 5.0 to 5.5 | 0.5871 | 0.7177 ± 0.0482 |

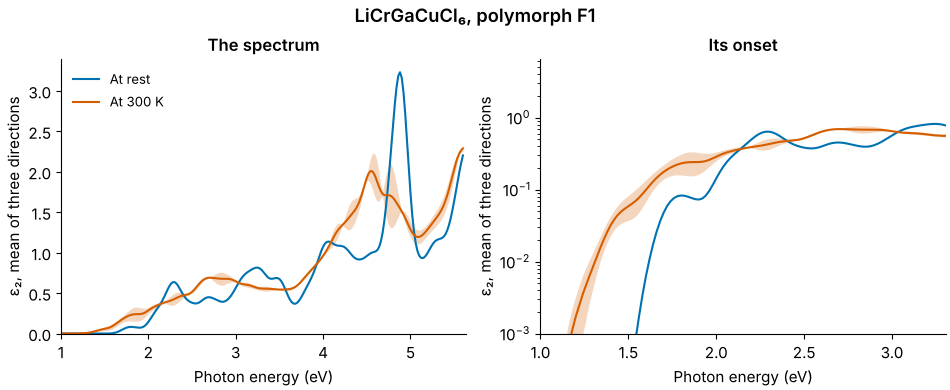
The imaginary part of the permittivity in a supercell of 60 atoms, at rest and displaced as at 300 K, on a linear and a logarithmic scale. The shading spans the two pairs of arrangements. Both curves have the same Gaussian smearing of 0.1 eV.

### Limits

The mesh's least gap at rest is 1.64 eV, against 1.64 eV at the wave vectors where the gap's shift is followed. A mesh this coarse can leave false peaks in either curve, and no finer one was tried.

The smallest areas can follow the smearing's tail and each arrangement's outermost levels, whose least gaps on the mesh are 1.24, 1.61, 1.35 and 1.21 eV. Those depend on the supercell's size, so these shifts aren't the gap's.

Electrons and holes don't interact, the gap is that of r²SCAN+rVV10+U, and spin–orbit coupling, thermal expansion and polar waves longer than the supercell are left out.

The bars are half the difference between two pairs of arrangements, and at least one in the last digit. They cover sampling alone, and two pairs can agree by chance.

The displacements are those of PET-MAD's harmonic phonons, and DFT's restoring work on them is 1.43 times the harmonic one.

### Wall time and hardware


## Molecular dynamics of LiCrGaCuCl6, polymorph F1

Classical molecular dynamics in a learned interatomic potential, by velocity Verlet with stochastic rescaling of the velocities and of the cell, which sample the constant-temperature, constant-pressure ensemble. It asks whether the structure survives heat, where it melts, and how its atoms move. The nuclei are classical, which overstates the heat capacity and the expansion of light or stiffly bound atoms near room temperature, and understates their motion. The potential has no explicit electrons or spins. The runs last tens of picoseconds in small boxes, so surviving them shows that nothing happens quickly, and says nothing of slow decomposition.

Polymorph F1 has several orderings. Only F1-1 was run, and it stands for orderings that have 100% of the weight at 300 K. No run is long enough for the orderings to come to equilibrium, so each keeps the one that it began with unless atoms are seen to move.

### The box

Relaxed again in the learned potential, the cell has 20 atoms, with a = 6.285, b = 6.290 and c = 13.379 Å, α = 90.4°, β = 101.1° and γ = 118.6°. Its volume is 22.626 Å³ per atom, 1.0% more than in r²SCAN+rVV10. This is the smallest cell with its shortest edges, and all directions below refer to it.

| Atom | Element | x | y | z |
| --- | --- | --- | --- | --- |
| 1 | Li | 0.0573 | 0.9930 | 0.9842 |
| 2 | Li | 0.4049 | 0.6454 | 0.9835 |
| 3 | Cl | 0.8282 | 0.8746 | 0.6386 |
| 4 | Cl | 0.7950 | 0.0287 | 0.0920 |
| 5 | Cl | 0.3464 | 0.9678 | 0.8609 |
| 6 | Cl | 0.4908 | 0.1698 | 0.6446 |
| 7 | Cl | 0.2018 | 0.5113 | 0.6436 |
| 8 | Cl | 0.6723 | 0.6577 | 0.8673 |
| 9 | Cl | 0.4721 | 0.3597 | 0.0961 |
| 10 | Cl | 0.7000 | 0.4531 | 0.4228 |
| 11 | Cl | 0.3235 | 0.7996 | 0.4029 |
| 12 | Cl | 0.0374 | 0.2883 | 0.8680 |
| 13 | Cl | 0.1190 | 0.6814 | 0.0824 |
| 14 | Cl | 0.0482 | 0.1542 | 0.4053 |
| 15 | Cr | 0.2630 | 0.2395 | 0.7538 |
| 16 | Cr | 0.5865 | 0.9093 | 0.7522 |
| 17 | Cu | 0.8446 | 0.5199 | 0.6319 |
| 18 | Cu | 0.7027 | 0.8237 | 0.4329 |
| 19 | Ga | 0.9791 | 0.4465 | 0.3407 |
| 20 | Ga | 0.8424 | 0.3836 | 0.1572 |

It was repeated 3×3×2 times, which gives 360 atoms and a box 16.1 Å wide at its narrowest. The time step was 2 fs, set by the lightest atom.

### Heating until it flows

Three independent runs began at 100 K and were heated at 20 K/ps at zero pressure, with the cell free to change size and shape. The first run's table has every element. Each row is a mean over 2 ps. An element's order is the projection of its 20 strongest Bragg amplitudes on those of the crystal at rest, Re Σ F(hkl) F₀(hkl)* / Σ |F₀(hkl)|². Vibration lowers it gently, and melting takes it to 0. Its move is the mean squared shift, in Å², of its atoms' mean positions since two rows before. The order counts as lost from where its mean over the atoms stays under 0.25, which sliding layers or turning groups can bring about too. The box flows from where every element's move stays over 1.5 Å².

| T (K) | Enthalpy (meV/atom) | V (Å³/atom) | Li order | Cl order | Cr order | Cu order | Ga order | Mean order | Li move | Cl move | Cr move | Cu move | Ga move |
| --- | --- | --- | --- | --- | --- | --- | --- | --- | --- | --- | --- | --- | --- |
| 120 | 0.0 | 22.834 | 0.98 | 0.97 | 0.99 | 0.96 | 0.99 | 0.97 | 0.00 | 0.00 | 0.00 | 0.00 | 0.00 |
| 160 | 9.8 | 22.882 | 0.97 | 0.95 | 0.99 | 0.95 | 0.99 | 0.96 | 0.00 | 0.00 | 0.00 | 0.01 | 0.00 |
| 200 | 21.5 | 22.904 | 0.96 | 0.94 | 0.98 | 0.93 | 0.98 | 0.95 | 0.00 | 0.00 | 0.00 | 0.01 | 0.00 |
| 240 | 31.4 | 23.152 | 0.95 | 0.93 | 0.98 | 0.93 | 0.98 | 0.94 | 0.00 | 0.00 | 0.00 | 0.01 | 0.00 |
| 280 | 41.8 | 23.078 | 0.95 | 0.92 | 0.98 | 0.92 | 0.98 | 0.93 | 0.00 | 0.00 | 0.00 | 0.01 | 0.00 |
| 320 | 52.4 | 23.331 | 0.93 | 0.91 | 0.98 | 0.90 | 0.98 | 0.93 | 0.00 | 0.00 | 0.00 | 0.02 | 0.00 |
| 360 | 65.5 | 23.182 | 0.91 | 0.89 | 0.97 | 0.89 | 0.97 | 0.91 | 0.00 | 0.00 | 0.00 | 0.02 | 0.00 |
| 400 | 76.6 | 23.480 | 0.91 | 0.88 | 0.97 | 0.87 | 0.96 | 0.90 | 0.00 | 0.00 | 0.00 | 0.03 | 0.00 |
| 440 | 87.6 | 23.566 | 0.90 | 0.87 | 0.96 | 0.86 | 0.96 | 0.89 | 0.01 | 0.01 | 0.00 | 0.04 | 0.00 |
| 480 | 105.0 | 23.642 | 0.86 | 0.84 | 0.96 | 0.82 | 0.95 | 0.86 | 0.10 | 0.01 | 0.00 | 0.06 | 0.00 |
| 520 | 115.0 | 23.465 | 0.80 | 0.82 | 0.95 | 0.79 | 0.95 | 0.84 | 0.44 | 0.01 | 0.00 | 0.08 | 0.01 |
| 560 | 123.7 | 23.746 | 0.81 | 0.79 | 0.94 | 0.77 | 0.94 | 0.82 | 0.12 | 0.01 | 0.00 | 0.07 | 0.01 |
| 600 | 136.8 | 23.863 | 0.79 | 0.77 | 0.94 | 0.72 | 0.93 | 0.80 | 0.77 | 0.03 | 0.02 | 0.27 | 0.01 |
| 640 | 150.8 | 24.024 | 0.63 | 0.68 | 0.90 | 0.62 | 0.91 | 0.72 | 1.11 | 0.06 | 0.02 | 0.74 | 0.03 |
| 680 | 169.5 | 24.449 | 0.54 | 0.66 | 0.92 | 0.46 | 0.89 | 0.68 | 2.48 | 0.06 | 0.03 | 1.39 | 0.03 |
| 720 | 182.7 | 24.710 | 0.44 | 0.59 | 0.87 | 0.45 | 0.86 | 0.61 | 3.12 | 0.21 | 0.13 | 2.44 | 0.10 |
| 760 | 196.3 | 24.775 | 0.27 | 0.53 | 0.85 | 0.37 | 0.75 | 0.54 | 4.05 | 0.44 | 0.10 | 4.01 | 0.26 |
| 800 | 216.4 | 25.224 | 0.17 | 0.39 | 0.76 | 0.21 | 0.67 | 0.41 | 10.01 | 0.85 | 0.16 | 8.68 | 0.49 |
| 840 | 235.6 | 25.303 | 0.14 | 0.23 | 0.51 | 0.10 | 0.56 | 0.27 | 17.25 | 1.27 | 0.78 | 9.95 | 0.34 |
| 880 | 246.4 | 25.765 | 0.13 | 0.26 | 0.62 | 0.12 | 0.53 | 0.30 | 18.32 | 1.24 | 0.63 | 9.68 | 0.59 |
| 920 | 253.8 | 25.966 | 0.14 | 0.30 | 0.72 | 0.14 | 0.37 | 0.31 | 12.94 | 0.81 | 0.27 | 8.52 | 0.66 |
| 960 | 260.4 | 25.612 | 0.13 | 0.30 | 0.73 | 0.16 | 0.26 | 0.31 | 12.78 | 1.37 | 0.36 | 8.81 | 0.92 |
| 1000 | 271.8 | 25.897 | 0.12 | 0.34 | 0.77 | 0.07 | 0.27 | 0.33 | 15.76 | 0.78 | 0.23 | 8.04 | 0.33 |
| 1040 | 286.0 | 26.095 | 0.08 | 0.27 | 0.70 | 0.04 | 0.32 | 0.27 | 15.61 | 1.00 | 0.08 | 10.43 | 0.76 |
| 1080 | 302.8 | 26.679 | 0.06 | 0.22 | 0.66 | 0.05 | 0.44 | 0.25 | 16.28 | 2.03 | 0.37 | 12.72 | 1.27 |
| 1120 | 332.1 | 27.345 | 0.03 | 0.12 | 0.39 | 0.08 | 0.37 | 0.16 | 27.32 | 3.43 | 1.36 | 16.97 | 2.15 |
| 1160 | 348.6 | 27.755 | 0.04 | 0.10 | 0.41 | 0.00 | 0.25 | 0.13 | 36.59 | 4.16 | 2.25 | 18.54 | 2.86 |
| 1200 | 380.2 | 28.573 | -0.01 | 0.03 | 0.23 | 0.03 | 0.11 | 0.05 | 42.11 | 5.42 | 3.72 | 23.34 | 2.87 |
| 1240 | 387.3 | 29.225 | 0.03 | 0.01 | 0.11 | 0.02 | 0.09 | 0.03 | 27.52 | 7.44 | 3.82 | 24.71 | 5.35 |
| 1280 | 406.7 | 30.658 | 0.01 | 0.01 | 0.06 | 0.05 | 0.11 | 0.03 | 38.40 | 10.54 | 7.32 | 26.61 | 7.37 |
| 1320 | 420.2 | 31.117 | 0.00 | 0.01 | 0.03 | 0.02 | 0.05 | 0.01 | 37.77 | 15.79 | 10.81 | 29.91 | 11.22 |
| 1360 | 452.3 | 31.549 | 0.01 | 0.00 | 0.05 | 0.01 | 0.04 | 0.01 | 46.70 | 14.53 | 10.13 | 22.72 | 12.61 |

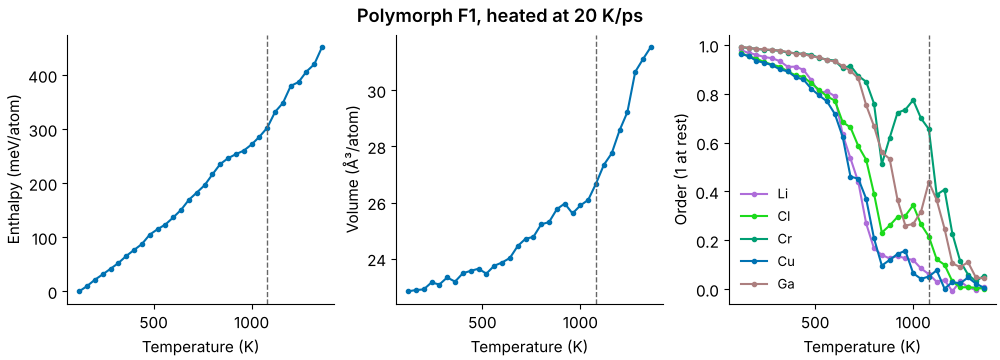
The enthalpy (from the first point), volume and each element's order as polymorph F1 is heated at 20 K/ps in the learned potential. The dashed line, at 1080 K, is where the order's mean over the atoms falls under 0.25 for good.

Heated at 20 K/ps, the crystal lost its order at about 1080 K, and all its atoms flowed from about 1160 K. A perfect crystal with no surface superheats at this rate, so it would melt below where it flowed.

Another run, with the order's mean over the atoms, and the least move among the elements:

| T (K) | Enthalpy (meV/atom) | V (Å³/atom) | Mean order | Move |
| --- | --- | --- | --- | --- |
| 120 | 0.0 | 22.758 | 0.97 | 0.00 |
| 160 | 9.8 | 22.864 | 0.96 | 0.00 |
| 200 | 20.5 | 22.959 | 0.95 | 0.00 |
| 240 | 31.0 | 22.920 | 0.94 | 0.00 |
| 280 | 42.1 | 23.039 | 0.92 | 0.00 |
| 320 | 51.6 | 23.235 | 0.91 | 0.00 |
| 360 | 62.7 | 23.194 | 0.90 | 0.00 |
| 400 | 72.9 | 23.313 | 0.90 | 0.00 |
| 440 | 85.7 | 23.402 | 0.88 | 0.00 |
| 480 | 95.9 | 23.465 | 0.87 | 0.00 |
| 520 | 111.2 | 23.527 | 0.85 | 0.00 |
| 560 | 121.9 | 23.701 | 0.84 | 0.01 |
| 600 | 132.9 | 23.801 | 0.80 | 0.02 |
| 640 | 143.3 | 23.946 | 0.79 | 0.01 |
| 680 | 157.5 | 24.057 | 0.74 | 0.04 |
| 720 | 177.5 | 24.120 | 0.68 | 0.02 |
| 760 | 190.4 | 24.488 | 0.66 | 0.02 |
| 800 | 199.4 | 24.714 | 0.61 | 0.03 |
| 840 | 214.5 | 24.961 | 0.56 | 0.06 |
| 880 | 229.8 | 25.045 | 0.52 | 0.09 |
| 920 | 249.0 | 26.014 | 0.25 | 0.91 |
| 960 | 267.1 | 26.151 | 0.09 | 1.97 |
| 1000 | 285.7 | 26.781 | 0.07 | 0.95 |
| 1040 | 304.7 | 27.336 | 0.11 | 0.49 |
| 1080 | 312.5 | 27.689 | 0.05 | 0.78 |
| 1120 | 336.5 | 27.868 | 0.02 | 1.52 |
| 1160 | 347.0 | 28.020 | 0.03 | 2.25 |
| 1200 | 369.3 | 28.644 | 0.02 | 3.66 |
| 1240 | 389.7 | 29.520 | 0.02 | 3.68 |
| 1280 | 413.9 | 30.892 | 0.02 | 5.00 |

Another run, with the order's mean over the atoms, and the least move among the elements:

| T (K) | Enthalpy (meV/atom) | V (Å³/atom) | Mean order | Move |
| --- | --- | --- | --- | --- |
| 120 | 0.0 | 22.778 | 0.96 | 0.00 |
| 160 | 10.8 | 22.905 | 0.95 | 0.00 |
| 200 | 19.5 | 22.962 | 0.93 | 0.00 |
| 240 | 30.6 | 22.957 | 0.91 | 0.00 |
| 280 | 43.0 | 23.180 | 0.90 | 0.00 |
| 320 | 54.7 | 23.238 | 0.89 | 0.00 |
| 360 | 66.6 | 23.301 | 0.89 | 0.00 |
| 400 | 79.8 | 23.470 | 0.89 | 0.01 |
| 440 | 85.4 | 23.592 | 0.88 | 0.00 |
| 480 | 97.6 | 23.650 | 0.86 | 0.01 |
| 520 | 112.0 | 23.622 | 0.84 | 0.01 |
| 560 | 118.5 | 23.575 | 0.81 | 0.01 |
| 600 | 134.8 | 23.948 | 0.79 | 0.01 |
| 640 | 146.1 | 24.106 | 0.75 | 0.01 |
| 680 | 167.7 | 24.549 | 0.69 | 0.04 |
| 720 | 181.6 | 24.467 | 0.63 | 0.05 |
| 760 | 188.2 | 24.698 | 0.62 | 0.08 |
| 800 | 207.5 | 25.105 | 0.53 | 0.06 |
| 840 | 212.2 | 25.033 | 0.49 | 0.17 |
| 880 | 234.2 | 25.386 | 0.40 | 0.20 |
| 920 | 250.4 | 25.823 | 0.36 | 0.46 |
| 960 | 271.5 | 26.263 | 0.29 | 0.17 |
| 1000 | 285.8 | 26.535 | 0.32 | 0.30 |
| 1040 | 297.9 | 26.294 | 0.19 | 0.30 |
| 1080 | 306.0 | 26.733 | 0.08 | 1.30 |
| 1120 | 326.7 | 27.432 | 0.11 | 0.91 |
| 1160 | 353.8 | 28.161 | 0.04 | 1.76 |
| 1200 | 376.1 | 28.419 | 0.04 | 3.47 |
| 1240 | 381.5 | 28.467 | 0.04 | 3.35 |
| 1280 | 396.9 | 29.181 | 0.02 | 4.19 |
| 1320 | 416.6 | 29.569 | 0.02 | 5.92 |
| 1360 | 440.0 | 30.614 | 0.00 | 7.49 |
| 1400 | 450.9 | 30.830 | 0.00 | 7.66 |

Read in the same way, the runs give:

| Run | Order lost (K) | Flows (K) |
| --- | --- | --- |
| 1 | 1080 | 1160 |
| 2 | 960 | 1120 |
| 3 | 1040 | 1160 |

Over 3 independent heating runs the order was lost at 1027 ± 35 K. That error is the runs' scatter, and leaves out the potential's own. It is the standard error of the mean, or half the step between rows if that is larger.

The crystal was to be compared with its melt at 840 K, but by itself it had lost most of its order at 700 K, so those runs are set aside. So there is no melting point, and the heating gives only an upper bound on where this structure survives.

### Runs at fixed temperatures

Independent runs began from the crystal at rest. Each settled for 10 ps and was measured for 20 ps at zero pressure, and then ran for 20 ps in its mean cell with a weak thermostat, so that the vibrations are undisturbed. The temperatures were chosen from the runs above. The enthalpy is measured from the crystal at rest, and errors are from five blocks.

| T set (K) | T found (K) | Enthalpy (meV/atom) | V (Å³/atom) | a (Å) | b (Å) | c (Å) | α (°) | β (°) | γ (°) |
| --- | --- | --- | --- | --- | --- | --- | --- | --- | --- |
| 300 | 302 | 79.7 ± 0.1 | 23.158 ± 0.024 | 6.325 ± 0.007 | 6.330 ± 0.010 | 13.502 ± 0.014 | 90.33 ± 0.09 | 100.87 ± 0.14 | 118.60 ± 0.08 |
| 400 | 403 | 108.0 ± 1.1 | 23.371 ± 0.030 | 6.350 ± 0.007 | 6.349 ± 0.006 | 13.601 ± 0.013 | 90.05 ± 0.19 | 101.51 ± 0.28 | 118.89 ± 0.15 |
| 500 | 505 | 139.4 ± 1.6 | 23.731 ± 0.036 | 6.350 ± 0.015 | 6.400 ± 0.011 | 13.658 ± 0.024 | 90.05 ± 0.16 | 100.65 ± 0.34 | 118.94 ± 0.31 |
| 600 | 592 | 174.9 ± 2.7 | 24.301 ± 0.088 | 6.414 ± 0.019 | 6.419 ± 0.012 | 13.859 ± 0.017 | 89.55 ± 0.19 | 100.47 ± 0.30 | 119.49 ± 0.22 |
| 700 | 696 | 213.0 ± 1.7 | 24.931 ± 0.089 | 6.473 ± 0.008 | 6.427 ± 0.004 | 14.179 ± 0.059 | 88.59 ± 0.37 | 101.48 ± 0.49 | 119.98 ± 0.17 |

A run that is still changing shows a drift. These are successive tenths of each measured stretch, as the enthalpy in meV per atom and V in Å³ per atom.

| Tenth | 300 K | 400 K | 500 K | 600 K | 700 K |
| --- | --- | --- | --- | --- | --- |
| 1 | 79.1, 23.262 | 104.6, 23.508 | 134.4, 23.536 | 165.1, 23.819 | 212.7, 24.569 |
| 2 | 81.1, 23.113 | 108.2, 23.425 | 137.2, 23.800 | 172.6, 24.083 | 215.1, 25.051 |
| 3 | 79.6, 23.195 | 111.5, 23.337 | 143.5, 23.671 | 175.7, 24.478 | 209.8, 24.819 |
| 4 | 79.3, 23.116 | 109.3, 23.426 | 140.8, 23.797 | 172.4, 24.327 | 214.8, 24.821 |
| 5 | 79.5, 23.258 | 109.5, 23.410 | 137.2, 23.671 | 169.4, 24.298 | 215.3, 24.861 |
| 6 | 80.7, 23.207 | 111.5, 23.361 | 143.7, 23.890 | 172.8, 24.399 | 211.0, 24.631 |
| 7 | 80.3, 23.122 | 106.6, 23.231 | 143.5, 23.772 | 180.5, 24.342 | 207.0, 25.009 |
| 8 | 79.0, 23.114 | 103.5, 23.337 | 142.4, 23.895 | 187.9, 24.457 | 207.5, 25.126 |
| 9 | 79.2, 23.077 | 105.3, 23.407 | 136.1, 23.601 | 179.9, 24.412 | 220.0, 25.337 |
| 10 | 79.7, 23.114 | 109.6, 23.271 | 134.9, 23.674 | 173.2, 24.395 | 216.3, 25.085 |

Straight lines were put through the runs at 300, 400 and 500 K. They take the two coldest runs, and further ones for as long as the framework stands, no element diffuses and the relaxed frame stays within 3 meV per atom of the coldest's (below). A line's slope is Σ (T − T̄) y / Σ (T − T̄)², where T is the temperature found and Σ (T − T̄)² = 20605 K². With y = ln V, the volume's expansion is 2.482/20605 = 120 ± 17 × 10⁻⁶/K. The same for a, b and c gives 20 ± 13, 54 ± 13 and 56 ± 10 × 10⁻⁶/K. With y the enthalpy in meV, the heat capacity is 6054/20605 = 0.2938 meV/K per atom, or 3.41 ± 0.10 k. The errors are from the blocks' errors, or from the points' scatter about the line where that is larger. These are means over that range with classical nuclei, and a classical harmonic crystal has exactly 3 k.

### Whether it survives

The last frame of each run was relaxed at 0 K, cell and all. A crystal that only vibrated returns to its starting energy, one that gathered defects ends above it, and an end below it is a lower structure or distortion that this box can hold. The framework counts as standing if the order's mean over the atoms is over 0.2 and some element's is over 0.3.

| T (K) | Li order | Cl order | Cr order | Cu order | Ga order | Mean order | Relaxed energy (meV/atom) | Relaxed V (Å³/atom) | Atoms off their sites |
| --- | --- | --- | --- | --- | --- | --- | --- | --- | --- |
| 300 | 0.93 | 0.90 | 0.97 | 0.90 | 0.97 | 0.92 | 0.0 | 22.626 | 0 |
| 400 | 0.91 | 0.87 | 0.96 | 0.86 | 0.96 | 0.89 | 0.0 | 22.624 | 0 |
| 500 | 0.83 | 0.82 | 0.95 | 0.75 | 0.95 | 0.84 | 1.9 | 22.676 | 1 Li, 1 Cu |
| 600 | 0.41 | 0.65 | 0.90 | 0.26 | 0.91 | 0.64 | 14.3 | 23.153 | 18 Li, 12 Cl, 24 Cu |
| 700 | 0.09 | 0.09 | 0.27 | 0.02 | 0.09 | 0.10 | 19.1 | 23.323 | 34 Li, 171 Cl, 19 Cr, 35 Cu, 32 Ga |

The framework stood for 50 ps at 300, 400, 500 and 600 K. It lost most or all of its order at 700 K, whether by melting, by groups that turn or slide, or by a change of structure. Relaxed at 0 K, the last frame from 300 and 400 K returned to the starting structure. That from 700 K ended 19.1 meV per atom above the starting structure, with 291 atoms more than 0.7 Å from any starting site of their element, and 500 and 600 K gave a higher state too. Li diffused through the standing framework at 600 K, with D = 1.8 × 10⁻⁵ cm²/s at 600 K. Cu diffused through the standing framework at 600 K, with D = 1.2 × 10⁻⁵ cm²/s at 600 K.

Lost order needn't be melting: an element whose atoms stay, or that keeps a reflection well above chance (2/√atoms), is still ordered, as when groups turn or layers or chains slide. Its size is the Bragg amplitude per atom, at most 1, over three frames from the last fifth of the run, and only reflections over chance or 0.5 at rest are searched.

| T (K) | element | atoms | beyond 2 Å | beyond 6 Å | its strongest reflection | at rest | at the end | chance can give |
| --- | --- | --- | --- | --- | --- | --- | --- | --- |
| 700 | Li | 36 | 33 | 26 | 0 0 4 | 1.00 | 0.40 | 0.33 |
| 700 | Cl | 216 | 44 | 0 | 0 0 4 | 0.78 | 0.61 | 0.14 |
| 700 | Cr | 36 | 0 | 0 | 0 0 1 | 1.00 | 0.99 | 0.33 |
| 700 | Cu | 36 | 34 | 23 | 1 -1 -1 | 0.71 | 0.36 | 0.33 |
| 700 | Ga | 36 | 7 | 0 | 0 0 1 | 0.84 | 0.86 | 0.33 |

### Thermal motion

The atoms' paths were followed over the last 40 ps of each run.

The mean squared displacement of Li, in Å²:

| Time (ps) | 300 K | 400 K | 500 K | 600 K | 700 K |
| --- | --- | --- | --- | --- | --- |
| 0.05 | 0.170 | 0.233 | 0.284 | 0.335 | 0.407 |
| 0.10 | 0.233 | 0.329 | 0.436 | 0.582 | 0.778 |
| 0.15 | 0.217 | 0.315 | 0.469 | 0.751 | 1.088 |
| 0.25 | 0.237 | 0.341 | 0.529 | 1.004 | 1.568 |
| 0.45 | 0.238 | 0.345 | 0.578 | 1.383 | 2.346 |
| 0.75 | 0.227 | 0.322 | 0.608 | 1.785 | 3.306 |
| 1.35 | 0.246 | 0.344 | 0.708 | 2.515 | 4.854 |
| 2.30 | 0.214 | 0.318 | 0.778 | 3.447 | 7.039 |
| 4.00 | 0.234 | 0.332 | 0.998 | 5.100 | 10.741 |
| 6.00 | 0.251 | 0.339 | 1.222 | 6.941 | 15.586 |
| 8.00 | 0.248 | 0.325 | 1.404 | 9.142 | 19.802 |
| 10.00 | 0.225 | 0.325 | 1.599 | 11.322 | 23.326 |
| 12.00 | 0.232 | 0.323 | 1.812 | 13.718 | 27.826 |
| 14.00 | 0.238 | 0.345 | 2.020 | 15.641 | 31.593 |
| 16.00 | 0.228 | 0.346 | 1.810 | 17.907 | 35.427 |

The mean squared displacement of Cl, in Å²:

| Time (ps) | 300 K | 400 K | 500 K | 600 K | 700 K |
| --- | --- | --- | --- | --- | --- |
| 0.05 | 0.041 | 0.055 | 0.070 | 0.082 | 0.103 |
| 0.10 | 0.096 | 0.130 | 0.167 | 0.202 | 0.250 |
| 0.15 | 0.135 | 0.185 | 0.242 | 0.301 | 0.375 |
| 0.25 | 0.165 | 0.230 | 0.314 | 0.417 | 0.540 |
| 0.45 | 0.150 | 0.218 | 0.318 | 0.486 | 0.716 |
| 0.75 | 0.144 | 0.201 | 0.296 | 0.491 | 0.804 |
| 1.35 | 0.155 | 0.213 | 0.304 | 0.529 | 0.920 |
| 2.30 | 0.132 | 0.193 | 0.286 | 0.525 | 1.044 |
| 4.00 | 0.150 | 0.208 | 0.303 | 0.552 | 1.243 |
| 6.00 | 0.155 | 0.212 | 0.294 | 0.539 | 1.421 |
| 8.00 | 0.154 | 0.208 | 0.298 | 0.556 | 1.608 |
| 10.00 | 0.138 | 0.193 | 0.310 | 0.566 | 1.829 |
| 12.00 | 0.139 | 0.200 | 0.311 | 0.575 | 2.054 |
| 14.00 | 0.136 | 0.212 | 0.307 | 0.560 | 2.216 |
| 16.00 | 0.135 | 0.213 | 0.288 | 0.585 | 2.439 |

The mean squared displacement of Cr, in Å²:

| Time (ps) | 300 K | 400 K | 500 K | 600 K | 700 K |
| --- | --- | --- | --- | --- | --- |
| 0.05 | 0.027 | 0.036 | 0.046 | 0.055 | 0.070 |
| 0.10 | 0.061 | 0.083 | 0.107 | 0.130 | 0.163 |
| 0.15 | 0.091 | 0.121 | 0.157 | 0.191 | 0.240 |
| 0.25 | 0.100 | 0.135 | 0.180 | 0.233 | 0.301 |
| 0.45 | 0.096 | 0.135 | 0.182 | 0.261 | 0.373 |
| 0.75 | 0.102 | 0.131 | 0.177 | 0.282 | 0.428 |
| 1.35 | 0.114 | 0.144 | 0.193 | 0.316 | 0.526 |
| 2.30 | 0.076 | 0.111 | 0.165 | 0.308 | 0.622 |
| 4.00 | 0.102 | 0.138 | 0.190 | 0.335 | 0.759 |
| 6.00 | 0.113 | 0.145 | 0.178 | 0.303 | 0.865 |
| 8.00 | 0.113 | 0.131 | 0.177 | 0.327 | 0.975 |
| 10.00 | 0.095 | 0.117 | 0.183 | 0.312 | 1.122 |
| 12.00 | 0.097 | 0.124 | 0.188 | 0.336 | 1.244 |
| 14.00 | 0.088 | 0.141 | 0.183 | 0.305 | 1.346 |
| 16.00 | 0.089 | 0.140 | 0.177 | 0.361 | 1.594 |

The mean squared displacement of Cu, in Å²:

| Time (ps) | 300 K | 400 K | 500 K | 600 K | 700 K |
| --- | --- | --- | --- | --- | --- |
| 0.05 | 0.027 | 0.037 | 0.046 | 0.054 | 0.070 |
| 0.10 | 0.089 | 0.123 | 0.156 | 0.184 | 0.231 |
| 0.15 | 0.169 | 0.238 | 0.303 | 0.362 | 0.453 |
| 0.25 | 0.340 | 0.483 | 0.624 | 0.768 | 0.972 |
| 0.45 | 0.505 | 0.743 | 1.000 | 1.423 | 1.916 |
| 0.75 | 0.421 | 0.647 | 0.992 | 1.916 | 2.861 |
| 1.35 | 0.336 | 0.523 | 0.855 | 2.513 | 4.101 |
| 2.30 | 0.363 | 0.546 | 0.902 | 3.371 | 5.966 |
| 4.00 | 0.379 | 0.549 | 0.962 | 4.702 | 8.998 |
| 6.00 | 0.379 | 0.565 | 0.986 | 6.106 | 12.222 |
| 8.00 | 0.389 | 0.559 | 0.985 | 7.841 | 15.613 |
| 10.00 | 0.353 | 0.531 | 0.983 | 9.543 | 19.281 |
| 12.00 | 0.372 | 0.514 | 1.053 | 10.855 | 22.799 |
| 14.00 | 0.364 | 0.529 | 0.996 | 12.174 | 26.441 |
| 16.00 | 0.346 | 0.575 | 0.943 | 13.248 | 29.340 |

The mean squared displacement of Ga, in Å²:

| Time (ps) | 300 K | 400 K | 500 K | 600 K | 700 K |
| --- | --- | --- | --- | --- | --- |
| 0.05 | 0.020 | 0.027 | 0.034 | 0.040 | 0.053 |
| 0.10 | 0.048 | 0.067 | 0.085 | 0.100 | 0.130 |
| 0.15 | 0.080 | 0.111 | 0.141 | 0.167 | 0.213 |
| 0.25 | 0.112 | 0.157 | 0.211 | 0.263 | 0.343 |
| 0.45 | 0.125 | 0.178 | 0.260 | 0.377 | 0.545 |
| 0.75 | 0.094 | 0.133 | 0.212 | 0.347 | 0.609 |
| 1.35 | 0.106 | 0.147 | 0.214 | 0.362 | 0.675 |
| 2.30 | 0.098 | 0.141 | 0.204 | 0.347 | 0.747 |
| 4.00 | 0.104 | 0.139 | 0.202 | 0.370 | 0.847 |
| 6.00 | 0.101 | 0.134 | 0.208 | 0.373 | 0.961 |
| 8.00 | 0.095 | 0.144 | 0.211 | 0.383 | 1.064 |
| 10.00 | 0.092 | 0.133 | 0.230 | 0.384 | 1.173 |
| 12.00 | 0.094 | 0.135 | 0.230 | 0.389 | 1.380 |
| 14.00 | 0.092 | 0.148 | 0.207 | 0.385 | 1.457 |
| 16.00 | 0.092 | 0.142 | 0.202 | 0.366 | 1.615 |

U is the variance of an atom's position along one direction, for the atoms that kept to one site, with their mean position over each picosecond within 1 Å of it, and B = 8π²U is the thermal factor that diffraction would measure. Their errors are from the scatter among copies of one site, and from how far the run was off its temperature, and are doubled, since the copies don't move independently. The counts and the furthest move compare an atom's mean position in the last picosecond with that in the first, so they leave out vibration and fast turning. D is a sixth of the slope of the mean squared displacement, between a tenth and four tenths of the run. It is resolved if it's over three times its error, from resampling the atoms, and ten atoms went beyond 2 Å, or if it's over twice its error and five went beyond 6 Å. The element then diffuses if two went beyond 6 Å, and otherwise D is an upper limit. Short of that, it changes place if any atom went beyond 2 Å, and strays if over a quarter of its atoms didn't keep to one site. Otherwise it vibrates, off its site if half its atoms ended over 0.5 Å from any. The box counts as shifted if a fifth of every element went beyond 2 Å, or lay off its sites once relaxed (half, if that changed the energy by over 1.5 meV per atom). U and B are then upper limits, and only an element that went half as far again as any other gets a D. A run that lost its order gets no D, which would not be this crystal's.

| T (K) | Element | Atoms | Kept one site | Median from a site (Å) | U (Å²) | B (Å²) | Over 2 Å | Over 6 Å | Furthest (Å) | D (cm²/s) | Verdict |
| --- | --- | --- | --- | --- | --- | --- | --- | --- | --- | --- | --- |
| 300 | Li | 36 | 36 | 0.06 | 0.0380 ± 0.0007 | 3.00 ± 0.06 | 0 | 0 | 0.2 | not resolved | vibrates |
| 300 | Cl | 216 | 216 | 0.07 | 0.0236 ± 0.0004 | 1.87 ± 0.03 | 0 | 0 | 0.2 | not resolved | vibrates |
| 300 | Cr | 36 | 36 | 0.06 | 0.0159 ± 0.0003 | 1.25 ± 0.02 | 0 | 0 | 0.1 | not resolved | vibrates |
| 300 | Cu | 36 | 36 | 0.12 | 0.0605 ± 0.0027 | 4.77 ± 0.21 | 0 | 0 | 0.5 | not resolved | vibrates |
| 300 | Ga | 36 | 36 | 0.06 | 0.0161 ± 0.0004 | 1.27 ± 0.03 | 0 | 0 | 0.1 | not resolved | vibrates |
| 400 | Li | 36 | 36 | 0.11 | 0.0544 ± 0.0011 | 4.29 ± 0.09 | 0 | 0 | 0.3 | not resolved | vibrates |
| 400 | Cl | 216 | 216 | 0.10 | 0.0333 ± 0.0005 | 2.63 ± 0.04 | 0 | 0 | 0.3 | not resolved | vibrates |
| 400 | Cr | 36 | 36 | 0.08 | 0.0213 ± 0.0004 | 1.68 ± 0.03 | 0 | 0 | 0.2 | not resolved | vibrates |
| 400 | Cu | 36 | 36 | 0.13 | 0.0930 ± 0.0035 | 7.34 ± 0.27 | 0 | 0 | 0.4 | not resolved | vibrates |
| 400 | Ga | 36 | 36 | 0.07 | 0.0227 ± 0.0005 | 1.79 ± 0.04 | 0 | 0 | 0.2 | not resolved | vibrates |
| 500 | Li | 36 | 27 | 0.11 | 0.0800 ± 0.0023 | 6.32 ± 0.18 | 4 | 2 | 6.6 | not resolved | changes place |
| 500 | Cl | 216 | 214 | 0.12 | 0.0488 ± 0.0011 | 3.85 ± 0.09 | 0 | 0 | 0.5 | not resolved | vibrates |
| 500 | Cr | 36 | 36 | 0.09 | 0.0293 ± 0.0008 | 2.31 ± 0.06 | 0 | 0 | 0.2 | not resolved | vibrates |
| 500 | Cu | 36 | 21 | 0.21 | 0.1331 ± 0.0052 | 10.51 ± 0.41 | 1 | 0 | 3.6 | not resolved | changes place |
| 500 | Ga | 36 | 36 | 0.09 | 0.0345 ± 0.0013 | 2.72 ± 0.10 | 0 | 0 | 0.4 | not resolved | vibrates |
| 600 | Li | 36 | 0 | 0.68 | none | none | 29 | 17 | 10.5 | 1.80e-5 ± 2.07e-6 | diffuses |
| 600 | Cl | 216 | 185 | 0.36 | 0.0854 ± 0.0027 | 6.74 ± 0.21 | 0 | 0 | 0.8 | not resolved | vibrates |
| 600 | Cr | 36 | 36 | 0.32 | 0.0527 ± 0.0020 | 4.16 ± 0.16 | 0 | 0 | 0.6 | not resolved | vibrates |
| 600 | Cu | 36 | 0 | 1.70 | none | none | 24 | 7 | 9.2 | 1.21e-5 ± 2.31e-6 | diffuses |
| 600 | Ga | 36 | 36 | 0.22 | 0.0605 ± 0.0033 | 4.78 ± 0.26 | 0 | 0 | 0.5 | not resolved | vibrates |
| 700 | Li | 36 | 0 | 3.13 | none | none | 33 | 26 | 17.4 | not given | order lost |
| 700 | Cl | 216 | 0 | 1.20 | none | none | 44 | 0 | 5.0 | not given | order lost |
| 700 | Cr | 36 | 0 | 0.93 | none | none | 0 | 0 | 1.4 | not given | order lost |
| 700 | Cu | 36 | 0 | 2.44 | none | none | 34 | 23 | 19.2 | not given | order lost |
| 700 | Ga | 36 | 0 | 1.49 | none | none | 7 | 0 | 2.2 | not given | order lost |

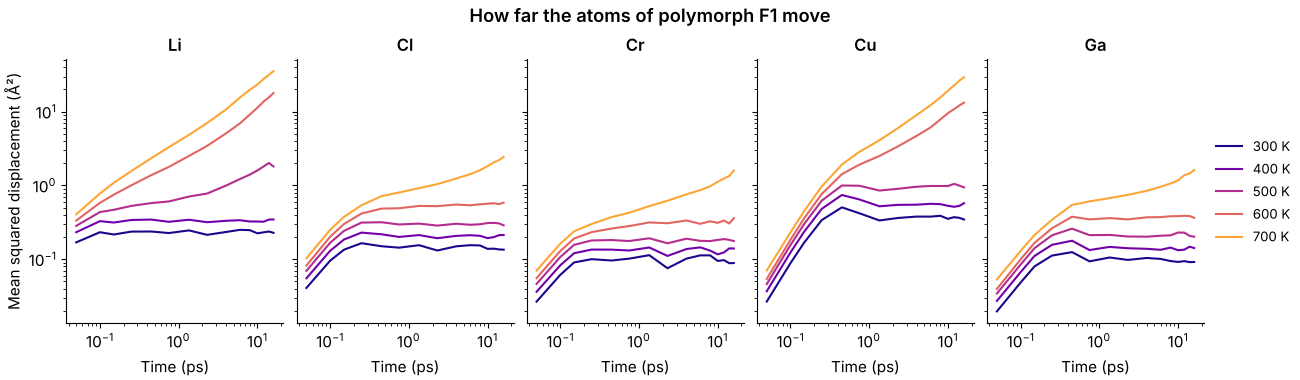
Each element's mean squared displacement against time in polymorph F1, with no defects put in. A level line is bounded motion, such as vibration or a group's turning, and one that keeps rising is hopping, diffusion or the sliding of layers or chains, or, in a run that lost its order, flow.

### Radial distributions

g(r) is the density of one element's atoms at a distance r from another's, over their mean density. It was gathered in the mean cell in steps of 0.05 Å, and is printed in steps of 0.1 Å from the first that isn't empty.

At 300 K:

| r (Å) | Li–Li | Li–Cl | Li–Cr | Li–Cu | Li–Ga | Cl–Cl | Cl–Cr | Cl–Cu | Cl–Ga | Cr–Cr | Cr–Cu | Cr–Ga | Cu–Cu | Cu–Ga | Ga–Ga |
| --- | --- | --- | --- | --- | --- | --- | --- | --- | --- | --- | --- | --- | --- | --- | --- |
| 2.05 | 0 | 0.01 | 0 | 0 | 0 | 0 | 0 | 0.07 | 0.03 | 0 | 0 | 0 | 0 | 0 | 0 |
| 2.15 | 0 | 0.15 | 0 | 0 | 0 | 0 | 0 | 2.23 | 3.52 | 0 | 0 | 0 | 0 | 0 | 0 |
| 2.25 | 0 | 1.30 | 0 | 0 | 0 | 0 | 0.97 | 7.06 | 10.96 | 0 | 0 | 0 | 0 | 0 | 0.36 |
| 2.35 | 0 | 3.84 | 0 | 0 | 0 | 0 | 8.33 | 5.50 | 3.43 | 0 | 0 | 0 | 0 | 0 | 14.05 |
| 2.45 | 0 | 6.01 | 0 | 0 | 0 | 0 | 9.46 | 2.63 | 0.22 | 0 | 0 | 0 | 0 | 0 | 16.26 |
| 2.55 | 0 | 5.41 | 0 | 0 | 0 | 0 | 3.33 | 1.34 | 0.01 | 0 | 0 | 0 | 0 | 0 | 1.15 |
| 2.65 | 0 | 4.10 | 0 | 0 | 0 | 0 | 2.26 | 0.76 | 0 | 0 | 0 | 0 | 0.03 | 0 | 0 |
| 2.75 | 0 | 2.89 | 0 | 0 | 0 | 0 | 1.97 | 0.53 | 0 | 0 | 0 | 0 | 0 | 0 | 0 |
| 2.85 | 0 | 1.76 | 0 | 0 | 0 | 0 | 1.52 | 0.37 | 0 | 0 | 0 | 0 | 0.10 | 0 | 0 |
| 2.95 | 0 | 1.05 | 0 | 0 | 0 | 0 | 0.77 | 0.31 | 0 | 0 | 0 | 0 | 0.52 | 0 | 0 |
| 3.05 | 0.11 | 0.59 | 0 | 0 | 0 | 0.02 | 0.36 | 0.24 | 0 | 0 | 0 | 0 | 0.52 | 0.01 | 0 |
| 3.15 | 0.43 | 0.29 | 0.03 | 0 | 0 | 0.15 | 0.12 | 0.21 | 0 | 0 | 0 | 0 | 1.31 | 0 | 0 |
| 3.25 | 1.39 | 0.11 | 0.27 | 0 | 0 | 0.65 | 0.04 | 0.24 | 0 | 0.04 | 0 | 0 | 1.26 | 0.03 | 0 |
| 3.35 | 2.62 | 0.06 | 1.09 | 0 | 0 | 1.72 | 0.01 | 0.25 | 0 | 0.83 | 0.02 | 0 | 1.82 | 0.09 | 0 |
| 3.45 | 4.72 | 0.03 | 2.29 | 0 | 0 | 3.11 | 0 | 0.32 | 0.01 | 4.04 | 0.16 | 0 | 1.62 | 0.44 | 0 |
| 3.55 | 6.19 | 0 | 4.34 | 0 | 0.01 | 4.09 | 0 | 0.41 | 0.09 | 9.00 | 0.53 | 0 | 1.82 | 0.98 | 0 |
| 3.65 | 6.86 | 0.01 | 5.82 | 0 | 0.01 | 4.10 | 0 | 0.61 | 0.38 | 10.49 | 1.47 | 0 | 2.22 | 2.05 | 0 |
| 3.75 | 7.06 | 0.03 | 5.38 | 0 | 0.08 | 3.45 | 0 | 0.72 | 1.14 | 8.34 | 3.37 | 0 | 1.27 | 3.00 | 0 |
| 3.85 | 5.18 | 0.05 | 3.80 | 0 | 0.36 | 2.72 | 0 | 1.04 | 1.95 | 5.15 | 5.07 | 0 | 1.23 | 4.04 | 0 |
| 3.95 | 3.00 | 0.14 | 2.14 | 0 | 1.16 | 1.99 | 0.02 | 1.18 | 1.94 | 2.19 | 6.71 | 0 | 0.76 | 3.69 | 0 |
| 4.05 | 1.89 | 0.31 | 1.02 | 0 | 2.57 | 1.29 | 0.10 | 1.41 | 1.23 | 0.71 | 6.32 | 0 | 0.71 | 2.87 | 0 |
| 4.15 | 0.84 | 0.66 | 0.42 | 0.01 | 4.43 | 0.70 | 0.33 | 1.44 | 0.95 | 0.11 | 4.97 | 0 | 0.62 | 2.31 | 0 |
| 4.25 | 0.35 | 0.99 | 0.14 | 0.02 | 5.46 | 0.36 | 0.84 | 1.44 | 1.08 | 0.03 | 3.97 | 0 | 0.68 | 1.42 | 0 |
| 4.35 | 0.10 | 1.42 | 0.05 | 0.06 | 5.23 | 0.19 | 1.45 | 1.30 | 1.34 | 0 | 2.52 | 0 | 0.76 | 1.02 | 0 |
| 4.45 | 0.04 | 1.59 | 0.03 | 0.09 | 4.29 | 0.11 | 2.04 | 1.17 | 1.50 | 0 | 1.82 | 0 | 0.78 | 0.63 | 0 |
| 4.55 | 0.03 | 1.63 | 0.02 | 0.21 | 2.69 | 0.08 | 2.25 | 1.13 | 1.21 | 0 | 1.34 | 0 | 1.01 | 0.62 | 0 |
| 4.65 | 0 | 1.40 | 0 | 0.25 | 1.68 | 0.19 | 2.05 | 1.16 | 0.76 | 0 | 1.14 | 0 | 0.80 | 0.70 | 0 |
| 4.75 | 0 | 1.07 | 0.19 | 0.37 | 0.94 | 0.46 | 1.41 | 1.14 | 0.40 | 0 | 0.89 | 0 | 0.72 | 0.70 | 0 |
| 4.85 | 0 | 0.65 | 0.46 | 0.51 | 0.35 | 0.58 | 0.80 | 1.14 | 0.23 | 0 | 0.73 | 0 | 0.70 | 0.88 | 0 |
| 4.95 | 0 | 0.39 | 0.92 | 0.58 | 0.16 | 0.56 | 0.34 | 1.08 | 0.24 | 0 | 0.60 | 0 | 0.79 | 1.13 | 0 |
| 5.05 | 0 | 0.18 | 1.46 | 0.75 | 0.04 | 0.56 | 0.13 | 1.04 | 0.36 | 0 | 0.47 | 0 | 0.45 | 1.15 | 0 |
| 5.15 | 0 | 0.15 | 1.99 | 0.81 | 0.04 | 0.69 | 0.10 | 0.98 | 0.59 | 0 | 0.33 | 0 | 0.42 | 1.25 | 0 |
| 5.25 | 0 | 0.29 | 2.22 | 0.76 | 0.04 | 0.83 | 0.22 | 0.95 | 0.94 | 0 | 0.26 | 0.01 | 0.39 | 1.09 | 0 |
| 5.35 | 0 | 0.65 | 2.09 | 0.79 | 0.14 | 0.88 | 0.75 | 1.13 | 1.36 | 0 | 0.18 | 0.02 | 0.34 | 1.02 | 0 |
| 5.45 | 0.01 | 1.13 | 1.75 | 0.82 | 0.36 | 0.90 | 1.69 | 1.31 | 1.71 | 0 | 0.21 | 0.17 | 0.28 | 1.03 | 0 |
| 5.55 | 0.02 | 1.83 | 1.04 | 0.74 | 0.81 | 0.81 | 2.54 | 1.39 | 1.94 | 0 | 0.25 | 0.58 | 0.38 | 0.76 | 0 |
| 5.65 | 0.10 | 2.39 | 0.63 | 0.67 | 1.37 | 0.64 | 3.09 | 1.25 | 1.94 | 0 | 0.35 | 1.28 | 0.63 | 0.74 | 0 |
| 5.75 | 0.26 | 2.74 | 0.34 | 0.73 | 2.05 | 0.48 | 3.32 | 1.11 | 1.70 | 0.01 | 0.50 | 2.23 | 1.05 | 0.68 | 0.02 |
| 5.85 | 0.59 | 2.67 | 0.33 | 0.69 | 2.34 | 0.50 | 3.15 | 0.93 | 1.27 | 0.02 | 0.55 | 2.53 | 1.34 | 0.64 | 0.10 |
| 5.95 | 1.10 | 2.40 | 0.57 | 0.85 | 2.25 | 0.75 | 2.75 | 0.84 | 0.85 | 0.20 | 0.67 | 2.02 | 2.04 | 0.66 | 0.33 |

At 400 K:

| r (Å) | Li–Li | Li–Cl | Li–Cr | Li–Cu | Li–Ga | Cl–Cl | Cl–Cr | Cl–Cu | Cl–Ga | Cr–Cr | Cr–Cu | Cr–Ga | Cu–Cu | Cu–Ga | Ga–Ga |
| --- | --- | --- | --- | --- | --- | --- | --- | --- | --- | --- | --- | --- | --- | --- | --- |
| 2.05 | 0 | 0.02 | 0 | 0 | 0 | 0 | 0 | 0.24 | 0.13 | 0 | 0 | 0 | 0 | 0 | 0 |
| 2.15 | 0 | 0.30 | 0 | 0 | 0 | 0 | 0.02 | 2.88 | 4.09 | 0 | 0 | 0 | 0 | 0 | 0 |
| 2.25 | 0 | 1.89 | 0 | 0 | 0 | 0 | 1.48 | 6.22 | 9.81 | 0 | 0 | 0 | 0 | 0 | 1.04 |
| 2.35 | 0 | 3.84 | 0 | 0 | 0 | 0 | 7.42 | 5.09 | 3.74 | 0 | 0 | 0 | 0 | 0 | 13.53 |
| 2.45 | 0 | 5.23 | 0 | 0 | 0 | 0 | 8.55 | 2.73 | 0.50 | 0 | 0 | 0 | 0 | 0 | 14.88 |
| 2.55 | 0 | 4.78 | 0 | 0 | 0 | 0 | 4.38 | 1.45 | 0.03 | 0 | 0 | 0 | 0.03 | 0 | 2.51 |
| 2.65 | 0.03 | 3.88 | 0 | 0 | 0 | 0 | 2.65 | 0.79 | 0 | 0 | 0 | 0 | 0.09 | 0 | 0.06 |
| 2.75 | 0 | 2.79 | 0 | 0 | 0 | 0 | 2.03 | 0.51 | 0 | 0 | 0 | 0 | 0.22 | 0 | 0 |
| 2.85 | 0 | 1.96 | 0 | 0 | 0 | 0 | 1.38 | 0.38 | 0 | 0 | 0 | 0 | 0.18 | 0 | 0 |
| 2.95 | 0.07 | 1.16 | 0 | 0 | 0 | 0 | 0.79 | 0.35 | 0 | 0 | 0 | 0 | 0.66 | 0.01 | 0 |
| 3.05 | 0.33 | 0.72 | 0 | 0 | 0 | 0.03 | 0.35 | 0.31 | 0 | 0 | 0 | 0 | 0.80 | 0 | 0 |
| 3.15 | 0.89 | 0.46 | 0.20 | 0 | 0 | 0.24 | 0.14 | 0.29 | 0 | 0 | 0 | 0 | 0.98 | 0 | 0 |
| 3.25 | 1.72 | 0.24 | 0.33 | 0 | 0 | 0.83 | 0.07 | 0.29 | 0 | 0.27 | 0.07 | 0 | 1.47 | 0.13 | 0 |
| 3.35 | 3.07 | 0.17 | 1.14 | 0 | 0 | 1.86 | 0.02 | 0.33 | 0.01 | 1.10 | 0.09 | 0 | 1.38 | 0.21 | 0 |
| 3.45 | 4.49 | 0.06 | 2.32 | 0 | 0.02 | 2.96 | 0 | 0.40 | 0.03 | 4.29 | 0.46 | 0 | 2.02 | 0.56 | 0 |
| 3.55 | 5.47 | 0.04 | 3.99 | 0 | 0.01 | 3.70 | 0 | 0.51 | 0.16 | 8.06 | 0.96 | 0 | 1.92 | 1.19 | 0 |
| 3.65 | 6.03 | 0.03 | 4.74 | 0.01 | 0.09 | 3.76 | 0 | 0.62 | 0.52 | 9.49 | 1.60 | 0 | 1.83 | 1.94 | 0 |
| 3.75 | 5.61 | 0.07 | 4.42 | 0 | 0.17 | 3.32 | 0 | 0.83 | 1.12 | 8.21 | 3.18 | 0 | 1.44 | 2.69 | 0 |
| 3.85 | 4.96 | 0.10 | 3.63 | 0.01 | 0.57 | 2.75 | 0.02 | 0.95 | 1.74 | 5.52 | 4.63 | 0 | 1.11 | 3.51 | 0 |
| 3.95 | 3.55 | 0.25 | 2.52 | 0.01 | 1.61 | 2.04 | 0.05 | 1.09 | 1.78 | 2.84 | 5.74 | 0 | 0.94 | 3.11 | 0 |
| 4.05 | 2.16 | 0.45 | 1.74 | 0.01 | 2.80 | 1.36 | 0.17 | 1.24 | 1.37 | 1.02 | 5.63 | 0 | 0.99 | 2.87 | 0 |
| 4.15 | 1.42 | 0.65 | 0.88 | 0.02 | 3.97 | 0.87 | 0.42 | 1.25 | 0.97 | 0.22 | 5.03 | 0 | 0.78 | 2.06 | 0 |
| 4.25 | 0.58 | 0.97 | 0.38 | 0.06 | 4.79 | 0.52 | 0.86 | 1.39 | 1.06 | 0.07 | 4.13 | 0 | 0.79 | 1.52 | 0 |
| 4.35 | 0.36 | 1.23 | 0.20 | 0.09 | 4.76 | 0.28 | 1.39 | 1.31 | 1.26 | 0.02 | 2.92 | 0 | 0.64 | 1.14 | 0 |
| 4.45 | 0.14 | 1.34 | 0.09 | 0.14 | 4.21 | 0.16 | 1.81 | 1.33 | 1.34 | 0 | 2.25 | 0 | 0.75 | 1.00 | 0 |
| 4.55 | 0.06 | 1.46 | 0.05 | 0.24 | 2.86 | 0.13 | 2.04 | 1.16 | 1.15 | 0 | 1.50 | 0 | 0.63 | 0.77 | 0 |
| 4.65 | 0.05 | 1.22 | 0.12 | 0.21 | 1.62 | 0.22 | 1.87 | 1.14 | 0.81 | 0 | 1.24 | 0 | 0.83 | 0.81 | 0 |
| 4.75 | 0 | 1.08 | 0.30 | 0.40 | 1.13 | 0.42 | 1.42 | 1.08 | 0.57 | 0 | 0.85 | 0 | 0.62 | 0.79 | 0 |
| 4.85 | 0 | 0.76 | 0.61 | 0.47 | 0.68 | 0.56 | 0.96 | 1.07 | 0.34 | 0 | 0.66 | 0 | 0.66 | 0.79 | 0 |
| 4.95 | 0 | 0.50 | 0.97 | 0.58 | 0.30 | 0.58 | 0.52 | 1.08 | 0.30 | 0 | 0.58 | 0 | 0.61 | 0.97 | 0 |
| 5.05 | 0.01 | 0.39 | 1.53 | 0.59 | 0.11 | 0.57 | 0.23 | 1.04 | 0.42 | 0 | 0.50 | 0 | 0.46 | 1.05 | 0 |
| 5.15 | 0 | 0.33 | 1.80 | 0.67 | 0.07 | 0.65 | 0.16 | 1.04 | 0.58 | 0 | 0.42 | 0 | 0.46 | 1.09 | 0 |
| 5.25 | 0.01 | 0.44 | 1.96 | 0.70 | 0.11 | 0.79 | 0.36 | 1.12 | 0.90 | 0 | 0.31 | 0.03 | 0.45 | 1.22 | 0 |
| 5.35 | 0.01 | 0.77 | 1.73 | 0.66 | 0.26 | 0.83 | 0.80 | 1.12 | 1.29 | 0 | 0.26 | 0.07 | 0.40 | 1.06 | 0 |
| 5.45 | 0.05 | 1.20 | 1.42 | 0.73 | 0.56 | 0.88 | 1.56 | 1.25 | 1.60 | 0 | 0.25 | 0.28 | 0.50 | 0.98 | 0 |
| 5.55 | 0.13 | 1.71 | 1.15 | 0.74 | 0.89 | 0.81 | 2.35 | 1.28 | 1.82 | 0 | 0.31 | 0.67 | 0.60 | 0.90 | 0 |
| 5.65 | 0.28 | 2.17 | 0.83 | 0.72 | 1.19 | 0.68 | 2.87 | 1.23 | 1.82 | 0 | 0.42 | 1.30 | 0.88 | 0.87 | 0.01 |
| 5.75 | 0.49 | 2.44 | 0.60 | 0.68 | 1.75 | 0.58 | 3.07 | 1.12 | 1.68 | 0.01 | 0.43 | 1.86 | 1.32 | 0.80 | 0.06 |
| 5.85 | 0.82 | 2.39 | 0.51 | 0.68 | 2.26 | 0.61 | 3.04 | 0.96 | 1.35 | 0.10 | 0.62 | 2.18 | 1.66 | 0.76 | 0.20 |
| 5.95 | 1.44 | 2.17 | 0.83 | 0.67 | 2.20 | 0.80 | 2.72 | 0.81 | 0.92 | 0.38 | 0.70 | 1.82 | 2.21 | 0.67 | 0.73 |

At 500 K:

| r (Å) | Li–Li | Li–Cl | Li–Cr | Li–Cu | Li–Ga | Cl–Cl | Cl–Cr | Cl–Cu | Cl–Ga | Cr–Cr | Cr–Cu | Cr–Ga | Cu–Cu | Cu–Ga | Ga–Ga |
| --- | --- | --- | --- | --- | --- | --- | --- | --- | --- | --- | --- | --- | --- | --- | --- |
| 1.95 | 0 | 0.01 | 0 | 0 | 0 | 0 | 0 | 0 | 0 | 0 | 0 | 0 | 0 | 0 | 0 |
| 2.05 | 0 | 0.09 | 0 | 0 | 0 | 0 | 0 | 0.37 | 0.28 | 0 | 0 | 0 | 0 | 0 | 0 |
| 2.15 | 0 | 0.69 | 0 | 0 | 0 | 0 | 0.05 | 3.04 | 4.52 | 0 | 0 | 0 | 0 | 0 | 0 |
| 2.25 | 0 | 2.37 | 0 | 0 | 0 | 0 | 1.74 | 5.57 | 8.57 | 0 | 0 | 0 | 0 | 0 | 1.68 |
| 2.35 | 0 | 4.13 | 0 | 0 | 0 | 0 | 7.08 | 4.64 | 4.25 | 0 | 0 | 0 | 0.04 | 0 | 13.09 |
| 2.45 | 0 | 4.65 | 0 | 0 | 0 | 0 | 8.00 | 2.90 | 0.78 | 0 | 0 | 0 | 0.10 | 0 | 14.14 |
| 2.55 | 0 | 4.19 | 0 | 0 | 0 | 0 | 4.86 | 1.64 | 0.11 | 0 | 0 | 0 | 0.13 | 0 | 3.20 |
| 2.65 | 0 | 3.22 | 0 | 0 | 0 | 0 | 3.00 | 0.96 | 0.01 | 0 | 0 | 0 | 0.09 | 0 | 0.33 |
| 2.75 | 0.03 | 2.32 | 0 | 0 | 0 | 0 | 2.00 | 0.59 | 0 | 0 | 0 | 0 | 0.22 | 0 | 0 |
| 2.85 | 0.10 | 1.70 | 0 | 0 | 0 | 0 | 1.25 | 0.47 | 0 | 0 | 0.01 | 0 | 0.31 | 0.01 | 0 |
| 2.95 | 0.26 | 1.23 | 0 | 0.01 | 0 | 0.01 | 0.80 | 0.42 | 0 | 0 | 0.02 | 0 | 0.48 | 0 | 0 |
| 3.05 | 0.47 | 0.87 | 0.03 | 0.01 | 0.03 | 0.06 | 0.43 | 0.37 | 0 | 0 | 0.01 | 0 | 0.83 | 0.03 | 0 |
| 3.15 | 0.80 | 0.61 | 0.25 | 0 | 0.04 | 0.36 | 0.21 | 0.44 | 0 | 0 | 0.15 | 0 | 1.10 | 0.06 | 0 |
| 3.25 | 1.57 | 0.39 | 0.55 | 0.08 | 0.04 | 0.94 | 0.08 | 0.34 | 0 | 0.26 | 0.13 | 0 | 1.49 | 0.21 | 0 |
| 3.35 | 2.88 | 0.32 | 1.35 | 0.05 | 0.07 | 1.85 | 0.04 | 0.42 | 0.02 | 1.27 | 0.40 | 0 | 1.36 | 0.27 | 0 |
| 3.45 | 3.79 | 0.22 | 2.26 | 0.08 | 0.12 | 2.85 | 0.01 | 0.48 | 0.07 | 3.94 | 0.64 | 0 | 1.78 | 0.89 | 0 |
| 3.55 | 3.97 | 0.17 | 3.24 | 0.06 | 0.19 | 3.42 | 0.01 | 0.58 | 0.21 | 7.39 | 1.12 | 0 | 1.87 | 1.08 | 0 |
| 3.65 | 4.48 | 0.15 | 3.71 | 0.07 | 0.32 | 3.38 | 0 | 0.61 | 0.63 | 9.64 | 2.07 | 0 | 1.69 | 1.93 | 0 |
| 3.75 | 4.72 | 0.17 | 3.45 | 0.08 | 0.66 | 3.06 | 0.01 | 0.76 | 1.15 | 7.75 | 3.22 | 0 | 1.52 | 2.41 | 0 |
| 3.85 | 4.29 | 0.23 | 3.32 | 0.09 | 1.10 | 2.60 | 0.03 | 0.86 | 1.51 | 5.99 | 4.06 | 0 | 1.18 | 2.80 | 0 |
| 3.95 | 3.57 | 0.35 | 2.63 | 0.09 | 1.86 | 2.06 | 0.07 | 1.05 | 1.56 | 2.99 | 4.71 | 0 | 1.14 | 2.94 | 0 |
| 4.05 | 2.45 | 0.52 | 1.92 | 0.16 | 2.95 | 1.54 | 0.20 | 1.14 | 1.35 | 1.45 | 5.05 | 0 | 1.09 | 2.49 | 0 |
| 4.15 | 1.85 | 0.71 | 1.58 | 0.16 | 3.40 | 1.07 | 0.41 | 1.26 | 1.18 | 0.40 | 4.65 | 0 | 1.16 | 2.05 | 0 |
| 4.25 | 1.28 | 0.89 | 1.01 | 0.13 | 4.08 | 0.70 | 0.79 | 1.23 | 1.03 | 0.21 | 4.10 | 0 | 0.80 | 1.59 | 0 |
| 4.35 | 0.99 | 1.03 | 0.70 | 0.25 | 4.17 | 0.45 | 1.29 | 1.24 | 1.11 | 0.09 | 3.09 | 0 | 0.86 | 1.26 | 0 |
| 4.45 | 0.59 | 1.21 | 0.43 | 0.23 | 3.70 | 0.30 | 1.69 | 1.17 | 1.16 | 0.02 | 2.40 | 0 | 0.75 | 0.95 | 0 |
| 4.55 | 0.37 | 1.31 | 0.33 | 0.28 | 2.63 | 0.25 | 1.82 | 1.17 | 1.07 | 0 | 2.08 | 0 | 0.75 | 0.96 | 0 |
| 4.65 | 0.19 | 1.22 | 0.39 | 0.27 | 1.88 | 0.34 | 1.76 | 1.07 | 0.93 | 0 | 1.39 | 0 | 0.64 | 0.88 | 0 |
| 4.75 | 0.22 | 1.04 | 0.48 | 0.33 | 1.17 | 0.47 | 1.50 | 1.06 | 0.71 | 0 | 1.10 | 0 | 0.80 | 0.83 | 0 |
| 4.85 | 0.19 | 0.79 | 0.62 | 0.38 | 0.77 | 0.57 | 0.97 | 1.08 | 0.53 | 0 | 0.89 | 0 | 0.63 | 0.86 | 0 |
| 4.95 | 0.16 | 0.66 | 0.98 | 0.44 | 0.56 | 0.55 | 0.60 | 1.02 | 0.49 | 0 | 0.57 | 0 | 0.68 | 0.96 | 0 |
| 5.05 | 0.16 | 0.56 | 1.29 | 0.53 | 0.33 | 0.56 | 0.40 | 1.06 | 0.49 | 0 | 0.51 | 0 | 0.55 | 0.86 | 0 |
| 5.15 | 0.12 | 0.55 | 1.53 | 0.49 | 0.38 | 0.62 | 0.34 | 1.08 | 0.61 | 0 | 0.44 | 0.01 | 0.61 | 0.96 | 0 |
| 5.25 | 0.16 | 0.66 | 1.50 | 0.59 | 0.34 | 0.69 | 0.49 | 1.14 | 0.84 | 0 | 0.44 | 0.04 | 0.53 | 0.93 | 0 |
| 5.35 | 0.21 | 0.91 | 1.41 | 0.55 | 0.45 | 0.75 | 0.88 | 1.19 | 1.10 | 0 | 0.36 | 0.06 | 0.64 | 0.99 | 0 |
| 5.45 | 0.20 | 1.27 | 1.22 | 0.58 | 0.75 | 0.78 | 1.51 | 1.25 | 1.42 | 0 | 0.35 | 0.27 | 0.83 | 0.94 | 0 |
| 5.55 | 0.36 | 1.59 | 1.10 | 0.64 | 1.02 | 0.75 | 2.14 | 1.27 | 1.57 | 0 | 0.39 | 0.51 | 0.91 | 1.06 | 0.02 |
| 5.65 | 0.45 | 1.88 | 0.92 | 0.72 | 1.40 | 0.70 | 2.60 | 1.24 | 1.74 | 0.01 | 0.47 | 1.01 | 1.02 | 1.05 | 0.02 |
| 5.75 | 0.75 | 2.05 | 0.81 | 0.70 | 1.58 | 0.65 | 2.78 | 1.12 | 1.62 | 0.05 | 0.42 | 1.50 | 1.38 | 0.95 | 0.18 |
| 5.85 | 1.11 | 2.01 | 0.81 | 0.72 | 1.67 | 0.69 | 2.83 | 0.98 | 1.38 | 0.11 | 0.55 | 1.59 | 1.80 | 0.79 | 0.41 |
| 5.95 | 1.45 | 1.92 | 0.92 | 0.73 | 1.81 | 0.83 | 2.52 | 0.86 | 1.14 | 0.43 | 0.67 | 1.71 | 2.09 | 0.75 | 1.08 |

At 600 K:

| r (Å) | Li–Li | Li–Cl | Li–Cr | Li–Cu | Li–Ga | Cl–Cl | Cl–Cr | Cl–Cu | Cl–Ga | Cr–Cr | Cr–Cu | Cr–Ga | Cu–Cu | Cu–Ga | Ga–Ga |
| --- | --- | --- | --- | --- | --- | --- | --- | --- | --- | --- | --- | --- | --- | --- | --- |
| 1.95 | 0 | 0.01 | 0 | 0 | 0 | 0 | 0 | 0.02 | 0 | 0 | 0 | 0 | 0 | 0 | 0 |
| 2.05 | 0 | 0.24 | 0 | 0 | 0 | 0 | 0 | 0.62 | 0.48 | 0 | 0 | 0 | 0 | 0 | 0 |
| 2.15 | 0 | 1.26 | 0 | 0 | 0 | 0 | 0.10 | 3.23 | 4.96 | 0 | 0 | 0 | 0 | 0 | 0 |
| 2.25 | 0 | 2.78 | 0 | 0 | 0 | 0 | 2.08 | 5.30 | 8.00 | 0 | 0 | 0 | 0 | 0 | 1.80 |
| 2.35 | 0 | 3.94 | 0 | 0 | 0 | 0 | 6.66 | 4.02 | 4.12 | 0 | 0 | 0 | 0.04 | 0 | 13.91 |
| 2.45 | 0 | 4.04 | 0 | 0 | 0 | 0 | 7.98 | 2.58 | 1.05 | 0 | 0 | 0 | 0.07 | 0 | 13.75 |
| 2.55 | 0 | 3.42 | 0 | 0.02 | 0 | 0 | 5.09 | 1.60 | 0.24 | 0 | 0 | 0 | 0.16 | 0 | 3.54 |
| 2.65 | 0 | 2.53 | 0 | 0.11 | 0 | 0 | 3.11 | 1.10 | 0.07 | 0 | 0.05 | 0 | 0.27 | 0 | 0.28 |
| 2.75 | 0 | 1.91 | 0 | 0.10 | 0 | 0 | 2.05 | 0.84 | 0.01 | 0 | 0.03 | 0 | 0.37 | 0.01 | 0 |
| 2.85 | 0.05 | 1.36 | 0.04 | 0.18 | 0.03 | 0 | 1.37 | 0.60 | 0.01 | 0 | 0.19 | 0 | 0.45 | 0.14 | 0 |
| 2.95 | 0.07 | 1.08 | 0.05 | 0.19 | 0.15 | 0.03 | 0.78 | 0.62 | 0 | 0 | 0.26 | 0 | 0.54 | 0.12 | 0 |
| 3.05 | 0.46 | 0.84 | 0.12 | 0.16 | 0.18 | 0.13 | 0.44 | 0.54 | 0 | 0.02 | 0.28 | 0 | 0.56 | 0.37 | 0 |
| 3.15 | 0.22 | 0.63 | 0.28 | 0.41 | 0.38 | 0.48 | 0.24 | 0.60 | 0 | 0.13 | 0.63 | 0 | 0.87 | 0.54 | 0 |
| 3.25 | 0.63 | 0.54 | 0.54 | 0.35 | 0.43 | 1.14 | 0.14 | 0.56 | 0.01 | 0.43 | 0.81 | 0 | 0.67 | 0.83 | 0 |
| 3.35 | 0.80 | 0.43 | 1.25 | 0.50 | 0.53 | 1.90 | 0.06 | 0.63 | 0.03 | 1.58 | 0.93 | 0 | 0.90 | 1.04 | 0 |
| 3.45 | 1.26 | 0.43 | 2.04 | 0.60 | 0.75 | 2.66 | 0.04 | 0.64 | 0.12 | 3.70 | 1.76 | 0 | 1.04 | 1.53 | 0 |
| 3.55 | 1.35 | 0.42 | 2.60 | 0.55 | 0.82 | 3.04 | 0.02 | 0.66 | 0.36 | 6.91 | 1.99 | 0 | 0.95 | 1.70 | 0 |
| 3.65 | 1.74 | 0.43 | 3.47 | 0.47 | 1.13 | 3.03 | 0.01 | 0.72 | 0.72 | 7.81 | 2.14 | 0 | 1.19 | 2.02 | 0 |
| 3.75 | 1.90 | 0.45 | 3.30 | 0.60 | 1.26 | 2.69 | 0.03 | 0.70 | 1.10 | 7.91 | 2.95 | 0 | 1.27 | 2.21 | 0 |
| 3.85 | 1.99 | 0.53 | 3.47 | 0.59 | 1.59 | 2.28 | 0.06 | 0.85 | 1.46 | 6.31 | 3.45 | 0 | 1.37 | 2.26 | 0 |
| 3.95 | 2.29 | 0.52 | 3.13 | 0.77 | 1.95 | 1.95 | 0.11 | 0.86 | 1.46 | 3.59 | 3.50 | 0 | 1.36 | 2.05 | 0 |
| 4.05 | 1.98 | 0.69 | 2.71 | 0.68 | 2.48 | 1.58 | 0.24 | 0.92 | 1.36 | 2.12 | 3.39 | 0 | 1.26 | 1.93 | 0 |
| 4.15 | 1.87 | 0.84 | 2.69 | 0.86 | 2.43 | 1.21 | 0.48 | 0.99 | 1.12 | 0.90 | 3.25 | 0 | 1.26 | 1.81 | 0 |
| 4.25 | 1.59 | 0.92 | 2.08 | 0.71 | 2.52 | 0.96 | 0.82 | 0.99 | 1.00 | 0.44 | 2.90 | 0 | 1.02 | 1.52 | 0 |
| 4.35 | 1.18 | 1.05 | 1.68 | 0.73 | 2.45 | 0.74 | 1.17 | 1.04 | 0.96 | 0.07 | 2.43 | 0 | 1.02 | 1.23 | 0 |
| 4.45 | 1.11 | 1.06 | 1.35 | 0.81 | 1.95 | 0.56 | 1.41 | 1.02 | 0.95 | 0.03 | 1.82 | 0 | 0.99 | 1.16 | 0 |
| 4.55 | 1.07 | 1.08 | 1.14 | 0.68 | 1.50 | 0.48 | 1.64 | 1.11 | 0.96 | 0.01 | 1.49 | 0 | 0.92 | 1.09 | 0 |
| 4.65 | 0.87 | 0.95 | 0.96 | 0.59 | 1.23 | 0.50 | 1.55 | 1.06 | 0.92 | 0.01 | 1.37 | 0 | 0.93 | 0.97 | 0 |
| 4.75 | 0.84 | 1.01 | 0.79 | 0.81 | 0.98 | 0.58 | 1.28 | 1.08 | 0.84 | 0 | 1.08 | 0 | 0.90 | 0.88 | 0 |
| 4.85 | 0.74 | 0.89 | 0.88 | 0.65 | 0.90 | 0.61 | 1.02 | 1.02 | 0.81 | 0 | 0.93 | 0 | 0.90 | 0.97 | 0 |
| 4.95 | 0.79 | 0.84 | 0.75 | 0.69 | 0.82 | 0.57 | 0.83 | 1.06 | 0.71 | 0 | 0.74 | 0 | 0.86 | 0.82 | 0 |
| 5.05 | 0.75 | 0.80 | 0.84 | 0.59 | 0.67 | 0.55 | 0.62 | 1.07 | 0.68 | 0 | 0.69 | 0 | 1.13 | 1.02 | 0.01 |
| 5.15 | 0.65 | 0.87 | 0.86 | 0.67 | 0.81 | 0.57 | 0.56 | 1.04 | 0.75 | 0 | 0.58 | 0.02 | 0.95 | 0.95 | 0.01 |
| 5.25 | 0.70 | 0.90 | 0.90 | 0.71 | 0.78 | 0.62 | 0.71 | 1.12 | 0.87 | 0 | 0.55 | 0.04 | 0.90 | 0.99 | 0.01 |
| 5.35 | 0.60 | 1.10 | 0.83 | 0.65 | 1.05 | 0.66 | 1.00 | 1.18 | 0.97 | 0 | 0.52 | 0.12 | 0.86 | 0.97 | 0.02 |
| 5.45 | 0.75 | 1.24 | 0.85 | 0.72 | 1.15 | 0.69 | 1.47 | 1.26 | 1.21 | 0 | 0.51 | 0.26 | 0.91 | 0.99 | 0.06 |
| 5.55 | 0.73 | 1.40 | 0.77 | 0.71 | 1.20 | 0.69 | 1.86 | 1.21 | 1.33 | 0.01 | 0.47 | 0.42 | 0.93 | 1.01 | 0.15 |
| 5.65 | 0.86 | 1.49 | 0.78 | 0.82 | 1.22 | 0.70 | 2.25 | 1.24 | 1.36 | 0.03 | 0.62 | 0.67 | 1.08 | 0.95 | 0.39 |
| 5.75 | 0.92 | 1.63 | 0.89 | 0.80 | 1.44 | 0.72 | 2.49 | 1.19 | 1.42 | 0.08 | 0.56 | 0.82 | 1.18 | 1.12 | 0.45 |
| 5.85 | 1.10 | 1.56 | 0.80 | 0.82 | 1.31 | 0.78 | 2.49 | 1.09 | 1.32 | 0.24 | 0.54 | 1.22 | 1.12 | 0.97 | 0.93 |
| 5.95 | 1.20 | 1.48 | 0.93 | 0.90 | 1.24 | 0.92 | 2.27 | 1.02 | 1.19 | 0.53 | 0.63 | 1.38 | 1.36 | 0.86 | 1.67 |

At 700 K:

| r (Å) | Li–Li | Li–Cl | Li–Cr | Li–Cu | Li–Ga | Cl–Cl | Cl–Cr | Cl–Cu | Cl–Ga | Cr–Cr | Cr–Cu | Cr–Ga | Cu–Cu | Cu–Ga | Ga–Ga |
| --- | --- | --- | --- | --- | --- | --- | --- | --- | --- | --- | --- | --- | --- | --- | --- |
| 1.95 | 0 | 0.03 | 0 | 0 | 0 | 0 | 0 | 0.04 | 0.02 | 0 | 0 | 0 | 0 | 0 | 0 |
| 2.05 | 0 | 0.40 | 0 | 0 | 0 | 0 | 0 | 0.86 | 0.81 | 0 | 0 | 0 | 0 | 0 | 0 |
| 2.15 | 0 | 1.68 | 0 | 0 | 0 | 0 | 0.17 | 3.44 | 5.20 | 0 | 0 | 0 | 0 | 0 | 0.05 |
| 2.25 | 0 | 3.19 | 0 | 0 | 0 | 0 | 2.54 | 4.58 | 7.54 | 0 | 0 | 0 | 0 | 0 | 2.84 |
| 2.35 | 0 | 4.02 | 0 | 0.02 | 0 | 0 | 6.65 | 4.04 | 4.01 | 0 | 0 | 0 | 0.12 | 0 | 12.06 |
| 2.45 | 0 | 3.81 | 0 | 0.04 | 0 | 0 | 7.51 | 2.52 | 1.32 | 0 | 0 | 0 | 0.11 | 0.02 | 13.54 |
| 2.55 | 0 | 2.98 | 0 | 0.02 | 0.02 | 0 | 5.10 | 1.68 | 0.39 | 0 | 0 | 0 | 0.10 | 0.02 | 4.77 |
| 2.65 | 0.03 | 2.16 | 0.02 | 0.05 | 0 | 0 | 3.35 | 1.09 | 0.08 | 0 | 0.05 | 0 | 0.28 | 0.05 | 0.67 |
| 2.75 | 0 | 1.66 | 0.01 | 0.07 | 0.04 | 0 | 2.02 | 0.86 | 0.02 | 0 | 0.07 | 0 | 0.43 | 0.10 | 0.03 |
| 2.85 | 0.19 | 1.20 | 0.09 | 0.23 | 0.15 | 0.01 | 1.33 | 0.71 | 0.02 | 0 | 0.23 | 0 | 0.38 | 0.22 | 0 |
| 2.95 | 0.13 | 0.90 | 0.15 | 0.27 | 0.30 | 0.07 | 0.81 | 0.64 | 0.01 | 0 | 0.38 | 0 | 0.43 | 0.20 | 0 |
| 3.05 | 0.40 | 0.71 | 0.33 | 0.45 | 0.47 | 0.23 | 0.53 | 0.62 | 0 | 0.07 | 0.49 | 0 | 0.62 | 0.57 | 0 |
| 3.15 | 0.31 | 0.61 | 0.69 | 0.46 | 0.88 | 0.64 | 0.29 | 0.63 | 0.02 | 0.24 | 0.69 | 0 | 0.53 | 0.81 | 0 |
| 3.25 | 0.44 | 0.51 | 0.97 | 0.54 | 1.06 | 1.30 | 0.21 | 0.62 | 0.05 | 0.72 | 0.80 | 0 | 0.73 | 1.36 | 0 |
| 3.35 | 0.83 | 0.52 | 1.49 | 0.70 | 1.14 | 2.05 | 0.13 | 0.65 | 0.10 | 2.12 | 1.20 | 0 | 0.67 | 1.33 | 0 |
| 3.45 | 0.74 | 0.54 | 2.28 | 0.77 | 1.44 | 2.57 | 0.07 | 0.64 | 0.27 | 3.73 | 1.51 | 0 | 0.56 | 1.69 | 0 |
| 3.55 | 0.82 | 0.45 | 2.43 | 0.79 | 1.40 | 2.68 | 0.03 | 0.71 | 0.43 | 5.88 | 1.94 | 0 | 0.75 | 1.94 | 0 |
| 3.65 | 1.09 | 0.53 | 3.29 | 0.85 | 1.52 | 2.69 | 0.03 | 0.68 | 0.74 | 7.90 | 2.42 | 0 | 0.94 | 2.21 | 0 |
| 3.75 | 0.99 | 0.57 | 3.03 | 0.91 | 1.71 | 2.41 | 0.04 | 0.75 | 1.07 | 6.91 | 2.30 | 0 | 1.00 | 2.21 | 0 |
| 3.85 | 0.94 | 0.67 | 3.08 | 0.98 | 1.79 | 2.13 | 0.08 | 0.79 | 1.32 | 6.38 | 2.58 | 0 | 0.95 | 2.31 | 0 |
| 3.95 | 1.10 | 0.68 | 3.01 | 0.90 | 1.67 | 1.81 | 0.15 | 0.78 | 1.37 | 4.05 | 2.80 | 0 | 0.87 | 2.08 | 0 |
| 4.05 | 1.08 | 0.70 | 2.98 | 0.85 | 1.65 | 1.49 | 0.28 | 0.88 | 1.29 | 2.65 | 2.83 | 0 | 1.01 | 1.88 | 0 |
| 4.15 | 1.21 | 0.87 | 2.40 | 0.96 | 1.36 | 1.24 | 0.52 | 0.92 | 1.17 | 1.08 | 2.62 | 0 | 1.04 | 1.68 | 0.01 |
| 4.25 | 1.17 | 0.95 | 2.34 | 0.95 | 1.44 | 1.03 | 0.79 | 0.99 | 0.98 | 0.55 | 2.26 | 0 | 0.92 | 1.25 | 0 |
| 4.35 | 1.37 | 1.04 | 2.27 | 0.96 | 1.32 | 0.87 | 1.02 | 0.95 | 0.79 | 0.34 | 2.27 | 0 | 0.87 | 1.29 | 0 |
| 4.45 | 0.96 | 1.00 | 2.01 | 1.06 | 1.02 | 0.72 | 1.33 | 0.98 | 0.82 | 0.09 | 1.79 | 0 | 0.75 | 1.16 | 0.04 |
| 4.55 | 0.95 | 1.06 | 1.51 | 0.88 | 0.97 | 0.65 | 1.54 | 1.06 | 0.77 | 0.04 | 1.58 | 0 | 0.87 | 1.01 | 0 |
| 4.65 | 1.08 | 1.00 | 1.49 | 0.84 | 0.99 | 0.67 | 1.45 | 1.02 | 0.77 | 0.03 | 1.33 | 0 | 0.90 | 0.96 | 0.01 |
| 4.75 | 0.98 | 1.00 | 1.32 | 0.91 | 0.79 | 0.69 | 1.27 | 1.03 | 0.74 | 0.01 | 1.17 | 0 | 0.88 | 0.95 | 0.07 |
| 4.85 | 0.93 | 0.95 | 1.05 | 1.03 | 0.78 | 0.68 | 1.07 | 1.03 | 0.81 | 0.01 | 0.98 | 0 | 0.91 | 1.00 | 0.06 |
| 4.95 | 0.85 | 0.93 | 0.95 | 0.91 | 0.81 | 0.62 | 0.90 | 1.00 | 0.83 | 0 | 0.85 | 0 | 0.79 | 0.96 | 0.11 |
| 5.05 | 0.86 | 0.98 | 1.00 | 0.82 | 0.81 | 0.57 | 0.79 | 1.07 | 0.89 | 0 | 0.80 | 0 | 0.77 | 0.95 | 0.11 |
| 5.15 | 0.69 | 0.99 | 0.83 | 0.85 | 0.84 | 0.58 | 0.75 | 1.12 | 0.94 | 0 | 0.87 | 0.02 | 0.78 | 0.93 | 0.12 |
| 5.25 | 0.77 | 1.05 | 0.79 | 0.84 | 0.94 | 0.58 | 0.85 | 1.13 | 1.07 | 0 | 0.72 | 0.04 | 0.99 | 0.94 | 0.30 |
| 5.35 | 0.71 | 1.14 | 0.66 | 0.84 | 1.01 | 0.60 | 1.07 | 1.18 | 1.19 | 0 | 0.65 | 0.07 | 0.90 | 1.08 | 0.42 |
| 5.45 | 0.82 | 1.23 | 0.63 | 0.82 | 0.99 | 0.64 | 1.40 | 1.31 | 1.28 | 0.01 | 0.58 | 0.13 | 0.97 | 1.03 | 0.53 |
| 5.55 | 0.64 | 1.34 | 0.66 | 0.79 | 0.99 | 0.66 | 1.69 | 1.23 | 1.36 | 0.01 | 0.62 | 0.21 | 0.72 | 1.03 | 0.59 |
| 5.65 | 0.87 | 1.37 | 0.69 | 0.92 | 1.15 | 0.71 | 1.91 | 1.22 | 1.31 | 0.08 | 0.64 | 0.40 | 0.98 | 1.03 | 0.96 |
| 5.75 | 0.78 | 1.32 | 0.60 | 0.88 | 1.14 | 0.76 | 2.11 | 1.18 | 1.28 | 0.13 | 0.60 | 0.46 | 1.15 | 1.02 | 1.14 |
| 5.85 | 0.86 | 1.31 | 0.64 | 0.86 | 1.10 | 0.84 | 2.13 | 1.13 | 1.21 | 0.35 | 0.63 | 0.79 | 0.88 | 0.98 | 1.56 |
| 5.95 | 0.91 | 1.22 | 0.74 | 0.95 | 1.14 | 0.97 | 1.95 | 1.02 | 1.15 | 0.83 | 0.73 | 0.86 | 0.88 | 0.92 | 2.15 |

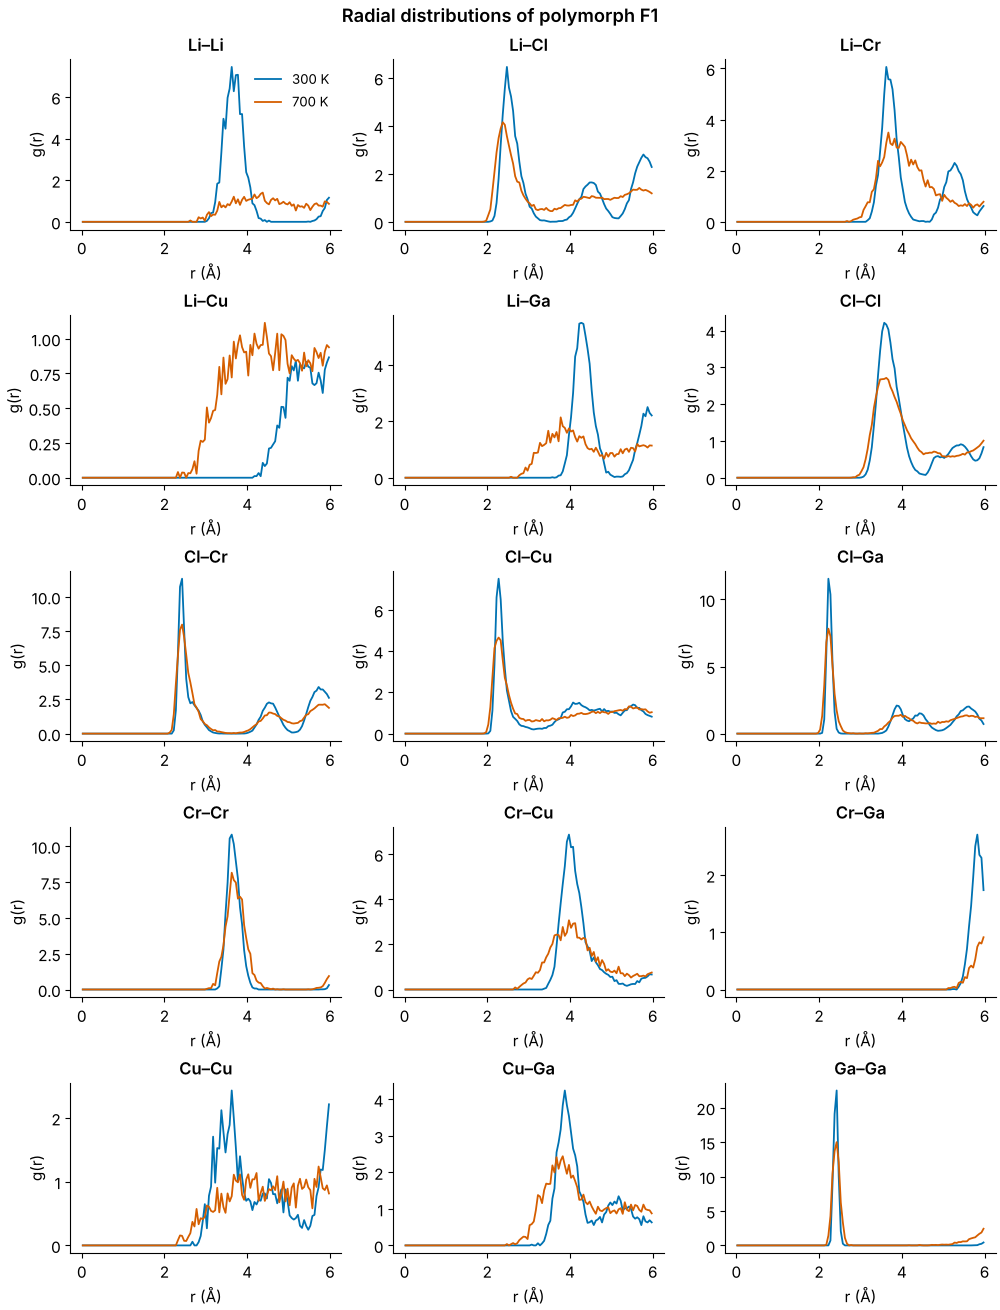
The radial distribution of each pair of elements in polymorph F1, at 300 and 700 K.

The number of neighbours is the integral of 4πr²ρ g(r) out to the minimum after the first peak, on the finer steps. A peak under 0.8 doesn't count, and a pair is left out unless g(r), smoothed, then falls to under 1 and under 0.6 of the peak within the range gathered.

| T (K) | Pair | Peak (Å) | Height | Minimum (Å) | Of the second round the first | Of the first round the second |
| --- | --- | --- | --- | --- | --- | --- |
| 300 | Li–Li | 3.62 | 7.4 | 4.70 | 3.00 | 3.00 |
| 400 | Li–Li | 3.73 | 6.3 | 4.85 | 3.00 | 3.00 |
| 500 | Li–Li | 3.73 | 4.9 | 5.15 | 2.97 | 2.97 |
| 600 | Li–Li | 3.93 | 2.4 | 5.30 | 2.38 | 2.38 |
| 700 | Li–Li | 4.38 | 1.4 | 5.55 | 2.16 | 2.16 |
| 300 | Li–Cl | 2.48 | 6.5 | 3.60 | 6.00 | 1.00 |
| 400 | Li–Cl | 2.48 | 5.3 | 3.65 | 6.00 | 1.00 |
| 500 | Li–Cl | 2.43 | 4.7 | 3.70 | 5.94 | 0.99 |
| 600 | Li–Cl | 2.43 | 4.2 | 3.60 | 5.49 | 0.91 |
| 700 | Li–Cl | 2.38 | 4.1 | 3.60 | 5.18 | 0.86 |
| 300 | Li–Cr | 3.62 | 6.1 | 4.60 | 2.00 | 2.00 |
| 400 | Li–Cr | 3.62 | 4.8 | 4.55 | 2.00 | 2.00 |
| 500 | Li–Cr | 3.68 | 3.9 | 4.60 | 2.04 | 2.04 |
| 600 | Li–Cr | 3.68 | 3.6 | 5.60 | 3.64 | 3.64 |
| 700 | Li–Cr | 3.68 | 3.5 | 5.80 | 4.04 | 4.04 |
| 300 | Li–Ga | 4.28 | 5.5 | 5.20 | 3.00 | 3.00 |
| 400 | Li–Ga | 4.28 | 5.1 | 5.20 | 3.01 | 3.01 |
| 500 | Li–Ga | 4.23 | 4.3 | 5.15 | 2.99 | 2.99 |
| 600 | Li–Ga | 4.28 | 2.6 | 5.05 | 2.41 | 2.41 |
| 700 | Li–Ga | 3.78 | 2.1 | 4.85 | 1.83 | 1.83 |
| 300 | Cl–Cl | 3.58 | 4.2 | 4.55 | 10.98 | 10.98 |
| 400 | Cl–Cl | 3.62 | 3.8 | 4.55 | 10.97 | 10.97 |
| 500 | Cl–Cl | 3.58 | 3.5 | 4.55 | 10.93 | 10.93 |
| 600 | Cl–Cl | 3.58 | 3.1 | 4.60 | 10.91 | 10.91 |
| 700 | Cl–Cl | 3.62 | 2.7 | 5.10 | 12.84 | 12.84 |
| 300 | Cl–Cr | 2.43 | 11.3 | 3.65 | 1.00 | 6.00 |
| 400 | Cl–Cr | 2.43 | 9.4 | 3.60 | 1.00 | 6.00 |
| 500 | Cl–Cr | 2.43 | 8.8 | 3.65 | 1.00 | 6.00 |
| 600 | Cl–Cr | 2.43 | 8.3 | 3.65 | 1.00 | 6.00 |
| 700 | Cl–Cr | 2.43 | 8.0 | 3.65 | 1.00 | 5.99 |
| 300 | Cl–Cu | 2.27 | 7.5 | 3.15 | 0.65 | 3.89 |
| 400 | Cl–Cu | 2.27 | 6.7 | 3.25 | 0.66 | 3.95 |
| 500 | Cl–Cu | 2.27 | 5.9 | 3.30 | 0.68 | 4.05 |
| 600 | Cl–Cu | 2.23 | 5.5 | 3.10 | 0.63 | 3.78 |
| 700 | Cl–Cu | 2.27 | 4.7 | 3.15 | 0.63 | 3.79 |
| 300 | Cl–Ga | 2.23 | 11.5 | 2.70 | 0.50 | 3.00 |
| 400 | Cl–Ga | 2.23 | 10.3 | 2.75 | 0.50 | 3.00 |
| 500 | Cl–Ga | 2.23 | 8.9 | 2.85 | 0.50 | 3.00 |
| 600 | Cl–Ga | 2.23 | 8.3 | 3.00 | 0.50 | 3.00 |
| 700 | Cl–Ga | 2.23 | 7.8 | 3.00 | 0.50 | 3.00 |
| 300 | Cr–Cr | 3.62 | 10.8 | 4.40 | 3.00 | 3.00 |
| 400 | Cr–Cr | 3.68 | 9.9 | 4.50 | 3.00 | 3.00 |
| 500 | Cr–Cr | 3.68 | 9.7 | 4.60 | 3.00 | 3.00 |
| 600 | Cr–Cr | 3.73 | 8.8 | 4.80 | 3.00 | 3.00 |
| 700 | Cr–Cr | 3.62 | 8.2 | 5.05 | 3.00 | 3.00 |
| 300 | Cr–Cu | 3.98 | 6.9 | 5.40 | 4.00 | 4.00 |
| 400 | Cr–Cu | 4.08 | 5.8 | 5.45 | 4.02 | 4.02 |
| 500 | Cr–Cu | 4.03 | 5.2 | 5.45 | 4.04 | 4.04 |
| 600 | Cr–Cu | 3.98 | 3.7 | 5.55 | 3.67 | 3.67 |
| 700 | Cr–Cu | 3.98 | 3.1 | 5.50 | 3.38 | 3.38 |
| 300 | Cu–Cu | 3.62 | 2.4 | 5.45 | 2.06 | 2.06 |
| 400 | Cu–Cu | 3.43 | 2.4 | 5.35 | 1.99 | 1.99 |
| 500 | Cu–Cu | 3.43 | 1.9 | 5.25 | 2.03 | 2.03 |
| 300 | Cu–Ga | 3.88 | 4.2 | 4.55 | 1.94 | 1.94 |
| 400 | Cu–Ga | 3.88 | 3.7 | 4.65 | 1.97 | 1.97 |
| 600 | Cu–Ga | 3.78 | 2.4 | 4.80 | 2.04 | 2.04 |
| 700 | Cu–Ga | 3.83 | 2.4 | 5.10 | 2.44 | 2.44 |
| 300 | Ga–Ga | 2.43 | 22.5 | 2.75 | 1.00 | 1.00 |
| 400 | Ga–Ga | 2.43 | 18.6 | 2.85 | 1.00 | 1.00 |
| 500 | Ga–Ga | 2.38 | 17.6 | 2.85 | 1.00 | 1.00 |
| 600 | Ga–Ga | 2.38 | 16.7 | 2.85 | 1.00 | 1.00 |
| 700 | Ga–Ga | 2.43 | 15.0 | 2.95 | 1.00 | 1.00 |

### Vibrational spectra

Each element's spectrum is the power of the Fourier transform of its velocities, in overlapping windows of 4 ps, with the frequencies corrected for the time step. For comparison the 1080 harmonic modes of the same box were found at 0 K by finite displacements, up to 11.4 THz, and none is imaginary beyond 0.3i THz. The difference between the two is from expansion and anharmonic motion.

The spectrum of Li in 1/THz, smoothed by a Gaussian of σ = 0.15 THz, up to 12.9 THz and without the empty rows:

| THz | Harmonic | 300 K | 400 K | 500 K | 600 K | 700 K |
| --- | --- | --- | --- | --- | --- | --- |
| 0.12 | 0.001 | 0.001 | 0.000 | 0.002 | 0.013 | 0.022 |
| 0.38 | 0.001 | 0.002 | 0.001 | 0.004 | 0.019 | 0.031 |
| 0.62 | 0.001 | 0.003 | 0.003 | 0.008 | 0.026 | 0.040 |
| 0.88 | 0.002 | 0.006 | 0.007 | 0.013 | 0.034 | 0.046 |
| 1.12 | 0.007 | 0.010 | 0.012 | 0.018 | 0.040 | 0.051 |
| 1.38 | 0.011 | 0.014 | 0.015 | 0.022 | 0.044 | 0.056 |
| 1.62 | 0.012 | 0.017 | 0.018 | 0.026 | 0.049 | 0.061 |
| 1.88 | 0.016 | 0.022 | 0.024 | 0.032 | 0.054 | 0.064 |
| 2.12 | 0.019 | 0.028 | 0.030 | 0.039 | 0.056 | 0.067 |
| 2.38 | 0.026 | 0.032 | 0.035 | 0.045 | 0.059 | 0.070 |
| 2.62 | 0.027 | 0.038 | 0.041 | 0.051 | 0.066 | 0.073 |
| 2.88 | 0.036 | 0.043 | 0.049 | 0.057 | 0.071 | 0.075 |
| 3.12 | 0.030 | 0.050 | 0.057 | 0.063 | 0.074 | 0.075 |
| 3.38 | 0.046 | 0.059 | 0.066 | 0.070 | 0.076 | 0.078 |
| 3.62 | 0.052 | 0.067 | 0.076 | 0.080 | 0.079 | 0.080 |
| 3.88 | 0.048 | 0.078 | 0.087 | 0.088 | 0.081 | 0.081 |
| 4.12 | 0.071 | 0.084 | 0.084 | 0.088 | 0.080 | 0.084 |
| 4.38 | 0.064 | 0.077 | 0.075 | 0.081 | 0.079 | 0.085 |
| 4.62 | 0.046 | 0.071 | 0.071 | 0.079 | 0.079 | 0.083 |
| 4.88 | 0.022 | 0.076 | 0.075 | 0.086 | 0.081 | 0.082 |
| 5.12 | 0.033 | 0.093 | 0.094 | 0.099 | 0.085 | 0.079 |
| 5.38 | 0.065 | 0.120 | 0.122 | 0.110 | 0.091 | 0.079 |
| 5.62 | 0.128 | 0.143 | 0.141 | 0.116 | 0.097 | 0.082 |
| 5.88 | 0.245 | 0.158 | 0.150 | 0.127 | 0.103 | 0.085 |
| 6.12 | 0.253 | 0.169 | 0.162 | 0.141 | 0.109 | 0.089 |
| 6.38 | 0.265 | 0.177 | 0.170 | 0.148 | 0.115 | 0.091 |
| 6.62 | 0.198 | 0.183 | 0.169 | 0.150 | 0.115 | 0.092 |
| 6.88 | 0.220 | 0.172 | 0.164 | 0.152 | 0.110 | 0.090 |
| 7.12 | 0.234 | 0.158 | 0.159 | 0.149 | 0.108 | 0.087 |
| 7.38 | 0.164 | 0.156 | 0.153 | 0.138 | 0.110 | 0.090 |
| 7.62 | 0.119 | 0.153 | 0.150 | 0.126 | 0.110 | 0.092 |
| 7.88 | 0.161 | 0.149 | 0.150 | 0.122 | 0.110 | 0.091 |
| 8.12 | 0.230 | 0.144 | 0.138 | 0.116 | 0.107 | 0.092 |
| 8.38 | 0.248 | 0.132 | 0.113 | 0.106 | 0.102 | 0.091 |
| 8.62 | 0.141 | 0.112 | 0.094 | 0.100 | 0.100 | 0.092 |
| 8.88 | 0.112 | 0.097 | 0.092 | 0.097 | 0.100 | 0.093 |
| 9.12 | 0.097 | 0.091 | 0.098 | 0.096 | 0.100 | 0.091 |
| 9.38 | 0.066 | 0.096 | 0.104 | 0.100 | 0.100 | 0.089 |
| 9.62 | 0.098 | 0.102 | 0.108 | 0.104 | 0.094 | 0.086 |
| 9.88 | 0.116 | 0.106 | 0.103 | 0.096 | 0.085 | 0.084 |
| 10.12 | 0.123 | 0.098 | 0.089 | 0.083 | 0.077 | 0.079 |
| 10.38 | 0.080 | 0.076 | 0.070 | 0.072 | 0.073 | 0.072 |
| 10.62 | 0.041 | 0.056 | 0.051 | 0.060 | 0.066 | 0.069 |
| 10.88 | 0.008 | 0.042 | 0.041 | 0.050 | 0.057 | 0.065 |
| 11.12 | 0.003 | 0.036 | 0.037 | 0.045 | 0.051 | 0.059 |
| 11.38 | 0.009 | 0.030 | 0.032 | 0.041 | 0.046 | 0.051 |
| 11.62 | 0.002 | 0.023 | 0.027 | 0.035 | 0.041 | 0.046 |
| 11.88 | 0.000 | 0.018 | 0.022 | 0.029 | 0.036 | 0.044 |
| 12.12 | 0.000 | 0.016 | 0.018 | 0.024 | 0.031 | 0.040 |
| 12.38 | 0.000 | 0.014 | 0.015 | 0.021 | 0.027 | 0.035 |
| 12.62 | 0.000 | 0.012 | 0.014 | 0.018 | 0.025 | 0.031 |
| 12.88 | 0.000 | 0.010 | 0.012 | 0.016 | 0.023 | 0.028 |

The spectrum of Cl in 1/THz, smoothed by a Gaussian of σ = 0.15 THz, up to 12.9 THz and without the empty rows:

| THz | Harmonic | 300 K | 400 K | 500 K | 600 K | 700 K |
| --- | --- | --- | --- | --- | --- | --- |
| 0.12 | 0.005 | 0.002 | 0.002 | 0.003 | 0.009 | 0.017 |
| 0.38 | 0.005 | 0.008 | 0.007 | 0.010 | 0.024 | 0.036 |
| 0.62 | 0.009 | 0.016 | 0.018 | 0.025 | 0.047 | 0.066 |
| 0.88 | 0.018 | 0.037 | 0.043 | 0.054 | 0.080 | 0.095 |
| 1.12 | 0.056 | 0.071 | 0.077 | 0.088 | 0.111 | 0.114 |
| 1.38 | 0.090 | 0.098 | 0.102 | 0.113 | 0.131 | 0.124 |
| 1.62 | 0.102 | 0.113 | 0.117 | 0.131 | 0.144 | 0.130 |
| 1.88 | 0.120 | 0.134 | 0.141 | 0.149 | 0.151 | 0.133 |
| 2.12 | 0.153 | 0.166 | 0.166 | 0.160 | 0.149 | 0.136 |
| 2.38 | 0.193 | 0.173 | 0.166 | 0.156 | 0.146 | 0.139 |
| 2.62 | 0.162 | 0.153 | 0.150 | 0.148 | 0.143 | 0.142 |
| 2.88 | 0.148 | 0.139 | 0.144 | 0.145 | 0.143 | 0.143 |
| 3.12 | 0.112 | 0.140 | 0.146 | 0.143 | 0.143 | 0.142 |
| 3.38 | 0.152 | 0.146 | 0.145 | 0.141 | 0.140 | 0.141 |
| 3.62 | 0.167 | 0.140 | 0.140 | 0.140 | 0.139 | 0.141 |
| 3.88 | 0.117 | 0.131 | 0.136 | 0.140 | 0.139 | 0.140 |
| 4.12 | 0.102 | 0.130 | 0.130 | 0.138 | 0.133 | 0.135 |
| 4.38 | 0.114 | 0.134 | 0.123 | 0.126 | 0.121 | 0.123 |
| 4.62 | 0.140 | 0.131 | 0.117 | 0.112 | 0.109 | 0.110 |
| 4.88 | 0.112 | 0.116 | 0.105 | 0.104 | 0.099 | 0.100 |
| 5.12 | 0.082 | 0.101 | 0.096 | 0.098 | 0.092 | 0.093 |
| 5.38 | 0.075 | 0.097 | 0.097 | 0.095 | 0.087 | 0.088 |
| 5.62 | 0.078 | 0.100 | 0.101 | 0.095 | 0.085 | 0.083 |
| 5.88 | 0.149 | 0.103 | 0.100 | 0.093 | 0.082 | 0.079 |
| 6.12 | 0.115 | 0.100 | 0.093 | 0.086 | 0.080 | 0.077 |
| 6.38 | 0.107 | 0.090 | 0.083 | 0.080 | 0.080 | 0.077 |
| 6.62 | 0.098 | 0.079 | 0.077 | 0.077 | 0.080 | 0.080 |
| 6.88 | 0.084 | 0.074 | 0.080 | 0.080 | 0.082 | 0.082 |
| 7.12 | 0.084 | 0.073 | 0.081 | 0.081 | 0.084 | 0.082 |
| 7.38 | 0.082 | 0.072 | 0.079 | 0.078 | 0.080 | 0.078 |
| 7.62 | 0.059 | 0.077 | 0.080 | 0.074 | 0.073 | 0.073 |
| 7.88 | 0.092 | 0.078 | 0.076 | 0.067 | 0.066 | 0.068 |
| 8.12 | 0.106 | 0.064 | 0.065 | 0.064 | 0.062 | 0.064 |
| 8.38 | 0.053 | 0.054 | 0.060 | 0.066 | 0.061 | 0.061 |
| 8.62 | 0.044 | 0.061 | 0.067 | 0.072 | 0.063 | 0.060 |
| 8.88 | 0.062 | 0.075 | 0.078 | 0.076 | 0.064 | 0.059 |
| 9.12 | 0.065 | 0.081 | 0.080 | 0.072 | 0.063 | 0.057 |
| 9.38 | 0.068 | 0.078 | 0.074 | 0.066 | 0.058 | 0.055 |
| 9.62 | 0.093 | 0.073 | 0.069 | 0.062 | 0.053 | 0.051 |
| 9.88 | 0.077 | 0.066 | 0.061 | 0.054 | 0.047 | 0.045 |
| 10.12 | 0.078 | 0.055 | 0.048 | 0.043 | 0.040 | 0.039 |
| 10.38 | 0.056 | 0.039 | 0.035 | 0.034 | 0.035 | 0.033 |
| 10.62 | 0.041 | 0.025 | 0.025 | 0.028 | 0.029 | 0.029 |
| 10.88 | 0.010 | 0.021 | 0.023 | 0.026 | 0.025 | 0.026 |
| 11.12 | 0.014 | 0.024 | 0.024 | 0.023 | 0.023 | 0.023 |
| 11.38 | 0.038 | 0.017 | 0.017 | 0.017 | 0.020 | 0.021 |
| 11.62 | 0.007 | 0.008 | 0.009 | 0.010 | 0.015 | 0.017 |
| 11.88 | 0.000 | 0.004 | 0.005 | 0.007 | 0.010 | 0.013 |
| 12.12 | 0.000 | 0.003 | 0.004 | 0.005 | 0.008 | 0.010 |
| 12.38 | 0.000 | 0.003 | 0.003 | 0.004 | 0.006 | 0.007 |
| 12.62 | 0.000 | 0.002 | 0.003 | 0.003 | 0.004 | 0.005 |
| 12.88 | 0.000 | 0.002 | 0.002 | 0.003 | 0.004 | 0.004 |

The spectrum of Cr in 1/THz, smoothed by a Gaussian of σ = 0.15 THz, up to 12.9 THz and without the empty rows:

| THz | Harmonic | 300 K | 400 K | 500 K | 600 K | 700 K |
| --- | --- | --- | --- | --- | --- | --- |
| 0.12 | 0.008 | 0.004 | 0.002 | 0.003 | 0.009 | 0.011 |
| 0.38 | 0.008 | 0.011 | 0.006 | 0.008 | 0.020 | 0.022 |
| 0.62 | 0.008 | 0.016 | 0.015 | 0.019 | 0.034 | 0.040 |
| 0.88 | 0.017 | 0.032 | 0.037 | 0.043 | 0.052 | 0.063 |
| 1.12 | 0.051 | 0.061 | 0.067 | 0.067 | 0.077 | 0.084 |
| 1.38 | 0.079 | 0.080 | 0.082 | 0.082 | 0.099 | 0.098 |
| 1.62 | 0.070 | 0.093 | 0.089 | 0.101 | 0.112 | 0.106 |
| 1.88 | 0.102 | 0.125 | 0.116 | 0.127 | 0.129 | 0.120 |
| 2.12 | 0.158 | 0.165 | 0.147 | 0.142 | 0.154 | 0.139 |
| 2.38 | 0.182 | 0.168 | 0.152 | 0.145 | 0.162 | 0.148 |
| 2.62 | 0.142 | 0.154 | 0.143 | 0.146 | 0.150 | 0.147 |
| 2.88 | 0.153 | 0.156 | 0.144 | 0.151 | 0.146 | 0.150 |
| 3.12 | 0.160 | 0.168 | 0.157 | 0.161 | 0.153 | 0.159 |
| 3.38 | 0.205 | 0.191 | 0.169 | 0.172 | 0.156 | 0.170 |
| 3.62 | 0.232 | 0.182 | 0.162 | 0.166 | 0.155 | 0.168 |
| 3.88 | 0.125 | 0.141 | 0.144 | 0.153 | 0.155 | 0.160 |
| 4.12 | 0.085 | 0.125 | 0.137 | 0.152 | 0.151 | 0.146 |
| 4.38 | 0.095 | 0.139 | 0.144 | 0.144 | 0.139 | 0.128 |
| 4.62 | 0.169 | 0.152 | 0.148 | 0.125 | 0.120 | 0.107 |
| 4.88 | 0.151 | 0.135 | 0.122 | 0.104 | 0.098 | 0.087 |
| 5.12 | 0.118 | 0.097 | 0.088 | 0.085 | 0.080 | 0.074 |
| 5.38 | 0.077 | 0.066 | 0.069 | 0.069 | 0.066 | 0.065 |
| 5.62 | 0.032 | 0.048 | 0.056 | 0.055 | 0.057 | 0.060 |
| 5.88 | 0.037 | 0.034 | 0.043 | 0.045 | 0.053 | 0.055 |
| 6.12 | 0.025 | 0.026 | 0.034 | 0.041 | 0.051 | 0.051 |
| 6.38 | 0.021 | 0.025 | 0.032 | 0.038 | 0.048 | 0.050 |
| 6.62 | 0.018 | 0.025 | 0.033 | 0.037 | 0.047 | 0.053 |
| 6.88 | 0.024 | 0.025 | 0.034 | 0.039 | 0.050 | 0.054 |
| 7.12 | 0.023 | 0.025 | 0.036 | 0.043 | 0.054 | 0.058 |
| 7.38 | 0.020 | 0.027 | 0.040 | 0.048 | 0.059 | 0.065 |
| 7.62 | 0.015 | 0.033 | 0.050 | 0.056 | 0.065 | 0.075 |
| 7.88 | 0.027 | 0.045 | 0.066 | 0.070 | 0.074 | 0.087 |
| 8.12 | 0.050 | 0.059 | 0.082 | 0.087 | 0.087 | 0.098 |
| 8.38 | 0.050 | 0.082 | 0.096 | 0.110 | 0.102 | 0.107 |
| 8.62 | 0.075 | 0.104 | 0.120 | 0.135 | 0.117 | 0.113 |
| 8.88 | 0.135 | 0.127 | 0.156 | 0.151 | 0.130 | 0.114 |
| 9.12 | 0.111 | 0.157 | 0.175 | 0.148 | 0.125 | 0.109 |
| 9.38 | 0.127 | 0.165 | 0.159 | 0.130 | 0.105 | 0.095 |
| 9.62 | 0.253 | 0.147 | 0.127 | 0.102 | 0.083 | 0.074 |
| 9.88 | 0.188 | 0.127 | 0.095 | 0.075 | 0.060 | 0.056 |
| 10.12 | 0.176 | 0.095 | 0.063 | 0.054 | 0.041 | 0.042 |
| 10.38 | 0.129 | 0.054 | 0.038 | 0.037 | 0.030 | 0.031 |
| 10.62 | 0.054 | 0.027 | 0.023 | 0.023 | 0.022 | 0.022 |
| 10.88 | 0.008 | 0.014 | 0.015 | 0.015 | 0.016 | 0.017 |
| 11.12 | 0.000 | 0.009 | 0.010 | 0.012 | 0.012 | 0.013 |
| 11.38 | 0.000 | 0.006 | 0.008 | 0.009 | 0.010 | 0.011 |
| 11.62 | 0.000 | 0.005 | 0.006 | 0.007 | 0.008 | 0.009 |
| 11.88 | 0.000 | 0.004 | 0.005 | 0.006 | 0.006 | 0.008 |
| 12.12 | 0.000 | 0.003 | 0.004 | 0.005 | 0.005 | 0.007 |
| 12.38 | 0.000 | 0.003 | 0.004 | 0.004 | 0.005 | 0.006 |
| 12.62 | 0.000 | 0.002 | 0.003 | 0.004 | 0.004 | 0.005 |
| 12.88 | 0.000 | 0.002 | 0.003 | 0.004 | 0.004 | 0.005 |

The spectrum of Cu in 1/THz, smoothed by a Gaussian of σ = 0.15 THz, up to 12.9 THz and without the empty rows:

| THz | Harmonic | 300 K | 400 K | 500 K | 600 K | 700 K |
| --- | --- | --- | --- | --- | --- | --- |
| 0.12 | 0.010 | 0.012 | 0.016 | 0.035 | 0.144 | 0.187 |
| 0.38 | 0.076 | 0.074 | 0.086 | 0.136 | 0.246 | 0.280 |
| 0.62 | 0.456 | 0.250 | 0.267 | 0.309 | 0.372 | 0.386 |
| 0.88 | 0.488 | 0.444 | 0.459 | 0.453 | 0.438 | 0.429 |
| 1.12 | 0.363 | 0.496 | 0.511 | 0.503 | 0.423 | 0.395 |
| 1.38 | 0.332 | 0.450 | 0.454 | 0.459 | 0.359 | 0.333 |
| 1.62 | 0.341 | 0.380 | 0.373 | 0.361 | 0.279 | 0.271 |
| 1.88 | 0.299 | 0.287 | 0.285 | 0.266 | 0.219 | 0.214 |
| 2.12 | 0.184 | 0.207 | 0.206 | 0.194 | 0.174 | 0.170 |
| 2.38 | 0.143 | 0.159 | 0.150 | 0.142 | 0.137 | 0.135 |
| 2.62 | 0.125 | 0.128 | 0.114 | 0.106 | 0.109 | 0.107 |
| 2.88 | 0.125 | 0.100 | 0.087 | 0.083 | 0.085 | 0.085 |
| 3.12 | 0.079 | 0.073 | 0.068 | 0.066 | 0.068 | 0.067 |
| 3.38 | 0.053 | 0.054 | 0.054 | 0.053 | 0.056 | 0.055 |
| 3.62 | 0.045 | 0.040 | 0.041 | 0.044 | 0.045 | 0.046 |
| 3.88 | 0.016 | 0.029 | 0.031 | 0.035 | 0.038 | 0.038 |
| 4.12 | 0.007 | 0.025 | 0.028 | 0.031 | 0.034 | 0.034 |
| 4.38 | 0.008 | 0.027 | 0.029 | 0.031 | 0.031 | 0.030 |
| 4.62 | 0.014 | 0.030 | 0.031 | 0.032 | 0.028 | 0.027 |
| 4.88 | 0.014 | 0.033 | 0.033 | 0.033 | 0.027 | 0.025 |
| 5.12 | 0.015 | 0.038 | 0.036 | 0.035 | 0.028 | 0.024 |
| 5.38 | 0.017 | 0.043 | 0.039 | 0.036 | 0.029 | 0.024 |
| 5.62 | 0.042 | 0.046 | 0.040 | 0.037 | 0.030 | 0.025 |
| 5.88 | 0.102 | 0.045 | 0.040 | 0.037 | 0.030 | 0.026 |
| 6.12 | 0.062 | 0.046 | 0.043 | 0.038 | 0.030 | 0.026 |
| 6.38 | 0.045 | 0.050 | 0.045 | 0.039 | 0.031 | 0.028 |
| 6.62 | 0.070 | 0.054 | 0.044 | 0.038 | 0.032 | 0.028 |
| 6.88 | 0.070 | 0.053 | 0.044 | 0.036 | 0.031 | 0.027 |
| 7.12 | 0.088 | 0.048 | 0.043 | 0.034 | 0.030 | 0.026 |
| 7.38 | 0.106 | 0.042 | 0.041 | 0.032 | 0.030 | 0.027 |
| 7.62 | 0.055 | 0.039 | 0.038 | 0.031 | 0.029 | 0.027 |
| 7.88 | 0.035 | 0.037 | 0.035 | 0.029 | 0.027 | 0.027 |
| 8.12 | 0.049 | 0.031 | 0.031 | 0.026 | 0.027 | 0.027 |
| 8.38 | 0.028 | 0.023 | 0.025 | 0.023 | 0.026 | 0.025 |
| 8.62 | 0.007 | 0.018 | 0.020 | 0.020 | 0.024 | 0.023 |
| 8.88 | 0.006 | 0.014 | 0.017 | 0.017 | 0.021 | 0.022 |
| 9.12 | 0.005 | 0.011 | 0.014 | 0.015 | 0.020 | 0.021 |
| 9.38 | 0.003 | 0.009 | 0.012 | 0.012 | 0.019 | 0.020 |
| 9.62 | 0.003 | 0.008 | 0.009 | 0.011 | 0.018 | 0.019 |
| 9.88 | 0.002 | 0.006 | 0.008 | 0.009 | 0.017 | 0.017 |
| 10.12 | 0.001 | 0.005 | 0.006 | 0.008 | 0.014 | 0.015 |
| 10.38 | 0.001 | 0.004 | 0.005 | 0.007 | 0.013 | 0.013 |
| 10.62 | 0.001 | 0.003 | 0.004 | 0.006 | 0.011 | 0.011 |
| 10.88 | 0.000 | 0.003 | 0.004 | 0.005 | 0.008 | 0.010 |
| 11.12 | 0.000 | 0.002 | 0.003 | 0.004 | 0.007 | 0.008 |
| 11.38 | 0.001 | 0.002 | 0.003 | 0.003 | 0.006 | 0.006 |
| 11.62 | 0.000 | 0.001 | 0.002 | 0.003 | 0.004 | 0.005 |
| 11.88 | 0.000 | 0.001 | 0.002 | 0.002 | 0.004 | 0.004 |
| 12.12 | 0.000 | 0.001 | 0.002 | 0.002 | 0.003 | 0.003 |
| 12.38 | 0.000 | 0.001 | 0.001 | 0.002 | 0.002 | 0.003 |
| 12.62 | 0.000 | 0.001 | 0.001 | 0.002 | 0.002 | 0.002 |
| 12.88 | 0.000 | 0.001 | 0.001 | 0.001 | 0.002 | 0.002 |

The spectrum of Ga in 1/THz, smoothed by a Gaussian of σ = 0.15 THz, up to 12.9 THz and without the empty rows:

| THz | Harmonic | 300 K | 400 K | 500 K | 600 K | 700 K |
| --- | --- | --- | --- | --- | --- | --- |
| 0.12 | 0.010 | 0.002 | 0.002 | 0.003 | 0.013 | 0.027 |
| 0.38 | 0.006 | 0.010 | 0.011 | 0.016 | 0.039 | 0.060 |
| 0.62 | 0.019 | 0.032 | 0.036 | 0.046 | 0.085 | 0.112 |
| 0.88 | 0.043 | 0.085 | 0.091 | 0.104 | 0.146 | 0.162 |
| 1.12 | 0.133 | 0.154 | 0.153 | 0.169 | 0.192 | 0.176 |
| 1.38 | 0.190 | 0.182 | 0.176 | 0.195 | 0.192 | 0.159 |
| 1.62 | 0.195 | 0.174 | 0.174 | 0.183 | 0.167 | 0.136 |
| 1.88 | 0.195 | 0.159 | 0.167 | 0.162 | 0.138 | 0.116 |
| 2.12 | 0.137 | 0.145 | 0.149 | 0.133 | 0.109 | 0.103 |
| 2.38 | 0.135 | 0.131 | 0.128 | 0.106 | 0.094 | 0.100 |
| 2.62 | 0.119 | 0.110 | 0.108 | 0.099 | 0.096 | 0.106 |
| 2.88 | 0.094 | 0.110 | 0.114 | 0.113 | 0.110 | 0.113 |
| 3.12 | 0.095 | 0.151 | 0.155 | 0.134 | 0.125 | 0.117 |
| 3.38 | 0.211 | 0.176 | 0.180 | 0.147 | 0.134 | 0.129 |
| 3.62 | 0.222 | 0.162 | 0.171 | 0.151 | 0.150 | 0.146 |
| 3.88 | 0.181 | 0.147 | 0.151 | 0.150 | 0.165 | 0.152 |
| 4.12 | 0.118 | 0.119 | 0.114 | 0.127 | 0.144 | 0.133 |
| 4.38 | 0.073 | 0.083 | 0.072 | 0.085 | 0.097 | 0.102 |
| 4.62 | 0.036 | 0.053 | 0.045 | 0.053 | 0.060 | 0.074 |
| 4.88 | 0.017 | 0.033 | 0.031 | 0.035 | 0.040 | 0.052 |
| 5.12 | 0.009 | 0.024 | 0.023 | 0.027 | 0.031 | 0.039 |
| 5.38 | 0.008 | 0.021 | 0.020 | 0.024 | 0.027 | 0.031 |
| 5.62 | 0.014 | 0.021 | 0.021 | 0.024 | 0.025 | 0.028 |
| 5.88 | 0.034 | 0.023 | 0.024 | 0.025 | 0.026 | 0.028 |
| 6.12 | 0.018 | 0.028 | 0.028 | 0.028 | 0.029 | 0.032 |
| 6.38 | 0.027 | 0.032 | 0.034 | 0.037 | 0.036 | 0.043 |
| 6.62 | 0.042 | 0.042 | 0.052 | 0.061 | 0.050 | 0.061 |
| 6.88 | 0.043 | 0.069 | 0.083 | 0.093 | 0.069 | 0.079 |
| 7.12 | 0.098 | 0.088 | 0.091 | 0.088 | 0.075 | 0.078 |
| 7.38 | 0.119 | 0.067 | 0.063 | 0.054 | 0.059 | 0.061 |
| 7.62 | 0.065 | 0.036 | 0.035 | 0.036 | 0.045 | 0.048 |
| 7.88 | 0.016 | 0.024 | 0.027 | 0.032 | 0.044 | 0.045 |
| 8.12 | 0.007 | 0.023 | 0.029 | 0.037 | 0.046 | 0.046 |
| 8.38 | 0.008 | 0.030 | 0.038 | 0.050 | 0.050 | 0.048 |
| 8.62 | 0.029 | 0.050 | 0.059 | 0.070 | 0.058 | 0.054 |
| 8.88 | 0.042 | 0.083 | 0.086 | 0.087 | 0.069 | 0.061 |
| 9.12 | 0.069 | 0.113 | 0.104 | 0.097 | 0.077 | 0.066 |
| 9.38 | 0.115 | 0.128 | 0.115 | 0.105 | 0.082 | 0.073 |
| 9.62 | 0.152 | 0.133 | 0.127 | 0.113 | 0.085 | 0.079 |
| 9.88 | 0.140 | 0.133 | 0.125 | 0.110 | 0.086 | 0.079 |
| 10.12 | 0.161 | 0.121 | 0.107 | 0.095 | 0.085 | 0.073 |
| 10.38 | 0.117 | 0.094 | 0.083 | 0.081 | 0.080 | 0.070 |
| 10.62 | 0.105 | 0.067 | 0.067 | 0.077 | 0.075 | 0.068 |
| 10.88 | 0.030 | 0.078 | 0.081 | 0.084 | 0.073 | 0.069 |
| 11.12 | 0.069 | 0.101 | 0.091 | 0.082 | 0.076 | 0.072 |
| 11.38 | 0.193 | 0.071 | 0.062 | 0.056 | 0.070 | 0.067 |
| 11.62 | 0.034 | 0.026 | 0.027 | 0.029 | 0.049 | 0.055 |
| 11.88 | 0.000 | 0.010 | 0.012 | 0.015 | 0.029 | 0.040 |
| 12.12 | 0.000 | 0.006 | 0.008 | 0.010 | 0.019 | 0.027 |
| 12.38 | 0.000 | 0.005 | 0.006 | 0.007 | 0.013 | 0.017 |
| 12.62 | 0.000 | 0.003 | 0.004 | 0.005 | 0.009 | 0.011 |
| 12.88 | 0.000 | 0.003 | 0.003 | 0.004 | 0.006 | 0.008 |

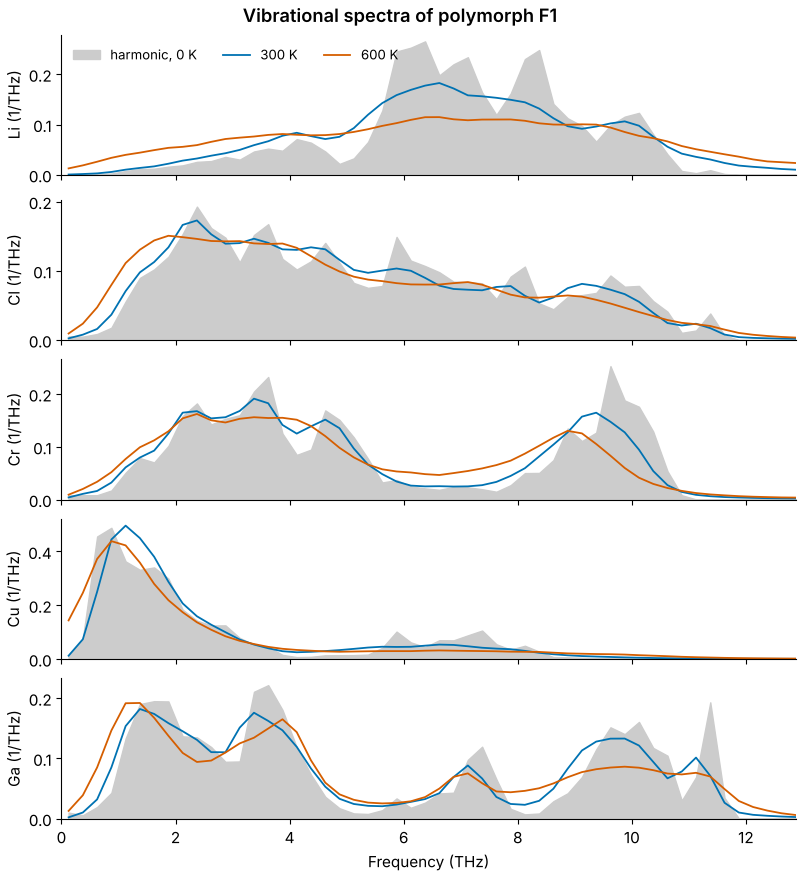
Each element's vibrational spectrum in polymorph F1, from its velocities at 300 and 600 K, over the harmonic spectrum of the same box at 0 K (grey). Each curve has an area of 1.

Each element's mean frequency is the first moment of its spectrum before smoothing, from 0.2 THz to a quarter above the highest harmonic mode. Broad tails count in it, so it can rise while the peaks fall. The table has it in THz, with the error from the scatter between parts of the run, and its change from the harmonic one.

| Element | Harmonic | 300 K | 400 K | 500 K | 600 K | 700 K |
| --- | --- | --- | --- | --- | --- | --- |
| Li | 7.04 | 7.03 ± 0.03 (−0.2%) | 6.99 ± 0.01 (−0.7%) | 6.96 ± 0.05 (−1.3%) | 6.79 ± 0.02 (−3.6%) | 6.70 ± 0.07 (−4.9%) |
| Cl | 5.28 | 5.13 ± 0.02 (−2.9%) | 5.11 ± 0.03 (−3.2%) | 5.03 ± 0.02 (−4.7%) | 4.89 ± 0.02 (−7.4%) | 4.87 ± 0.04 (−7.7%) |
| Cr | 5.61 | 5.37 ± 0.04 (−4.3%) | 5.47 ± 0.08 (−2.6%) | 5.37 ± 0.07 (−4.4%) | 5.17 ± 0.05 (−7.9%) | 5.16 ± 0.06 (−8.0%) |
| Cu | 2.66 | 2.61 ± 0.04 (−1.7%) | 2.58 ± 0.04 (−2.9%) | 2.49 ± 0.05 (−6.2%) | 2.53 ± 0.03 (−4.9%) | 2.49 ± 0.02 (−6.2%) |
| Ga | 5.57 | 5.49 ± 0.05 (−1.3%) | 5.43 ± 0.06 (−2.4%) | 5.40 ± 0.05 (−2.9%) | 5.27 ± 0.01 (−5.3%) | 5.26 ± 0.08 (−5.5%) |

In the heating the potential warned, for 21% of the configurations, that its answers are less reliable.

In the runs beside the melt the potential warned, for 93% of the configurations, that its answers are less reliable.

Further known sources of error: the dynamics' short sampling or drift.

## The melt of LiCrGaCuCl6

Classical molecular dynamics of the melt in a learned interatomic potential, with diffusion from mean squared displacements and viscosity from the Green–Kubo relation. A melt has no memory of a polymorph, so this holds for the composition. The box holds 360 atoms for 82 ps, so the melt cannot part into two liquids or lose a gas as a real one might, and diffusion in so small a box is somewhat too slow. The nuclei are classical, and the potential has no explicit electrons.

A box of 360 atoms was melted at 1360 K and drawn out into a cube. Copies were run at 1.05, 1.2 and 1.35 times 760 K, a working value that was set from the runs on polymorph F1 and is not a melting point. Each settled for 12 ps and was measured for 20 ps at zero pressure, and then ran for 50 ps at its mean volume with a weak thermostat. The time step was 2 fs.

A run is left out if it swelled to over 2.5 times the volume of the crystal at rest, as when something boils off, or if its volume drifted steadily by over 6% from the first three tenths of the measured stretch to the last three. So is any run hotter than one that swelled.

| T (K) | Volume over the crystal's | Drift (%) | Kept |
| --- | --- | --- | --- |
| 800 | 1.24 ± 0.02 | 3.8 | yes |
| 910 | 1.28 ± 0.01 | -1.3 | yes |
| 1030 | 1.35 ± 0.02 | -2.3 | yes |

At 800 K the volume still changed by over 3%, so the values there are rough.

### Density and heat capacity

The enthalpy is measured from the crystal at rest, whose volume is 22.63 Å³ per atom. Errors are from five blocks, and are doubled, since a melt's blocks are correlated. The density is 1.66054 × 40.491/V, where 40.491 is the mean atomic mass.

| T set (K) | T found (K) | Enthalpy (meV/atom) | V (Å³/atom) | Density (g/cm³) |
| --- | --- | --- | --- | --- |
| 800 | 802 | 289.8 ± 4.5 | 28.02 ± 0.47 | 2.400 ± 0.041 |
| 910 | 902 | 327.6 ± 5.2 | 28.98 ± 0.18 | 2.320 ± 0.014 |
| 1030 | 1025 | 371.4 ± 5.6 | 30.46 ± 0.36 | 2.207 ± 0.026 |

A melt that is still settling, or boiling, shows a drift. These are successive tenths of each measured stretch, as the enthalpy and V.

| Tenth | 800 K | 910 K | 1030 K |
| --- | --- | --- | --- |
| 1 | 285.3, 27.74 | 330.7, 28.56 | 377.7, 30.04 |
| 2 | 285.0, 27.52 | 326.0, 29.37 | 383.7, 30.83 |
| 3 | 291.9, 27.44 | 320.7, 29.27 | 376.5, 31.54 |
| 4 | 284.7, 27.61 | 319.3, 29.01 | 371.2, 30.76 |
| 5 | 280.7, 27.58 | 325.2, 29.02 | 367.6, 30.68 |
| 6 | 290.8, 27.97 | 324.0, 29.29 | 361.0, 30.11 |
| 7 | 295.9, 28.43 | 336.4, 29.24 | 364.8, 30.38 |
| 8 | 288.8, 28.40 | 335.0, 28.77 | 372.4, 30.09 |
| 9 | 292.9, 28.62 | 333.9, 28.94 | 373.8, 30.26 |
| 10 | 301.6, 28.86 | 324.5, 28.37 | 365.2, 29.94 |

A straight line's slope is Σ (T − T̄) y / Σ (T − T̄)², with the temperatures found, and its error is from the points' errors or their scatter, whichever is larger. With y = ln V the expansion is 9.39/24953 = 376 ± 91 × 10⁻⁶/K, and with y the enthalpy the heat capacity is 9126/24953 = 0.3657 meV/K per atom, or 4.24 ± 0.37 k.

### Structure

g(r) is the density of one element's atoms at a distance r from another's, over their mean density. It was gathered in steps of 0.05 Å, and is printed in steps of 0.1 Å from the first that isn't empty.

At 800 K:

| r (Å) | Li–Li | Li–Cl | Li–Cr | Li–Cu | Li–Ga | Cl–Cl | Cl–Cr | Cl–Cu | Cl–Ga | Cr–Cr | Cr–Cu | Cr–Ga | Cu–Cu | Cu–Ga | Ga–Ga |
| --- | --- | --- | --- | --- | --- | --- | --- | --- | --- | --- | --- | --- | --- | --- | --- |
| 1.95 | 0 | 0.10 | 0 | 0 | 0 | 0 | 0 | 0.19 | 0.03 | 0 | 0 | 0 | 0 | 0 | 0 |
| 2.05 | 0 | 0.63 | 0 | 0 | 0 | 0 | 0.01 | 1.84 | 1.36 | 0 | 0 | 0 | 0 | 0 | 0 |
| 2.15 | 0 | 2.15 | 0 | 0 | 0 | 0 | 0.53 | 4.70 | 5.88 | 0 | 0 | 0 | 0.02 | 0 | 0.06 |
| 2.25 | 0 | 3.49 | 0 | 0 | 0 | 0 | 4.12 | 5.01 | 6.84 | 0 | 0 | 0 | 0.06 | 0.02 | 1.99 |
| 2.35 | 0 | 4.05 | 0 | 0.04 | 0 | 0 | 8.09 | 3.26 | 3.82 | 0 | 0 | 0 | 0.39 | 0.01 | 9.88 |
| 2.45 | 0.02 | 3.78 | 0 | 0.04 | 0 | 0 | 7.17 | 1.94 | 1.58 | 0 | 0.02 | 0 | 0.69 | 0.01 | 11.41 |
| 2.55 | 0.01 | 2.84 | 0.01 | 0.16 | 0 | 0 | 4.16 | 1.27 | 0.63 | 0 | 0.07 | 0 | 1.01 | 0.03 | 4.84 |
| 2.65 | 0.09 | 2.11 | 0.03 | 0.24 | 0.01 | 0 | 2.13 | 0.95 | 0.40 | 0 | 0.13 | 0 | 1.46 | 0.10 | 1.01 |
| 2.75 | 0.16 | 1.53 | 0.07 | 0.37 | 0.04 | 0 | 1.26 | 0.78 | 0.29 | 0.07 | 0.30 | 0 | 1.43 | 0.10 | 0.16 |
| 2.85 | 0.22 | 1.12 | 0.23 | 0.66 | 0.12 | 0.04 | 0.81 | 0.67 | 0.25 | 0.13 | 0.42 | 0.01 | 1.80 | 0.20 | 0.01 |
| 2.95 | 0.25 | 0.91 | 0.40 | 0.77 | 0.26 | 0.14 | 0.63 | 0.62 | 0.24 | 0.35 | 0.68 | 0.02 | 1.61 | 0.33 | 0.01 |
| 3.05 | 0.48 | 0.70 | 0.65 | 0.74 | 0.41 | 0.44 | 0.44 | 0.57 | 0.26 | 0.69 | 0.90 | 0.07 | 1.47 | 0.39 | 0.03 |
| 3.15 | 0.63 | 0.61 | 0.87 | 1.06 | 0.58 | 0.90 | 0.38 | 0.62 | 0.25 | 1.04 | 0.98 | 0.14 | 1.51 | 0.62 | 0.03 |
| 3.25 | 0.67 | 0.57 | 1.26 | 1.04 | 0.79 | 1.51 | 0.32 | 0.63 | 0.33 | 1.81 | 1.34 | 0.27 | 1.42 | 0.74 | 0.02 |
| 3.35 | 0.97 | 0.56 | 1.62 | 1.23 | 0.91 | 2.01 | 0.29 | 0.66 | 0.41 | 2.37 | 1.44 | 0.45 | 1.32 | 1.08 | 0.06 |
| 3.45 | 1.03 | 0.56 | 1.86 | 1.46 | 1.12 | 2.32 | 0.30 | 0.64 | 0.52 | 2.63 | 1.57 | 0.61 | 1.33 | 0.99 | 0.13 |
| 3.55 | 1.20 | 0.51 | 1.95 | 1.33 | 1.26 | 2.31 | 0.29 | 0.72 | 0.73 | 2.65 | 1.70 | 0.55 | 1.37 | 1.18 | 0.24 |
| 3.65 | 1.28 | 0.58 | 1.88 | 1.48 | 1.31 | 2.18 | 0.32 | 0.72 | 0.92 | 2.18 | 1.62 | 0.69 | 1.44 | 1.30 | 0.23 |
| 3.75 | 1.30 | 0.58 | 1.99 | 1.38 | 1.40 | 1.89 | 0.32 | 0.74 | 1.10 | 1.82 | 1.74 | 0.70 | 1.45 | 1.44 | 0.34 |
| 3.85 | 1.46 | 0.61 | 1.84 | 1.49 | 1.35 | 1.67 | 0.33 | 0.75 | 1.19 | 1.74 | 1.70 | 0.84 | 1.36 | 1.31 | 0.36 |
| 3.95 | 1.54 | 0.57 | 1.80 | 1.35 | 1.40 | 1.48 | 0.41 | 0.77 | 1.21 | 1.43 | 1.58 | 0.85 | 1.09 | 1.20 | 0.36 |
| 4.05 | 1.49 | 0.66 | 1.87 | 1.42 | 1.50 | 1.36 | 0.45 | 0.80 | 1.19 | 1.11 | 1.43 | 0.94 | 1.03 | 1.32 | 0.55 |
| 4.15 | 1.47 | 0.71 | 1.76 | 1.38 | 1.36 | 1.23 | 0.48 | 0.84 | 1.11 | 1.05 | 1.42 | 0.80 | 1.08 | 1.07 | 0.48 |
| 4.25 | 1.41 | 0.73 | 1.70 | 1.19 | 1.31 | 1.15 | 0.58 | 0.93 | 1.03 | 1.28 | 1.13 | 0.86 | 1.02 | 1.05 | 0.46 |
| 4.35 | 1.45 | 0.81 | 1.78 | 1.21 | 1.18 | 1.03 | 0.67 | 0.89 | 0.88 | 1.04 | 1.18 | 0.75 | 1.07 | 1.04 | 0.51 |
| 4.45 | 1.37 | 0.83 | 1.71 | 1.11 | 1.12 | 0.97 | 0.74 | 0.89 | 0.78 | 1.10 | 1.13 | 0.79 | 0.95 | 1.03 | 0.55 |
| 4.55 | 1.31 | 0.87 | 1.44 | 1.08 | 1.04 | 0.92 | 0.81 | 0.96 | 0.78 | 1.12 | 0.99 | 0.77 | 1.03 | 0.99 | 0.66 |
| 4.65 | 1.16 | 0.96 | 1.38 | 0.94 | 0.90 | 0.92 | 0.93 | 0.99 | 0.79 | 1.13 | 0.81 | 0.62 | 0.81 | 0.95 | 0.58 |
| 4.75 | 1.10 | 0.97 | 1.25 | 0.94 | 0.87 | 0.91 | 1.04 | 1.02 | 0.84 | 1.03 | 0.78 | 0.71 | 0.90 | 1.00 | 0.59 |
| 4.85 | 0.96 | 1.07 | 1.11 | 0.88 | 0.93 | 0.84 | 1.08 | 1.07 | 0.89 | 0.88 | 0.80 | 0.71 | 0.85 | 0.98 | 0.72 |
| 4.95 | 0.89 | 1.10 | 0.97 | 0.87 | 0.95 | 0.77 | 1.17 | 1.12 | 0.94 | 0.83 | 0.75 | 0.60 | 0.88 | 0.97 | 0.64 |
| 5.05 | 0.96 | 1.11 | 0.97 | 0.82 | 0.92 | 0.69 | 1.28 | 1.11 | 0.99 | 0.72 | 0.79 | 0.75 | 0.87 | 1.06 | 0.73 |
| 5.15 | 0.69 | 1.14 | 0.94 | 0.82 | 0.95 | 0.67 | 1.33 | 1.19 | 1.06 | 0.58 | 0.76 | 0.74 | 0.85 | 1.03 | 0.84 |
| 5.25 | 0.92 | 1.24 | 0.83 | 0.84 | 0.97 | 0.65 | 1.41 | 1.23 | 1.07 | 0.65 | 0.74 | 0.82 | 0.87 | 1.01 | 0.76 |
| 5.35 | 0.68 | 1.30 | 0.71 | 0.80 | 0.98 | 0.68 | 1.39 | 1.25 | 1.10 | 0.63 | 0.81 | 0.78 | 0.87 | 1.08 | 0.86 |
| 5.45 | 0.66 | 1.29 | 0.80 | 0.84 | 1.03 | 0.72 | 1.42 | 1.24 | 1.11 | 0.59 | 0.88 | 0.81 | 0.91 | 1.12 | 0.90 |
| 5.55 | 0.74 | 1.29 | 0.76 | 0.83 | 1.00 | 0.76 | 1.43 | 1.17 | 1.11 | 0.65 | 0.94 | 0.78 | 0.98 | 1.05 | 1.01 |
| 5.65 | 0.78 | 1.26 | 0.86 | 0.86 | 0.96 | 0.78 | 1.41 | 1.17 | 1.14 | 0.74 | 0.84 | 0.85 | 0.98 | 1.07 | 0.89 |
| 5.75 | 0.64 | 1.24 | 0.82 | 0.82 | 1.05 | 0.84 | 1.31 | 1.15 | 1.08 | 0.72 | 0.90 | 0.92 | 0.92 | 1.15 | 0.99 |
| 5.85 | 0.85 | 1.20 | 0.80 | 0.86 | 1.02 | 0.87 | 1.21 | 1.08 | 1.06 | 0.75 | 0.95 | 0.88 | 1.00 | 1.07 | 0.99 |
| 5.95 | 0.69 | 1.17 | 0.92 | 0.89 | 1.09 | 0.91 | 1.18 | 1.03 | 1.01 | 0.77 | 0.93 | 0.97 | 1.00 | 1.13 | 0.99 |

At 910 K:

| r (Å) | Li–Li | Li–Cl | Li–Cr | Li–Cu | Li–Ga | Cl–Cl | Cl–Cr | Cl–Cu | Cl–Ga | Cr–Cr | Cr–Cu | Cr–Ga | Cu–Cu | Cu–Ga | Ga–Ga |
| --- | --- | --- | --- | --- | --- | --- | --- | --- | --- | --- | --- | --- | --- | --- | --- |
| 1.85 | 0 | 0.02 | 0 | 0 | 0 | 0 | 0 | 0 | 0 | 0 | 0 | 0 | 0 | 0 | 0 |
| 1.95 | 0 | 0.15 | 0 | 0 | 0 | 0 | 0 | 0.27 | 0.05 | 0 | 0 | 0 | 0 | 0 | 0 |
| 2.05 | 0 | 0.82 | 0 | 0 | 0 | 0 | 0.02 | 1.97 | 1.59 | 0 | 0 | 0 | 0 | 0 | 0 |
| 2.15 | 0 | 2.20 | 0 | 0 | 0 | 0 | 0.88 | 4.76 | 5.97 | 0 | 0 | 0 | 0 | 0.01 | 0.13 |
| 2.25 | 0 | 3.76 | 0 | 0.01 | 0 | 0 | 4.40 | 4.84 | 6.80 | 0 | 0 | 0 | 0.04 | 0.01 | 2.78 |
| 2.35 | 0.02 | 3.91 | 0 | 0.05 | 0 | 0 | 7.75 | 3.34 | 3.80 | 0 | 0 | 0 | 0.33 | 0.04 | 9.46 |
| 2.45 | 0.02 | 3.46 | 0 | 0.07 | 0 | 0 | 6.81 | 2.04 | 1.71 | 0 | 0.03 | 0 | 0.82 | 0.11 | 11.09 |
| 2.55 | 0.03 | 2.62 | 0.01 | 0.16 | 0.01 | 0 | 4.20 | 1.36 | 0.76 | 0 | 0.10 | 0 | 0.91 | 0.13 | 5.26 |
| 2.65 | 0.07 | 2.04 | 0.03 | 0.31 | 0.04 | 0 | 2.30 | 1.01 | 0.44 | 0.03 | 0.20 | 0 | 1.04 | 0.17 | 1.39 |
| 2.75 | 0.20 | 1.58 | 0.11 | 0.43 | 0.07 | 0.01 | 1.32 | 0.77 | 0.32 | 0.03 | 0.35 | 0.01 | 1.14 | 0.18 | 0.18 |
| 2.85 | 0.39 | 1.16 | 0.28 | 0.62 | 0.16 | 0.06 | 0.86 | 0.71 | 0.27 | 0.12 | 0.59 | 0.03 | 1.30 | 0.30 | 0.05 |
| 2.95 | 0.48 | 0.93 | 0.36 | 0.77 | 0.32 | 0.18 | 0.57 | 0.60 | 0.25 | 0.25 | 0.61 | 0.03 | 1.20 | 0.49 | 0.01 |
| 3.05 | 0.52 | 0.77 | 0.68 | 0.83 | 0.39 | 0.50 | 0.46 | 0.63 | 0.25 | 0.62 | 0.98 | 0.04 | 1.44 | 0.56 | 0.03 |
| 3.15 | 0.57 | 0.63 | 1.00 | 1.00 | 0.75 | 0.98 | 0.40 | 0.62 | 0.30 | 1.11 | 1.13 | 0.20 | 1.29 | 0.83 | 0.02 |
| 3.25 | 0.94 | 0.63 | 1.27 | 1.16 | 0.81 | 1.52 | 0.37 | 0.64 | 0.35 | 1.64 | 1.44 | 0.31 | 1.24 | 0.89 | 0.02 |
| 3.35 | 0.79 | 0.62 | 1.50 | 1.18 | 1.18 | 1.93 | 0.35 | 0.63 | 0.45 | 2.29 | 1.65 | 0.55 | 1.37 | 1.00 | 0.13 |
| 3.45 | 1.01 | 0.55 | 1.47 | 1.30 | 1.08 | 2.19 | 0.34 | 0.64 | 0.56 | 2.52 | 1.63 | 0.63 | 1.35 | 1.14 | 0.11 |
| 3.55 | 1.11 | 0.59 | 1.77 | 1.40 | 1.39 | 2.20 | 0.30 | 0.73 | 0.72 | 2.37 | 1.79 | 0.57 | 1.44 | 1.15 | 0.15 |
| 3.65 | 1.08 | 0.55 | 1.78 | 1.44 | 1.32 | 2.11 | 0.32 | 0.71 | 0.91 | 2.31 | 1.75 | 0.67 | 1.16 | 1.27 | 0.19 |
| 3.75 | 1.32 | 0.57 | 1.97 | 1.42 | 1.52 | 1.88 | 0.37 | 0.69 | 1.07 | 1.88 | 1.82 | 0.64 | 1.19 | 1.33 | 0.15 |
| 3.85 | 1.39 | 0.61 | 1.68 | 1.43 | 1.51 | 1.67 | 0.35 | 0.74 | 1.18 | 1.78 | 1.66 | 0.80 | 1.29 | 1.29 | 0.28 |
| 3.95 | 1.35 | 0.65 | 1.73 | 1.40 | 1.46 | 1.44 | 0.40 | 0.78 | 1.21 | 1.54 | 1.67 | 0.84 | 1.17 | 1.12 | 0.33 |
| 4.05 | 1.36 | 0.66 | 1.68 | 1.35 | 1.42 | 1.33 | 0.46 | 0.81 | 1.20 | 1.23 | 1.46 | 0.87 | 1.06 | 1.06 | 0.35 |
| 4.15 | 1.30 | 0.67 | 1.73 | 1.34 | 1.40 | 1.23 | 0.52 | 0.86 | 1.06 | 1.05 | 1.33 | 0.84 | 1.02 | 1.18 | 0.42 |
| 4.25 | 1.37 | 0.74 | 1.59 | 1.29 | 1.35 | 1.16 | 0.56 | 0.83 | 1.01 | 1.17 | 1.36 | 0.88 | 0.94 | 1.05 | 0.41 |
| 4.35 | 1.39 | 0.78 | 1.53 | 1.24 | 1.22 | 1.08 | 0.61 | 0.90 | 0.88 | 1.23 | 1.21 | 0.79 | 0.80 | 1.00 | 0.36 |
| 4.45 | 1.47 | 0.84 | 1.37 | 1.14 | 1.19 | 1.01 | 0.73 | 0.90 | 0.83 | 1.11 | 1.19 | 0.79 | 0.84 | 0.93 | 0.50 |
| 4.55 | 1.31 | 0.85 | 1.26 | 1.14 | 1.05 | 0.96 | 0.81 | 0.93 | 0.81 | 1.11 | 1.07 | 0.73 | 0.96 | 0.92 | 0.52 |
| 4.65 | 1.01 | 0.94 | 1.22 | 1.04 | 1.10 | 0.94 | 0.89 | 0.99 | 0.80 | 0.92 | 0.92 | 0.68 | 0.77 | 0.94 | 0.45 |
| 4.75 | 1.07 | 0.99 | 1.06 | 0.98 | 1.09 | 0.92 | 0.99 | 1.05 | 0.87 | 0.85 | 0.96 | 0.71 | 0.81 | 0.90 | 0.51 |
| 4.85 | 0.95 | 1.03 | 0.99 | 0.89 | 0.97 | 0.86 | 1.05 | 1.05 | 0.87 | 1.00 | 0.89 | 0.74 | 0.85 | 0.93 | 0.54 |
| 4.95 | 0.93 | 1.01 | 0.91 | 0.92 | 0.99 | 0.79 | 1.13 | 1.09 | 0.95 | 0.84 | 0.89 | 0.67 | 0.78 | 0.91 | 0.62 |
| 5.05 | 0.88 | 1.14 | 0.83 | 0.86 | 0.98 | 0.74 | 1.19 | 1.15 | 1.00 | 0.75 | 0.83 | 0.84 | 0.78 | 0.96 | 0.66 |
| 5.15 | 0.82 | 1.13 | 0.82 | 0.88 | 1.07 | 0.70 | 1.30 | 1.15 | 1.02 | 0.63 | 0.86 | 0.76 | 0.80 | 0.95 | 0.73 |
| 5.25 | 0.78 | 1.19 | 0.78 | 0.85 | 0.90 | 0.69 | 1.36 | 1.25 | 1.09 | 0.65 | 0.78 | 0.85 | 0.85 | 0.99 | 0.67 |
| 5.35 | 0.85 | 1.26 | 0.72 | 0.81 | 0.98 | 0.70 | 1.41 | 1.24 | 1.11 | 0.73 | 0.80 | 0.85 | 0.78 | 1.04 | 0.80 |
| 5.45 | 0.75 | 1.31 | 0.73 | 0.96 | 1.06 | 0.73 | 1.45 | 1.23 | 1.13 | 0.57 | 0.84 | 0.90 | 0.76 | 1.05 | 0.78 |
| 5.55 | 0.79 | 1.24 | 0.72 | 0.89 | 1.05 | 0.76 | 1.36 | 1.21 | 1.09 | 0.73 | 0.91 | 0.91 | 0.95 | 1.03 | 0.92 |
| 5.65 | 0.77 | 1.24 | 0.81 | 0.96 | 1.04 | 0.81 | 1.35 | 1.19 | 1.09 | 0.63 | 0.93 | 0.91 | 0.72 | 1.07 | 0.97 |
| 5.75 | 0.86 | 1.23 | 0.78 | 0.88 | 1.04 | 0.83 | 1.32 | 1.15 | 1.08 | 0.63 | 0.92 | 0.96 | 0.89 | 1.09 | 1.06 |
| 5.85 | 0.80 | 1.20 | 0.79 | 0.96 | 1.04 | 0.88 | 1.26 | 1.09 | 1.02 | 0.70 | 0.87 | 1.02 | 0.88 | 1.08 | 0.94 |
| 5.95 | 0.80 | 1.12 | 0.86 | 0.92 | 1.06 | 0.91 | 1.16 | 1.06 | 0.99 | 0.78 | 0.98 | 0.97 | 0.89 | 1.04 | 1.00 |

At 1030 K:

| r (Å) | Li–Li | Li–Cl | Li–Cr | Li–Cu | Li–Ga | Cl–Cl | Cl–Cr | Cl–Cu | Cl–Ga | Cr–Cr | Cr–Cu | Cr–Ga | Cu–Cu | Cu–Ga | Ga–Ga |
| --- | --- | --- | --- | --- | --- | --- | --- | --- | --- | --- | --- | --- | --- | --- | --- |
| 1.85 | 0 | 0.01 | 0 | 0 | 0 | 0 | 0 | 0 | 0 | 0 | 0 | 0 | 0 | 0 | 0 |
| 1.95 | 0 | 0.22 | 0 | 0 | 0 | 0 | 0 | 0.37 | 0.13 | 0 | 0 | 0 | 0 | 0 | 0 |
| 2.05 | 0 | 1.13 | 0 | 0 | 0 | 0 | 0.07 | 2.34 | 1.99 | 0 | 0 | 0 | 0 | 0.01 | 0 |
| 2.15 | 0 | 2.41 | 0 | 0 | 0 | 0 | 1.08 | 4.82 | 6.17 | 0 | 0 | 0 | 0.09 | 0.03 | 0.16 |
| 2.25 | 0 | 3.60 | 0 | 0.02 | 0 | 0 | 4.96 | 4.77 | 6.55 | 0 | 0 | 0 | 0.19 | 0.11 | 2.52 |
| 2.35 | 0.04 | 3.84 | 0 | 0.09 | 0 | 0 | 7.61 | 3.31 | 3.78 | 0 | 0.01 | 0 | 0.48 | 0.13 | 9.23 |
| 2.45 | 0.05 | 3.31 | 0.01 | 0.10 | 0 | 0 | 6.77 | 2.09 | 1.79 | 0 | 0.04 | 0 | 0.75 | 0.15 | 9.51 |
| 2.55 | 0.03 | 2.58 | 0.02 | 0.19 | 0.01 | 0 | 4.25 | 1.42 | 0.86 | 0 | 0.17 | 0 | 1.05 | 0.20 | 5.76 |
| 2.65 | 0.12 | 2.02 | 0.05 | 0.30 | 0.05 | 0 | 2.53 | 0.96 | 0.53 | 0.03 | 0.29 | 0.02 | 1.28 | 0.16 | 1.64 |
| 2.75 | 0.28 | 1.56 | 0.12 | 0.52 | 0.06 | 0.01 | 1.36 | 0.81 | 0.40 | 0.06 | 0.43 | 0.02 | 1.46 | 0.26 | 0.50 |
| 2.85 | 0.24 | 1.20 | 0.34 | 0.64 | 0.20 | 0.06 | 0.85 | 0.72 | 0.30 | 0.18 | 0.81 | 0.03 | 1.43 | 0.22 | 0.05 |
| 2.95 | 0.46 | 0.93 | 0.52 | 0.76 | 0.29 | 0.22 | 0.65 | 0.69 | 0.28 | 0.26 | 0.93 | 0.07 | 1.41 | 0.47 | 0.02 |
| 3.05 | 0.67 | 0.83 | 0.73 | 0.69 | 0.50 | 0.54 | 0.49 | 0.61 | 0.32 | 0.39 | 1.15 | 0.16 | 1.48 | 0.59 | 0.01 |
| 3.15 | 0.87 | 0.69 | 0.91 | 1.01 | 0.83 | 0.99 | 0.42 | 0.63 | 0.34 | 0.84 | 1.42 | 0.23 | 1.49 | 0.75 | 0.02 |
| 3.25 | 0.98 | 0.67 | 1.43 | 0.99 | 0.80 | 1.46 | 0.38 | 0.68 | 0.39 | 1.36 | 1.34 | 0.31 | 1.63 | 0.92 | 0.09 |
| 3.35 | 1.01 | 0.62 | 1.60 | 1.22 | 1.00 | 1.91 | 0.37 | 0.63 | 0.44 | 1.92 | 1.65 | 0.42 | 1.50 | 0.97 | 0.12 |
| 3.45 | 0.94 | 0.58 | 1.69 | 1.22 | 1.15 | 2.10 | 0.33 | 0.66 | 0.58 | 2.31 | 1.62 | 0.47 | 1.45 | 0.95 | 0.15 |
| 3.55 | 1.24 | 0.62 | 1.74 | 1.28 | 1.18 | 2.15 | 0.34 | 0.68 | 0.72 | 2.36 | 1.83 | 0.69 | 1.39 | 1.11 | 0.21 |
| 3.65 | 1.22 | 0.62 | 2.05 | 1.24 | 1.37 | 2.06 | 0.37 | 0.73 | 0.91 | 2.26 | 1.71 | 0.69 | 1.42 | 1.16 | 0.20 |
| 3.75 | 1.14 | 0.62 | 1.92 | 1.21 | 1.37 | 1.83 | 0.38 | 0.74 | 1.02 | 2.15 | 1.61 | 0.80 | 1.49 | 1.18 | 0.35 |
| 3.85 | 1.40 | 0.62 | 1.76 | 1.32 | 1.42 | 1.67 | 0.35 | 0.72 | 1.14 | 1.66 | 1.68 | 0.80 | 1.31 | 1.05 | 0.30 |
| 3.95 | 1.27 | 0.61 | 1.72 | 1.28 | 1.36 | 1.44 | 0.43 | 0.77 | 1.18 | 1.50 | 1.61 | 0.85 | 1.22 | 1.06 | 0.28 |
| 4.05 | 1.18 | 0.67 | 1.79 | 1.28 | 1.38 | 1.36 | 0.48 | 0.81 | 1.11 | 1.43 | 1.58 | 0.90 | 1.19 | 1.05 | 0.49 |
| 4.15 | 1.31 | 0.70 | 1.67 | 1.26 | 1.44 | 1.23 | 0.53 | 0.84 | 1.01 | 1.28 | 1.40 | 0.95 | 1.31 | 1.00 | 0.49 |
| 4.25 | 1.10 | 0.77 | 1.65 | 1.23 | 1.30 | 1.17 | 0.58 | 0.83 | 0.98 | 1.32 | 1.30 | 0.92 | 1.22 | 0.97 | 0.45 |
| 4.35 | 1.25 | 0.76 | 1.75 | 1.18 | 1.20 | 1.10 | 0.64 | 0.88 | 0.90 | 1.24 | 1.22 | 0.89 | 0.85 | 0.96 | 0.31 |
| 4.45 | 1.15 | 0.83 | 1.40 | 1.03 | 1.15 | 1.02 | 0.74 | 0.92 | 0.81 | 1.09 | 1.06 | 0.85 | 0.90 | 1.00 | 0.50 |
| 4.55 | 1.23 | 0.87 | 1.51 | 1.06 | 1.05 | 0.97 | 0.81 | 0.90 | 0.81 | 1.16 | 0.98 | 0.76 | 0.91 | 0.94 | 0.49 |
| 4.65 | 1.09 | 0.91 | 1.30 | 0.97 | 0.98 | 1.00 | 0.85 | 0.98 | 0.76 | 1.08 | 0.95 | 0.72 | 0.79 | 0.86 | 0.53 |
| 4.75 | 1.09 | 0.98 | 1.16 | 0.87 | 0.95 | 0.93 | 0.94 | 1.07 | 0.81 | 0.89 | 0.83 | 0.83 | 0.86 | 0.89 | 0.60 |
| 4.85 | 1.02 | 1.01 | 1.02 | 0.91 | 0.93 | 0.88 | 1.06 | 1.06 | 0.86 | 0.87 | 0.77 | 0.88 | 1.03 | 0.87 | 0.64 |
| 4.95 | 0.96 | 1.05 | 1.00 | 0.92 | 1.06 | 0.81 | 1.13 | 1.09 | 0.92 | 0.75 | 0.75 | 0.76 | 0.97 | 0.93 | 0.67 |
| 5.05 | 0.88 | 1.12 | 1.03 | 0.88 | 0.91 | 0.75 | 1.20 | 1.15 | 1.00 | 0.67 | 0.73 | 0.86 | 0.92 | 0.98 | 0.57 |
| 5.15 | 0.93 | 1.17 | 0.88 | 0.92 | 0.93 | 0.73 | 1.27 | 1.15 | 1.00 | 0.80 | 0.84 | 0.80 | 0.88 | 0.94 | 0.73 |
| 5.25 | 0.91 | 1.20 | 0.78 | 0.85 | 0.99 | 0.72 | 1.34 | 1.20 | 1.05 | 0.70 | 0.81 | 0.88 | 0.91 | 0.90 | 0.69 |
| 5.35 | 0.89 | 1.23 | 0.84 | 0.90 | 1.02 | 0.73 | 1.36 | 1.23 | 1.10 | 0.58 | 0.75 | 0.94 | 0.92 | 0.98 | 0.70 |
| 5.45 | 0.85 | 1.26 | 0.79 | 0.79 | 0.99 | 0.75 | 1.38 | 1.22 | 1.10 | 0.70 | 0.79 | 0.85 | 0.98 | 1.05 | 0.72 |
| 5.55 | 0.83 | 1.26 | 0.81 | 0.84 | 1.01 | 0.78 | 1.39 | 1.20 | 1.10 | 0.64 | 0.92 | 0.93 | 0.91 | 1.08 | 0.84 |
| 5.65 | 0.87 | 1.25 | 0.81 | 0.88 | 0.98 | 0.79 | 1.34 | 1.17 | 1.07 | 0.64 | 0.89 | 0.93 | 1.01 | 1.10 | 0.84 |
| 5.75 | 0.81 | 1.17 | 0.88 | 0.92 | 0.95 | 0.82 | 1.32 | 1.10 | 1.05 | 0.69 | 0.82 | 0.95 | 1.02 | 0.99 | 0.84 |
| 5.85 | 0.87 | 1.16 | 0.87 | 0.85 | 0.97 | 0.87 | 1.22 | 1.09 | 1.01 | 0.75 | 0.81 | 1.03 | 0.95 | 1.04 | 0.94 |
| 5.95 | 0.86 | 1.13 | 0.91 | 0.91 | 1.04 | 0.90 | 1.15 | 1.04 | 1.00 | 0.70 | 0.88 | 1.02 | 0.97 | 1.14 | 0.87 |

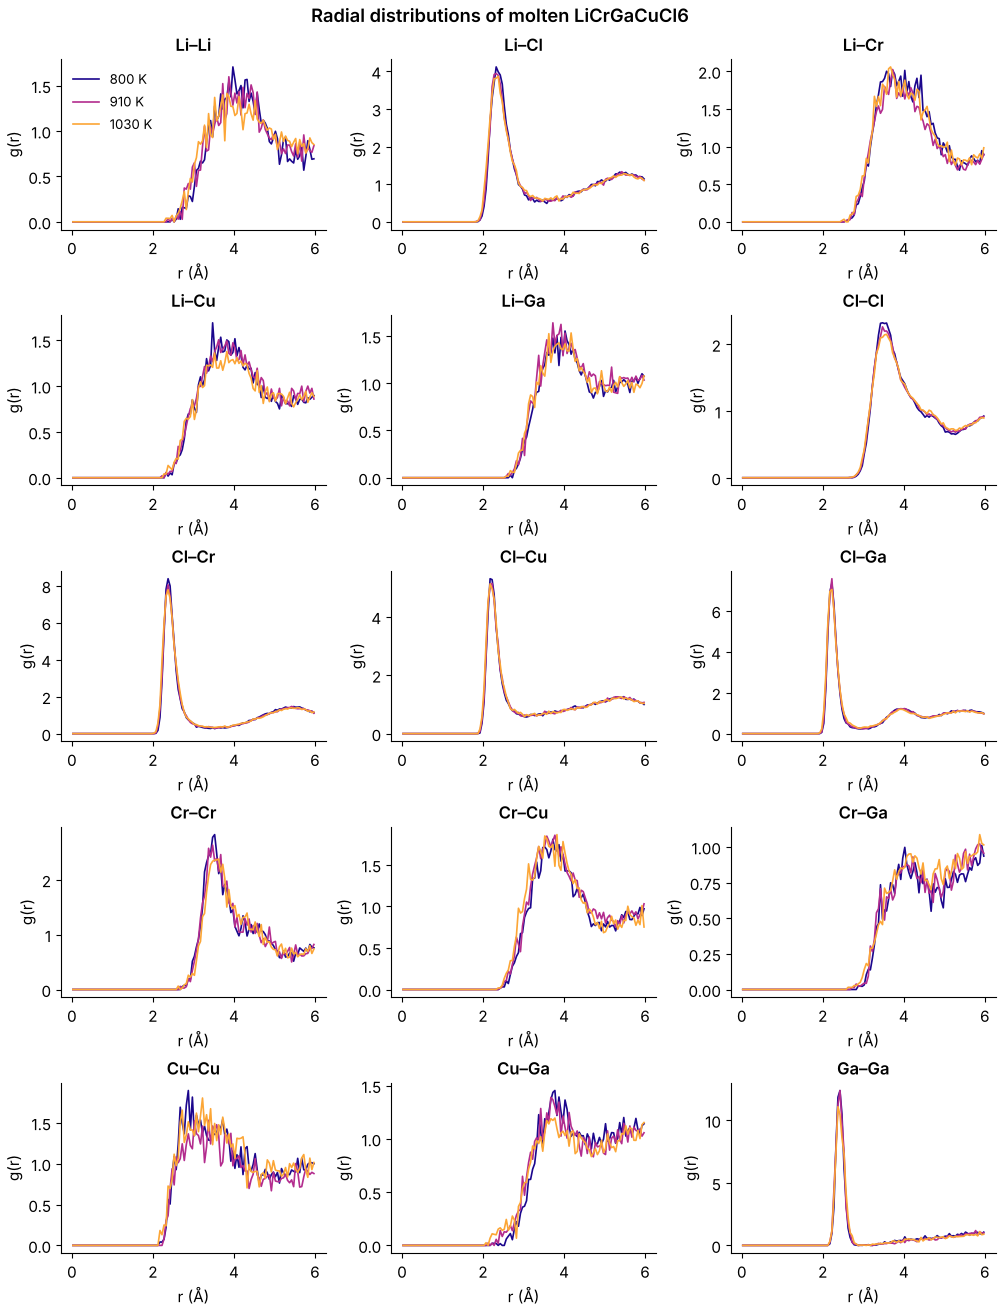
The radial distribution of each pair of elements in molten LiCrGaCuCl6, at 800, 910 and 1030 K.

The number of neighbours is the integral of 4πr²ρ g(r) out to the minimum after the first peak, on the finer steps. A peak under 0.8 doesn't count, and a pair is left out unless g(r), smoothed, then falls to under 1 and under 0.6 of the peak within the range gathered.

| T (K) | Pair | Peak (Å) | Height | Minimum (Å) | Of the second round the first | Of the first round the second |
| --- | --- | --- | --- | --- | --- | --- |
| 800 | Li–Li | 3.98 | 1.7 | 5.45 | 2.20 | 2.20 |
| 910 | Li–Li | 3.88 | 1.6 | 5.50 | 2.14 | 2.14 |
| 800 | Li–Cl | 2.33 | 4.1 | 3.60 | 4.72 | 0.79 |
| 910 | Li–Cl | 2.33 | 3.9 | 3.70 | 4.81 | 0.80 |
| 1030 | Li–Cl | 2.38 | 3.9 | 3.50 | 4.26 | 0.71 |
| 800 | Li–Cr | 3.73 | 2.0 | 5.40 | 2.68 | 2.68 |
| 910 | Li–Cr | 3.73 | 2.0 | 5.50 | 2.46 | 2.46 |
| 1030 | Li–Cr | 3.68 | 2.1 | 5.45 | 2.46 | 2.46 |
| 800 | Li–Cu | 3.83 | 1.5 | 5.40 | 2.18 | 2.18 |
| 910 | Li–Cu | 3.62 | 1.5 | 5.30 | 2.05 | 2.05 |
| 800 | Cl–Cl | 3.48 | 2.3 | 5.25 | 12.35 | 12.35 |
| 910 | Cl–Cl | 3.48 | 2.3 | 5.30 | 12.25 | 12.25 |
| 1030 | Cl–Cl | 3.58 | 2.1 | 5.30 | 11.74 | 11.74 |
| 800 | Cl–Cr | 2.38 | 8.4 | 3.45 | 0.86 | 5.14 |
| 910 | Cl–Cr | 2.38 | 8.0 | 3.60 | 0.86 | 5.19 |
| 1030 | Cl–Cr | 2.38 | 7.8 | 3.50 | 0.83 | 5.00 |
| 800 | Cl–Cu | 2.18 | 5.3 | 3.10 | 0.55 | 3.29 |
| 910 | Cl–Cu | 2.23 | 5.1 | 3.05 | 0.53 | 3.18 |
| 1030 | Cl–Cu | 2.18 | 5.1 | 3.10 | 0.53 | 3.18 |
| 800 | Cl–Ga | 2.23 | 7.3 | 2.95 | 0.49 | 2.97 |
| 910 | Cl–Ga | 2.23 | 7.6 | 3.00 | 0.50 | 2.99 |
| 1030 | Cl–Ga | 2.23 | 7.0 | 2.95 | 0.49 | 2.92 |
| 800 | Cr–Cr | 3.53 | 2.8 | 5.50 | 2.40 | 2.40 |
| 910 | Cr–Cr | 3.48 | 2.6 | 5.70 | 2.50 | 2.50 |
| 1030 | Cr–Cr | 3.62 | 2.4 | 5.65 | 2.32 | 2.32 |
| 800 | Cr–Cu | 3.73 | 1.8 | 5.25 | 2.04 | 2.04 |
| 910 | Cr–Cu | 3.78 | 1.9 | 5.30 | 2.17 | 2.17 |
| 1030 | Cr–Cu | 3.53 | 1.8 | 5.00 | 1.78 | 1.78 |
| 800 | Cu–Cu | 2.88 | 1.9 | 4.70 | 1.63 | 1.63 |
| 910 | Cu–Cu | 3.03 | 1.5 | 5.40 | 2.05 | 2.05 |
| 1030 | Cu–Cu | 2.73 | 1.7 | 4.65 | 1.48 | 1.48 |
| 800 | Ga–Ga | 2.43 | 12.4 | 2.95 | 0.78 | 0.78 |
| 910 | Ga–Ga | 2.43 | 12.4 | 3.00 | 0.78 | 0.78 |
| 1030 | Ga–Ga | 2.38 | 11.1 | 3.10 | 0.72 | 0.72 |

### Diffusion

The mean squared displacement of Li, in Å²:

| Time (ps) | 800 K | 910 K | 1030 K |
| --- | --- | --- | --- |
| 0.1 | 0.89 | 1.08 | 1.25 |
| 0.2 | 1.56 | 1.93 | 2.28 |
| 0.3 | 2.08 | 2.59 | 3.12 |
| 0.4 | 2.56 | 3.20 | 3.96 |
| 0.7 | 3.81 | 4.90 | 6.30 |
| 1.2 | 5.63 | 7.31 | 10.04 |
| 1.9 | 7.96 | 10.26 | 15.04 |
| 3.1 | 11.89 | 15.42 | 23.67 |
| 5.0 | 18.06 | 23.84 | 37.89 |
| 7.5 | 25.95 | 35.10 | 57.25 |
| 10.0 | 33.55 | 45.78 | 76.42 |
| 12.5 | 40.97 | 57.46 | 96.21 |
| 15.0 | 48.58 | 67.89 | 116.06 |
| 17.5 | 55.45 | 80.02 | 133.86 |
| 20.0 | 63.97 | 91.37 | 154.56 |

The mean squared displacement of Cl, in Å²:

| Time (ps) | 800 K | 910 K | 1030 K |
| --- | --- | --- | --- |
| 0.1 | 0.28 | 0.34 | 0.38 |
| 0.2 | 0.60 | 0.73 | 0.85 |
| 0.3 | 0.85 | 1.06 | 1.27 |
| 0.4 | 1.08 | 1.37 | 1.67 |
| 0.7 | 1.60 | 2.15 | 2.73 |
| 1.2 | 2.24 | 3.19 | 4.23 |
| 1.9 | 2.98 | 4.51 | 6.12 |
| 3.1 | 4.15 | 6.66 | 9.11 |
| 5.0 | 5.86 | 9.69 | 13.52 |
| 7.5 | 7.88 | 13.34 | 19.10 |
| 10.0 | 9.86 | 16.72 | 24.54 |
| 12.5 | 11.85 | 20.20 | 30.30 |
| 15.0 | 13.85 | 23.66 | 35.85 |
| 17.5 | 15.62 | 26.96 | 41.42 |
| 20.0 | 17.38 | 30.11 | 47.37 |

The mean squared displacement of Cr, in Å²:

| Time (ps) | 800 K | 910 K | 1030 K |
| --- | --- | --- | --- |
| 0.1 | 0.19 | 0.23 | 0.25 |
| 0.2 | 0.40 | 0.50 | 0.57 |
| 0.3 | 0.56 | 0.72 | 0.83 |
| 0.4 | 0.70 | 0.92 | 1.09 |
| 0.7 | 1.03 | 1.48 | 1.78 |
| 1.2 | 1.45 | 2.22 | 2.74 |
| 1.9 | 1.94 | 3.15 | 4.01 |
| 3.1 | 2.75 | 4.75 | 6.07 |
| 5.0 | 3.96 | 7.23 | 9.17 |
| 7.5 | 5.55 | 10.31 | 13.18 |
| 10.0 | 7.41 | 12.87 | 17.18 |
| 12.5 | 9.35 | 15.84 | 21.82 |
| 15.0 | 11.31 | 18.59 | 26.36 |
| 17.5 | 13.31 | 21.40 | 30.82 |
| 20.0 | 14.77 | 24.07 | 35.26 |

The mean squared displacement of Cu, in Å²:

| Time (ps) | 800 K | 910 K | 1030 K |
| --- | --- | --- | --- |
| 0.1 | 0.24 | 0.28 | 0.31 |
| 0.2 | 0.74 | 0.87 | 0.97 |
| 0.3 | 1.26 | 1.52 | 1.69 |
| 0.4 | 1.71 | 2.11 | 2.34 |
| 0.7 | 2.72 | 3.55 | 4.01 |
| 1.2 | 4.00 | 5.55 | 6.52 |
| 1.9 | 5.57 | 8.12 | 9.74 |
| 3.1 | 8.16 | 12.35 | 15.03 |
| 5.0 | 12.09 | 18.46 | 23.01 |
| 7.5 | 16.71 | 26.75 | 33.80 |
| 10.0 | 21.60 | 34.75 | 44.34 |
| 12.5 | 26.39 | 42.13 | 54.13 |
| 15.0 | 30.80 | 49.91 | 64.83 |
| 17.5 | 35.45 | 59.07 | 74.09 |
| 20.0 | 40.60 | 68.41 | 84.62 |

The mean squared displacement of Ga, in Å²:

| Time (ps) | 800 K | 910 K | 1030 K |
| --- | --- | --- | --- |
| 0.1 | 0.15 | 0.18 | 0.20 |
| 0.2 | 0.37 | 0.43 | 0.51 |
| 0.3 | 0.58 | 0.69 | 0.84 |
| 0.4 | 0.79 | 0.94 | 1.19 |
| 0.7 | 1.24 | 1.55 | 2.10 |
| 1.2 | 1.78 | 2.34 | 3.36 |
| 1.9 | 2.37 | 3.33 | 4.99 |
| 3.1 | 3.25 | 4.95 | 7.64 |
| 5.0 | 4.56 | 7.31 | 11.49 |
| 7.5 | 5.83 | 10.10 | 16.41 |
| 10.0 | 7.12 | 12.96 | 21.64 |
| 12.5 | 8.29 | 15.83 | 27.12 |
| 15.0 | 9.74 | 19.31 | 32.43 |
| 17.5 | 10.79 | 22.77 | 37.52 |
| 20.0 | 11.99 | 26.46 | 41.79 |

D is a sixth of the slope between a tenth and four tenths of the run, with an error from resampling the atoms. The table has it in 10⁻⁵ cm²/s, which is a tenth of an Å²/ps.

| Element | 800 K | 910 K | 1030 K |
| --- | --- | --- | --- |
| Li | 5.04 ± 0.55 | 7.49 ± 1.06 | 12.93 ± 1.34 |
| Cl | 1.29 ± 0.06 | 2.27 ± 0.11 | 3.75 ± 0.18 |
| Cr | 1.23 ± 0.12 | 1.87 ± 0.18 | 2.92 ± 0.27 |
| Cu | 3.15 ± 0.41 | 5.47 ± 0.45 | 6.81 ± 0.80 |
| Ga | 0.83 ± 0.17 | 2.12 ± 0.53 | 3.43 ± 0.65 |

### Ionic conductivity

If the ions moved independently with their nominal charges, σ would be Σ N q² D / (V kT), which is 16.02 S/cm when q is in e, D in Å²/ps, V in Å³ and kT in eV. At 800 K that is 16.02 × (36 × 1² × 0.5042 + 216 × 1² × 0.1286 + 36 × 3² × 0.1234 + 36 × 1² × 0.3148 + 36 × 1² × 0.0829)/(10086 × 0.0689) = 2.31 S/cm. Ions that are bound in a complex move together and carry less. So the second value uses the growth of the squared total dipole, Σ q r, between 1 and 3 ps, in the place of 6 t Σ N q² D. Its error is from five blocks.

| T (K) | Independent (S/cm) | Dipole's growth over 6 t V (e²/Å ps) | Together (S/cm) |
| --- | --- | --- | --- |
| 800 | 2.31 ± 0.11 | 4.85e-3 ± 1.05e-3 | 1.13 ± 0.24 |
| 910 | 3.21 ± 0.15 | 1.02e-2 ± 1.02e-3 | 2.09 ± 0.21 |
| 1030 | 4.26 ± 0.19 | 8.85e-3 ± 1.26e-3 | 1.60 ± 0.23 |

### Viscosity

The viscosity is V/kT times the integral of a shear stress's correlation with itself. Five independent shear stresses were followed, each in two halves of the run, and the error is the standard error of those ten. The table has the integral in mPa s against its upper limit.

| Limit (ps) | 800 K | 910 K | 1030 K |
| --- | --- | --- | --- |
| 0.2 | 0.86 ± 0.04 | 0.81 ± 0.05 | 0.66 ± 0.04 |
| 0.4 | 1.14 ± 0.06 | 1.05 ± 0.07 | 0.81 ± 0.08 |
| 0.6 | 1.29 ± 0.09 | 1.20 ± 0.08 | 0.96 ± 0.12 |
| 0.8 | 1.43 ± 0.10 | 1.34 ± 0.11 | 1.07 ± 0.16 |
| 1.0 | 1.52 ± 0.13 | 1.41 ± 0.13 | 1.19 ± 0.18 |
| 1.2 | 1.57 ± 0.17 | 1.45 ± 0.14 | 1.24 ± 0.20 |
| 1.4 | 1.67 ± 0.21 | 1.46 ± 0.16 | 1.30 ± 0.22 |
| 1.6 | 1.78 ± 0.24 | 1.52 ± 0.16 | 1.31 ± 0.24 |
| 1.8 | 1.88 ± 0.27 | 1.55 ± 0.18 | 1.36 ± 0.27 |
| 2.0 | 1.92 ± 0.29 | 1.61 ± 0.20 | 1.34 ± 0.26 |
| 2.2 | 1.97 ± 0.30 | 1.65 ± 0.23 | 1.34 ± 0.26 |
| 2.4 | 1.99 ± 0.30 | 1.66 ± 0.25 | 1.40 ± 0.24 |
| 2.6 | 2.03 ± 0.31 | 1.68 ± 0.27 | 1.37 ± 0.24 |
| 2.8 | 2.10 ± 0.32 | 1.75 ± 0.30 | 1.31 ± 0.24 |
| 3.0 | 2.17 ± 0.34 | 1.77 ± 0.31 | 1.21 ± 0.24 |
| 3.2 | 2.17 ± 0.32 | 1.77 ± 0.32 | 1.16 ± 0.25 |
| 3.4 | 2.13 ± 0.30 | 1.76 ± 0.33 | 1.14 ± 0.25 |
| 3.6 | 2.07 ± 0.29 | 1.78 ± 0.36 | 1.10 ± 0.25 |
| 3.8 | 2.06 ± 0.29 | 1.80 ± 0.39 | 1.03 ± 0.25 |
| 4.0 | 1.98 ± 0.30 | 1.76 ± 0.41 | 0.97 ± 0.24 |

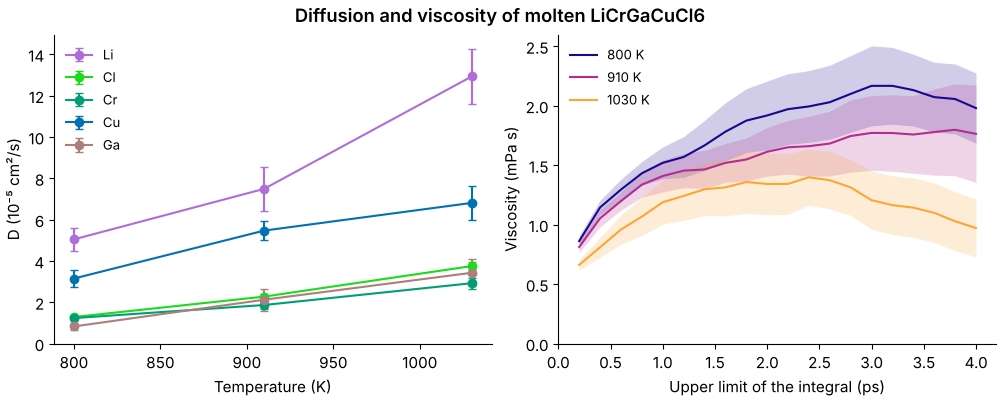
Each element's diffusion coefficient in molten LiCrGaCuCl6 against temperature (left), and the Green–Kubo integral of its shear stress with its standard error (right). Its noise grows with the limit, so a viscosity is read from the first stretch that rises by under 15%, if there is one, and leaves out any later drift.

Noise grows with the limit, so the value taken is the mean over the first stretch, from 0.6, 1, 1.4 or 2 ps to twice that, in which the integral rises by under 15%. Half that stretch's change is added to its error in quadrature. Failing such a stretch the last is used, and gives only a lower limit if the rise is larger than the error. At 800 K it is 2.05 ± 0.31 mPa s, from 2 to 4 ps. At 910 K it is 1.50 ± 0.19 mPa s, from 1 to 2 ps. At 1030 K it is 1.29 ± 0.24 mPa s, from 1 to 2 ps.

In the runs of the melt the potential warned, for 76% of the configurations, that its answers are less reliable.

